# Simulated properties of AgB3PbF12, polymorph S1 (part 1 of 2)

The nominal charges in AgB3PbF12 are Ag +1, B +3, Pb +2 and F -1. A structure search gave the polymorphs and their orderings their names. “The learned potential” is the interatomic potential of that search. PET-MAD and PET-OMat are open learned potentials, and are named wherever they're used. Our DFT code, like VASP, is a plane-wave DFT code. These logs supplement a report on the compound, whose other calculations supply the inputs that aren't derived here.

S1, an ordered state, as relaxed in r²SCAN+rVV10 with no U, in fractional coordinates:
P21; a 8.884, b 6.141, c 8.999, α 90.0, β 119.4, γ 90.0
Ag 2a 0.043 0.009 0.998
B 2a 0.898 0.267 0.607
B 2a 0.707 0.253 0.099
B 2a 0.389 0.254 0.290
Pb 2a 0.336 0.259 0.668
F 2a 0.209 0.701 0.996
F 2a 0.793 0.784 0.789
F 2a 0.006 0.786 0.212
F 2a 0.542 0.752 0.533
F 2a 0.471 0.758 0.011
F 2a 0.987 0.764 0.457
F 2a 0.417 0.052 0.235
F 2a 0.766 0.458 0.174
F 2a 0.462 0.421 0.243
F 2a 0.790 0.449 0.545
F 2a 0.749 0.095 0.224
F 2a 0.801 0.076 0.563
Ag has 7 F at 2.40–2.82 Å; B has 4 F at 1.39–1.42 Å; Pb has 9 F at 2.52–2.74 Å.
By those neighbours, the Ag polyhedra share faces with one another and form chains; no two B share an anion; no two Pb share an anion. All the bonds between cations and anions together form a three-dimensional network.

A calculation below may use another cell or other axes, or relax the structure again.

## Charges and bonding of AgB3PbF12 in polymorph S1

It is one ordered structure, in space group P21.

Bader's analysis divides space at the surfaces across which the electron density has no gradient, so that each nucleus has a basin. The basins were found in the density of all electrons, rebuilt from the projector-augmented waves, with the weights of Yu and Trinkle in critic2. The smooth valence density was then added up in them, since a grid can't resolve the cusps at the nuclei.

The cell has 34 atoms, and these vectors in Å, which fix the axes x, y and z and all fractional coordinates: a₁ = (0.0000, -6.1414, 0.0000); a₂ = (-8.8838, 0.0000, -0.0087); a₃ = (4.4199, 0.0000, -7.8385). The density is that of r²SCAN+rVV10 in VASP at 600 eV, on a 4×3×3 mesh of k-points, and is tabulated on a grid of 90×128×144 points.

```
       N       E                     dE             d eps       ncg     rms          rms(c)
DAV:   1    -0.355943437278E+03   -0.35594E+03   -0.68523E+00  6616   0.196E+01    0.183E+00
DAV:   2    -0.355936887791E+03    0.65495E-02   -0.54946E-01  8152   0.530E+00    0.109E+00
DAV:   3    -0.355932931749E+03    0.39560E-02   -0.15164E-01  8288   0.227E+00    0.549E-01
DAV:   4    -0.355930072787E+03    0.28590E-02   -0.11338E-02  7736   0.778E-01    0.334E-01
DAV:   5    -0.355929219852E+03    0.85294E-03   -0.82116E-03  7384   0.594E-01    0.606E-02
DAV:   6    -0.355929234833E+03   -0.14982E-04   -0.44540E-04  8200   0.185E-01    0.491E-02
DAV:   7    -0.355929219044E+03    0.15789E-04   -0.27144E-04  8456   0.116E-01    0.162E-02
DAV:   8    -0.355929227443E+03   -0.83987E-05   -0.24962E-05  4112   0.485E-02
   1 F= -.35592923E+03 E0= -.35592923E+03  d E =-.508550E-25
```

This is critic2's table, with the atoms in order of atomic number. Volumes are in bohr³, each of 0.14818 Å³. The last column has the valence electrons in each basin, and the columns cp, ncp and mult, which label the sites, aren't used. Nor are Pop and Lap, the sums of the whole density and its Laplacian, which the cusps spoil.

```
* Integrated atomic properties
# Integrable properties 1 to 4
# Id   cp   ncp   Name  Z   mult     Volume            Pop             Lap          electrons
  1    1    1      B    5   --   6.95501837E+00  2.48496738E+00  2.59578120E-01  4.89258573E-01
  2    2    2      B    5   --   6.98633702E+00  2.48063312E+00  4.92752908E-01  4.90310107E-01
  3    3    3      B    5   --   6.99881437E+00  2.49088087E+00  4.63630553E-02  4.90510970E-01
  4    4    1      B    5   --   6.95501837E+00  2.48496738E+00  2.59578120E-01  4.89258573E-01
  5    5    2      B    5   --   6.98633702E+00  2.48063312E+00  4.92752908E-01  4.90310107E-01
  6    6    3      B    5   --   6.99881437E+00  2.49088087E+00  4.63630554E-02  4.90510970E-01
  7    7    4      F    9   --   9.50451560E+01  9.83701153E+00 -3.85727813E-01  7.83547382E+00
  8    8    5      F    9   --   9.38741121E+01  9.77272429E+00 -2.74158595E-01  7.83423582E+00
  9    9    6      F    9   --   9.53312618E+01  9.83640013E+00  3.04187579E-01  7.83859832E+00
  10   10   7      F    9   --   9.52059813E+01  9.79581730E+00 -7.70818647E+00  7.84352139E+00
  11   11   8      F    9   --   9.52647646E+01  9.82077778E+00 -6.96577706E-01  7.84199086E+00
  12   12   9      F    9   --   9.62223367E+01  9.81619335E+00 -1.11082631E+00  7.84160918E+00
  13   13   4      F    9   --   9.50451560E+01  9.83701153E+00 -3.85727813E-01  7.83547382E+00
  14   14   10     F    9   --   9.81101295E+01  9.79541749E+00  3.78009091E-01  7.84701840E+00
  15   15   6      F    9   --   9.53312618E+01  9.83640013E+00  3.04187579E-01  7.83859832E+00
  16   16   5      F    9   --   9.38741121E+01  9.77272429E+00 -2.74158595E-01  7.83423582E+00
  17   17   8      F    9   --   9.52647646E+01  9.82077778E+00 -6.96577704E-01  7.84199086E+00
  18   18   9      F    9   --   9.62223367E+01  9.81619335E+00 -1.11082631E+00  7.84160918E+00
  19   19   11     F    9   --   9.91815570E+01  9.94442017E+00  2.16839535E+00  7.84702114E+00
  20   20   12     F    9   --   9.81175275E+01  1.00424349E+01 -1.16173863E+00  7.84585810E+00
  21   21   13     F    9   --   9.79241067E+01  9.79311129E+00  5.26269941E-02  7.84536270E+00
  22   22   7      F    9   --   9.52059813E+01  9.79581730E+00 -7.70818647E+00  7.84352139E+00
  23   23   14     F    9   --   9.79840371E+01  9.79369167E+00 -7.36234778E-02  7.84682097E+00
  24   24   15     F    9   --   9.96782970E+01  9.83303222E+00  2.10687704E-02  7.84644822E+00
  25   25   14     F    9   --   9.79840371E+01  9.79369167E+00 -7.36234779E-02  7.84682097E+00
  26   26   10     F    9   --   9.81101295E+01  9.79541749E+00  3.78009091E-01  7.84701840E+00
  27   27   15     F    9   --   9.96782970E+01  9.83303222E+00  2.10687700E-02  7.84644822E+00
  28   28   12     F    9   --   9.81175275E+01  1.00424349E+01 -1.16173863E+00  7.84585810E+00
  29   29   11     F    9   --   9.91815570E+01  9.94442017E+00  2.16839535E+00  7.84702114E+00
  30   30   13     F    9   --   9.79241067E+01  9.79311129E+00  5.26269940E-02  7.84536270E+00
  31   31   16     Ag   47  --   1.26640913E+02  4.47278162E+01 -6.66260103E-01  1.81589127E+01
  32   32   16     Ag   47  --   1.26640913E+02  4.47278162E+01 -6.66260103E-01  1.81589127E+01
  33   33   17     Pb   82  --   1.34280363E+02  8.00978474E+01  8.35411723E+00  1.42570484E+01
  34   34   17     Pb   82  --   1.34280363E+02  8.00978474E+01  8.35411723E+00  1.42570484E+01
------------------------------------------------------------------------------------------------
  Sum                            2.88760143E+03  5.00726354E+02 -3.33990613E-11  2.55999999E+02
```

critic2 took 4.6 s, reading the grids included, with 16 threads (Intel(R) Xeon(R) Processor).

The basins hold 256.000 of the cell's 256 valence electrons, and fill 427.90 of its 427.90 Å³. An atom's charge is the valence count that the calculation gives it, less the electrons N in its basin. Its radius is that of a sphere of the basin's volume.

| Site | Atoms | Fractional position | Valence | N | Charge (e) | Volume (Å³) | Radius (Å) |
| --- | --- | --- | --- | --- | --- | --- | --- |
| Ag | 2 | 0.491 0.957 0.002 | 19 | 18.159 | +0.841 | 18.77 | 1.65 |
| B1 | 2 | 0.233 0.102 0.393 | 3 | 0.489 | +2.511 | 1.03 | 0.63 |
| B2 | 2 | 0.247 0.293 0.901 | 3 | 0.490 | +2.510 | 1.04 | 0.63 |
| B3 | 2 | 0.246 0.611 0.710 | 3 | 0.490 | +2.510 | 1.04 | 0.63 |
| Pb | 2 | 0.241 0.664 0.332 | 16 | 14.257 | +1.743 | 19.90 | 1.68 |
| F1 | 2 | 0.799 0.791 0.004 | 7 | 7.835 | -0.835 | 14.08 | 1.50 |
| F2 | 2 | 0.716 0.207 0.211 | 7 | 7.834 | -0.834 | 13.91 | 1.49 |
| F3 | 2 | 0.714 0.994 0.788 | 7 | 7.839 | -0.839 | 14.13 | 1.50 |
| F4 | 2 | 0.748 0.458 0.467 | 7 | 7.843 | -0.843 | 14.11 | 1.50 |
| F5 | 2 | 0.742 0.529 0.989 | 7 | 7.842 | -0.842 | 14.12 | 1.50 |
| F6 | 2 | 0.736 0.013 0.543 | 7 | 7.842 | -0.842 | 14.26 | 1.50 |
| F7 | 2 | 0.448 0.583 0.765 | 7 | 7.847 | -0.847 | 14.54 | 1.51 |
| F8 | 2 | 0.042 0.234 0.826 | 7 | 7.847 | -0.847 | 14.70 | 1.52 |
| F9 | 2 | 0.079 0.538 0.757 | 7 | 7.846 | -0.846 | 14.54 | 1.51 |
| F10 | 2 | 0.051 0.210 0.455 | 7 | 7.845 | -0.845 | 14.51 | 1.51 |
| F11 | 2 | 0.405 0.251 0.776 | 7 | 7.847 | -0.847 | 14.52 | 1.51 |
| F12 | 2 | 0.424 0.199 0.437 | 7 | 7.846 | -0.846 | 14.77 | 1.52 |

For an error bar the charges were found again in r²SCAN with lighter settings: 500 eV, a 2×2×2 mesh, a grid of 80×108×108 points and no rVV10.

```
* Integrated atomic properties
# Integrable properties 1 to 4
# Id   cp   ncp   Name  Z   mult     Volume            Pop             Lap          electrons
  1    1    1      B    5   --   7.10081673E+00  2.48203155E+00 -5.20414964E-01  4.98766903E-01
  2    2    2      B    5   --   7.08073520E+00  2.48380111E+00 -1.14561572E+00  4.98928319E-01
  3    3    3      B    5   --   7.10238247E+00  2.48484386E+00  3.72869053E-01  4.97862812E-01
  4    4    1      B    5   --   7.10081673E+00  2.48203155E+00 -5.20414964E-01  4.98766903E-01
  5    5    2      B    5   --   7.08073520E+00  2.48380111E+00 -1.14561572E+00  4.98928319E-01
  6    6    3      B    5   --   7.10238247E+00  2.48484386E+00  3.72869053E-01  4.97862812E-01
  7    7    4      F    9   --   9.48612439E+01  9.81933585E+00  1.67274226E-01  7.83211357E+00
  8    8    5      F    9   --   9.38812156E+01  9.75521698E+00 -1.22756908E+00  7.83280735E+00
  9    9    6      F    9   --   9.47273153E+01  9.90559316E+00  5.26308645E-01  7.83204514E+00
  10   10   7      F    9   --   9.47590904E+01  9.79691222E+00  1.46816851E+01  7.83775583E+00
  11   11   8      F    9   --   9.47981331E+01  9.80972170E+00  5.58178309E+00  7.83823692E+00
  12   12   9      F    9   --   9.57926637E+01  9.78127775E+00  7.63786047E-01  7.83772134E+00
  13   13   4      F    9   --   9.48612439E+01  9.81933585E+00  1.67274226E-01  7.83211357E+00
  14   14   10     F    9   --   9.81626455E+01  9.87288569E+00 -3.88312923E+00  7.84712689E+00
  15   15   6      F    9   --   9.47273153E+01  9.90559316E+00  5.26308646E-01  7.83204514E+00
  16   16   5      F    9   --   9.38812156E+01  9.75521698E+00 -1.22756908E+00  7.83280735E+00
  17   17   8      F    9   --   9.47981331E+01  9.80972170E+00  5.58178309E+00  7.83823692E+00
  18   18   9      F    9   --   9.57926637E+01  9.78127775E+00  7.63786047E-01  7.83772134E+00
  19   19   11     F    9   --   9.99782125E+01  9.82132369E+00 -4.62919040E+00  7.84722730E+00
  20   20   12     F    9   --   9.82221999E+01  9.82684335E+00 -1.15423506E+00  7.84550761E+00
  21   21   13     F    9   --   9.79526884E+01  9.86119678E+00 -5.15412562E-01  7.84529684E+00
  22   22   7      F    9   --   9.47590904E+01  9.79691222E+00  1.46816851E+01  7.83775583E+00
  23   23   14     F    9   --   9.78281582E+01  9.78537128E+00  4.05255353E-01  7.84463170E+00
  24   24   15     F    9   --   9.99084145E+01  9.83234409E+00 -8.89061895E-01  7.84678256E+00
  25   25   14     F    9   --   9.78281582E+01  9.78537128E+00  4.05255353E-01  7.84463170E+00
  26   26   10     F    9   --   9.81626455E+01  9.87288569E+00 -3.88312923E+00  7.84712689E+00
  27   27   15     F    9   --   9.99084145E+01  9.83234409E+00 -8.89061894E-01  7.84678256E+00
  28   28   12     F    9   --   9.82221999E+01  9.82684335E+00 -1.15423506E+00  7.84550761E+00
  29   29   11     F    9   --   9.99782125E+01  9.82132369E+00 -4.62919040E+00  7.84722730E+00
  30   30   13     F    9   --   9.79526884E+01  9.86119678E+00 -5.15412562E-01  7.84529684E+00
  31   31   16     Ag   47  --   1.26771428E+02  4.48078768E+01  6.44600735E+00  1.81600185E+01
  32   32   16     Ag   47  --   1.26771428E+02  4.48078768E+01  6.44600735E+00  1.81600185E+01
  33   33   17     Pb   82  --   1.34813793E+02  8.24902535E+01 -1.56885239E+01  1.42570342E+01
  34   34   17     Pb   82  --   1.34813793E+02  8.24902535E+01 -1.56885239E+01  1.42570342E+01
  35    --   --    ??   --  --   5.95768869E-02  1.30181126E-04  7.08183976E-01  1.30172136E-04
  36    --   --    ??   --  --   5.95768869E-02  1.30181126E-04  7.08183976E-01  1.30172136E-04
------------------------------------------------------------------------------------------------
  Sum                            2.88760143E+03  5.05233919E+02 -2.00420791E-11  2.55999988E+02
```

critic2 took 1.0 s, reading the grids included, with 16 threads (AMD EPYC).

Then they were found with those settings in the hybrid HSE06.

```
       N       E                     dE             d eps       ncg     rms          rms(c)
DAV:   1    -0.223388851528E+03   -0.22339E+03   -0.66288E+00  3450   0.185E+01    0.218E+00
DAV:   2    -0.223352206251E+03    0.36645E-01   -0.23079E-01  3900   0.295E+00    0.162E+00
DAV:   3    -0.223302950595E+03    0.49256E-01   -0.57963E-02  3495   0.191E+00    0.105E+00
DAV:   4    -0.223284613474E+03    0.18337E-01   -0.25960E-02  3120   0.119E+00    0.671E-01
DAV:   5    -0.223278002143E+03    0.66113E-02   -0.97915E-03  3225   0.685E-01    0.435E-01
DAV:   6    -0.223275446610E+03    0.25555E-02   -0.28195E-03  2070   0.399E-01    0.293E-01
DAV:   7    -0.223274417782E+03    0.10288E-02   -0.16191E-03  1890   0.261E-01    0.199E-01
DAV:   8    -0.223274020327E+03    0.39746E-03   -0.88599E-04  1755   0.202E-01    0.138E-01
DAV:   9    -0.223273855044E+03    0.16528E-03   -0.41578E-04  1560   0.160E-01    0.986E-02
DAV:  10    -0.223273787063E+03    0.67981E-04   -0.30078E-04  1560   0.131E-01    0.705E-02
DAV:  11    -0.223273764115E+03    0.22949E-04   -0.22914E-04  1560   0.108E-01    0.500E-02
DAV:  12    -0.223273760204E+03    0.39102E-05   -0.16510E-04  1515   0.950E-02    0.387E-02
DAV:  13    -0.223273760447E+03   -0.24265E-06   -0.11434E-04  1485   0.853E-02    0.275E-02
DAV:  14    -0.223273762399E+03   -0.19523E-05   -0.72008E-05  1440   0.624E-02
   1 F= -.22327376E+03 E0= -.22327376E+03  d E =-.552626-141
```

```
* Integrated atomic properties
# Integrable properties 1 to 4
# Id   cp   ncp   Name  Z   mult     Volume            Pop             Lap          electrons
  1    1    1      B    5   --   7.30433006E+00  2.49977160E+00 -5.05750710E-01  5.16386123E-01
  2    2    2      B    5   --   7.28273876E+00  2.50146905E+00 -1.19350701E+00  5.16476699E-01
  3    3    3      B    5   --   7.30737578E+00  2.50257883E+00  3.56665381E-01  5.15475538E-01
  4    4    1      B    5   --   7.30432683E+00  2.49977166E+00 -5.05732812E-01  5.16386490E-01
  5    5    2      B    5   --   7.28275201E+00  2.50147069E+00 -1.19350629E+00  5.16478743E-01
  6    6    3      B    5   --   7.30737398E+00  2.50257852E+00  3.56665926E-01  5.15475523E-01
  7    7    4      F    9   --   9.50382255E+01  9.81940226E+00  2.32015320E-01  7.83234490E+00
  8    8    5      F    9   --   9.40456641E+01  9.75518229E+00 -1.40898272E+00  7.83290855E+00
  9    9    6      F    9   --   9.49432743E+01  9.90556977E+00  1.90373160E+00  7.83221647E+00
  10   10   7      F    9   --   9.49406516E+01  9.79674731E+00  1.40243294E+01  7.83737021E+00
  11   11   8      F    9   --   9.49871092E+01  9.80956707E+00  5.38449570E+00  7.83790756E+00
  12   12   9      F    9   --   9.59751535E+01  9.78124217E+00  1.17877624E-01  7.83745472E+00
  13   13   4      F    9   --   9.50382723E+01  9.81940338E+00  2.32015810E-01  7.83234594E+00
  14   14   10     F    9   --   9.84845912E+01  9.87319136E+00 -3.86111000E+00  7.84741467E+00
  15   15   6      F    9   --   9.49433521E+01  9.90557199E+00  1.90376195E+00  7.83221648E+00
  16   16   5      F    9   --   9.40456167E+01  9.75518140E+00 -1.40897065E+00  7.83290805E+00
  17   17   8      F    9   --   9.49871175E+01  9.80956721E+00  5.38447351E+00  7.83790786E+00
  18   18   9      F    9   --   9.59751440E+01  9.78124252E+00  1.17869168E-01  7.83745532E+00
  19   19   11     F    9   --   1.00317367E+02  9.82152483E+00 -3.54812506E+00  7.84741788E+00
  20   20   12     F    9   --   9.84176255E+01  9.82619727E+00 -1.03283748E+00  7.84474404E+00
  21   21   13     F    9   --   9.82227925E+01  9.86102340E+00 -4.57656990E-01  7.84500865E+00
  22   22   7      F    9   --   9.49406176E+01  9.79674741E+00  1.40243079E+01  7.83737006E+00
  23   23   14     F    9   --   9.80225846E+01  9.78495558E+00  3.89929067E-01  7.84406878E+00
  24   24   15     F    9   --   1.00139153E+02  9.83172714E+00 -8.68672476E-01  7.84606175E+00
  25   25   14     F    9   --   9.80225839E+01  9.78495483E+00  3.89950854E-01  7.84406836E+00
  26   26   10     F    9   --   9.84845765E+01  9.87319158E+00 -3.86112834E+00  7.84741477E+00
  27   27   15     F    9   --   1.00139191E+02  9.83172710E+00 -8.68679587E-01  7.84606213E+00
  28   28   12     F    9   --   9.84176803E+01  9.82619743E+00 -1.03281247E+00  7.84474394E+00
  29   29   11     F    9   --   1.00317308E+02  9.82152391E+00 -3.54804683E+00  7.84741688E+00
  30   30   13     F    9   --   9.82228140E+01  9.86102362E+00 -4.57677480E-01  7.84500861E+00
  31   31   16     Ag   47  --   1.25622911E+02  4.47905586E+01  5.64852627E+00  1.81435952E+01
  32   32   16     Ag   47  --   1.25622930E+02  4.47905549E+01  5.64855469E+00  1.81435951E+01
  33   33   17     Pb   82  --   1.32749104E+02  8.24559457E+01 -1.51809855E+01  1.42231408E+01
  34   34   17     Pb   82  --   1.32749118E+02  8.24559429E+01 -1.51809877E+01  1.42231412E+01
------------------------------------------------------------------------------------------------
  Sum                            2.88760143E+03  5.05233305E+02 -1.50439661E-11  2.55999988E+02
```

The error bar is the root of the sum of the squares of the two changes in each element's mean. It covers the settings and the choice between these two functionals, and not the choice of how to divide space.

| Element | First run (e) | Lighter settings (e) | HSE06 (e) | ± |
| --- | --- | --- | --- | --- |
| Ag | +0.841 | +0.840 | +0.856 | 0.016 |
| B | +2.510 | +2.501 | +2.484 | 0.020 |
| Pb | +1.743 | +1.743 | +1.777 | 0.034 |
| F | -0.843 | -0.841 | -0.840 | 0.002 |

Hirshfeld's rule divides space otherwise. It shares the density at each point among the atoms in proportion to their free, neutral densities, and usually gives smaller charges. Here it was applied to the smooth valence density of the first run.

```
* Integrated atomic properties
# Integrable properties 1 to 4
# Id   cp   ncp   Name  Z   mult     Volume            Pop             Lap          electrons
  1    1    1      B    5   --   8.53313814E+01  4.72401193E+00  7.11255709E+00  2.75085779E+00
  2    2    2      B    5   --   8.35473804E+01  4.72089625E+00  7.11795237E+00  2.75302745E+00
  3    3    3      B    5   --   8.35164202E+01  4.72906081E+00  7.12308287E+00  2.75115069E+00
  4    4    1      B    5   --   8.53313814E+01  4.72401193E+00  7.11255709E+00  2.75085779E+00
  5    5    2      B    5   --   8.35473804E+01  4.72089625E+00  7.11795237E+00  2.75302745E+00
  6    6    3      B    5   --   8.35164202E+01  4.72906081E+00  7.12308287E+00  2.75115069E+00
  7    7    4      F    9   --   6.47121636E+01  9.15887633E+00 -2.34886419E+00  7.15218554E+00
  8    8    5      F    9   --   6.39921717E+01  9.09502225E+00 -2.35281967E+00  7.15132361E+00
  9    9    6      F    9   --   6.39676994E+01  9.15485530E+00 -2.37300679E+00  7.15191677E+00
  10   10   7      F    9   --   6.66666362E+01  9.10745245E+00 -2.36884146E+00  7.14877842E+00
  11   11   8      F    9   --   6.68078837E+01  9.13545142E+00 -2.36564278E+00  7.15030968E+00
  12   12   9      F    9   --   6.74069077E+01  9.13085712E+00 -2.36980737E+00  7.14993560E+00
  13   13   4      F    9   --   6.47121636E+01  9.15887633E+00 -2.34886419E+00  7.15218554E+00
  14   14   10     F    9   --   6.64538869E+01  9.10884176E+00 -2.37971523E+00  7.15460725E+00
  15   15   6      F    9   --   6.39676994E+01  9.15485530E+00 -2.37300679E+00  7.15191677E+00
  16   16   5      F    9   --   6.39921717E+01  9.09502225E+00 -2.35281967E+00  7.15132361E+00
  17   17   8      F    9   --   6.68078837E+01  9.13545142E+00 -2.36564278E+00  7.15030968E+00
  18   18   9      F    9   --   6.74069077E+01  9.13085712E+00 -2.36980737E+00  7.14993560E+00
  19   19   11     F    9   --   6.72950895E+01  9.26036078E+00 -2.37253495E+00  7.15719368E+00
  20   20   12     F    9   --   6.68130385E+01  9.35608348E+00 -2.39888918E+00  7.15319410E+00
  21   21   13     F    9   --   6.64930383E+01  9.10580431E+00 -2.39201511E+00  7.15176702E+00
  22   22   7      F    9   --   6.66666362E+01  9.10745245E+00 -2.36884146E+00  7.14877842E+00
  23   23   14     F    9   --   6.64290977E+01  9.10255059E+00 -2.39324811E+00  7.14928868E+00
  24   24   15     F    9   --   6.80215853E+01  9.15116528E+00 -2.33128681E+00  7.15839081E+00
  25   25   14     F    9   --   6.64290977E+01  9.10255059E+00 -2.39324811E+00  7.14928868E+00
  26   26   10     F    9   --   6.64538869E+01  9.10884176E+00 -2.37971523E+00  7.15460725E+00
  27   27   15     F    9   --   6.80215853E+01  9.15116528E+00 -2.33128681E+00  7.15839081E+00
  28   28   12     F    9   --   6.68130385E+01  9.35608348E+00 -2.39888918E+00  7.15319410E+00
  29   29   11     F    9   --   6.72950895E+01  9.26036078E+00 -2.37253495E+00  7.15719368E+00
  30   30   13     F    9   --   6.64930383E+01  9.10580431E+00 -2.39201511E+00  7.15176702E+00
  31   31   16     Ag   47  --   1.70515544E+02  4.51960809E+01  2.15532315E+00  1.86268676E+01
  32   32   16     Ag   47  --   1.70515544E+02  4.51960809E+01  2.15532315E+00  1.86268676E+01
  33   33   17     Pb   82  --   2.25830789E+02  8.11258061E+01  4.93775617E+00  1.52892049E+01
  34   34   17     Pb   82  --   2.25830789E+02  8.11258061E+01  4.93775617E+00  1.52892049E+01
------------------------------------------------------------------------------------------------
  Sum                            2.88760143E+03  5.00726354E+02  1.49961821E-10  2.55999999E+02
```

critic2 took 11.8 s, reading the grids included, with 16 threads (Intel(R) Xeon(R) Processor).

| Element | Valence | Mean N | Hirshfeld charge (e) | Bader charge (e) |
| --- | --- | --- | --- | --- |
| Ag | 19 | 18.627 | +0.373 | +0.841 |
| B | 3 | 2.752 | +0.248 | +2.510 |
| Pb | 16 | 15.289 | +0.711 | +1.743 |
| F | 7 | 7.152 | -0.152 | -0.843 |

The nominal charges are oxidation states that were assumed with the composition, and not calculated, so they need not be this structure's. Against them the mean Bader charges are Ag +0.84 for +1 (84%), B +2.51 for +3 (84%), Pb +1.74 for +2 (87%) and F -0.84 for -1 (84%).

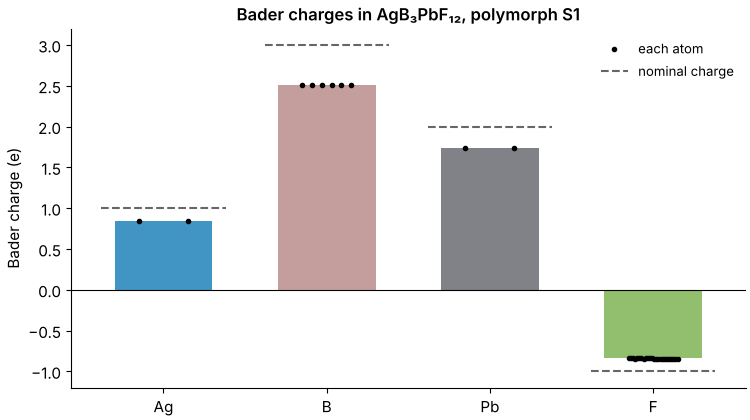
The Bader charge of each atom (dots) and each element's mean (bars), with the assumed nominal charges (dashed).

Neighbours are pairs with no third atom in the sphere that they span, and within 1.2 times either atom's nearest distance, with each distance scaled by the two covalent radii. A contact with under a fifth of the density of the densest one between the same elements is left out, as is one whose line dips twice. Along each pair's straight line the density of all electrons was interpolated, and its least value found. That lies close to the bond critical point of an unbent bond. It is low where closed shells touch, and higher where electrons are shared. Its place divides the distance into two radii.

| Pair | Distance (Å) | In the cell | Least density (e/Å³) | First radius (Å) | Second radius (Å) |
| --- | --- | --- | --- | --- | --- |
| B1–F12 | 1.391 | 2 | 1.175 | 0.46 | 0.93 |
| B3–F9 | 1.391 | 2 | 1.175 | 0.46 | 0.93 |
| B2–F11 | 1.392 | 2 | 1.165 | 0.46 | 0.93 |
| B2–F5 | 1.396 | 2 | 1.158 | 0.46 | 0.94 |
| B1–F10 | 1.397 | 2 | 1.150 | 0.46 | 0.94 |
| B3–F4 | 1.397 | 2 | 1.154 | 0.46 | 0.94 |
| B1–F6 | 1.399 | 2 | 1.147 | 0.46 | 0.94 |
| B2–F8 | 1.404 | 2 | 1.136 | 0.46 | 0.94 |
| B3–F7 | 1.407 | 2 | 1.124 | 0.46 | 0.94 |
| B3–F2 | 1.418 | 2 | 1.086 | 0.47 | 0.95 |
| B2–F1 | 1.420 | 2 | 1.081 | 0.47 | 0.95 |
| B1–F3 | 1.421 | 2 | 1.073 | 0.47 | 0.95 |
| Ag–F1 | 2.403 | 2 | 0.252 | 1.27 | 1.13 |
| Ag–F3 | 2.421 | 2 | 0.237 | 1.28 | 1.14 |
| Ag–F2 | 2.431 | 2 | 0.237 | 1.29 | 1.14 |
| Ag–F2 | 2.507 | 2 | 0.191 | 1.33 | 1.18 |
| Ag–F3 | 2.516 | 2 | 0.190 | 1.33 | 1.18 |
| Ag–F1 | 2.555 | 2 | 0.170 | 1.38 | 1.18 |
| Pb–F6 | 2.516 | 2 | 0.231 | 1.36 | 1.16 |
| Pb–F4 | 2.524 | 2 | 0.227 | 1.36 | 1.16 |
| Pb–F5 | 2.536 | 2 | 0.222 | 1.37 | 1.17 |
| Pb–F10 | 2.539 | 2 | 0.214 | 1.37 | 1.17 |
| Pb–F11 | 2.545 | 2 | 0.212 | 1.37 | 1.17 |
| Pb–F9 | 2.602 | 2 | 0.186 | 1.41 | 1.20 |
| Pb–F7 | 2.634 | 2 | 0.177 | 1.42 | 1.21 |
| Pb–F12 | 2.671 | 2 | 0.160 | 1.44 | 1.23 |
| Pb–F8 | 2.737 | 2 | 0.141 | 1.48 | 1.26 |
| Ag–Ag | 3.170 | 2 | 0.090 | 1.58 | 1.58 |

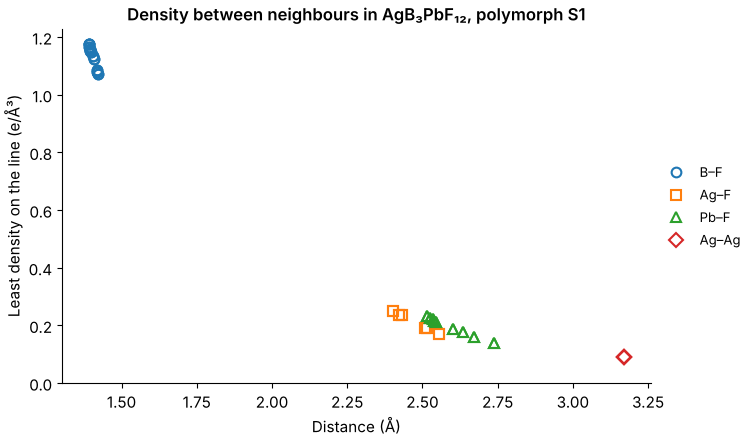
The least electron density on the straight line between each pair of neighbours, against their distance.

This is the density in e/Å³ along the densest contact of each pair of elements, against the share of the way from the first atom to the second.

| Share | B–F, 1.39 Å | Ag–F, 2.40 Å | Pb–F, 2.52 Å | Ag–Ag, 3.17 Å |
| --- | --- | --- | --- | --- |
| 0.15 | 11.2 | 19.6 | 30.8 | 12.5 |
| 0.20 | 3.81 | 12.4 | 13.6 | 5.2 |
| 0.25 | 1.74 | 6.43 | 6.15 | 1.94 |
| 0.30 | 1.23 | 3.02 | 2.75 | 0.769 |
| 0.35 | 1.19 | 1.43 | 1.31 | 0.338 |
| 0.40 | 1.33 | 0.708 | 0.677 | 0.174 |
| 0.45 | 1.57 | 0.391 | 0.387 | 0.109 |
| 0.50 | 1.92 | 0.269 | 0.261 | 0.0904 |
| 0.55 | 2.42 | 0.259 | 0.233 | 0.108 |
| 0.60 | 3.13 | 0.344 | 0.291 | 0.172 |
| 0.65 | 4.15 | 0.567 | 0.466 | 0.336 |
| 0.70 | 5.57 | 1.05 | 0.864 | 0.765 |
| 0.75 | 7.45 | 2.03 | 1.71 | 1.94 |
| 0.80 | 9.72 | 3.95 | 3.44 | 5.19 |
| 0.85 | 13.7 | 7.41 | 6.7 | 12.5 |

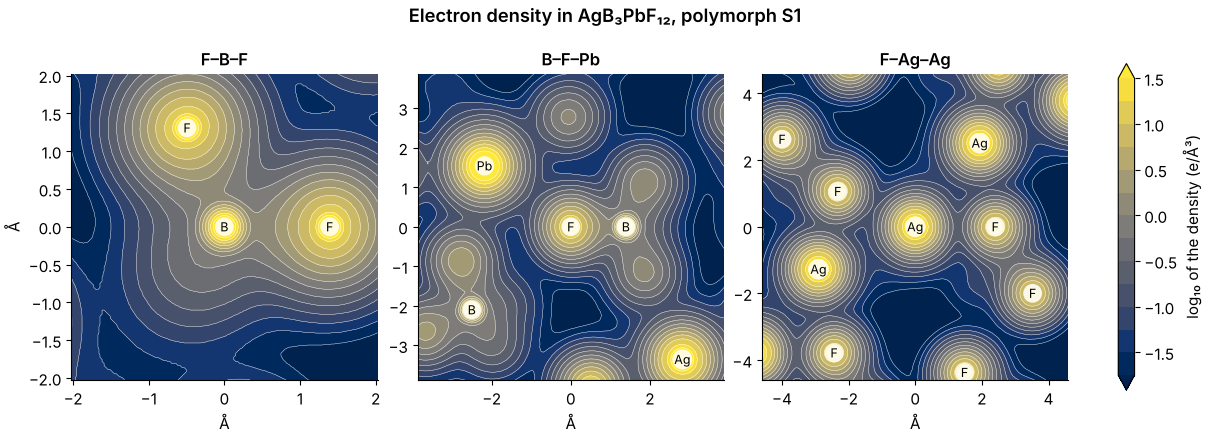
The density of all electrons in planes through F–B–F, B–F–Pb and F–Ag–Ag, with contours a quarter of a decade apart. Atoms within 0.35 Å of a plane are labelled.

The electron localisation function, ELF, is near 1 where electrons pair, 0.5 in a uniform gas, and near 0 between closed shells. It was found from the smooth valence orbitals on a grid of 40×54×54 points, so it is only qualitative near a nucleus, and means nothing inside the cores. These are its values along the same lines.

| Share | B–F | Ag–F | Pb–F | Ag–Ag |
| --- | --- | --- | --- | --- |
| 0.25 | 0.33 | 0.61 | 0.16 | 0.49 |
| 0.30 | 0.55 | 0.54 | 0.25 | 0.34 |
| 0.35 | 0.72 | 0.41 | 0.37 | 0.21 |
| 0.40 | 0.81 | 0.26 | 0.39 | 0.12 |
| 0.45 | 0.84 | 0.12 | 0.25 | 0.07 |
| 0.50 | 0.85 | 0.06 | 0.12 | 0.05 |
| 0.55 | 0.85 | 0.07 | 0.07 | 0.06 |
| 0.60 | 0.84 | 0.22 | 0.20 | 0.11 |
| 0.65 | 0.81 | 0.56 | 0.47 | 0.20 |
| 0.70 | 0.76 | 0.78 | 0.74 | 0.33 |
| 0.75 | 0.69 | 0.84 | 0.83 | 0.48 |

| Pair | Mean ELF where the density is least |
| --- | --- |
| B–F | 0.64 |
| Ag–F | 0.05 |
| Pb–F | 0.07 |
| Ag–Ag | 0.05 |

Only the outer shell of B counts in this ELF, which raises it beside that element even where a bond is ionic. A high value there doesn't show covalent bonding.

Its maxima above 0.6 that lie over 0.45 Å from every nucleus mark bonding pairs, lone pairs, or the closed outer shell of an anion or a cation. One this close to a heavy atom can lie inside its core. In a void with almost no density the function is unreliable. Those over 0.5 Å beyond the nearest atom's covalent radius aren't listed. This is the highest beside each site.

| Nearest site | ELF | Fractional position | Distance (Å) | Next nearest | Its distance (Å) |
| --- | --- | --- | --- | --- | --- |
| F12 | 0.86 | 0.925 0.759 0.593 | 0.55 | B1 | 1.66 |
| F2 | 0.86 | 0.725 0.185 0.259 | 0.56 | B3 | 1.69 |
| F11 | 0.86 | 0.925 0.815 0.259 | 0.53 | B2 | 1.69 |
| F4 | 0.86 | 0.200 0.481 0.500 | 0.55 | B3 | 1.68 |
| F8 | 0.86 | 0.050 0.167 0.778 | 0.54 | B2 | 1.65 |
| F3 | 0.86 | 0.675 0.056 0.815 | 0.53 | B1 | 1.74 |
| F7 | 0.86 | 0.950 0.389 0.167 | 0.54 | B3 | 1.68 |
| F6 | 0.86 | 0.775 0.981 0.481 | 0.54 | B1 | 1.65 |
| F9 | 0.86 | 0.100 0.537 0.815 | 0.54 | B3 | 1.66 |
| F10 | 0.86 | 0.575 0.722 0.519 | 0.55 | B1 | 1.67 |
| F5 | 0.86 | 0.700 0.500 0.019 | 0.52 | B2 | 1.64 |
| F1 | 0.86 | 0.375 0.241 0.037 | 0.58 | B2 | 1.70 |
| Ag | 0.63 | 0.950 0.037 0.944 | 0.52 | F3 | 1.93 |

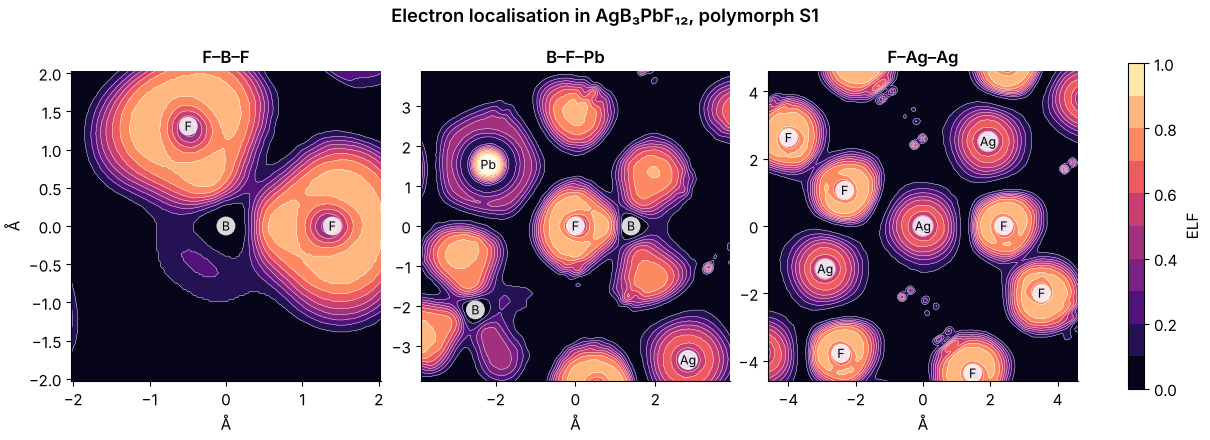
The electron localisation function of the valence electrons in planes through F–B–F, B–F–Pb and F–Ag–Ag. Atoms within 0.35 Å of a plane are labelled, and values inside their cores mean nothing. Any specks or ragged edges where the density is low are numerical noise.

VASP averages an electron's electrostatic energy in the smooth density over a small sphere round each nucleus. Between atoms of one element, a lower energy tends to bind the core electrons more tightly. It isn't a core level, which also feels exchange and correlation, and the true shape of the atom's own shells inside its sphere. So calculated core levels can split by more or less. These are VASP's values in eV, with the atoms in order of atomic number.

```
 average (electrostatic) potential at core
       1 -33.7161       2 -33.7641       3 -33.7650       4 -33.7161       5 -33.7641
       6 -33.7650       7-121.8125       8-121.8222       9-121.8133      10-121.6720
      11-121.6546      12-121.6437      13-121.8125      14-121.6968      15-121.8133
      16-121.8222      17-121.6546      18-121.6437      19-121.6473      20-121.5968
      21-121.6416      22-121.6720      23-121.6773      24-121.5129      25-121.6773
      26-121.6968      27-121.5129      28-121.5968      29-121.6473      30-121.6416
      31 -96.1797      32 -96.1797      33 -60.0330      34 -60.0330
```

| Site | Energy at the core (eV) | Below the element's mean (eV) | Madelung potential of the Bader charges (V) | Of the nominal charges (V) |
| --- | --- | --- | --- | --- |
| Ag | -96.180 | 0.00 | -8.63 | -10.23 |
| B1 | -33.716 | -0.03 | -31.37 | -37.35 |
| B2 | -33.764 | +0.02 | -31.17 | -37.13 |
| B3 | -33.765 | +0.02 | -31.25 | -37.22 |
| Pb | -60.033 | 0.00 | -15.35 | -17.79 |
| F1 | -121.812 | +0.13 | +13.38 | +16.06 |
| F2 | -121.822 | +0.14 | +13.35 | +16.03 |
| F3 | -121.813 | +0.13 | +13.38 | +16.02 |
| F4 | -121.672 | -0.01 | +13.59 | +16.17 |
| F5 | -121.655 | -0.03 | +13.68 | +16.29 |
| F6 | -121.644 | -0.04 | +13.56 | +16.14 |
| F7 | -121.697 | +0.01 | +13.86 | +16.47 |
| F8 | -121.647 | -0.04 | +13.73 | +16.32 |
| F9 | -121.597 | -0.09 | +13.83 | +16.44 |
| F10 | -121.642 | -0.04 | +13.86 | +16.47 |
| F11 | -121.677 | -0.01 | +14.00 | +16.63 |
| F12 | -121.513 | -0.17 | +13.59 | +16.14 |

The Madelung potentials are Ewald sums over point charges at the other nuclei. A higher one binds electrons more tightly, but it leaves out the atom's own charge and the shapes of its neighbours, so it need not follow small shifts. Their energy, E = ½ Σ qV, is -11.99 eV per atom with the Bader charges and -16.94 with the nominal ones.

## Elastic constants of AgB3PbF12, polymorph S1

The elastic tensor says how hard the crystal is to deform in each way, and so whether it is mechanically stable, how stiff a polycrystal or a film of it would be, and how fast sound travels in it. It is found here by straining the cell a little, relaxing the atoms and reading the stress.

### The set-up

The calculations are in VASP, with the projector augmented-wave method, plane waves up to 600 eV and r²SCAN+rVV10. The cell has 34 atoms, and its k-mesh is 3×2×2, centred on Γ. There is no spin polarisation or spin–orbit coupling. Every distorted cell keeps that mesh and the same Fourier grids, of which the finer is 90×128×144, so that the errors of the grids cancel between cells. VASP calculates one fixed geometry at a time, which is called a point, and a quasi-Newton optimiser outside it moves the atoms between points, with a first guess at the curvatures that it corrects as it goes. The first point of a run starts from rough orbitals in PBE.

These settings move the minimum a little, so the cell was relaxed again, from where an earlier relaxation had ended, and then the atoms alone. The points' volumes were 428.40, 419.88, 427.84, 427.84, 427.84, 427.84, 427.84, 427.84, 427.84, 427.84, 427.84, 427.84, 427.84, 427.84, 427.84 and 427.84 Å³. The second is a deliberate change, which tests the stress against the energy. A soft crystal's stress depends strongly on where its atoms sit, so the limit on forces is 3 meV/Å, or 6 after eight points. VASP's input for the last of these points was:

```
ENCUT = 600
PREC = Normal
LASPH = True
GGA_COMPAT = False
LMAXMIX = 6
LREAL = False
ISIF = 2
ALGO = Normal
EDIFF = 1.7e-06
NELM = 100
NELMIN = 14
NBANDS = 159
ISMEAR = 0
SIGMA = 0.03
NGXF = 90
NGYF = 128
NGZF = 144
NGX = 40
NGY = 60
NGZ = 60
AMIX = 0.4
AMIX_MAG = 0.6
BMIX_MAG = 0.3
AMIN = 0.1
METAGGA = R2SCAN
LUSE_VDW = True
IVDW_NL = 2
BPARAM = 11.95
CPARAM = 0.0093
```

At the first point the electrons settled in these cycles, whose columns are the step, the energy in eV, its change, the change of the band energy, the number of evaluations, and the residuals of the orbitals and of the density:

```
DAV:   1    -0.355957930260E+03   -0.35596E+03   -0.69543E+00  3630   0.193E+01    0.188E+00
DAV:   2    -0.355936061294E+03    0.21869E-01   -0.48788E-01  4230   0.482E+00    0.110E+00
DAV:   3    -0.355933641583E+03    0.24197E-02   -0.18184E-01  4400   0.243E+00    0.587E-01
DAV:   4    -0.355930092590E+03    0.35490E-02   -0.12886E-02  4060   0.824E-01    0.374E-01
DAV:   5    -0.355928983555E+03    0.11090E-02   -0.10236E-02  3920   0.680E-01    0.716E-02
DAV:   6    -0.355929050845E+03   -0.67291E-04   -0.58665E-04  4240   0.215E-01    0.650E-02
DAV:   7    -0.355929006050E+03    0.44796E-04   -0.30192E-04  4600   0.136E-01    0.169E-02
DAV:   8    -0.355929010008E+03   -0.39583E-05   -0.72602E-05  3740   0.743E-02    0.811E-03
DAV:   9    -0.355929009531E+03    0.47676E-06   -0.50447E-06  2470   0.163E-02
```

For each point the next listing has VASP's last cycle, its energy in eV and its stress, and then the largest force. The stress is in kbar, in the order xx, yy, zz, xy, yz, zx, and is positive in compression. Below, stresses are multiplied by −0.1, to be in GPa and positive in tension, and are put in the order xx, yy, zz, yz, xz, xy.

```
point 1
DAV:   9    -0.355929009531E+03    0.47676E-06   -0.50447E-06  2470   0.163E-02
   1 F= -.35592901E+03 E0= -.35592901E+03  d E =-.131226E-20
  in kB      -4.82022    -5.00868    -5.00852     0.06327     0.09924     0.11045
  largest force 18.6 meV/Å
point 2
DAV:  13    -0.355911847720E+03    0.56716E-07   -0.45394E-06  2250   0.142E-02
   1 F= -.35591185E+03 E0= -.35591185E+03  d E =-.667035E-21
  in kB       1.38201     0.24958     0.11247     0.06281     0.07923     0.10952
  largest force 37.7 meV/Å
point 3
DAV:   9    -0.355929385809E+03   -0.10740E-05   -0.15342E-05  3640   0.236E-02
   1 F= -.35592939E+03 E0= -.35592939E+03  d E =-.360239-145
  in kB      -4.11308    -4.08421    -4.03244     0.01781    -0.03812    -0.01479
  largest force 6.9 meV/Å
point 4
DAV:   5    -0.355929386428E+03    0.33211E-07   -0.18090E-07  1760   0.391E-03
   1 F= -.35592939E+03 E0= -.35592939E+03  d E =-.127992-139
  in kB      -4.23328    -4.18612    -4.14541     0.01838    -0.03623    -0.01406
  largest force 7.4 meV/Å
point 5
DAV:   9    -0.355929645168E+03    0.52682E-06   -0.35704E-06  2170   0.270E-02
   1 F= -.35592965E+03 E0= -.35592965E+03  d E =-.309728-133
  in kB      -4.21930    -4.14902    -4.20409     0.06957    -0.02879     0.15391
  largest force 19.8 meV/Å
point 6
DAV:  14    -0.355905927789E+03   -0.25683E-06   -0.12867E-06  1760   0.144E-02
   1 F= -.35590593E+03 E0= -.35590593E+03  d E =-.276433-118
  in kB      -6.98964    -7.06693    -8.01991     0.57406    -0.76596     1.19894
  largest force 238.0 meV/Å
point 7
DAV:  12    -0.355929491494E+03    0.13000E-05   -0.51425E-06  2360   0.249E-02
   1 F= -.35592949E+03 E0= -.35592949E+03  d E =-.311101-126
  in kB      -3.75292    -3.64834    -3.71927     0.08400    -0.03368     0.22319
  largest force 19.2 meV/Å
point 8
DAV:  14    -0.355929746144E+03   -0.31127E-07   -0.18895E-07  1760   0.521E-03
   1 F= -.35592975E+03 E0= -.35592975E+03  d E =-.583000-128
  in kB      -4.11735    -4.09331    -4.14316     0.06682    -0.03656     0.13712
  largest force 6.7 meV/Å
point 9
DAV:  14    -0.355929979358E+03   -0.21068E-07   -0.12205E-07  1580   0.295E-03
   1 F= -.35592998E+03 E0= -.35592998E+03  d E =-.102882-126
  in kB      -4.18207    -4.19190    -4.24435     0.05875    -0.05504     0.11955
  largest force 6.3 meV/Å
point 10
DAV:  14    -0.355930183435E+03   -0.23323E-07   -0.17755E-07  1640   0.369E-03
   1 F= -.35593018E+03 E0= -.35593018E+03  d E =-.544214-124
  in kB      -4.29126    -4.32460    -4.21052     0.05249    -0.12604     0.11692
  largest force 8.9 meV/Å
point 11
DAV:  14    -0.355930236773E+03   -0.82582E-09   -0.61757E-08  1520   0.225E-03
   1 F= -.35593024E+03 E0= -.35593024E+03  d E =-.646879-123
  in kB      -4.22591    -4.23974    -4.21063     0.05890    -0.08881     0.05898
  largest force 4.6 meV/Å
point 12
DAV:  14    -0.355930270701E+03   -0.30363E-07   -0.13391E-07  1580   0.268E-03
   1 F= -.35593027E+03 E0= -.35593027E+03  d E =-.271764-120
  in kB      -4.22150    -4.21694    -4.20364     0.03669    -0.07448     0.02106
  largest force 10.8 meV/Å
point 13
DAV:  14    -0.355930311742E+03   -0.30377E-08   -0.42137E-08  1520   0.176E-03
   1 F= -.35593031E+03 E0= -.35593031E+03  d E =-.476335-121
  in kB      -4.20040    -4.21672    -4.16118     0.04476    -0.08741     0.04355
  largest force 9.2 meV/Å
point 14
DAV:  14    -0.355930271610E+03    0.58280E-08   -0.12935E-07  1620   0.417E-03
   1 F= -.35593027E+03 E0= -.35593027E+03  d E =-.217740-120
  in kB      -4.22179    -4.29958    -4.06800     0.08755    -0.15733     0.10217
  largest force 13.4 meV/Å
point 15
DAV:  14    -0.355930392130E+03   -0.29042E-07   -0.97539E-08  1550   0.290E-03
   1 F= -.35593039E+03 E0= -.35593039E+03  d E =-.615061-120
  in kB      -4.22464    -4.26349    -4.11886     0.05051    -0.15608     0.09388
  largest force 4.5 meV/Å
point 16
DAV:  14    -0.355930392144E+03    0.61846E-10   -0.13368E-09  1520   0.327E-04
   1 F= -.35593039E+03 E0= -.35593039E+03  d E =-.645053-120
  in kB      -4.22469    -4.26292    -4.11837     0.05052    -0.15601     0.09372
  largest force 4.2 meV/Å
```

The last point's cell, and its atoms' positions in Å and forces in eV/Å, follow. The atoms are in the order 6 B, 24 F, 2 Ag and 2 Pb.

```
  volume of cell :      427.84
      direct lattice vectors                 reciprocal lattice vectors
     6.139421741  0.000778500 -0.000255820     0.162881783  0.000080354  0.000077629
    -0.004381049  8.880216955  0.000420180    -0.000011647  0.112606867  0.063169623
    -0.001568297 -4.402167070  7.847351218     0.000005310 -0.000006027  0.127428154

 POSITION                                       TOTAL-FORCE (eV/Angst)
 -----------------------------------------------------------------------------------
      1.47171      2.22935      5.59513         0.000253     -0.000120     -0.000545
      1.39213     -0.89522      3.10609         0.000041     -0.000572     -0.000131
      1.48434     -1.44086      7.09728         0.000054     -0.000273     -0.000527
      4.54327      2.09763      2.30147         0.000371     -0.000030      0.000960
      4.45779      5.22627      4.78997         0.000236     -0.000393      0.000088
      4.55341      5.76840      0.79929         0.000375     -0.000192     -0.000441
      4.33984      5.28696      6.20530         0.000013     -0.001309     -0.002433
      4.87645      6.93555      0.05970         0.001165      0.000557     -0.000977
      4.35297      0.83998      1.67714        -0.001933     -0.002431     -0.002762
      4.52709      0.27080      7.78261         0.000608     -0.000062      0.000394
      4.47580     -2.35100      4.28035         0.000958     -0.000947     -0.000071
      4.55027      1.93399      3.68878         0.000415     -0.000842      0.001344
      1.27249      7.92766      1.69101         0.000302     -0.001473     -0.002027
      2.44519     -1.25259      6.10767         0.000557     -0.000942     -0.000881
      1.27857      3.48581      6.22124        -0.001857      0.001314      0.001131
      1.80861     -2.60821      7.83584        -0.000148     -0.000600      0.000974
      1.40502      6.68098      3.61270         0.000501     -0.000760      0.000014
      1.47624      2.39482      4.20808         0.000335      0.000538      0.000286
      0.27611     -0.20914      3.59079        -0.001522     -0.000102     -0.000693
      0.22260     -1.63007      6.51132        -0.000893     -0.000060     -0.000407
      0.45147      1.36197      5.97015        -0.000383     -0.000647     -0.000572
      1.45923      4.05604      0.11491         0.001095      0.000769      0.000194
      2.56443     -0.22859      3.44886         0.001023      0.001372      0.000379
      2.71741      1.73685      6.02523        -0.000049      0.000266      0.000095
      5.63261      4.56256      4.45054        -0.002783      0.001225      0.000981
      5.51442      5.58261      1.78932        -0.000065      0.000393      0.000109
      5.78710      2.59308      1.86913         0.001537      0.000629     -0.000160
      3.29129      5.95642      1.38475        -0.000645     -0.000056      0.000055
      3.34433      4.53553      4.30536         0.002031      0.000974      0.002129
      3.52022      2.96192      1.92723        -0.001573      0.002332     -0.000836
      2.97577      8.40502      0.03423         0.000676      0.001875      0.000617
      6.04791      0.32576      0.01207        -0.001239     -0.000007      0.003215
      1.44342      4.36371      2.63157         0.000128     -0.000360      0.000410
      4.51384     -0.03549      5.26454         0.000418     -0.000066      0.000086
 -----------------------------------------------------------------------------------
    total drift:                               -0.013443      0.009133     -0.002732
```

This is the unstrained structure of polymorph S1. Reduced by its symmetry, with the conventional cell in Å and degrees and one atom of each site, it is:

```
P21; a 8.880, b 6.139, c 8.998, α 90.0, β 119.3, γ 90.0
Ag 2a 0.456 0.515 0.001
B 2a 0.111 0.760 0.710
B 2a 0.602 0.773 0.393
B 2a 0.793 0.758 0.901
Pb 2a 0.165 0.764 0.332
F 2a 0.494 0.292 0.788
F 2a 0.292 0.205 0.005
F 2a 0.707 0.291 0.211
F 2a 0.029 0.262 0.989
F 2a 0.513 0.271 0.543
F 2a 0.958 0.258 0.467
F 2a 0.752 0.601 0.775
F 2a 0.710 0.955 0.455
F 2a 0.735 0.963 0.827
F 2a 0.038 0.926 0.758
F 2a 0.699 0.582 0.437
F 2a 0.083 0.557 0.765
Ag has 7 F at 2.40–2.81 Å; B has 4 F at 1.39–1.42 Å; Pb has 9 F at 2.52–2.74 Å.
```

Tensors and directions refer to the frame that has x along b and y along a. In it the conventional cell's vectors, in Å, are:

```
a = -0.0044 8.8802 0.0004
b = -6.1394 -0.0008 0.0003
c = -0.0016 -4.4022 7.8474
```

### The strained cells

Hooke's law in Voigt's notation is σ = C ε, where the indices 1 to 6 stand for xx, yy, zz, yz, xz and xy, and a shear is the engineering strain, twice the tensor's entry. The symmetry of this cell leaves 21 independent constants. Each strain gives six stresses, and 6 strains fix them all. Each is taken with both signs, and half the difference of the two stresses is used, which cancels the stress at rest and the term of second order. In each run the first point has the atoms carried along by the strain, and the later ones relax them at a fixed cell. The last geometry is calculated again, from its own orbitals, since the stress settles later than the energy. The forces' change between such repeats is their noise, and can take them a little over the limit.

Strain 1 is ε₁ = 1%.

```
point 1
DAV:   9    -0.355904020253E+03   -0.98178E-07   -0.37723E-06  2170   0.144E-02
   1 F= -.35590402E+03 E0= -.35590402E+03  d E =-.704506E-35
  in kB     -24.40422   -10.85199   -10.52443     0.05364    -0.15297     0.08977
  largest force 331.8 meV/Å
point 2
DAV:  11    -0.355923193436E+03   -0.30326E-06   -0.10316E-05  3440   0.291E-02
   1 F= -.35592319E+03 E0= -.35592319E+03  d E =-.640623E-26
  in kB      -9.74786    -6.66641    -6.94542     0.04738    -0.20333     0.07199
  largest force 16.5 meV/Å
point 3
DAV:   9    -0.355923370569E+03    0.22363E-06   -0.35549E-06  2320   0.163E-02
   1 F= -.35592337E+03 E0= -.35592337E+03  d E =-.589795E-23
  in kB      -9.72876    -6.87993    -6.83882     0.04928    -0.16735     0.08234
  largest force 19.6 meV/Å
point 4
DAV:   9    -0.355923381636E+03   -0.45061E-06   -0.56962E-06  2270   0.135E-02
   1 F= -.35592338E+03 E0= -.35592338E+03  d E =-.753027E-19
  in kB      -9.92970    -6.98557    -7.04650     0.05489    -0.12245     0.07569
  largest force 19.6 meV/Å
point 5
DAV:  14    -0.355923447459E+03   -0.13992E-07   -0.92949E-08  1520   0.326E-03
   1 F= -.35592345E+03 E0= -.35592345E+03  d E =-.125726-148
  in kB      -9.97121    -6.91864    -7.01531     0.04940    -0.18909     0.06815
  largest force 4.3 meV/Å
point 6
DAV:  14    -0.355923501229E+03   -0.23556E-07   -0.55643E-08  1520   0.191E-03
   1 F= -.35592350E+03 E0= -.35592350E+03  d E =-.460350-119
  in kB      -9.97464    -6.90740    -6.93780     0.04426    -0.21570     0.07679
  largest force 2.9 meV/Å
point 7
DAV:  14    -0.355923590168E+03   -0.70759E-08   -0.12731E-07  1580   0.328E-03
   1 F= -.35592359E+03 E0= -.35592359E+03  d E =-.160889-102
  in kB     -10.04297    -6.97589    -7.00466     0.05276    -0.27310     0.07852
  largest force 5.7 meV/Å
point 8
DAV:  14    -0.355923597175E+03   -0.35368E-07   -0.85435E-08  1520   0.311E-03
   1 F= -.35592360E+03 E0= -.35592360E+03  d E =-.149590E-99
  in kB      -9.96926    -6.93120    -6.95552     0.04872    -0.21997     0.08822
  largest force 1.8 meV/Å
point 9
DAV:  14    -0.355923622940E+03   -0.89567E-08   -0.10385E-07  1530   0.251E-03
   1 F= -.35592362E+03 E0= -.35592362E+03  d E =-.420635-100
  in kB      -9.96203    -6.92411    -6.92140     0.05422    -0.22466     0.10206
  largest force 8.9 meV/Å
point 10
DAV:  14    -0.355922732035E+03   -0.12347E-07   -0.10232E-06  1760   0.929E-03
   1 F= -.35592273E+03 E0= -.35592273E+03  d E =-.119364-101
  in kB     -10.51749    -7.21888    -7.16529     0.11809    -0.36090     0.18068
  largest force 37.2 meV/Å
point 11
DAV:  14    -0.355923631101E+03   -0.38464E-07   -0.58355E-07  1760   0.573E-03
   1 F= -.35592363E+03 E0= -.35592363E+03  d E =-.869528-101
  in kB      -9.89506    -6.87299    -6.83872     0.06188    -0.26321     0.10473
  largest force 8.8 meV/Å
point 12
DAV:  14    -0.355923662098E+03   -0.16553E-07   -0.96006E-08  1570   0.246E-03
   1 F= -.35592366E+03 E0= -.35592366E+03  d E =-.361478-100
  in kB      -9.97476    -6.90508    -6.90747     0.06062    -0.28339     0.09443
  largest force 9.2 meV/Å
point 13
DAV:  14    -0.355923668285E+03   -0.10561E-07   -0.66185E-08  1520   0.206E-03
   1 F= -.35592367E+03 E0= -.35592367E+03  d E =-.295969-100
  in kB     -10.01041    -6.92421    -6.94851     0.06003    -0.29655     0.09507
  largest force 8.8 meV/Å
point 14
DAV:  14    -0.355923677637E+03   -0.31851E-07   -0.85227E-08  1520   0.311E-03
   1 F= -.35592368E+03 E0= -.35592368E+03  d E =-.657868-100
  in kB     -10.03891    -6.95424    -6.96024     0.07683    -0.30379     0.09698
  largest force 4.0 meV/Å
point 15
DAV:  14    -0.355923677631E+03   -0.74215E-09   -0.13194E-09  1490   0.347E-04
   1 F= -.35592368E+03 E0= -.35592368E+03  d E =-.667925-100
  in kB     -10.03967    -6.95467    -6.96056     0.07667    -0.30406     0.09702
  largest force 3.1 meV/Å
```

The last point's cell, positions and forces are:

```
  volume of cell :      432.12
      direct lattice vectors                 reciprocal lattice vectors
     6.200815900  0.000778500 -0.000255800     0.161269093  0.000080353  0.000077628
    -0.004424800  8.880217000  0.000420200    -0.000011532  0.112606866  0.063169624
    -0.001584000 -4.402167100  7.847351200     0.000005258 -0.000006027  0.127428154

 POSITION                                       TOTAL-FORCE (eV/Angst)
 -----------------------------------------------------------------------------------
      1.47283      2.22391      5.59336        -0.000042      0.000403     -0.000320
      1.40932     -0.88921      3.11104        -0.000878     -0.000409      0.000374
      1.50845     -1.44622      7.09997         0.000365      0.000155     -0.000059
      4.57459      2.10646      2.30247        -0.000854     -0.000075     -0.000259
      4.50658      5.21706      4.78520        -0.000297     -0.000654     -0.000051
      4.60774      5.77388      0.79681        -0.000021      0.000294      0.000018
      4.43133      5.26874      6.20431        -0.001900      0.000159     -0.001085
      4.90600      6.94527      0.04968        -0.000084      0.000563     -0.000856
      4.36987      0.85680      1.66445         0.001900      0.002317      0.000251
      4.57855      0.27698      7.77679        -0.000500     -0.000152     -0.000084
      4.52860     -2.35473      4.28553        -0.000362     -0.002340     -0.000165
      4.58144      1.92382      3.68887         0.000186      0.000384     -0.001388
      1.33583     -0.94213      1.69192        -0.002220     -0.000235     -0.000692
      2.49667     -1.27325      6.13402        -0.000442      0.000107      0.000599
      1.26821      3.47439      6.22985         0.000970     -0.001389      0.000205
      1.80690      1.78562      0.00213        -0.000043      0.000207     -0.000379
      1.42344      6.68314      3.61172        -0.000515      0.000106      0.000109
      1.47943      2.40472      4.20675         0.000291      0.000401     -0.000042
      0.26933     -0.22087      3.56640         0.000855      0.000114      0.000103
      0.25721     -1.61963      6.49124         0.001498     -0.000344      0.000889
      0.45469      1.34799      5.95538         0.000241     -0.000036      0.000228
      1.48014      4.05199      0.11827         0.000264     -0.000081      0.000871
      2.56491     -0.21303      3.48971        -0.000833      0.000278     -0.000701
      2.72038      1.73376      6.01972        -0.000106     -0.000120      0.000152
      5.66292      4.54208      4.40710        -0.002612      0.001551      0.000823
      5.59381      5.59953      1.76458         0.000287      0.000370     -0.000140
      5.82218      2.59689      1.87624        -0.000726     -0.000104     -0.000152
      3.35526      5.94656      1.40311         0.001138      0.000221     -0.000384
      3.36745      4.54822      4.32826         0.002289      0.000687      0.000841
      3.55680      2.98319      1.94157         0.001140     -0.001572      0.000325
      3.00446      4.01183      7.84216        -0.001557     -0.000437     -0.001671
      6.10988      0.31612      0.05484         0.001922     -0.000431      0.002423
      1.45785      4.36786      2.63217         0.000372     -0.000152      0.000028
      4.55941     -0.03942      5.26355         0.000273      0.000214      0.000192
 -----------------------------------------------------------------------------------
    total drift:                                0.006197      0.006109     -0.004087
```

Strain 1 reversed is ε₁ = −1%.

```
point 1
DAV:   9    -0.355901651997E+03   -0.92582E-06   -0.93706E-06  3150   0.254E-02
   1 F= -.35590165E+03 E0= -.35590165E+03  d E =-.508706E-47
  in kB      17.02708     2.62918     2.55371     0.05243    -0.14363     0.09968
  largest force 358.6 meV/Å
point 2
DAV:  12    -0.355920945175E+03    0.65469E-07   -0.37687E-06  2080   0.193E-02
   1 F= -.35592095E+03 E0= -.35592095E+03  d E =-.180507E-12
  in kB       1.01644    -2.34650    -1.73371     0.05881     0.13626     0.07299
  largest force 30.9 meV/Å
point 3
DAV:  11    -0.355921516274E+03   -0.26575E-07   -0.89759E-06  3130   0.268E-02
   1 F= -.35592152E+03 E0= -.35592152E+03  d E =-.502958-143
  in kB       1.30946    -1.37596    -0.98702     0.06860    -0.44175     0.09359
  largest force 24.6 meV/Å
point 4
DAV:   9    -0.355922144761E+03    0.64106E-06   -0.25632E-06  2000   0.206E-02
   1 F= -.35592214E+03 E0= -.35592214E+03  d E =-.965591-136
  in kB       1.65042    -1.16773    -0.84041     0.08186    -0.16299     0.08074
  largest force 5.3 meV/Å
point 5
DAV:  14    -0.355922113774E+03   -0.23862E-07   -0.11846E-07  1630   0.289E-03
   1 F= -.35592211E+03 E0= -.35592211E+03  d E =-.133762-129
  in kB       1.47691    -1.53015    -0.97479     0.06627    -0.19050     0.07258
  largest force 7.4 meV/Å
point 6
DAV:  14    -0.355922294579E+03   -0.76288E-08   -0.94204E-08  1560   0.237E-03
   1 F= -.35592229E+03 E0= -.35592229E+03  d E =-.540071-130
  in kB       1.50957    -1.51360    -1.13010     0.06383    -0.20002     0.07872
  largest force 3.4 meV/Å
point 7
DAV:  14    -0.355922335364E+03    0.70213E-08   -0.64439E-08  1520   0.225E-03
   1 F= -.35592234E+03 E0= -.35592234E+03  d E =-.279569-128
  in kB       1.56819    -1.33080    -1.04595     0.08306    -0.20432     0.07930
  largest force 4.8 meV/Å
point 8
DAV:  14    -0.355922370572E+03   -0.41971E-07   -0.18449E-07  1650   0.400E-03
   1 F= -.35592237E+03 E0= -.35592237E+03  d E =-.176589-126
  in kB       1.55638    -1.18064    -1.05826     0.07292    -0.21648     0.07947
  largest force 7.5 meV/Å
point 9
DAV:  14    -0.355922428201E+03   -0.14224E-08   -0.10557E-07  1520   0.280E-03
   1 F= -.35592243E+03 E0= -.35592243E+03  d E =-.143856-125
  in kB       1.55273    -1.31278    -1.01503     0.06333    -0.20444     0.07516
  largest force 6.2 meV/Å
point 10
DAV:  14    -0.355922406649E+03   -0.22410E-07   -0.78627E-08  1540   0.273E-03
   1 F= -.35592241E+03 E0= -.35592241E+03  d E =-.576962-124
  in kB       1.49446    -1.47757    -1.10809     0.04705    -0.23338     0.07670
  largest force 6.8 meV/Å
point 11
DAV:  14    -0.355922454110E+03   -0.41851E-07   -0.82271E-08  1520   0.286E-03
   1 F= -.35592245E+03 E0= -.35592245E+03  d E =-.101026-123
  in kB       1.49676    -1.45932    -1.11394     0.06605    -0.25336     0.07349
  largest force 8.2 meV/Å
point 12
DAV:  14    -0.355921785253E+03    0.20853E-07   -0.36548E-07  1760   0.457E-03
   1 F= -.35592179E+03 E0= -.35592179E+03  d E =-.903338-126
  in kB       0.85423    -1.60747    -1.74437     0.10220    -0.55760     0.09502
  largest force 38.5 meV/Å
point 13
DAV:  14    -0.355922568066E+03   -0.56585E-07   -0.80875E-07  1760   0.741E-03
   1 F= -.35592257E+03 E0= -.35592257E+03  d E =-.801229-123
  in kB       1.68167    -1.28416    -1.01074     0.07416    -0.28775     0.07255
  largest force 6.2 meV/Å
point 14
DAV:  14    -0.355922541330E+03    0.11361E-07   -0.35788E-07  1760   0.548E-03
   1 F= -.35592254E+03 E0= -.35592254E+03  d E =-.135167-123
  in kB       1.43003    -1.41415    -1.25556     0.07317    -0.38808     0.09781
  largest force 12.2 meV/Å
point 15
DAV:  14    -0.355922473075E+03   -0.23676E-07   -0.15862E-07  1590   0.405E-03
   1 F= -.35592247E+03 E0= -.35592247E+03  d E =-.771173-124
  in kB       1.39081    -1.50981    -1.33045     0.07687    -0.44666     0.07916
  largest force 13.0 meV/Å
point 16
DAV:  14    -0.355922579860E+03   -0.71719E-07   -0.96610E-08  1580   0.311E-03
   1 F= -.35592258E+03 E0= -.35592258E+03  d E =-.125725-123
  in kB       1.57809    -1.43113    -1.17978     0.06538    -0.38136     0.08655
  largest force 5.4 meV/Å
point 17
DAV:  14    -0.355922579849E+03    0.72760E-10   -0.21416E-09  1520   0.442E-04
   1 F= -.35592258E+03 E0= -.35592258E+03  d E =-.132019-123
  in kB       1.57848    -1.43041    -1.17834     0.06548    -0.38127     0.08645
  largest force 6.1 meV/Å
```

The last point's cell, positions and forces are:

```
  volume of cell :      423.57
      direct lattice vectors                 reciprocal lattice vectors
     6.078027500  0.000778500 -0.000255800     0.164527054  0.000080353  0.000077628
    -0.004337200  8.880217000  0.000420200    -0.000011765  0.112606866  0.063169624
    -0.001552600 -4.402167100  7.847351200     0.000005364 -0.000006027  0.127428154

 POSITION                                       TOTAL-FORCE (eV/Angst)
 -----------------------------------------------------------------------------------
      1.45148      2.21910      5.58765        -0.000052      0.000135     -0.000050
      1.37218     -0.89604      3.09685        -0.000008      0.000041      0.000162
      1.47865     -1.44468      7.11371         0.000243      0.000344      0.000669
      4.49181      2.10917      2.30889        -0.000129     -0.000343      0.000478
      4.40835      5.22460      4.79921         0.000482      0.000902     -0.000256
      4.51702      5.77356      0.78240        -0.000285     -0.000278     -0.000760
      4.35510      5.30532      6.21599         0.000844      0.000604      0.002181
      4.84896      6.93220      0.03355         0.000208      0.000839     -0.000261
      4.23503      0.87210      1.67295        -0.000498     -0.000338     -0.000031
      4.49347      0.26852      7.77694        -0.000022     -0.000149     -0.000275
      4.41813     -2.36242      4.26851        -0.000148      0.000515      0.000033
      4.49803      1.93661      3.69343        -0.000052     -0.000003      0.000434
      1.31714      7.90364      1.68041         0.000606     -0.000173     -0.000476
      2.43710     -1.26940      6.11865         0.000509      0.000361     -0.000822
      1.19319      3.45512      6.22492        -0.000079     -0.000113      0.000036
      1.81141      1.79878      0.01557         0.000329     -0.000936      0.000443
      1.37620      6.69090      3.62724        -0.000027     -0.000018     -0.000258
      1.45608      2.39285      4.20320         0.000160     -0.000023     -0.000185
      0.22411     -0.21474      3.51266        -0.001116     -0.000088     -0.000041
      0.21879     -1.63957      6.53107        -0.000935     -0.000305     -0.000379
      0.47492      1.29642      5.94858        -0.000631     -0.000457     -0.000438
      1.45733      4.06040      0.11910        -0.000105     -0.000419      0.000268
      2.51618     -0.20803      3.48529         0.000949      0.000585      0.000882
      2.71618      1.77799      6.02346        -0.000038      0.000038      0.000084
      5.55454      4.53949      4.41262         0.002129     -0.000728     -0.002052
      5.47449      5.59778      1.77839         0.000579      0.000339      0.000696
      5.75560      2.55151      1.87137         0.000941      0.000065      0.000038
      3.25667      5.96849      1.36398        -0.000618     -0.000075      0.000465
      3.26258      4.54024      4.38195        -0.002872     -0.000421     -0.000270
      3.51371      3.03010      1.94809        -0.001067      0.000893     -0.000287
      2.94991      4.00295      7.79898        -0.000089     -0.002454      0.005555
      5.99354      0.32697      0.09804         0.000495      0.001581     -0.005410
      1.43048      4.37267      2.63549         0.000183      0.000380     -0.000083
      4.47022     -0.04409      5.26047         0.000115     -0.000300     -0.000091
 -----------------------------------------------------------------------------------
    total drift:                               -0.003415      0.000557     -0.000166
```

Strain 2 is ε₂ = 1%.

```
point 1
DAV:   9    -0.355906416447E+03    0.37672E-06   -0.38465E-06  2220   0.157E-02
   1 F= -.35590642E+03 E0= -.35590642E+03  d E =-.296657E-22
  in kB     -10.87163   -22.84444   -10.64530     0.04755    -0.23546     0.09090
  largest force 359.9 meV/Å
point 2
DAV:  12    -0.355926113027E+03    0.20222E-06   -0.26915E-06  1890   0.208E-02
   1 F= -.35592611E+03 E0= -.35592611E+03  d E =-.333255-136
  in kB      -6.62971    -7.59442    -6.49071     0.05407    -0.04075     0.09311
  largest force 18.8 meV/Å
point 3
DAV:   9    -0.355926196246E+03    0.36826E-06   -0.18730E-06  2010   0.146E-02
   1 F= -.35592620E+03 E0= -.35592620E+03  d E =-.478572-123
  in kB      -6.73938    -7.45866    -6.68584     0.05812    -0.03347     0.07460
  largest force 13.2 meV/Å
point 4
DAV:   9    -0.355926257338E+03   -0.37398E-08   -0.13921E-06  1940   0.116E-02
   1 F= -.35592626E+03 E0= -.35592626E+03  d E =-.116336-116
  in kB      -6.91580    -7.81877    -6.61866     0.05610    -0.05691     0.06404
  largest force 15.8 meV/Å
point 5
DAV:  14    -0.355926300713E+03   -0.14534E-07   -0.89975E-08  1550   0.230E-03
   1 F= -.35592630E+03 E0= -.35592630E+03  d E =-.161157-111
  in kB      -6.86688    -7.93515    -6.61409     0.05429    -0.06224     0.07253
  largest force 3.7 meV/Å
point 6
DAV:  14    -0.355926323552E+03   -0.14417E-07   -0.65919E-08  1520   0.230E-03
   1 F= -.35592632E+03 E0= -.35592632E+03  d E =-.228600-109
  in kB      -6.85648    -7.92672    -6.55933     0.04878    -0.07813     0.07174
  largest force 6.7 meV/Å
point 7
DAV:  14    -0.355921581701E+03   -0.10020E-06   -0.72852E-07  1760   0.840E-03
   1 F= -.35592158E+03 E0= -.35592158E+03  d E =-.841596E-90
  in kB      -6.93435    -8.00525    -6.10037    -0.06257    -0.55678     0.05685
  largest force 72.7 meV/Å
point 8
DAV:  14    -0.355926321888E+03    0.56010E-07   -0.79906E-07  1790   0.822E-03
   1 F= -.35592632E+03 E0= -.35592632E+03  d E =-.193444-107
  in kB      -6.84324    -7.95899    -6.42999     0.04388    -0.12182     0.07351
  largest force 10.6 meV/Å
point 9
DAV:  14    -0.355926339653E+03   -0.79381E-08   -0.77772E-08  1530   0.271E-03
   1 F= -.35592634E+03 E0= -.35592634E+03  d E =-.994460-109
  in kB      -6.85573    -7.91978    -6.56445     0.04343    -0.08297     0.06911
  largest force 4.0 meV/Å
point 10
DAV:  14    -0.355926339696E+03   -0.41837E-09   -0.10130E-09  1520   0.292E-04
   1 F= -.35592634E+03 E0= -.35592634E+03  d E =-.106110-108
  in kB      -6.85546    -7.91928    -6.56290     0.04341    -0.08282     0.06908
  largest force 4.0 meV/Å
```

The last point's cell, positions and forces are:

```
  volume of cell :      432.12
      direct lattice vectors                 reciprocal lattice vectors
     6.139421700  0.000786300 -0.000255800     0.162881784  0.000079557  0.000077628
    -0.004381000  8.969019200  0.000420200    -0.000011647  0.111491946  0.063169624
    -0.001568300 -4.446188800  7.847351200     0.000005310 -0.000005967  0.127428154

 POSITION                                       TOTAL-FORCE (eV/Angst)
 -----------------------------------------------------------------------------------
      1.46953      2.23823      5.59416        -0.000619      0.002653      0.001257
      1.39473     -0.91401      3.09535         0.000437     -0.000649     -0.000175
      1.48157     -1.45874      7.09752         0.000112      0.000616      0.002145
      4.54082      2.13348      2.30257        -0.000731     -0.002944     -0.001238
      4.46125      5.28601      4.80106         0.000121      0.000412      0.000136
      4.55139      5.83073      0.79792         0.000185     -0.000358     -0.001821
      4.34973      5.34159      6.21800         0.000384      0.000518      0.000060
      4.86569      7.00725      0.06848         0.000282      0.000665      0.000230
      4.34836      0.88655      1.65478         0.000465      0.002352      0.002106
      4.52888      0.29562      7.77170         0.000086     -0.001147      0.000680
      4.47952     -2.37914      4.29628        -0.000113      0.000735      0.000179
      4.54443      1.94240      3.68683         0.000217      0.001714     -0.002346
      1.28045      7.99850      1.67869         0.000692     -0.000493     -0.000577
      2.44930     -1.26632      6.11396         0.000317     -0.000180     -0.000230
      1.27522      3.48387      6.24372         0.000305     -0.002495     -0.002388
      1.79644     -2.63606      7.82542         0.000337      0.000449     -0.001142
      1.40747      6.75133      3.60040        -0.000194     -0.000895      0.000487
      1.47100      2.43068      4.21003         0.000285     -0.001864      0.002572
      0.27636     -0.22706      3.57548        -0.000014     -0.000124     -0.000834
      0.22134     -1.63283      6.50549         0.000103      0.000112     -0.000011
      0.44945      1.36364      5.95551         0.001396     -0.000036     -0.000419
      1.46113      4.07521      0.12524        -0.000146      0.000133     -0.001215
      2.56607     -0.24466      3.43983        -0.000874      0.000264      0.000699
      2.71530      1.73791      6.01205        -0.000747      0.000210     -0.000454
      5.63439      4.61990      4.45697        -0.000358     -0.000386     -0.000265
      5.51895      5.64046      1.78211         0.000266     -0.000149      0.000288
      5.78521      2.63563      1.88248        -0.000999     -0.000231      0.000850
      3.29093      6.00478      1.38947        -0.000041      0.000155      0.000097
      3.34487      4.59647      4.31967        -0.000057     -0.000159      0.000780
      3.51875      3.00561      1.94132         0.001260      0.000857      0.000625
      2.98307      8.50146      0.02985        -0.001000     -0.003696     -0.000439
      6.05599      0.31651      0.02110        -0.001181      0.003793      0.000434
      1.44264      4.41319      2.63816         0.000013      0.000213     -0.000559
      4.51308     -0.04098      5.25802        -0.000187     -0.000045      0.000489
 -----------------------------------------------------------------------------------
    total drift:                               -0.014138      0.005360     -0.001903
```

Strain 2 reversed is ε₂ = −1%.

```
point 1
DAV:   9    -0.355904175855E+03   -0.14364E-05   -0.10798E-05  3190   0.249E-02
   1 F= -.35590418E+03 E0= -.35590418E+03  d E =-.237264E-54
  in kB       2.58405    15.25713     2.56223     0.06007    -0.02524     0.10298
  largest force 385.7 meV/Å
point 2
DAV:  12    -0.355923748785E+03   -0.15304E-06   -0.66435E-06  2500   0.221E-02
   1 F= -.35592375E+03 E0= -.35592375E+03  d E =-.801626E-31
  in kB      -2.28451    -1.06970    -2.69879     0.07297    -0.32415     0.06197
  largest force 30.1 meV/Å
point 3
DAV:   9    -0.355924724297E+03    0.80279E-06   -0.61013E-06  2320   0.203E-02
   1 F= -.35592472E+03 E0= -.35592472E+03  d E =-.252555E-25
  in kB      -1.28686    -0.51915    -1.38039     0.02050    -0.23518     0.11090
  largest force 17.4 meV/Å
point 4
DAV:   9    -0.355924858401E+03    0.17548E-06   -0.50438E-06  2380   0.167E-02
   1 F= -.35592486E+03 E0= -.35592486E+03  d E =-.206953E-18
  in kB      -1.19319    -0.13200    -1.11931     0.11722    -0.28106     0.05988
  largest force 9.2 meV/Å
point 5
DAV:  14    -0.355925034849E+03   -0.12889E-07   -0.94548E-08  1550   0.252E-03
   1 F= -.35592503E+03 E0= -.35592503E+03  d E =-.233948E-11
  in kB      -1.40494    -0.26088    -1.52460     0.07154    -0.30468     0.08227
  largest force 4.1 meV/Å
point 6
DAV:  14    -0.355925097375E+03    0.90586E-08   -0.72835E-08  1530   0.264E-03
   1 F= -.35592510E+03 E0= -.35592510E+03  d E =-.123170-138
  in kB      -1.39959    -0.30051    -1.64178     0.07697    -0.23239     0.09294
  largest force 4.0 meV/Å
point 7
DAV:  14    -0.355925170412E+03    0.10987E-08   -0.10594E-07  1520   0.316E-03
   1 F= -.35592517E+03 E0= -.35592517E+03  d E =-.688002-129
  in kB      -1.32293    -0.27006    -1.48757     0.08826    -0.25245     0.09119
  largest force 5.3 meV/Å
point 8
DAV:  14    -0.355924639499E+03    0.18528E-07   -0.30840E-07  1760   0.532E-03
   1 F= -.35592464E+03 E0= -.35592464E+03  d E =-.162528-110
  in kB      -1.64125    -0.47102    -1.39478     0.14105    -0.43526     0.09918
  largest force 41.6 meV/Å
point 9
DAV:  14    -0.355925252705E+03   -0.47541E-07   -0.60644E-07  1760   0.741E-03
   1 F= -.35592525E+03 E0= -.35592525E+03  d E =-.742469-121
  in kB      -1.26246    -0.19556    -1.34075     0.09020    -0.26380     0.08798
  largest force 6.4 meV/Å
point 10
DAV:  14    -0.355925255060E+03   -0.54235E-07   -0.15034E-07  1620   0.325E-03
   1 F= -.35592526E+03 E0= -.35592526E+03  d E =-.240003-117
  in kB      -1.38473    -0.25577    -1.57865     0.09277    -0.25978     0.08749
  largest force 10.3 meV/Å
point 11
DAV:  14    -0.355925286432E+03   -0.71050E-08   -0.11939E-07  1550   0.270E-03
   1 F= -.35592529E+03 E0= -.35592529E+03  d E =-.684494-119
  in kB      -1.34497    -0.21794    -1.49807     0.08244    -0.24253     0.08059
  largest force 2.1 meV/Å
point 12
DAV:  14    -0.355925286469E+03    0.50932E-10   -0.14990E-09  1520   0.342E-04
   1 F= -.35592529E+03 E0= -.35592529E+03  d E =-.715299-119
  in kB      -1.34528    -0.21838    -1.49747     0.08245    -0.24249     0.08062
  largest force 3.0 meV/Å
```

The last point's cell, positions and forces are:

```
  volume of cell :      423.57
      direct lattice vectors                 reciprocal lattice vectors
     6.139421700  0.000770700 -0.000255800     0.162881784  0.000081165  0.000077628
    -0.004381000  8.791414800  0.000420200    -0.000011647  0.113744309  0.063169623
    -0.001568300 -4.358145400  7.847351200     0.000005310 -0.000006088  0.127428154

 POSITION                                       TOTAL-FORCE (eV/Angst)
 -----------------------------------------------------------------------------------
      1.46483      2.21281      5.59132        -0.000493      0.000057      0.001091
      1.38800     -0.87552      3.11570        -0.000246     -0.000119     -0.000364
      1.49522     -1.42657      7.10675        -0.000265     -0.000903      0.000135
      4.53580      2.07316      2.30542        -0.000383     -0.000578     -0.000745
      4.45474      5.16092      4.78079        -0.000598      0.000582      0.000397
      4.56418      5.71115      0.78873        -0.000070      0.000796     -0.000396
      4.37936      5.23310      6.19708        -0.000696      0.000762     -0.001138
      4.88587      6.86541      0.02756        -0.001012     -0.000789     -0.000608
      4.31487      0.81835      1.68865         0.000350      0.000923      0.000978
      4.53397      0.24626      7.78781         0.000401     -0.000604      0.000917
      4.46939     -2.33114      4.25936         0.000302     -0.001400     -0.000255
      4.54442      1.91946      3.69305        -0.000282      0.000173     -0.000050
      1.31042      7.84300      1.69975        -0.000397     -0.000510      0.000591
      2.46267     -1.25772      6.12094        -0.000163     -0.000359     -0.001077
      1.24293      3.46683      6.20938         0.000202     -0.001058     -0.001481
      1.81819      1.77688      0.02010        -0.001433      0.000535      0.000758
      1.39672      6.61681      3.63749         0.000134      0.001310      0.000439
      1.47240      2.36764      4.20380        -0.000285     -0.000320     -0.000129
      0.24942     -0.19753      3.55824         0.001509     -0.000286     -0.000570
      0.23826     -1.62512      6.51635        -0.000261     -0.000016      0.000155
      0.46153      1.32590      5.96531         0.001564      0.000542      0.000195
      1.46608      4.03775      0.10844         0.000435      0.000362     -0.000748
      2.54227     -0.19728      3.48999        -0.001142     -0.000852     -0.001210
      2.71831      1.74618      6.03121        -0.000258      0.000253      0.000031
      5.61104      4.48575      4.40764        -0.001241      0.000624      0.001404
      5.53036      5.54350      1.77607        -0.000359      0.000243      0.000876
      5.78886      2.54009      1.86426        -0.000253     -0.000245     -0.000073
      3.30633      5.90942      1.37735        -0.000369      0.000290     -0.000154
      3.31822      4.48045      4.33666         0.001721      0.000613      0.000468
      3.53177      2.95904      1.93121         0.001113     -0.000771     -0.000318
      2.97080      3.95952      7.83840         0.001787      0.000011     -0.002320
      6.04500      0.32567      0.05903         0.001031      0.000594      0.002755
      1.44513      4.32334      2.62718        -0.000208     -0.000129      0.000411
      4.51594     -0.03769      5.26862        -0.000135      0.000269      0.000038
 -----------------------------------------------------------------------------------
    total drift:                               -0.003075     -0.002079     -0.000220
```

Strain 3 is ε₃ = 1%.

```
point 1
DAV:   9    -0.355906278778E+03   -0.10332E-08   -0.42981E-06  2260   0.151E-02
   1 F= -.35590628E+03 E0= -.35590628E+03  d E =-.314590E-23
  in kB     -10.67450   -10.76434   -23.02358     0.05011    -0.08212     0.08875
  largest force 399.4 meV/Å
point 2
DAV:  12    -0.355926720392E+03   -0.37720E-06   -0.11001E-05  3290   0.303E-02
   1 F= -.35592672E+03 E0= -.35592672E+03  d E =-.661305-133
  in kB      -7.41176    -7.11771    -7.20239     0.04924    -0.15783     0.07412
  largest force 41.6 meV/Å
point 3
DAV:   9    -0.355927211565E+03    0.11842E-05   -0.67633E-06  2480   0.264E-02
   1 F= -.35592721E+03 E0= -.35592721E+03  d E =-.101365-122
  in kB      -7.05034    -6.52784    -6.80263     0.05392    -0.26681     0.08578
  largest force 19.8 meV/Å
point 4
DAV:   9    -0.355927193649E+03   -0.56397E-06   -0.10243E-05  2400   0.146E-02
   1 F= -.35592719E+03 E0= -.35592719E+03  d E =-.117990-124
  in kB      -6.97917    -6.44205    -7.22633     0.05294    -0.10934     0.09313
  largest force 23.4 meV/Å
point 5
DAV:  14    -0.355927338371E+03   -0.20373E-08   -0.12313E-07  1550   0.302E-03
   1 F= -.35592734E+03 E0= -.35592734E+03  d E =-.254894-120
  in kB      -7.23480    -6.76311    -7.75794     0.05953    -0.07929     0.09581
  largest force 7.9 meV/Å
point 6
DAV:  14    -0.355927394954E+03   -0.28751E-07   -0.80454E-08  1560   0.304E-03
   1 F= -.35592739E+03 E0= -.35592739E+03  d E =-.174996-117
  in kB      -7.28040    -6.83566    -7.63863     0.05535    -0.20638     0.09590
  largest force 13.1 meV/Å
point 7
DAV:  14    -0.355927437943E+03   -0.27212E-08   -0.33890E-08  1520   0.178E-03
   1 F= -.35592744E+03 E0= -.35592744E+03  d E =-.413172-118
  in kB      -7.17181    -6.66060    -7.48440     0.05931    -0.17210     0.09977
  largest force 2.7 meV/Å
point 8
DAV:  14    -0.355927453068E+03   -0.12205E-07   -0.73044E-08  1520   0.265E-03
   1 F= -.35592745E+03 E0= -.35592745E+03  d E =-.163420-117
  in kB      -7.16202    -6.68127    -7.39007     0.06459    -0.17098     0.09580
  largest force 4.5 meV/Å
point 9
DAV:  14    -0.355927237882E+03    0.15196E-07   -0.16493E-07  1690   0.402E-03
   1 F= -.35592724E+03 E0= -.35592724E+03  d E =-.111641-111
  in kB      -7.19438    -6.79529    -7.10372     0.08054    -0.22026     0.08570
  largest force 13.6 meV/Å
point 10
DAV:  14    -0.355927469131E+03    0.35761E-08   -0.28702E-07  1580   0.485E-03
   1 F= -.35592747E+03 E0= -.35592747E+03  d E =-.140291-115
  in kB      -7.15447    -6.70552    -7.40137     0.06659    -0.18250     0.09154
  largest force 2.4 meV/Å
point 11
DAV:  14    -0.355927442400E+03   -0.17480E-07   -0.13486E-07  1560   0.421E-03
   1 F= -.35592744E+03 E0= -.35592744E+03  d E =-.924983-113
  in kB      -7.20792    -6.76835    -7.44787     0.07329    -0.19066     0.09319
  largest force 3.2 meV/Å
point 12
DAV:  14    -0.355927442430E+03   -0.69122E-10   -0.12567E-09  1520   0.302E-04
   1 F= -.35592744E+03 E0= -.35592744E+03  d E =-.968532-113
  in kB      -7.20619    -6.76602    -7.44551     0.07345    -0.19129     0.09312
  largest force 2.7 meV/Å
```

The last point's cell, positions and forces are:

```
  volume of cell :      432.12
      direct lattice vectors                 reciprocal lattice vectors
     6.139421700  0.000778500 -0.000258400     0.162881784  0.000080353  0.000076860
    -0.004381000  8.880217000  0.000424400    -0.000011647  0.112606866  0.062544182
    -0.001568300 -4.402167100  7.925824700     0.000005311 -0.000006027  0.126166489

 POSITION                                       TOTAL-FORCE (eV/Angst)
 -----------------------------------------------------------------------------------
      1.46232      2.24399      5.64688        -0.000187      0.000175     -0.000653
      1.39812     -0.88087      3.15096        -0.000147      0.001497      0.000160
      1.48787     -1.44362      7.17813        -0.000075      0.000834      0.000483
      4.53373      2.08458      2.32708        -0.000226      0.000033      0.000480
      4.46443      5.20779      4.82483         0.000130     -0.001483     -0.000091
      4.55737      5.77399      0.79775        -0.000236     -0.000803     -0.000508
      4.38676      5.22482      6.24348        -0.001670      0.000662     -0.001550
      4.87777      6.94405      0.05875        -0.000229      0.000335      0.001381
      4.31693      0.83713      1.69107         0.000749      0.000543     -0.000253
      4.53117      0.27952      7.85567        -0.000311      0.000694      0.000597
      4.48875     -2.35457      4.35286        -0.000921      0.000067     -0.000295
      4.53770      1.91097      3.71293        -0.000182     -0.000087     -0.002658
      1.32100     -0.89947      1.73230        -0.002095     -0.000841      0.001466
      2.45423     -1.26037      6.19164        -0.000031     -0.000766      0.001163
      1.24595      3.49212      6.28176         0.000541     -0.000340      0.000287
      1.80895     -2.61232      7.91891         0.000083     -0.000491     -0.001373
      1.41648      6.68197      3.62408        -0.001107     -0.000848      0.000388
      1.46617      2.41611      4.26086        -0.000252      0.000306      0.002388
      0.25909     -0.22443      3.62568         0.001524     -0.000075     -0.002104
      0.22819     -1.63040      6.58852         0.000442      0.000296      0.000151
      0.45622      1.35577      6.01567         0.000148      0.000223     -0.000676
      1.46295      4.05205      0.11868        -0.000016     -0.000782     -0.000318
      2.55187     -0.20956      3.54470         0.000045     -0.001293     -0.000346
      2.71561      1.76705      6.07701        -0.000018     -0.000351     -0.000792
      5.61931      4.53904      4.43032        -0.000296      0.001330      0.000260
      5.52323      5.59033      1.78463         0.000351      0.000719     -0.000893
      5.78747      2.56098      1.89724        -0.000014      0.000329      0.000661
      3.29714      5.95874      1.38675         0.000525     -0.000230      0.000316
      3.32654      4.54965      4.34951         0.001464      0.000259      0.001948
      3.52855      2.97407      1.95936         0.000047     -0.000310      0.000693
      2.96551      3.99859      7.92021         0.001108      0.002003      0.000223
      6.04286      0.33014      0.05579         0.000740     -0.001467     -0.000468
      1.44273      4.36173      2.64819         0.000062     -0.000163     -0.000011
      4.51314     -0.03344      5.32671         0.000054      0.000024     -0.000057
 -----------------------------------------------------------------------------------
    total drift:                               -0.006405     -0.003190      0.000481
```

Strain 3 reversed is ε₃ = −1%.

```
point 1
DAV:  10    -0.355903408600E+03    0.77237E-06   -0.12230E-06  1840   0.135E-02
   1 F= -.35590341E+03 E0= -.35590341E+03  d E =-.231978E-28
  in kB       2.43969     2.49975    15.87604     0.05442    -0.19660     0.09747
  largest force 435.0 meV/Å
point 2
DAV:  12    -0.355922902758E+03    0.10531E-05   -0.11311E-05  3420   0.356E-02
   1 F= -.35592290E+03 E0= -.35592290E+03  d E =-.263561E-23
  in kB      -2.09709    -3.35208    -2.45373     0.05020    -0.07777     0.07864
  largest force 69.1 meV/Å
point 3
DAV:  11    -0.355924431410E+03    0.79315E-06   -0.10537E-05  3330   0.202E-02
   1 F= -.35592443E+03 E0= -.35592443E+03  d E =-.256269E-11
  in kB      -1.06077    -1.41304    -0.65275     0.08039    -0.28631     0.10141
  largest force 37.0 meV/Å
point 4
DAV:   9    -0.355925331082E+03    0.43471E-06   -0.31677E-06  2140   0.199E-02
   1 F= -.35592533E+03 E0= -.35592533E+03  d E =-.483608-144
  in kB      -1.00446    -1.34041    -0.28329     0.05305    -0.19986     0.09246
  largest force 10.3 meV/Å
point 5
DAV:  14    -0.355924980729E+03   -0.20220E-07   -0.25912E-07  1760   0.465E-03
   1 F= -.35592498E+03 E0= -.35592498E+03  d E =-.859536-136
  in kB      -1.23597    -1.79207    -1.08845     0.12011    -0.19105     0.08231
  largest force 31.1 meV/Å
point 6
DAV:  14    -0.355925479864E+03   -0.37820E-07   -0.11969E-07  1620   0.300E-03
   1 F= -.35592548E+03 E0= -.35592548E+03  d E =-.724407-127
  in kB      -1.19004    -1.62344    -0.68058     0.07386    -0.19803     0.08705
  largest force 4.1 meV/Å
point 7
DAV:  14    -0.355925505041E+03   -0.67193E-08   -0.93266E-08  1560   0.252E-03
   1 F= -.35592551E+03 E0= -.35592551E+03  d E =-.431145-124
  in kB      -1.28920    -1.80704    -0.85124     0.09688    -0.22105     0.09097
  largest force 9.3 meV/Å
point 8
DAV:  14    -0.355925577501E+03   -0.20118E-08   -0.10175E-07  1520   0.257E-03
   1 F= -.35592558E+03 E0= -.35592558E+03  d E =-.636244-121
  in kB      -1.21872    -1.68185    -0.79796     0.07186    -0.21230     0.09076
  largest force 8.6 meV/Å
point 9
DAV:  14    -0.355925140591E+03   -0.23207E-07   -0.23005E-07  1760   0.358E-03
   1 F= -.35592514E+03 E0= -.35592514E+03  d E =-.129089-112
  in kB      -1.17619    -1.19284    -0.69338    -0.01486    -0.31440     0.10087
  largest force 26.8 meV/Å
point 10
DAV:  14    -0.355925632420E+03   -0.36591E-07   -0.14712E-07  1710   0.340E-03
   1 F= -.35592563E+03 E0= -.35592563E+03  d E =-.104473-117
  in kB      -1.13583    -1.52080    -0.66457     0.05761    -0.22189     0.08894
  largest force 6.0 meV/Å
point 11
DAV:  14    -0.355925678660E+03   -0.68139E-08   -0.32836E-07  1640   0.567E-03
   1 F= -.35592568E+03 E0= -.35592568E+03  d E =-.229665-115
  in kB      -1.20165    -1.52016    -0.68239     0.00156    -0.25516     0.08717
  largest force 9.5 meV/Å
point 12
DAV:  14    -0.355925684286E+03   -0.17015E-07   -0.73858E-08  1520   0.248E-03
   1 F= -.35592568E+03 E0= -.35592568E+03  d E =-.233586-116
  in kB      -1.17033    -1.54934    -0.67789     0.05824    -0.24042     0.08581
  largest force 4.6 meV/Å
point 13
DAV:  14    -0.355925684325E+03   -0.29140E-08   -0.24085E-09  1520   0.536E-04
   1 F= -.35592568E+03 E0= -.35592568E+03  d E =-.472552-116
  in kB      -1.16881    -1.54765    -0.67592     0.05830    -0.24009     0.08588
  largest force 4.4 meV/Å
```

The last point's cell, positions and forces are:

```
  volume of cell :      423.57
      direct lattice vectors                 reciprocal lattice vectors
     6.139421700  0.000778500 -0.000253200     0.162881784  0.000080353  0.000078412
    -0.004381000  8.880217000  0.000416000    -0.000011647  0.112606866  0.063807701
    -0.001568300 -4.402167100  7.768877700     0.000005309 -0.000006027  0.128715307

 POSITION                                       TOTAL-FORCE (eV/Angst)
 -----------------------------------------------------------------------------------
      1.47137      2.20500      5.53661         0.000300      0.001190     -0.000753
      1.38360     -0.90777      3.05742         0.000152      0.001687     -0.001054
      1.49086     -1.44111      7.02848         0.000296      0.000132      0.000061
      4.54210      2.12319      2.27981         0.000296     -0.001068      0.000767
      4.44964      5.23641      4.76100         0.000391     -0.001958      0.000875
      4.56047      5.77014      0.78856         0.000419     -0.000221      0.000065
      4.35126      5.34134      6.17529        -0.000593      0.001538      0.000937
      4.87801      6.93189      0.03876         0.000595     -0.000817      0.000104
      4.33451      0.87070      1.65240        -0.001098      0.000122      0.000786
      4.53492      0.26531      7.70203        -0.001403      0.000630      0.001020
      4.46167     -2.35785      4.21248        -0.000822      0.003017     -0.002779
      4.55272      1.95333      3.66650        -0.000587      0.000248     -0.001682
      1.28232      7.86737      1.64343        -0.000205     -0.001370     -0.000613
      2.45776     -1.26254      6.04347         0.000348     -0.000123      0.001316
      1.26135      3.45699      6.16408        -0.000722     -0.000234     -0.000944
      1.81103      1.79901      0.00843         0.000276      0.000315     -0.000152
      1.39007      6.68650      3.60577        -0.001053     -0.002704      0.002438
      1.48098      2.37485      4.14988        -0.000859     -0.000230      0.002093
      0.25882     -0.20679      3.49978        -0.000020      0.001812      0.000568
      0.23259     -1.62928      6.43814         0.000600     -0.000299     -0.001098
      0.45871      1.32571      5.90213         0.000640     -0.000317     -0.000055
      1.46668      4.06307      0.11592        -0.001100     -0.000495     -0.000641
      2.54986     -0.22860      3.39281         0.001378      0.000871      0.000157
      2.71932      1.72381      5.97087         0.000307      0.000335     -0.000870
      5.61762      4.56020      4.42616         0.001546     -0.001084     -0.000109
      5.52723      5.59364      1.77411        -0.000038     -0.000028     -0.001179
      5.78905      2.60674      1.84510         0.000395     -0.000245      0.000593
      3.30173      5.95726      1.37831         0.000632      0.000395      0.001051
      3.32675      4.53252      4.31803        -0.000236     -0.001741     -0.000680
      3.52765      3.00059      1.91489         0.000572      0.000803      0.000273
      2.98543      8.41070      0.01317        -0.000240     -0.001557     -0.004098
      6.05991      0.31945      0.03560        -0.000580      0.001357      0.003543
      1.44427      4.37211      2.61834         0.000181     -0.000204      0.000171
      4.51463     -0.04323      5.19907         0.000235      0.000241     -0.000110
 -----------------------------------------------------------------------------------
    total drift:                               -0.011128      0.000602     -0.002799
```

Strain 4 is ε₄ = 1.5%.

```
point 1
DAV:   9    -0.355912153488E+03   -0.22705E-06   -0.37313E-06  2170   0.146E-02
   1 F= -.35591215E+03 E0= -.35591215E+03  d E =-.865456E-45
  in kB      -4.28323    -4.35702    -3.96973     0.05395    -9.34826     0.09624
  largest force 281.3 meV/Å
point 2
DAV:  13    -0.355926899748E+03   -0.16755E-06   -0.22644E-06  1880   0.120E-02
   1 F= -.35592690E+03 E0= -.35592690E+03  d E =-.140221E-19
  in kB      -4.69545    -4.03863    -4.33269     0.06108    -1.24992     0.07997
  largest force 26.1 meV/Å
point 3
DAV:  11    -0.355927028222E+03    0.10079E-05   -0.12606E-05  3350   0.213E-02
   1 F= -.35592703E+03 E0= -.35592703E+03  d E =-.228492E-12
  in kB      -3.73952    -3.63341    -3.89588     0.05069    -1.02019     0.10238
  largest force 42.2 meV/Å
point 4
DAV:   9    -0.355927879637E+03    0.43824E-06   -0.69713E-06  2580   0.217E-02
   1 F= -.35592788E+03 E0= -.35592788E+03  d E =-.332937-138
  in kB      -4.10459    -4.07452    -4.11408     0.06302    -1.55560     0.09134
  largest force 18.7 meV/Å
point 5
DAV:  14    -0.355927825862E+03   -0.34197E-08   -0.10437E-07  1560   0.238E-03
   1 F= -.35592783E+03 E0= -.35592783E+03  d E =-.256779-123
  in kB      -4.28008    -4.17813    -4.35606     0.06599    -1.61467     0.07346
  largest force 13.4 meV/Å
point 6
DAV:  14    -0.355927901416E+03    0.35870E-08   -0.69679E-08  1520   0.272E-03
   1 F= -.35592790E+03 E0= -.35592790E+03  d E =-.873511-122
  in kB      -4.16994    -4.05904    -4.15009     0.06008    -1.46390     0.09221
  largest force 8.6 meV/Å
point 7
DAV:  14    -0.355927907532E+03   -0.18419E-07   -0.86541E-08  1520   0.236E-03
   1 F= -.35592791E+03 E0= -.35592791E+03  d E =-.822603-121
  in kB      -4.15343    -4.04291    -4.11033     0.06205    -1.36600     0.07357
  largest force 7.5 meV/Å
point 8
DAV:  14    -0.355927924303E+03   -0.69158E-08   -0.72451E-08  1520   0.210E-03
   1 F= -.35592792E+03 E0= -.35592792E+03  d E =-.342978-121
  in kB      -4.18687    -4.08535    -4.16987     0.06202    -1.43357     0.09179
  largest force 4.2 meV/Å
point 9
DAV:  14    -0.355927897659E+03   -0.27856E-07   -0.83933E-08  1520   0.311E-03
   1 F= -.35592790E+03 E0= -.35592790E+03  d E =-.399181-122
  in kB      -4.23097    -4.08055    -4.28178     0.06151    -1.50239     0.05473
  largest force 4.5 meV/Å
point 10
DAV:  14    -0.355927897651E+03    0.26666E-08   -0.25501E-09  1520   0.549E-04
   1 F= -.35592790E+03 E0= -.35592790E+03  d E =-.420115-122
  in kB      -4.23100    -4.08076    -4.28185     0.06142    -1.50223     0.05473
  largest force 6.5 meV/Å
```

The last point's cell, positions and forces are:

```
  volume of cell :      427.82
      direct lattice vectors                 reciprocal lattice vectors
     6.139421700  0.000776600 -0.000250000     0.162881784  0.000079775  0.000077030
    -0.004381000  8.880220200  0.067021800    -0.000011647  0.112139401  0.062328579
    -0.001568300 -4.343312000  7.814334900     0.000005311 -0.000961792  0.127435368

 POSITION                                       TOTAL-FORCE (eV/Angst)
 -----------------------------------------------------------------------------------
      1.47285      2.25694      5.61521        -0.000232      0.001937      0.000893
      1.39213     -0.87235      3.11011         0.000384      0.000410      0.000490
      1.48469     -1.39618      7.10908        -0.000265      0.001931      0.002242
      4.54377      2.13120      2.31352        -0.000223     -0.002022     -0.000964
      4.45870      5.26058      4.81884         0.000059     -0.000504     -0.000308
      4.55372      5.78326      0.81923        -0.000557     -0.002302     -0.001943
      4.33862      5.32677      6.23465        -0.000018     -0.001550     -0.000040
      4.87463      6.94262      0.06646        -0.000165      0.001274     -0.000879
      4.35808      0.88157      1.67284         0.000935      0.001976      0.001641
      4.53177      0.33482      7.78395        -0.000129      0.003246      0.003115
      4.47681     -2.31740      4.24216         0.001042      0.001497     -0.001270
      4.54693      1.95168      3.70052         0.000757     -0.000376     -0.000341
      1.27428     -0.94005      1.69413         0.000141      0.001744     -0.000042
      2.44470     -1.22569      6.11529        -0.000447      0.000809      0.000622
      1.28560      3.50555      6.25731         0.000706     -0.002167     -0.001811
      1.80645      1.78705      0.04684         0.000239     -0.001441      0.000765
      1.40609      6.70604      3.68756        -0.000367     -0.001170      0.000442
      1.47378      2.43762      4.22832         0.001113      0.000001      0.000555
      0.27791     -0.18226      3.59237         0.001180     -0.000395     -0.001108
      0.22135     -1.59167      6.52552         0.000427      0.001189      0.000609
      0.44867      1.38856      5.97776        -0.000650      0.000705      0.000362
      1.46378      4.05146      0.14541         0.000104     -0.003158     -0.002970
      2.56504     -0.20304      3.44537        -0.000399     -0.000528     -0.000651
      2.71685      1.75322      6.03224        -0.000200     -0.000862     -0.000181
      5.63450      4.59603      4.48463        -0.001115     -0.000400      0.000893
      5.51192      5.61417      1.81508        -0.000137     -0.000886     -0.001237
      5.78654      2.63649      1.89452        -0.000139      0.000856      0.000208
      3.28928      5.97886      1.40057         0.001050     -0.001033     -0.000131
      3.34760      4.56674      4.33457         0.001007      0.001032      0.001457
      3.51773      2.99740      1.95131        -0.000501     -0.000299     -0.000448
      2.97301      8.41808      0.10757        -0.001996     -0.005605      0.000455
      6.04567      0.31281      0.00823        -0.002344      0.006014     -0.000285
      1.44259      4.39758      2.66181         0.000240      0.000611     -0.000620
      4.51325     -0.00893      5.26681         0.000498     -0.000534      0.000483
 -----------------------------------------------------------------------------------
    total drift:                               -0.011856      0.006482      0.000087
```

Strain 4 reversed is ε₄ = −1.5%.

```
point 1
DAV:   9    -0.355913000786E+03    0.51876E-06   -0.56298E-06  2540   0.176E-02
   1 F= -.35591300E+03 E0= -.35591300E+03  d E =-.192252E-52
  in kB      -4.30020    -4.07658    -4.17029     0.05227     9.04611     0.09707
  largest force 299.4 meV/Å
point 2
DAV:  12    -0.355928496851E+03   -0.16337E-06   -0.12346E-05  3410   0.256E-02
   1 F= -.35592850E+03 E0= -.35592850E+03  d E =-.328052E-19
  in kB      -4.31237    -4.50652    -4.40209     0.03167     1.05366     0.06554
  largest force 39.1 meV/Å
point 3
DAV:  10    -0.355929190862E+03    0.53411E-06   -0.12670E-06  1780   0.120E-02
   1 F= -.35592919E+03 E0= -.35592919E+03  d E =-.153198-136
  in kB      -4.44175    -4.15987    -4.14391     0.06889     0.47871     0.07721
  largest force 21.2 meV/Å
point 4
DAV:  12    -0.355928816078E+03   -0.88210E-07   -0.18372E-06  1770   0.125E-02
   1 F= -.35592882E+03 E0= -.35592882E+03  d E =-.100532-130
  in kB      -5.11851    -4.56292    -4.77187     0.10812     0.32156     0.09948
  largest force 49.9 meV/Å
point 5
DAV:  14    -0.355929558453E+03   -0.43732E-07   -0.39821E-07  1760   0.715E-03
   1 F= -.35592956E+03 E0= -.35592956E+03  d E =-.107713-120
  in kB      -4.28002    -4.18186    -4.20563     0.07169     0.91361     0.07978
  largest force 9.8 meV/Å
point 6
DAV:  14    -0.355929651515E+03   -0.19347E-07   -0.11917E-07  1570   0.380E-03
   1 F= -.35592965E+03 E0= -.35592965E+03  d E =-.157148-118
  in kB      -4.18611    -4.28081    -4.34858     0.08446     1.21650     0.08470
  largest force 8.8 meV/Å
point 7
DAV:  14    -0.355929735605E+03   -0.16975E-07   -0.68496E-08  1530   0.227E-03
   1 F= -.35592974E+03 E0= -.35592974E+03  d E =-.142719-116
  in kB      -4.36538    -4.32361    -4.34208     0.08300     0.96694     0.07469
  largest force 9.0 meV/Å
point 8
DAV:  14    -0.355929786149E+03   -0.16749E-07   -0.80874E-08  1520   0.282E-03
   1 F= -.35592979E+03 E0= -.35592979E+03  d E =-.344635-115
  in kB      -4.27170    -4.17052    -4.26469     0.07184     0.86765     0.08872
  largest force 5.6 meV/Å
point 9
DAV:  14    -0.355929819442E+03   -0.14861E-07   -0.16679E-07  1520   0.282E-03
   1 F= -.35592982E+03 E0= -.35592982E+03  d E =-.750524-114
  in kB      -4.20357    -4.08821    -4.24418     0.07932     0.89678     0.08524
  largest force 8.7 meV/Å
point 10
DAV:  14    -0.355929824496E+03   -0.30603E-07   -0.80996E-08  1520   0.308E-03
   1 F= -.35592982E+03 E0= -.35592982E+03  d E =-.250509-113
  in kB      -4.20769    -4.14332    -4.23025     0.07608     1.02420     0.08488
  largest force 2.9 meV/Å
point 11
DAV:  14    -0.355929824486E+03    0.78580E-09   -0.18192E-09  1520   0.382E-04
   1 F= -.35592982E+03 E0= -.35592982E+03  d E =-.456136-113
  in kB      -4.20767    -4.14359    -4.23045     0.07597     1.02427     0.08488
  largest force 2.8 meV/Å
```

The last point's cell, positions and forces are:

```
  volume of cell :      427.82
      direct lattice vectors                 reciprocal lattice vectors
     6.139421700  0.000780400 -0.000261600     0.162881784  0.000080940  0.000078235
    -0.004381000  8.880213800 -0.066181400    -0.000011647  0.113087000  0.064017776
    -0.001568300 -4.461022200  7.880367500     0.000005309  0.000949737  0.127435276

 POSITION                                       TOTAL-FORCE (eV/Angst)
 -----------------------------------------------------------------------------------
      1.46181      2.19200      5.56879         0.000416     -0.000819     -0.000962
      1.39081     -0.91975      3.09975        -0.000027     -0.000034      0.000854
      1.49130     -1.48615      7.09482        -0.000067     -0.000508      0.000040
      4.53289      2.07766      2.29345         0.000455      0.000871      0.001073
      4.45701      5.18582      4.76552        -0.000385      0.000671     -0.000524
      4.56103      5.75854      0.76887        -0.000033      0.000501     -0.000511
      4.39630      5.25021      6.18290         0.000829      0.000733      0.002526
      4.87275      6.93193      0.03204        -0.000048     -0.000527      0.000193
      4.30127      0.82716      1.66854        -0.001182     -0.000980     -0.000294
      4.53182      0.20815      7.77544        -0.000308     -0.000562     -0.000629
      4.47233     -2.39417      4.31410        -0.000040      0.000067     -0.000113
      4.54114      1.91155      3.67849         0.000090      0.000331     -0.000353
      1.32510      7.89357      1.61640         0.000823     -0.000743     -0.001739
      2.46878     -1.29808      6.12090         0.000814     -0.000364      0.000384
      1.22980      3.44282      6.19290        -0.001266      0.001209      0.000241
      1.80411     -2.65866      7.83241         0.000174      0.000844     -0.000442
      1.40001      6.66115      3.55332         0.000032     -0.000093      0.000385
      1.46969      2.35711      4.18355        -0.000224     -0.000127      0.000068
      0.24536     -0.24587      3.53478        -0.001682      0.000943      0.000139
      0.23866     -1.66126      6.49310        -0.000083     -0.000365     -0.000576
      0.46498      1.29676      5.94231        -0.000455     -0.001097     -0.000177
      1.46327      4.06466      0.08770        -0.000512      0.000628      0.000487
      2.54033     -0.23753      3.48435         0.001000      0.000033      0.000767
      2.71803      1.73210      6.01012         0.000716     -0.000108      0.000113
      5.60707      4.50614      4.37856         0.001979     -0.000698     -0.001212
      5.53810      5.57101      1.74331         0.001190     -0.000021     -0.000038
      5.78928      2.53761      1.85205         0.000229     -0.000036     -0.000074
      3.30782      5.93182      1.36984        -0.000607      0.000462      0.000981
      3.31215      4.51088      4.33038        -0.002125     -0.000826     -0.000356
      3.53636      2.97344      1.92076        -0.000467      0.000589      0.000085
      2.98104      3.94631      7.78648         0.000219      0.000238     -0.000139
      6.05982      0.32347      0.07931         0.000438      0.000037     -0.000277
      1.44540      4.33927      2.60467         0.000094      0.000081      0.000407
      4.51612     -0.07009      5.25857         0.000015     -0.000329     -0.000325
 -----------------------------------------------------------------------------------
    total drift:                               -0.005210      0.007035      0.000197
```

Strain 5 is ε₅ = 1.5%.

```
point 1
DAV:   9    -0.355912287789E+03    0.37111E-06   -0.42635E-06  2280   0.157E-02
   1 F= -.35591229E+03 E0= -.35591229E+03  d E =-.123602E-23
  in kB      -4.19974    -4.34827    -4.12869     0.00304    -0.14218    -9.14699
  largest force 292.7 meV/Å
point 2
DAV:  12    -0.355923864386E+03    0.65606E-06   -0.26349E-06  1860   0.239E-02
   1 F= -.35592386E+03 E0= -.35592386E+03  d E =-.983565E-30
  in kB      -4.81720    -4.99925    -4.62593     0.02612    -0.12893    -1.84412
  largest force 46.8 meV/Å
point 3
DAV:  12    -0.355924828134E+03    0.26397E-06   -0.15762E-06  1760   0.187E-02
   1 F= -.35592483E+03 E0= -.35592483E+03  d E =-.205129E-12
  in kB      -3.48769    -3.53930    -3.46521     0.21001    -0.20522    -1.89244
  largest force 58.6 meV/Å
point 4
DAV:   8    -0.355925800691E+03    0.11886E-05   -0.12713E-05  2980   0.266E-02
   1 F= -.35592580E+03 E0= -.35592580E+03  d E =-.327539-140
  in kB      -4.21982    -4.22284    -4.12016     0.05812    -0.18464    -2.60617
  largest force 9.2 meV/Å
point 5
DAV:  14    -0.355924594784E+03   -0.69664E-07   -0.45266E-07  1760   0.727E-03
   1 F= -.35592459E+03 E0= -.35592459E+03  d E =-.624160-120
  in kB      -4.90021    -4.84109    -4.72713    -0.00298    -0.11262    -2.58475
  largest force 61.2 meV/Å
point 6
DAV:  14    -0.355925909361E+03    0.41437E-08   -0.12910E-07  1760   0.306E-03
   1 F= -.35592591E+03 E0= -.35592591E+03  d E =-.492965-114
  in kB      -4.24196    -4.24292    -4.16508     0.06845    -0.16300    -2.46825
  largest force 7.2 meV/Å
point 7
DAV:  14    -0.355925967550E+03   -0.37493E-07   -0.54238E-08  1520   0.220E-03
   1 F= -.35592597E+03 E0= -.35592597E+03  d E =-.848516-112
  in kB      -4.31016    -4.31337    -4.19121     0.13766    -0.22770    -2.42859
  largest force 9.1 meV/Å
point 8
DAV:  14    -0.355926028132E+03   -0.22435E-07   -0.18684E-07  1550   0.342E-03
   1 F= -.35592603E+03 E0= -.35592603E+03  d E =-.193700-109
  in kB      -4.30523    -4.26789    -4.16964     0.11125    -0.24668    -2.37880
  largest force 9.5 meV/Å
point 9
DAV:  14    -0.355926008827E+03   -0.14596E-07   -0.78843E-08  1520   0.303E-03
   1 F= -.35592601E+03 E0= -.35592601E+03  d E =-.917624-111
  in kB      -4.18790    -4.18920    -4.10197     0.09666    -0.20783    -2.42795
  largest force 1.2 meV/Å
point 10
DAV:  14    -0.355926008830E+03   -0.18917E-09   -0.11936E-09  1520   0.292E-04
   1 F= -.35592601E+03 E0= -.35592601E+03  d E =-.968288-111
  in kB      -4.18821    -4.18957    -4.10198     0.09668    -0.20772    -2.42781
  largest force 2.0 meV/Å
```

The last point's cell, positions and forces are:

```
  volume of cell :      427.82
      direct lattice vectors                 reciprocal lattice vectors
     6.139419800  0.000778500  0.045789900     0.162890364  0.000080352 -0.001144049
    -0.004377800  8.880217000  0.000387300    -0.000485447  0.112606866  0.063173265
     0.057286800 -4.402167100  7.847339400    -0.000950455 -0.000006026  0.127435283

 POSITION                                       TOTAL-FORCE (eV/Angst)
 -----------------------------------------------------------------------------------
      1.50886      2.22530      5.60256        -0.000178     -0.000280      0.000606
      1.41963     -0.89743      3.11306        -0.000577      0.000227     -0.000062
      1.53816     -1.44126      7.11769         0.000606      0.000089      0.000072
      4.55699      2.10329      2.33571         0.000243     -0.000106      0.000055
      4.48801      5.22269      4.82338         0.000516      0.000032      0.000203
      4.56739      5.77236      0.83434        -0.000571     -0.000010     -0.000194
      4.40404      5.28739      6.24078         0.000732     -0.000026     -0.000133
      4.87739      6.94436      0.09572        -0.000297      0.000062     -0.000009
      4.34572      0.85810      1.69492        -0.000731     -0.000154      0.000348
      4.58530      0.28000      7.81121        -0.000019      0.000088     -0.000204
      4.53135     -2.35586      4.31244        -0.000162      0.000324      0.000148
      4.55418      1.92405      3.72147         0.000159      0.000307     -0.000080
      1.31197      7.91866      1.69738         0.000408     -0.000045      0.000273
      2.49217     -1.26592      6.11736        -0.000236      0.000177      0.000432
      1.29963      3.48089      6.22505        -0.000917     -0.000012     -0.000227
      1.81253      1.80051      0.01720         0.000560     -0.000072      0.000173
      1.40658      6.68171      3.62823        -0.000147      0.000260     -0.000084
      1.52431      2.38938      4.21596        -0.000018     -0.000314     -0.000825
      0.30378     -0.19387      3.57755         0.000176     -0.000080     -0.000719
      0.27332     -1.63251      6.54270        -0.000294      0.000017     -0.000222
      0.49359      1.34852      5.96853        -0.000102     -0.000041     -0.000436
      1.46840      4.06388      0.12503         0.000109     -0.000255     -0.000093
      2.59401     -0.24526      3.46891         0.000211      0.000286      0.000323
      2.75512      1.74373      6.04670         0.000443     -0.000148      0.000282
      5.64001      4.52858      4.46238        -0.000721     -0.000465     -0.000111
      5.54366      5.58265      1.80735         0.000562      0.000219      0.000050
      5.81092      2.58386      1.91746        -0.000086     -0.000358      0.000181
      3.31309      5.95553      1.43752         0.000661     -0.000020     -0.000364
      3.34849      4.56048      4.36229        -0.000432      0.000051      0.000254
      3.55081      2.99018      1.96660        -0.000181      0.000430     -0.000061
      3.02987      4.00240      7.86695        -0.000040     -0.000068     -0.001418
      6.05494      0.32493      0.07519         0.000476     -0.000258      0.001919
      1.46452      4.36631      2.64517        -0.000010      0.000026     -0.000181
      4.55251     -0.03913      5.29837        -0.000141      0.000117      0.000106
 -----------------------------------------------------------------------------------
    total drift:                               -0.002640      0.006066     -0.001697
```

Strain 5 reversed is ε₅ = −1.5%.

```
point 1
DAV:   9    -0.355911578183E+03   -0.18787E-06   -0.30722E-06  2150   0.142E-02
   1 F= -.35591158E+03 E0= -.35591158E+03  d E =-.132236E-37
  in kB      -4.14337    -4.29317    -4.07281     0.10371    -0.14072     9.33865
  largest force 291.7 meV/Å
point 2
DAV:  12    -0.355923025142E+03    0.15962E-05   -0.40598E-06  2040   0.340E-02
   1 F= -.35592303E+03 E0= -.35592303E+03  d E =-.209267E-18
  in kB      -4.83291    -5.01681    -4.61682     0.08144    -0.12415     1.98379
  largest force 50.9 meV/Å
point 3
DAV:  12    -0.355923930668E+03    0.53702E-06   -0.24974E-06  1870   0.224E-02
   1 F= -.35592393E+03 E0= -.35592393E+03  d E =-.820352-134
  in kB      -3.47296    -3.54868    -3.50451    -0.06866    -0.21319     1.98282
  largest force 63.6 meV/Å
point 4
DAV:   9    -0.355925136412E+03    0.28780E-06   -0.21771E-06  1880   0.175E-02
   1 F= -.35592514E+03 E0= -.35592514E+03  d E =-.162981-120
  in kB      -4.13235    -4.15500    -4.06122     0.06818    -0.16698     2.71395
  largest force 9.4 meV/Å
point 5
DAV:  14    -0.355925137831E+03   -0.11467E-07   -0.11108E-07  1580   0.285E-03
   1 F= -.35592514E+03 E0= -.35592514E+03  d E =-.214598-115
  in kB      -4.28058    -4.32135    -4.17363    -0.03063    -0.18522     2.61765
  largest force 10.5 meV/Å
point 6
DAV:  14    -0.355925231021E+03    0.86038E-08   -0.74172E-08  1520   0.286E-03
   1 F= -.35592523E+03 E0= -.35592523E+03  d E =-.124163-113
  in kB      -4.27182    -4.31020    -4.17253     0.03027    -0.19023     2.59570
  largest force 7.4 meV/Å
point 7
DAV:  14    -0.355925255124E+03   -0.33095E-07   -0.23283E-07  1760   0.456E-03
   1 F= -.35592526E+03 E0= -.35592526E+03  d E =-.141243-109
  in kB      -4.38558    -4.40801    -4.25069     0.08020    -0.29797     2.56866
  largest force 14.4 meV/Å
point 8
DAV:  14    -0.355925328046E+03    0.15782E-07   -0.27008E-07  1590   0.408E-03
   1 F= -.35592533E+03 E0= -.35592533E+03  d E =-.975879-111
  in kB      -4.19208    -4.22984    -4.12164     0.03690    -0.20774     2.62094
  largest force 7.5 meV/Å
point 9
DAV:  14    -0.355925383704E+03   -0.28285E-07   -0.17888E-07  1560   0.291E-03
   1 F= -.35592538E+03 E0= -.35592538E+03  d E =-.199805-110
  in kB      -4.24925    -4.25180    -4.15999     0.06290    -0.23417     2.62744
  largest force 8.7 meV/Å
point 10
DAV:  14    -0.355925405915E+03   -0.29744E-07   -0.21553E-07  1660   0.355E-03
   1 F= -.35592541E+03 E0= -.35592541E+03  d E =-.105935-110
  in kB      -4.30489    -4.28470    -4.23563     0.06394    -0.31977     2.64990
  largest force 13.7 meV/Å
point 11
DAV:  14    -0.355925429643E+03   -0.59725E-07   -0.24420E-07  1580   0.413E-03
   1 F= -.35592543E+03 E0= -.35592543E+03  d E =-.796854-111
  in kB      -4.21072    -4.24577    -4.11732     0.03795    -0.25491     2.63205
  largest force 5.2 meV/Å
point 12
DAV:  14    -0.355925455955E+03   -0.65811E-08   -0.88564E-08  1530   0.214E-03
   1 F= -.35592546E+03 E0= -.35592546E+03  d E =-.319474-111
  in kB      -4.22905    -4.24942    -4.16042     0.03025    -0.26758     2.62612
  largest force 2.1 meV/Å
point 13
DAV:  14    -0.355925456009E+03   -0.26193E-09   -0.11051E-09  1520   0.301E-04
   1 F= -.35592546E+03 E0= -.35592546E+03  d E =-.345765-111
  in kB      -4.22898    -4.24924    -4.15997     0.03024    -0.26785     2.62633
  largest force 1.9 meV/Å
```

The last point's cell, positions and forces are:

```
  volume of cell :      427.82
      direct lattice vectors                 reciprocal lattice vectors
     6.139423600  0.000778500 -0.046301500     0.162891529  0.000080354  0.001299314
    -0.004384200  8.880217000  0.000453100     0.000462152  0.112606866  0.063173089
    -0.060423400 -4.402167100  7.847363000     0.000961076 -0.000006028  0.127435361

 POSITION                                       TOTAL-FORCE (eV/Angst)
 -----------------------------------------------------------------------------------
      1.42373      2.22248      5.58097         0.000033     -0.000403     -0.000117
      1.36235     -0.89378      3.09603         0.000170      0.000982      0.000314
      1.44179     -1.44451      7.08864        -0.000041      0.000018     -0.000402
      4.51703      2.10694      2.27151        -0.000115      0.000147     -0.000222
      4.42617      5.22346      4.76136        -0.000544     -0.000417      0.000078
      4.55141      5.77230      0.75223         0.000394      0.000049     -0.000371
      4.34044      5.28973      6.17842         0.000847     -0.000057     -0.000161
      4.87987      6.93156      0.00139         0.000254     -0.000199      0.000239
      4.29592      0.85585      1.64467        -0.000691      0.000759      0.000965
      4.47931      0.26547      7.74704         0.000337      0.000211     -0.000133
      4.41825     -2.35642      4.24411        -0.000561      0.000093      0.000112
      4.53320      1.93779      3.65743        -0.000216      0.000514     -0.000426
      1.29444      7.91908      1.67827         0.000888      0.000186      0.000374
      2.42391     -1.25972      6.12028        -0.000336     -0.000636      0.000750
      1.19896      3.46358      6.22454        -0.000254     -0.000733     -0.000101
      1.74706     -2.61544      7.83165         0.000531      0.000442     -0.000667
      1.39753      6.68590      3.60978         0.000028      0.000667      0.000174
      1.42011      2.40469      4.19564         0.000332     -0.000301      0.000634
      0.21199     -0.23746      3.53935         0.000662     -0.000623     -0.000895
      0.19059     -1.62602      6.48006         0.000743     -0.000370      0.000738
      0.42585      1.32457      5.94686         0.000746      0.000540     -0.000782
      1.46138      4.04965      0.10952        -0.000188     -0.000141     -0.000092
      2.50493     -0.19227      3.47216        -0.001713     -0.000755     -0.000431
      2.68165      1.75197      5.99913        -0.001042      0.000231      0.000098
      5.59389      4.56811      4.39086         0.000132      0.000124     -0.000561
      5.50933      5.60197      1.74992         0.000137      0.000069      0.000005
      5.76663      2.58042      1.82689        -0.000594     -0.000277     -0.000013
      3.28846      5.96206      1.33004        -0.000256      0.000270     -0.000177
      3.30176      4.52209      4.31312         0.000013      0.000338      0.000564
      3.50901      2.99435      1.91071         0.000490     -0.000981      0.000244
      2.92159      4.00522      7.82294        -0.000026      0.000178      0.000636
      6.04747      0.32354      0.02888        -0.000279      0.000081     -0.000553
      1.42265      4.36938      2.62168         0.000027     -0.000086      0.000145
      4.47635     -0.04019      5.22732         0.000094      0.000079      0.000032
 -----------------------------------------------------------------------------------
    total drift:                                0.000321      0.002383      0.000423
```

Strain 6 is ε₆ = 1.5%.

```
point 1
DAV:   9    -0.355911541995E+03   -0.63239E-06   -0.64099E-06  2730   0.338E-02
   1 F= -.35591154E+03 E0= -.35591154E+03  d E =-.592341E-51
  in kB      -4.04320    -4.12126    -4.07419    -9.61319    -0.14874     0.04401
  largest force 289.6 meV/Å
point 2
DAV:  12    -0.355924226844E+03    0.17871E-06   -0.24583E-06  1900   0.168E-02
   1 F= -.35592423E+03 E0= -.35592423E+03  d E =-.146177-148
  in kB      -4.71610    -4.67469    -4.62050    -1.99774    -0.15921     0.04804
  largest force 35.0 meV/Å
point 3
DAV:  11    -0.355925136193E+03    0.75444E-07   -0.15930E-05  3950   0.248E-02
   1 F= -.35592514E+03 E0= -.35592514E+03  d E =-.965239-124
  in kB      -3.50265    -3.65681    -3.54884    -2.04261    -0.22419     0.23524
  largest force 57.8 meV/Å
point 4
DAV:   8    -0.355925879499E+03    0.11012E-05   -0.14993E-05  3600   0.270E-02
   1 F= -.35592588E+03 E0= -.35592588E+03  d E =-.134251-118
  in kB      -4.20666    -4.27555    -4.03594    -2.59077    -0.16978     0.13942
  largest force 11.2 meV/Å
point 5
DAV:  14    -0.355924637286E+03   -0.51143E-07   -0.28138E-07  1760   0.581E-03
   1 F= -.35592464E+03 E0= -.35592464E+03  d E =-.573757-115
  in kB      -4.88580    -4.77359    -4.49164    -2.52462    -0.16645    -0.05765
  largest force 45.5 meV/Å
point 6
DAV:  14    -0.355925899318E+03   -0.22232E-07   -0.10350E-07  1730   0.257E-03
   1 F= -.35592590E+03 E0= -.35592590E+03  d E =-.164121-113
  in kB      -4.28212    -4.32205    -4.08283    -2.46688    -0.20233     0.11141
  largest force 5.7 meV/Å
point 7
DAV:  14    -0.355925964567E+03   -0.13970E-08   -0.70260E-08  1520   0.225E-03
   1 F= -.35592596E+03 E0= -.35592596E+03  d E =-.742516-113
  in kB      -4.28603    -4.32543    -4.14162    -2.48899    -0.21750     0.11049
  largest force 6.1 meV/Å
point 8
DAV:  14    -0.355925967429E+03   -0.12478E-07   -0.15094E-07  1650   0.349E-03
   1 F= -.35592597E+03 E0= -.35592597E+03  d E =-.161428-109
  in kB      -4.39528    -4.39826    -4.31062    -2.56148    -0.33306     0.11008
  largest force 9.8 meV/Å
point 9
DAV:  14    -0.355926037356E+03   -0.29657E-07   -0.30226E-07  1550   0.388E-03
   1 F= -.35592604E+03 E0= -.35592604E+03  d E =-.482896-111
  in kB      -4.21836    -4.26556    -4.12230    -2.52405    -0.23544     0.12242
  largest force 9.2 meV/Å
point 10
DAV:  14    -0.355926062939E+03   -0.11933E-07   -0.91667E-08  1550   0.269E-03
   1 F= -.35592606E+03 E0= -.35592606E+03  d E =-.782782-111
  in kB      -4.21630    -4.27465    -4.13931    -2.54900    -0.26755     0.13074
  largest force 4.0 meV/Å
point 11
DAV:  14    -0.355926062967E+03    0.87311E-10   -0.16764E-09  1520   0.325E-04
   1 F= -.35592606E+03 E0= -.35592606E+03  d E =-.815826-111
  in kB      -4.21614    -4.27442    -4.13838    -2.54875    -0.26769     0.13082
  largest force 2.8 meV/Å
```

The last point's cell, positions and forces are:

```
  volume of cell :      427.82
      direct lattice vectors                 reciprocal lattice vectors
     6.139427500  0.046824200 -0.000255800     0.162890345 -0.001141324  0.000077629
     0.062220600  8.880184100  0.000420200    -0.000856247  0.112613288  0.063169625
    -0.034584600 -4.402178900  7.847351200     0.000005356 -0.000006067  0.127428154

 POSITION                                       TOTAL-FORCE (eV/Angst)
 -----------------------------------------------------------------------------------
      1.47596      2.23712      5.59545         0.000062      0.000396      0.000508
      1.38590     -0.88884      3.10273        -0.000694      0.000517     -0.000780
      1.48213     -1.42831      7.10063        -0.000285     -0.000149      0.000126
      4.56181      2.13761      2.30563        -0.000299      0.001051     -0.000303
      4.49500      5.25191      4.78984         0.000102     -0.000657     -0.000065
      4.59768      5.80755      0.79317         0.000328      0.000044     -0.000611
      4.41545      5.31107      6.20778         0.000497     -0.000318     -0.001247
      4.92131      6.97785      0.05816         0.001502     -0.000312      0.000281
      4.33957      0.88944      1.67370        -0.000483      0.000943      0.000194
      4.55071      0.31071      7.77456         0.000679     -0.000316     -0.000963
      4.45481     -2.32512      4.28172        -0.000147     -0.000238      0.000235
      4.54623      1.96855      3.69181        -0.000233      0.000812     -0.000742
      1.34648      7.92346      1.68725         0.001041      0.000200      0.000879
      2.45584     -1.24540      6.12321         0.000598     -0.000665      0.000646
      1.27431      3.49019      6.22474        -0.000347     -0.000236     -0.000739
      1.83258      1.81201      0.00542        -0.000217      0.000001      0.000618
      1.45589      6.69076      3.61912        -0.000341      0.000265     -0.000331
      1.50419      2.40863      4.20909         0.000231     -0.000022     -0.000151
      0.26376     -0.19930      3.57042         0.000201     -0.000333     -0.000788
      0.22820     -1.62556      6.50002         0.000081     -0.000796     -0.000190
      0.45293      1.36583      5.94964        -0.000314     -0.000044     -0.000173
      1.47682      4.07262      0.11214        -0.000726      0.000206     -0.000035
      2.55424     -0.22052      3.45289        -0.000705      0.000619      0.000726
      2.71777      1.74486      6.04058        -0.000131     -0.000552      0.000434
      5.65063      4.57256      4.41698        -0.001306      0.000890      0.000806
      5.55690      5.62709      1.78707         0.000226      0.000232      0.001793
      5.82109      2.60401      1.88698        -0.001010     -0.000507      0.001015
      3.33388      5.98414      1.37339        -0.000913     -0.000072     -0.001343
      3.35818      4.57765      4.33619         0.000742      0.000695      0.000642
      3.56587      3.03216      1.92388         0.002063     -0.001703      0.000879
      3.03310      8.43844      0.00681        -0.000367      0.000587     -0.001417
      6.05962      0.38223      0.04643         0.000133     -0.000626      0.000169
      1.47697      4.37535      2.63271         0.000163      0.000030     -0.000180
      4.51360     -0.00650      5.26211        -0.000130      0.000058      0.000109
 -----------------------------------------------------------------------------------
    total drift:                               -0.003632      0.003673     -0.001949
```

Strain 6 reversed is ε₆ = −1.5%.

```
point 1
DAV:   9    -0.355911436417E+03    0.45245E-06   -0.40982E-06  2260   0.155E-02
   1 F= -.35591144E+03 E0= -.35591144E+03  d E =-.119329E-22
  in kB      -4.15618    -4.23128    -4.19940     9.72115    -0.14138     0.14477
  largest force 286.6 meV/Å
point 2
DAV:  12    -0.355924113957E+03    0.29972E-06   -0.25987E-06  1840   0.217E-02
   1 F= -.35592411E+03 E0= -.35592411E+03  d E =-.201217-149
  in kB      -4.68444    -4.66445    -4.61629     2.11614    -0.18156     0.09094
  largest force 31.9 meV/Å
point 3
DAV:  11    -0.355925032122E+03   -0.85427E-07   -0.14295E-05  3820   0.238E-02
   1 F= -.35592503E+03 E0= -.35592503E+03  d E =-.715020-141
  in kB      -3.52128    -3.67125    -3.56302     2.20813    -0.22714    -0.01121
  largest force 52.2 meV/Å
point 4
DAV:   9    -0.355925678678E+03    0.42967E-06   -0.18039E-06  1830   0.152E-02
   1 F= -.35592568E+03 E0= -.35592568E+03  d E =-.316436-130
  in kB      -4.14651    -4.20920    -4.01866     2.71512    -0.17597     0.03496
  largest force 5.3 meV/Å
point 5
DAV:  14    -0.355925734272E+03   -0.23294E-07   -0.93463E-08  1550   0.244E-03
   1 F= -.35592573E+03 E0= -.35592573E+03  d E =-.137167-116
  in kB      -4.28686    -4.30321    -4.15316     2.65631    -0.23407     0.07185
  largest force 7.6 meV/Å
point 6
DAV:  14    -0.355925362480E+03    0.36765E-07   -0.30143E-07  1760   0.509E-03
   1 F= -.35592536E+03 E0= -.35592536E+03  d E =-.506354-110
  in kB      -4.95331    -4.76905    -4.73181     2.49358    -0.45024     0.13926
  largest force 24.5 meV/Å
point 7
DAV:  14    -0.355925787140E+03   -0.42837E-07   -0.37177E-07  1660   0.460E-03
   1 F= -.35592579E+03 E0= -.35592579E+03  d E =-.926884-112
  in kB      -4.33119    -4.31911    -4.20893     2.60055    -0.25439     0.08529
  largest force 6.6 meV/Å
point 8
DAV:  14    -0.355925797472E+03   -0.20231E-07   -0.21610E-07  1610   0.516E-03
   1 F= -.35592580E+03 E0= -.35592580E+03  d E =-.390119-110
  in kB      -4.40693    -4.35263    -4.25654     2.53856    -0.31180     0.09751
  largest force 11.2 meV/Å
point 9
DAV:  14    -0.355925865607E+03   -0.31061E-07   -0.81405E-08  1520   0.290E-03
   1 F= -.35592587E+03 E0= -.35592587E+03  d E =-.191408-110
  in kB      -4.32488    -4.30959    -4.19286     2.59266    -0.27828     0.08072
  largest force 4.8 meV/Å
point 10
DAV:  14    -0.355925865617E+03   -0.14552E-10   -0.14455E-09  1520   0.333E-04
   1 F= -.35592587E+03 E0= -.35592587E+03  d E =-.223787-110
  in kB      -4.32559    -4.31043    -4.19331     2.59269    -0.27851     0.08067
  largest force 4.4 meV/Å
```

The last point's cell, positions and forces are:

```
  volume of cell :      427.82
      direct lattice vectors                 reciprocal lattice vectors
     6.139415900 -0.045267200 -0.000255800     0.162891548  0.001302039  0.000077627
    -0.070982600  8.880249900  0.000420200     0.000832952  0.112613113  0.063169623
     0.031448000 -4.402155300  7.847351200     0.000005265 -0.000005988  0.127428154

 POSITION                                       TOTAL-FORCE (eV/Angst)
 -----------------------------------------------------------------------------------
      1.45781      2.21426      5.59059         0.000006     -0.001434      0.000263
      1.39690     -0.90039      3.10633        -0.000587      0.001991     -0.000013
      1.49490     -1.45466      7.10260         0.000050      0.000548      0.000452
      4.51549      2.06752      2.30129        -0.000575      0.000334      0.000101
      4.42028      5.19438      4.79326         0.000036     -0.000488      0.000209
      4.51816      5.73367      0.79605        -0.000559     -0.001225     -0.000160
      4.31632      5.26209      6.20900         0.002196     -0.000016     -0.000215
      4.83423      6.89462      0.04261        -0.000639     -0.000060      0.000148
      4.31537      0.81375      1.67295        -0.000143      0.000503      0.000174
      4.50728      0.23221      7.78526         0.001329      0.002238      0.001413
      4.49476     -2.38520      4.27674        -0.000334     -0.000013      0.000018
      4.54744      1.89657      3.68770        -0.001082      0.000614     -0.001776
      1.24709      7.92195      1.68855         0.001342      0.001028      0.003341
      2.45063     -1.27232      6.10565        -0.000267     -0.000292      0.001957
      1.23447      3.46272      6.22179        -0.000480     -0.002519      0.000474
      1.82114     -2.62561      7.83521         0.000556      0.000917     -0.000163
      1.34968      6.67627      3.61306        -0.000038      0.001669     -0.000395
      1.44053      2.38233      4.20428         0.000216     -0.000153      0.002646
      0.25932     -0.22810      3.56090         0.002674     -0.001717     -0.003035
      0.22904     -1.63126      6.52642         0.002191     -0.000249      0.000012
      0.46328      1.31881      5.97429         0.002572      0.001999     -0.002085
      1.45308      4.04145      0.12240        -0.000104     -0.002425     -0.001424
      2.55184     -0.21979      3.47960        -0.003018     -0.001197     -0.001256
      2.71811      1.74951      6.00798        -0.003244      0.001222     -0.000715
      5.59126      4.53032      4.44442        -0.001967     -0.000116     -0.000921
      5.49320      5.55050      1.77220        -0.001490      0.000615     -0.001597
      5.75540      2.56235      1.85319        -0.001734     -0.000971      0.001429
      3.26531      5.93248      1.39853         0.001788     -0.001253     -0.002666
      3.30119      4.50070      4.32419         0.000077      0.001449      0.002165
      3.48972      2.93618      1.94895         0.002054     -0.000292      0.000634
      2.92150      8.37119      0.00146        -0.001516     -0.000462      0.003012
      6.04112      0.26923      0.04405         0.000992     -0.000256     -0.002195
      1.41115      4.35753      2.63414        -0.000096      0.000037     -0.000264
      4.51481     -0.07026      5.26399        -0.000206     -0.000021      0.000432
 -----------------------------------------------------------------------------------
    total drift:                               -0.003305      0.002193      0.000772
```

### From the stresses to their changes

With a finite basis, VASP's normal stresses carry an offset, which its energies don't, and which falls as one over the volume. It can be read from any strain that changes the volume, provided that both its cells settled and stayed in the same state. Between the two signs, Simpson's rule gives the work per volume as (σ₊ + 4σ₀ + σ₋)·ε/3, and the excess of that over the rise in energy per volume, divided by the change in relative volume, is the offset.

| strain | work (MPa) | rise in energy (MPa) | change in relative volume | offset (GPa) |
| --- | --- | --- | --- | --- |
| 1 | 8.45 | -0.41 | 0.020 | 0.443 |
| 2 | 8.40 | -0.39 | 0.020 | 0.440 |
| 3 | 8.20 | -0.66 | 0.020 | 0.443 |

Their median, 0.443 GPa, times the unstrained volume over the cell's own, is taken off every normal stress from here on. The values span 0.004 GPa. That leaves the unstrained cell with a stress of -0.020 -0.017 -0.031 0.016 -0.009 -0.005 GPa.

Strain 1. Less the offset, the relaxed stress is 0.566 0.257 0.258 0.030 -0.010 -0.008 GPa, and the opposite strain's -0.605 -0.304 -0.329 0.038 -0.009 -0.007. Half their difference is 0.585 0.281 0.294 -0.004 -0.001 -0.001 GPa. From the first points, with the atoms clamped, it is 2.076 0.678 0.658 0.000 0.000 0.000 GPa. The atoms relaxed away from where the strain put them. Taking half the difference between the two signs, the root mean square and the largest shift of each element are, in mÅ: B 7.4 and 9.2; F 21.9 and 33.5; Ag 22.3 and 22.4; Pb 2.9 and 3.0.

Strain 2. Less the offset, the relaxed stress is 0.247 0.353 0.218 0.008 -0.007 -0.004 GPa, and the opposite strain's -0.313 -0.425 -0.298 0.024 -0.008 -0.008. Half their difference is 0.280 0.389 0.258 -0.008 0.001 0.002 GPa. From the first points, with the atoms clamped, it is 0.677 1.910 0.665 0.011 0.001 0.001 GPa. The atoms relaxed away from where the strain put them. Taking half the difference between the two signs, the root mean square and the largest shift of each element are, in mÅ: B 11.3 and 14.9; F 21.9 and 35.3; Ag 21.4 and 21.6; Pb 5.7 and 5.8.

Strain 3. Less the offset, the relaxed stress is 0.282 0.238 0.306 0.019 -0.009 -0.007 GPa, and the opposite strain's -0.330 -0.293 -0.380 0.024 -0.009 -0.006. Half their difference is 0.306 0.265 0.343 -0.002 0.000 -0.001 GPa. From the first points, with the atoms clamped, it is 0.660 0.668 1.949 -0.006 0.000 0.000 GPa. The atoms relaxed away from where the strain put them. Taking half the difference between the two signs, the root mean square and the largest shift of each element are, in mÅ: B 17.4 and 22.7; F 29.2 and 67.0; Ag 14.2 and 14.3; Pb 12.4 and 12.5.

Strain 4. Less the offset, the relaxed stress is -0.020 -0.035 -0.015 0.150 -0.005 -0.006 GPa, and the opposite strain's -0.022 -0.028 -0.020 -0.102 -0.008 -0.008. Half their difference is 0.001 -0.003 0.003 0.126 0.002 0.001 GPa. From the first points, with the atoms clamped, it is -0.001 0.014 -0.010 0.920 0.000 0.000 GPa. The atoms relaxed away from where the strain put them. Taking half the difference between the two signs, the root mean square and the largest shift of each element are, in mÅ: B 15.3 and 20.0; F 26.5 and 36.8; Ag 38.7 and 39.0; Pb 10.2 and 10.4.

Strain 5. Less the offset, the relaxed stress is -0.024 -0.024 -0.033 0.021 0.243 -0.010 GPa, and the opposite strain's -0.020 -0.018 -0.027 0.027 -0.263 -0.003. Half their difference is -0.002 -0.003 -0.003 -0.003 0.253 -0.003 GPa. From the first points, with the atoms clamped, it is 0.003 0.003 0.003 0.000 0.924 0.005 GPa. The atoms relaxed away from where the strain put them. Taking half the difference between the two signs, the root mean square and the largest shift of each element are, in mÅ: B 5.4 and 7.2; F 20.1 and 38.5; Ag 16.3 and 22.5; Pb 2.2 and 2.2.

Strain 6. Less the offset, the relaxed stress is -0.021 -0.015 -0.029 0.027 -0.013 0.255 GPa, and the opposite strain's -0.010 -0.012 -0.024 0.028 -0.008 -0.259. Half their difference is -0.005 -0.002 -0.003 -0.001 -0.003 0.257 GPa. From the first points, with the atoms clamped, it is -0.006 -0.006 -0.006 0.000 0.005 0.967 GPa. The atoms relaxed away from where the strain put them. Taking half the difference between the two signs, the root mean square and the largest shift of each element are, in mÅ: B 6.1 and 8.0; F 18.7 and 31.2; Ag 13.4 and 13.7; Pb 2.1 and 2.2.

### Checks

The energies give a second estimate of each strain's stiffness, ε·Cε/|ε|², which owes nothing to the stresses. It can be much noisier, since the number of plane waves changes in steps with the cell, and so is only a check against gross errors. The sag is the work done on a cell, by the trapezoid rule, less its rise in energy, as a mean over the two signs. It is near zero if the response is linear, and large if the atoms or electrons fell into another state.

| strain | stiffness from the stresses (GPa) | from the energies (GPa) | mean sag (meV/atom) | largest shift of an atom (mÅ) | largest stress that the fit misses (GPa) |
| --- | --- | --- | --- | --- | --- |
| 1 | 58.5 | 54.4 | 0.016 | 92.5 | 0.006 |
| 2 | 38.9 | 34.3 | 0.018 | 57.3 | 0.004 |
| 3 | 34.3 | 28.7 | 0.022 | 81.4 | 0.006 |
| 4 | 8.4 | 5.1 | 0.029 | 70.7 | 0.003 |
| 5 | 16.8 | 15.5 | 0.012 | 68.0 | 0.002 |
| 6 | 17.1 | 14.7 | 0.021 | 49.8 | 0.001 |

To test the k-mesh, strain 1's relaxed cells were calculated again on a 4×3×3 mesh, without relaxing further. Less the offset, the stress came out, in GPa, as:

```
strain 1          0.5747 0.2665 0.2665 0.0298 -0.0098 -0.0078
strain 1 reversed -0.5985 -0.2957 -0.3232 0.0375 -0.0088 -0.0068
```

Divided by the strain's smallest component, 1%, the change in half their difference moves a constant by at most 0.13 GPa.

To test the strain's size, strain 6 was repeated at half of it.

For ε₆ = 0.75%, the points were:

```
point 1
DAV:   9    -0.355925993027E+03    0.44097E-06   -0.48282E-06  2370   0.162E-02
   1 F= -.35592599E+03 E0= -.35592599E+03  d E =-.522096E-39
  in kB      -4.31444    -4.35603    -4.24383    -4.78293    -0.14778     0.07055
  largest force 144.3 meV/Å
point 2
DAV:  10    -0.355929235310E+03    0.10356E-05   -0.18262E-06  1760   0.199E-02
   1 F= -.35592924E+03 E0= -.35592924E+03  d E =-.171309-146
  in kB      -4.52657    -4.48241    -4.36531    -0.98904    -0.14524     0.05687
  largest force 13.8 meV/Å
point 3
DAV:   9    -0.355929576753E+03    0.39362E-06   -0.16296E-06  1870   0.177E-02
   1 F= -.35592958E+03 E0= -.35592958E+03  d E =-.837661-126
  in kB      -4.19217    -4.25026    -4.15804    -0.98375    -0.18235     0.17495
  largest force 16.5 meV/Å
point 4
DAV:   9    -0.355929659091E+03    0.72070E-06   -0.36751E-06  2110   0.164E-02
   1 F= -.35592966E+03 E0= -.35592966E+03  d E =-.430182-120
  in kB      -4.21676    -4.24860    -4.12228    -1.23101    -0.22069     0.11607
  largest force 11.0 meV/Å
point 5
DAV:  14    -0.355929568180E+03    0.91677E-09   -0.46914E-07  1760   0.926E-03
   1 F= -.35592957E+03 E0= -.35592957E+03  d E =-.249331-114
  in kB      -4.55131    -4.49833    -4.22970    -1.59711    -0.26744     0.02155
  largest force 17.6 meV/Å
point 6
DAV:  14    -0.355929835072E+03   -0.75488E-08   -0.10373E-07  1640   0.281E-03
   1 F= -.35592984E+03 E0= -.35592984E+03  d E =-.918361-112
  in kB      -4.65531    -4.57000    -4.35700    -1.50672    -0.35853     0.10023
  largest force 24.2 meV/Å
point 7
DAV:  14    -0.355929872971E+03   -0.22763E-07   -0.27299E-07  1680   0.531E-03
   1 F= -.35592987E+03 E0= -.35592987E+03  d E =-.214932-111
  in kB      -4.04804    -4.14903    -4.08981    -1.13736    -0.20794     0.11969
  largest force 11.7 meV/Å
point 8
DAV:  14    -0.355929975298E+03   -0.18405E-07   -0.13646E-07  1610   0.350E-03
   1 F= -.35592998E+03 E0= -.35592998E+03  d E =-.243801-111
  in kB      -4.23906    -4.29163    -4.11073    -1.19900    -0.30478     0.09015
  largest force 4.1 meV/Å
point 9
DAV:  14    -0.355929998573E+03   -0.19401E-07   -0.72477E-08  1520   0.250E-03
   1 F= -.35593000E+03 E0= -.35593000E+03  d E =-.112145-111
  in kB      -4.28250    -4.32433    -4.15335    -1.27077    -0.28632     0.08088
  largest force 3.9 meV/Å
point 10
DAV:  14    -0.355929365671E+03   -0.17066E-07   -0.32806E-07  1760   0.587E-03
   1 F= -.35592937E+03 E0= -.35592937E+03  d E =-.230583-113
  in kB      -4.64302    -4.58742    -4.56524    -1.59738    -0.27680     0.06433
  largest force 38.6 meV/Å
point 11
DAV:  14    -0.355930003985E+03   -0.57695E-07   -0.33462E-07  1760   0.617E-03
   1 F= -.35593000E+03 E0= -.35593000E+03  d E =-.654393-112
  in kB      -4.27001    -4.31465    -4.14962    -1.27950    -0.29503     0.09386
  largest force 7.8 meV/Å
point 12
DAV:  14    -0.355930010524E+03   -0.10576E-07   -0.40080E-08  1520   0.169E-03
   1 F= -.35593001E+03 E0= -.35593001E+03  d E =-.537001-112
  in kB      -4.25835    -4.31884    -4.16246    -1.25652    -0.28300     0.09386
  largest force 2.1 meV/Å
point 13
DAV:  14    -0.355930010536E+03   -0.35288E-09   -0.14283E-09  1520   0.334E-04
   1 F= -.35593001E+03 E0= -.35593001E+03  d E =-.542318-112
  in kB      -4.25843    -4.31871    -4.16236    -1.25657    -0.28333     0.09381
  largest force 2.0 meV/Å
```

For ε₆ = −0.75%, the points were:

```
point 1
DAV:   9    -0.355925725584E+03   -0.76338E-06   -0.67753E-06  2850   0.266E-02
   1 F= -.35592573E+03 E0= -.35592573E+03  d E =-.749465E-20
  in kB      -4.21836    -4.24421    -4.14058     4.88936    -0.14486     0.12147
  largest force 142.0 meV/Å
point 2
DAV:  10    -0.355928954983E+03    0.60220E-06   -0.13603E-06  1760   0.177E-02
   1 F= -.35592895E+03 E0= -.35592895E+03  d E =-.237633E-20
  in kB      -4.42798    -4.43366    -4.34439     1.10223    -0.15428     0.08626
  largest force 14.2 meV/Å
point 3
DAV:   8    -0.355929268672E+03    0.13170E-05   -0.11170E-05  2560   0.238E-02
   1 F= -.35592927E+03 E0= -.35592927E+03  d E =-.432433-152
  in kB      -4.19222    -4.25619    -4.12765     1.16014    -0.17701     0.02725
  largest force 15.3 meV/Å
point 4
DAV:   8    -0.355929272971E+03   -0.51129E-06   -0.11356E-05  2590   0.195E-02
   1 F= -.35592927E+03 E0= -.35592927E+03  d E =-.403668-128
  in kB      -4.21654    -4.26143    -4.12473     1.42984    -0.16074     0.02946
  largest force 14.5 meV/Å
point 5
DAV:  14    -0.355928971459E+03   -0.45111E-07   -0.19619E-07  1650   0.422E-03
   1 F= -.35592897E+03 E0= -.35592897E+03  d E =-.210639-115
  in kB      -4.47114    -4.40978    -4.28855     1.94660    -0.11324     0.13229
  largest force 22.8 meV/Å
point 6
DAV:  14    -0.355929350454E+03    0.13730E-07   -0.13582E-07  1620   0.346E-03
   1 F= -.35592935E+03 E0= -.35592935E+03  d E =-.369473-116
  in kB      -4.29820    -4.30513    -4.19388     1.54343    -0.15535     0.06247
  largest force 7.4 meV/Å
point 7
DAV:  14    -0.355929405519E+03   -0.32334E-07   -0.71819E-08  1520   0.252E-03
   1 F= -.35592941E+03 E0= -.35592941E+03  d E =-.555613-114
  in kB      -4.38700    -4.34936    -4.24262     1.49943    -0.19055     0.09843
  largest force 10.7 meV/Å
point 8
DAV:  14    -0.355929470463E+03   -0.22192E-07   -0.62130E-08  1520   0.271E-03
   1 F= -.35592947E+03 E0= -.35592947E+03  d E =-.586630-113
  in kB      -4.33513    -4.31253    -4.20443     1.39720    -0.20135     0.06651
  largest force 3.9 meV/Å
point 9
DAV:  14    -0.355929553479E+03   -0.11016E-07   -0.19361E-07  1710   0.436E-03
   1 F= -.35592955E+03 E0= -.35592955E+03  d E =-.367679-111
  in kB      -4.28999    -4.30741    -4.17118     1.16923    -0.26542     0.03472
  largest force 19.1 meV/Å
point 10
DAV:  14    -0.355929548392E+03   -0.21282E-08   -0.24350E-07  1600   0.379E-03
   1 F= -.35592955E+03 E0= -.35592955E+03  d E =-.107659-111
  in kB      -4.20708    -4.24193    -4.10381     1.31994    -0.20826     0.07370
  largest force 6.9 meV/Å
point 11
DAV:  14    -0.355929605932E+03   -0.12158E-07   -0.82408E-08  1520   0.222E-03
   1 F= -.35592961E+03 E0= -.35592961E+03  d E =-.189821-111
  in kB      -4.22141    -4.24723    -4.12419     1.34422    -0.23700     0.06077
  largest force 2.8 meV/Å
point 12
DAV:  14    -0.355929605960E+03   -0.60754E-09   -0.19990E-09  1520   0.378E-04
   1 F= -.35592961E+03 E0= -.35592961E+03  d E =-.197901-111
  in kB      -4.21902    -4.24455    -4.12041     1.34423    -0.23725     0.06077
  largest force 2.9 meV/Å
```

Less the offset, the relaxed stress is -0.017 -0.011 -0.027 0.028 -0.009 0.126 GPa, and the opposite strain's -0.021 -0.018 -0.031 0.024 -0.006 -0.134. Half their difference is 0.002 0.004 0.002 0.002 -0.002 0.130 GPa. Doubled, that is 0.004 0.007 0.004 0.005 -0.003 0.260 GPa, against the whole strain's -0.005 -0.002 -0.003 -0.001 -0.003 0.257. The difference has a part of 0.0085 GPa that is common to the three normal stresses, and at most 0.0051 GPa besides. The first is read as noise in the pressure, which any strain would have, and over a normal strain of 1% it is 0.85 GPa in a constant. The second holds noise as well as any curvature, and over the whole strain's smallest component, 1.5%, it is 0.34 GPa.

### The tensor

A least-squares fit of a tensor with the crystal's symmetry to all these stresses has 15 to spare. It leaves at most 0.64 GPa unexplained in a constant, and a standard deviation of 0.34 GPa. With the atoms relaxed it is, in GPa:

```
    58.5     28.0     30.0     -0.1     -0.1     -0.3
    28.0     38.9     26.2     -0.4     -0.1      0.0
    30.0     26.2     34.3      0.0     -0.1     -0.2
    -0.1     -0.4      0.0      8.4      0.0      0.0
    -0.1     -0.1     -0.1      0.0     16.8     -0.2
    -0.3      0.0     -0.2      0.0     -0.2     17.1
```

With the atoms clamped it is:

```
   207.6     67.8     65.9      0.0      0.1     -0.3
    67.8    191.0     66.6      1.0      0.1     -0.2
    65.9     66.6    194.9     -0.6      0.1     -0.3
     0.0      1.0     -0.6     61.3      0.0      0.0
     0.1      0.1      0.1      0.0     61.6      0.3
    -0.3     -0.2     -0.3      0.0      0.3     64.4
```

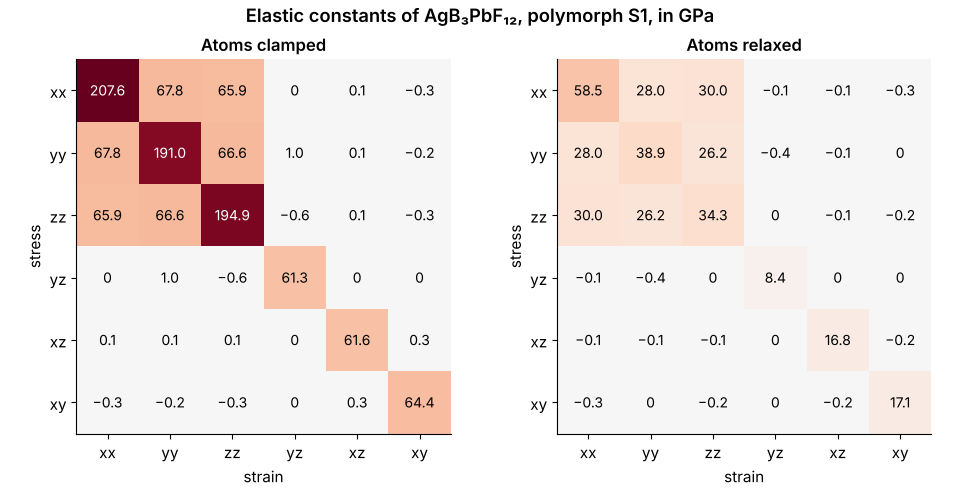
The elastic constants of polymorph S1 in GPa, with the atoms carried along by the strain (left) and after they relax (right). The atoms' own relaxation lowers the six diagonal constants by 72 to 86%.

The error bar of a constant is taken as the root of the summed squares of the fit's scatter, the change with the mesh and the change with the size of the strain, which is √(0.34² + 0.13² + 0.34²) = 0.50 GPa. A constant with an index of 1, 2 or 3 also has the noise in the pressure, which makes √(0.50² + 0.85²) = 0.99 GPa. It covers those alone, as far as the runs here test them. It leaves out the cutoff, the Fourier grids, the limit on forces, the stress left in the unstrained cell, the functional's error and the effect of temperature.

A crystal is mechanically stable if every strain costs energy, which needs all six eigenvalues to be positive in Kelvin's form, where each shear's row and column is multiplied by √2. They are 9.7, 16.8, 20.3, 33.5, 34.5 and 101.7 GPa. It is mechanically stable, since the tensor's least eigenvalue is 9.7 GPa, for a strain in the proportions ε₁ = −0.22, ε₂ = −0.68, ε₃ = 1, ε₄ = −0.09. This tests uniform strains only. The atoms relax within each strained cell's own size and symmetry, so an unstable vibration need not show.

For 1 of the 6 strains the energies don't confirm the stiffness from the stresses, and differ from it by up to 3 GPa.

### A polycrystal's moduli

The compliance is the tensor's inverse. In 1/TPa it is:

```
   32.36    -8.78   -21.60    -0.05    -0.03     0.31
   -8.78    55.07   -34.32     2.66     0.04    -0.37
  -21.60   -34.32    74.24    -2.14     0.25     0.27
   -0.05     2.66    -2.14   118.88     0.35    -0.06
   -0.03     0.04     0.25     0.35    59.37     0.67
    0.31    -0.37     0.27    -0.06     0.67    58.36
```

Voigt's bound gives every grain the same strain. With A = C₁₁ + C₂₂ + C₃₃ = 131.8, B = C₁₂ + C₁₃ + C₂₃ = 84.2 and D = C₄₄ + C₅₅ + C₆₆ = 42.4 GPa, the bulk modulus is (A + 2B)/9 = 33.3 GPa and the shear modulus (A − B + 3D)/15 = 11.7 GPa. Reuss's bound gives every grain the same stress. The same sums of the compliance are A′ = 161.67, B′ = -64.71 and D′ = 236.61 per TPa, so the bulk modulus is 1/(A′ + 2B′) = 31.0 GPa and the shear modulus 15/(4A′ − 4B′ + 3D′) = 9.3 GPa.

Hill's means of the two bounds are K = 32.2 GPa and G = 10.5 GPa. Young's modulus is then 9KG/(3K + G) = 28.3 GPa, and Poisson's ratio (3K − 2G)/(6K + 2G) = 0.353. The universal index of anisotropy comes from the ratios of the bounds, as 5 × 11.655/9.286 + 33.346/31.007 − 6 = 1.35, where an isotropic solid has 0.

Pugh's ratio K/G is 3.07. The larger it is, the more easily the crystal shears for its resistance to compression.

### How it depends on direction

Written with four indices, C_ijkl is the entry of Voigt's matrix, and S_ijkl is that of the compliance above, halved for each of its two pairs of indices that is a shear. Along a unit vector n, Young's modulus is 1/(S_ijkl n_i n_j n_k n_l), and the linear compressibility, by which a pressure shortens that direction, is S_ijkk n_i n_j. The shear modulus and Poisson's ratio also depend on a second direction at right angles, so the table has their ranges. The squares of the three sound speeds are the eigenvalues of C_ijkl n_j n_l over the density. The directions are those of the conventional cell.

| direction | Young's modulus (GPa) | linear compressibility (1/TPa) | shear modulus (GPa) | Poisson's ratio | sound speeds (km/s) |
| --- | --- | --- | --- | --- | --- |
| [1 0 0] | 18.2 | 11.96 | 8.4 to 17.1 | 0.16 to 0.62 | 1.37, 1.96, 2.95 |
| [0 1 0] | 30.9 | 1.97 | 16.7 to 17.2 | 0.27 to 0.67 | 1.94, 1.96, 3.62 |
| [0 0 1] | 17.8 | 16.59 | 5.8 to 17.1 | 0.33 to 0.37 | 1.17, 1.96, 2.92 |
| [1 1 0] | 26.6 | 8.63 | 9.9 to 10.3 | -0.04 to 0.81 | 1.50, 1.58, 3.43 |
| [1 −1 0] | 26.7 | 8.84 | 9.8 to 10.2 | -0.04 to 0.80 | 1.50, 1.58, 3.42 |
| [1 0 1] | 18.5 | 16.96 | 5.5 to 16.7 | 0.34 | 1.13, 1.94, 2.91 |
| [1 0 −1] | 22.9 | 13.40 | 5.4 to 17.2 | 0.28 to 0.42 | 1.14, 1.96, 3.02 |
| [0 1 1] | 29.3 | 11.89 | 6.4 to 10.5 | 0.08 to 0.57 | 1.32, 1.56, 3.43 |
| [0 1 −1] | 29.4 | 12.01 | 6.4 to 10.4 | 0.09 to 0.56 | 1.32, 1.55, 3.43 |
| [1 1 1] | 30.1 | 12.07 | 6.3 to 10.1 | 0.11 to 0.53 | 1.33, 1.53, 3.43 |
| [1 1 −1] | 26.9 | 11.82 | 6.0 to 12.9 | 0.19 to 0.49 | 1.28, 1.70, 3.26 |
| [1 −1 1] | 29.7 | 12.38 | 6.3 to 10.2 | 0.11 to 0.52 | 1.33, 1.54, 3.40 |
| [1 −1 −1] | 27.0 | 11.85 | 6.0 to 12.8 | 0.18 to 0.50 | 1.28, 1.69, 3.26 |

Over all directions, given as Cartesian unit vectors, Young's modulus runs from 13.5 GPa along (0.00, -0.02, 1.00) to 39.8 GPa along (0.80, -0.36, 0.47), and the linear compressibility runs from 1.97 per TPa along (1.00, -0.01, -0.01) to 18.32 per TPa along (0.01, 0.04, 1.00). The shear modulus runs from 5.0 to 17.2 GPa, and Poisson's ratio from -0.09 to 0.89. For some directions of pull it widens sideways, with a negative Poisson's ratio.

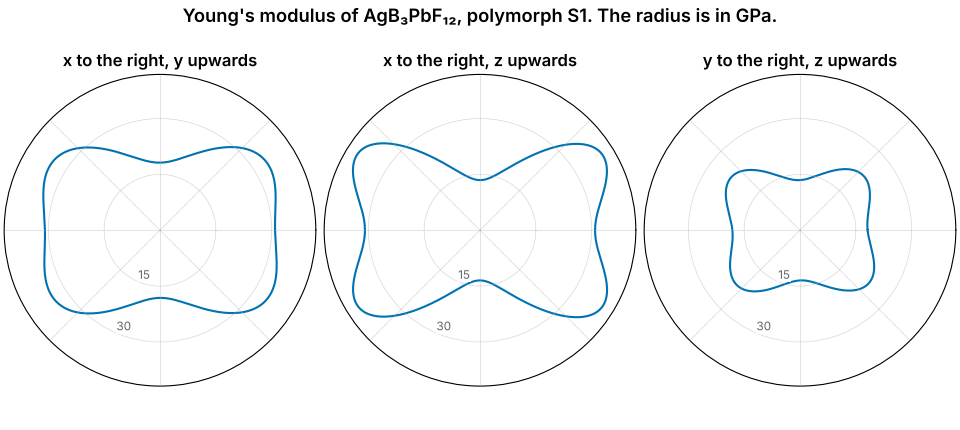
Young's modulus of polymorph S1 along each direction in the three Cartesian planes. An isotropic solid would give three equal circles. Over all directions, in these planes or not, it runs from 13.5 to 39.8 GPa.

### Sound and the Debye temperature

With the standard atomic masses, the cell's 1150.96 u in 427.84 Å³ make a density ρ of 4.467 g/cm³. In a polycrystal the longitudinal speed is √((K + 4G/3)/ρ) = 3.214 km/s and the transverse √(G/ρ) = 1.531 km/s. With these as v_l and v_t, Debye's mean speed is v = [(2/v_t³ + 1/v_l³)/3]^(−1/3) = 1.722 km/s. Averaging the single crystal's own 1/v³ over directions gives 1.690 km/s instead. With 34 atoms in the cell, Debye's wave number is k_D = (6π² N/V)^(1/3) = 1.6758 per Å, and the Debye temperature is ħ k_D v/k_B = 220 K. It governs the lattice's heat capacity at low temperatures, and ignores the optical branches.

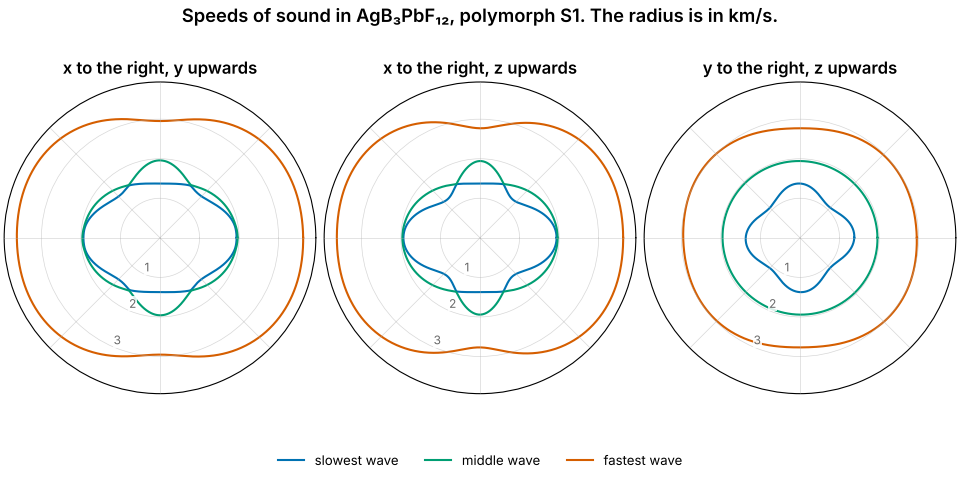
The phase speeds of the three sound waves of polymorph S1 along each direction in the three Cartesian planes. In these planes the slowest falls to 1.08 km/s, and the fastest reaches 3.65 km/s.

For error bars, the working above was repeated on 1,000 tensors. In each, every independent constant was shifted by a Gaussian draw with a standard deviation of 0.50 GPa. The noise in the pressure, 0.85 GPa, was drawn once for all the constants whose indices are both at most 3, and separately for each that has one such index. Half the range that holds the middle 68% of the results gives K = 32.2 ± 0.9 GPa, G = 10.5 ± 0.2 GPa, a Young's modulus of 28.3 ± 0.5 GPa, a Poisson's ratio of 0.353 ± 0.005, a longitudinal speed of 3.21 ± 0.03 km/s, a transverse speed of 1.53 ± 0.02 km/s and a Debye temperature of 220 ± 2 K. These leave out the uncertainty of Hill's mean itself, which the bounds put within ±1.2 GPa for K and ±1.2 GPa for G.

### Films

A film that is held to a substrate has an equal strain e in its plane and no stress on its faces. Its energy per volume is M e², where M is the plane's biaxial modulus, and its strain along the normal is proportional to e. The tensor gives these for the low-index planes:

| plane | biaxial modulus (GPa) | normal strain over e | energy at a misfit of 2% (meV/atom) |
| --- | --- | --- | --- |
| (1 0 0) | 42.6 | -1.33 | 1.3 |
| (0 1 0) | 34.0 | -0.99 | 1.1 |
| (0 0 1) | 30.8 | -1.64 | 1.0 |
| (1 1 0) | 48.2 | -0.83 | 1.5 |
| (1 0 1) | 39.6 | -1.44 | 1.2 |
| (1 0 −1) | 43.8 | -1.29 | 1.4 |
| (1 −1 0) | 48.6 | -0.84 | 1.5 |
| (0 1 1) | 49.1 | -0.81 | 1.5 |
| (0 1 −1) | 49.6 | -0.81 | 1.6 |
| (1 1 1) | 53.5 | -0.94 | 1.7 |
| (1 1 −1) | 48.9 | -0.82 | 1.5 |
| (1 −1 1) | 54.0 | -0.96 | 1.7 |
| (1 −1 −1) | 48.7 | -0.83 | 1.5 |

### How far to trust it

These are the constants of a perfect crystal at 0 K without vibrations. Warming usually softens a crystal, and pores soften a polycrystal much more. No error bar here covers the functional's own error. The cell has no centre of inversion, so a strain may polarise it. These constants are at zero electric field, and the sound speeds leave out the stiffening that such a polarisation would bring.

## Compression and biaxial strain of AgB3PbF12, polymorph S1

The elastic constants hold for small strains. These calculations go further, to see how the crystal stiffens under pressure, which of its bonds give way, and what it would cost to hold it to a substrate. They also follow its gap.

### The set-up

The settings and the unstrained structure are those of the elastic constants: VASP with plane waves up to 600 eV and r²SCAN+rVV10, in a cell of 34 atoms with a 3×2×2 k-mesh. There is no spin polarisation or spin–orbit coupling. Normal stresses first have the finite basis's offset taken off, which the strained cells put at 0.443 GPa, with tension positive, times the unstrained volume over the cell's own. The unstrained cell keeps a stress of -0.020 -0.017 -0.031 0.016 -0.009 -0.005 GPa, with tension positive and in the order xx, yy, zz, yz, xz, xy. All pressures, stresses and energies here are counted from the unstrained cell's. A gap is the least over the k-mesh and the two k-points at which an earlier k-mesh had its band edges, so an edge that moved elsewhere, or to another k-point that was equivalent before the strain, would be missed. The k-points are in the calculated cell's reciprocal vectors. A relaxation starts from a guess in the open learned potential PET-OMat, as far as that stays near the start, and DFT takes it to forces under 10 meV/Å, or 20 after eight points. One that doesn't get there may end by repeating its best geometry. For each point the listings have VASP's last cycle, its energy in eV and its stress, and then the largest force. The stress is in kbar, in the order xx, yy, zz, xy, yz, zx, and is positive in compression, so a tenth of the mean of the first three is a pressure in GPa. The unstrained cell's last point was:

```
DAV:  14    -0.355930392144E+03    0.61846E-10   -0.13368E-09  1520   0.327E-04
   1 F= -.35593039E+03 E0= -.35593039E+03  d E =-.645053-120
  in kB      -4.22469    -4.26292    -4.11837     0.05052    -0.15601     0.09372
```

The levels, in eV, are:

```
on the mesh  k = 0.0000 0.5000 0.5000  highest filled -0.3113  lowest empty 4.0882
at an edge   k = 0.0000 -0.3333 0.3333  highest filled -0.3116  lowest empty 4.0891
```

The gap is 4.0882 − (-0.3113) = 4.3995 eV.

### Under pressure

At each pressure the cell and the atoms relax to the least enthalpy, E + PV. The cell keeps its atoms and whatever symmetry it has, so a transition that needs a larger or less symmetric one would not show. Space groups are those found within 0.01 Å.

At a target of 2.00 GPa the points were:

```
point 1
DAV:   9    -0.355704582404E+03   -0.76461E-06   -0.35790E-06  2090   0.233E-02
   1 F= -.35570458E+03 E0= -.35570458E+03  d E =-.289063E-45
  in kB       6.11162     0.10144     6.52609     0.93004    -7.02429    -0.22934
  largest force 652.1 meV/Å
point 2
DAV:  12    -0.355794464677E+03    0.94246E-06   -0.23064E-06  1900   0.253E-02
   1 F= -.35579446E+03 E0= -.35579446E+03  d E =-.528726E-43
  in kB      15.47587    12.89885    15.46040    -0.07819    -1.60327    -0.01555
  largest force 112.5 meV/Å
point 3
DAV:  12    -0.355795336497E+03   -0.87888E-06   -0.14705E-05  3750   0.252E-02
   1 F= -.35579534E+03 E0= -.35579534E+03  d E =-.793963E-25
  in kB      15.65338    14.59973    15.99599    -0.12758    -0.38176     0.07853
  largest force 85.6 meV/Å
point 4
DAV:  14    -0.355791749803E+03    0.34836E-06   -0.27603E-06  1760   0.240E-02
   1 F= -.35579175E+03 E0= -.35579175E+03  d E =-.249355-141
  in kB      16.01151    15.25651    15.42718    -0.00024     2.01296     0.30726
  largest force 212.9 meV/Å
point 5
DAV:  11    -0.355797368668E+03   -0.12403E-05   -0.16118E-05  3910   0.258E-02
   1 F= -.35579737E+03 E0= -.35579737E+03  d E =-.131912E-10
  in kB      15.66056    15.81772    16.17624     0.08920     0.72239     0.09814
  largest force 81.8 meV/Å
point 6
DAV:  12    -0.355796323908E+03    0.11852E-05   -0.76993E-06  2970   0.370E-02
   1 F= -.35579632E+03 E0= -.35579632E+03  d E =-.315983E-11
  in kB      13.73156    13.09094    13.99236     0.14630    -0.43168     0.20553
  largest force 107.0 meV/Å
point 7
DAV:  12    -0.355789704271E+03    0.15681E-05   -0.64137E-06  2630   0.352E-02
   1 F= -.35578970E+03 E0= -.35578970E+03  d E =-.185973E-15
  in kB      14.75622    14.21125    14.41425     0.07654    -0.40459     0.06273
  largest force 70.6 meV/Å
point 8
DAV:  10    -0.355788493994E+03    0.52674E-07   -0.11146E-05  3210   0.233E-02
   1 F= -.35578849E+03 E0= -.35578849E+03  d E =-.432469E-13
  in kB      15.91816    16.04028    15.75602     0.09397    -0.27287     0.10016
  largest force 55.0 meV/Å
point 9
DAV:  10    -0.355784557734E+03    0.12255E-05   -0.67759E-06  2530   0.365E-02
   1 F= -.35578456E+03 E0= -.35578456E+03  d E =-.319139E-14
  in kB      15.59650    15.24539    15.38660     0.03691     0.09560     0.09582
  largest force 37.3 meV/Å
point 10
DAV:  10    -0.355778775810E+03   -0.12790E-05   -0.11982E-05  3340   0.176E-02
   1 F= -.35577878E+03 E0= -.35577878E+03  d E =-.161881E-16
  in kB      15.57505    15.28964    15.56025    -0.03462    -0.08889     0.06391
  largest force 57.4 meV/Å
point 11
DAV:  10    -0.355778643530E+03   -0.39909E-06   -0.36001E-06  2260   0.159E-02
   1 F= -.35577864E+03 E0= -.35577864E+03  d E =-.495686E-16
  in kB      15.36738    15.31950    15.45989     0.02625    -0.30829     0.08721
  largest force 17.0 meV/Å
```

The last point's cell, positions and forces are:

```
  volume of cell :      403.11
      direct lattice vectors                 reciprocal lattice vectors
     6.124771594  0.001063201 -0.000099576     0.163271383  0.000071247  0.000074960
    -0.003812511  8.703719136  0.031483912    -0.000018844  0.114657640  0.065177257
    -0.001592716 -4.289745930  7.546376401     0.000002233 -0.000478357  0.132242009

 POSITION                                       TOTAL-FORCE (eV/Angst)
 -----------------------------------------------------------------------------------
      1.51936      2.21043      5.36128         0.002513      0.001340      0.003115
      1.47460     -0.85226      3.05967        -0.005390     -0.004861     -0.007835
      1.33518     -1.46086      6.87646        -0.005508     -0.002161      0.004302
      4.58395      2.05634      2.25981        -0.000883     -0.002242     -0.003074
      4.53277      5.11776      4.56524        -0.002722     -0.003094      0.000393
      4.39790      5.73189      0.75074        -0.004437     -0.001846      0.001131
      4.24229      5.18736      5.94382        -0.004000      0.002772     -0.005008
      4.38937      2.51403      7.36874        -0.004039      0.001781     -0.004336
      4.90576      0.80601      1.67378        -0.002876      0.004712      0.001242
      4.33397      4.52520      0.05144         0.000561      0.001795      0.004606
      4.56498      6.40745      4.03092         0.001792      0.003948      0.001230
      4.55644      1.91136      3.64878         0.000939      0.000601      0.002868
      1.18332     -0.92211      1.68116         0.000943     -0.001570      0.010335
      2.48935     -1.51872      6.11026        -0.002588     -0.001636      0.002553
      1.83960      3.46295      5.94341        -0.002150     -0.001980      0.001011
      1.32829      1.76125      0.26434        -0.004489      0.007479     -0.010149
      1.50478      6.56156      3.62571         0.002906      0.003794     -0.001829
      1.49005      2.35201      3.97213         0.001304      0.000808     -0.003687
      0.50495     -0.10103      3.70731         0.002998      0.000435     -0.002122
      0.19370     -1.61566      6.08097         0.013259      0.002946      0.010219
      0.27193      1.80240      5.83650        -0.001079     -0.000221      0.000727
      1.27152      4.03859      0.02401        -0.001356     -0.010086     -0.006476
      2.73483     -0.24425      3.19765        -0.004234      0.000761     -0.001869
      2.49347      1.28787      5.72151        -0.000036      0.000226     -0.001691
      5.79363      4.51109      4.42647        -0.005303     -0.000669      0.001487
      5.55107      5.78616      1.51868        -0.002493     -0.001228      0.002828
      5.55507      2.98252      1.90131         0.001532      0.001153     -0.002574
      3.25513      5.88196      1.54498         0.010215     -0.002497     -0.007582
      3.56366      4.36493      3.91823         0.009312      0.002060      0.003668
      3.33540      2.46348      1.78721        -0.000812      0.000151     -0.000303
      3.00905      0.03038      0.41183         0.006866     -0.002414     -0.000232
      6.07327      4.24175      7.20875        -0.002488     -0.002179      0.005258
      1.44561      4.33734      2.50450         0.001325      0.004147      0.000369
      4.50923     -0.07063      5.11913         0.000415     -0.002224      0.001425
 -----------------------------------------------------------------------------------
    total drift:                               -0.001125     -0.005058      0.006325
```

The levels, in eV, are:

```
on the mesh  k = 0.0000 0.5000 0.0000  highest filled 0.2515  lowest empty 4.7421
on the mesh  k = 0.0000 0.0000 0.5000  highest filled 0.2504  lowest empty 4.7383
at an edge   k = 0.0000 -0.3333 0.3333  highest filled 0.2495  lowest empty 4.7515
```

The gap is 4.7383 − 0.2515 = 4.4868 eV.

At a target of 5.00 GPa the points were:

```
point 1
DAV:   9    -0.355404445904E+03   -0.89770E-06   -0.22200E-06  1960   0.194E-02
   1 F= -.35540445E+03 E0= -.35540445E+03  d E =-.709220E-67
  in kB      30.59657    26.79054    25.83111    -0.31401    -0.21399    -0.24922
  largest force 577.2 meV/Å
point 2
DAV:  12    -0.355269089653E+03    0.95353E-06   -0.15856E-06  1850   0.187E-02
   1 F= -.35526909E+03 E0= -.35526909E+03  d E =-.198441E-44
  in kB      44.30566    46.01289    43.00136     0.06565    -0.40225     0.15051
  largest force 53.9 meV/Å
point 3
DAV:  13    -0.355224529060E+03    0.17779E-06   -0.15522E-05  3780   0.369E-02
   1 F= -.35522453E+03 E0= -.35522453E+03  d E =-.261177E-53
  in kB      46.37823    48.39364    45.54077     0.16451    -0.76935     0.19554
  largest force 107.8 meV/Å
point 4
DAV:  12    -0.355199385892E+03   -0.35208E-07   -0.53329E-06  2880   0.190E-02
   1 F= -.35519939E+03 E0= -.35519939E+03  d E =-.205845E-70
  in kB      46.22223    47.74570    46.19957     0.09662    -0.63384     0.14137
  largest force 115.8 meV/Å
point 5
DAV:  12    -0.355193824075E+03   -0.97294E-07   -0.72366E-06  3220   0.217E-02
   1 F= -.35519382E+03 E0= -.35519382E+03  d E =-.205486E-93
  in kB      45.66878    46.27140    45.49833    -0.12549    -0.38897    -0.01132
  largest force 77.5 meV/Å
point 6
DAV:  12    -0.355195126803E+03    0.96770E-07   -0.23116E-06  1950   0.174E-02
   1 F= -.35519513E+03 E0= -.35519513E+03  d E =-.218354E-11
  in kB      43.10559    41.66507    43.13129    -0.13338     0.07949    -0.15204
  largest force 164.6 meV/Å
point 7
DAV:  13    -0.355212254196E+03   -0.55883E-06   -0.76808E-06  2910   0.229E-02
   1 F= -.35521225E+03 E0= -.35521225E+03  d E =-.801130E-25
  in kB      43.20906    42.93359    45.40743    -0.41247     1.05298    -0.14950
  largest force 220.9 meV/Å
point 8
DAV:  12    -0.355227098477E+03    0.12732E-05   -0.13775E-05  3740   0.439E-02
   1 F= -.35522710E+03 E0= -.35522710E+03  d E =-.285207E-26
  in kB      41.95908    40.46977    40.15949     0.15984    -0.22567     0.25951
  largest force 180.8 meV/Å
point 9
DAV:  12    -0.355201786202E+03    0.71427E-06   -0.74416E-06  2760   0.428E-02
   1 F= -.35520179E+03 E0= -.35520179E+03  d E =-.111480E-14
  in kB      47.22693    42.69178    39.27188     0.81049    -1.61336     0.60909
  largest force 252.7 meV/Å
point 10
DAV:  12    -0.355203644857E+03    0.15896E-05   -0.13055E-05  3590   0.472E-02
   1 F= -.35520364E+03 E0= -.35520364E+03  d E =-.180686E-16
  in kB      45.59054    45.64111    48.36681     0.07270     0.06009     0.12810
  largest force 127.2 meV/Å
point 11
DAV:  12    -0.355240332931E+03    0.44205E-06   -0.29315E-06  1870   0.248E-02
   1 F= -.35524033E+03 E0= -.35524033E+03  d E =-.773898E-13
  in kB      44.98663    43.75466    44.02095     0.03941    -0.12575    -0.10252
  largest force 65.8 meV/Å
point 12
DAV:  12    -0.355213060875E+03    0.96476E-07   -0.42221E-06  2150   0.322E-02
   1 F= -.35521306E+03 E0= -.35521306E+03  d E =-.269901-147
  in kB      43.50460    39.81736    42.20570    -0.06592    -0.66597     0.21954
  largest force 231.3 meV/Å
point 13
DAV:  12    -0.355230396386E+03    0.15682E-05   -0.56414E-06  2360   0.364E-02
   1 F= -.35523040E+03 E0= -.35523040E+03  d E =-.122968E-13
  in kB      45.43357    45.17566    45.05345     0.09996    -0.42006     0.16683
  largest force 46.0 meV/Å
point 14
DAV:   9    -0.355225534575E+03   -0.72779E-06   -0.54874E-06  2540   0.176E-02
   1 F= -.35522553E+03 E0= -.35522553E+03  d E =-.505725E-12
  in kB      44.69093    44.24075    44.84528     0.04492    -0.13149     0.07855
  largest force 51.9 meV/Å
point 15
DAV:  10    -0.355220247138E+03   -0.50553E-06   -0.24428E-06  2190   0.193E-02
   1 F= -.35522025E+03 E0= -.35522025E+03  d E =-.865887E-13
  in kB      44.58728    44.23475    44.76299     0.15543    -0.09972     0.11827
  largest force 60.7 meV/Å
point 16
DAV:  12    -0.355206507762E+03    0.35885E-06   -0.29496E-06  1970   0.258E-02
   1 F= -.35520651E+03 E0= -.35520651E+03  d E =-.288980E-15
  in kB      44.95062    44.35839    44.15527    -0.18135    -0.44209    -0.07745
  largest force 82.1 meV/Å
point 17
DAV:  12    -0.355220118687E+03    0.15107E-05   -0.40370E-06  2120   0.302E-02
   1 F= -.35522012E+03 E0= -.35522012E+03  d E =-.130758E-13
  in kB      45.28174    45.07404    45.11104     0.02799    -0.25115     0.12221
  largest force 29.9 meV/Å
point 18
DAV:   9    -0.355220458096E+03    0.14537E-05   -0.86662E-06  3390   0.288E-02
   1 F= -.35522046E+03 E0= -.35522046E+03  d E =-.952577E-15
  in kB      45.44369    45.56452    45.42933    -0.05402    -0.21847    -0.03183
  largest force 85.4 meV/Å
point 19
DAV:   9    -0.355222248105E+03    0.33470E-06   -0.73053E-06  2430   0.186E-02
   1 F= -.35522225E+03 E0= -.35522225E+03  d E =-.456822E-13
  in kB      45.26758    45.26682    45.44231     0.00927    -0.17400     0.11815
  largest force 20.6 meV/Å
point 20
DAV:   9    -0.355223928888E+03    0.17939E-06   -0.37126E-06  2110   0.159E-02
   1 F= -.35522393E+03 E0= -.35522393E+03  d E =-.605854E-13
  in kB      45.03118    44.83964    45.12738     0.20508    -0.08591     0.10040
  largest force 31.9 meV/Å
point 21
DAV:   8    -0.355224635816E+03    0.60448E-06   -0.10505E-05  2380   0.317E-02
   1 F= -.35522464E+03 E0= -.35522464E+03  d E =-.323232E-13
  in kB      45.04461    45.04585    45.09020     0.05300    -0.16802     0.11996
  largest force 9.8 meV/Å
```

The last point's cell, positions and forces are:

```
  volume of cell :      371.99
      direct lattice vectors                 reciprocal lattice vectors
     6.046391089  0.001176695  0.000271097     0.165387895  0.000072499  0.000083500
    -0.003815229  8.992063845 -0.250561199    -0.000025462  0.113326558  0.075988390
    -0.001470721 -4.674972182  6.972097585    -0.000007346  0.004072694  0.146159704

 POSITION                                       TOTAL-FORCE (eV/Angst)
 -----------------------------------------------------------------------------------
      1.54452      1.90029      4.79265        -0.001282     -0.001436      0.000643
      1.33622     -1.35731      2.33907        -0.000385      0.001596     -0.001782
      1.38521     -1.49889      6.02493        -0.001911      0.002062     -0.001270
      4.56935      2.26503      1.97488         0.000544      0.000879      0.000362
      4.35613      5.52103      4.43030        -0.000269      0.001716     -0.001210
      4.40707      5.66383      0.74382        -0.000669      0.000594     -0.001974
      4.20439     -3.06757      6.01865        -0.000716     -0.002565     -0.002394
      4.65714      6.94624      0.21609        -0.001322     -0.004039      0.002356
      4.26859      0.90142      1.73195        -0.000310     -0.000686      0.001688
      4.42548      0.02869      6.70091        -0.001725      0.004773      0.003728
      4.28489     -2.39587      3.81676         0.001305     -0.000527      0.001411
      4.81235      2.42223      3.34368         0.002626      0.000505     -0.004799
      1.17851      7.23069      0.75079        -0.001815      0.001564      0.001939
      2.37786     -1.16215      5.11128         0.001395     -0.000944     -0.000318
      1.24353      3.26348      5.03666        -0.000753      0.005041     -0.000754
      1.63569     -2.78032      6.55433         0.001278     -0.001285      0.001128
      1.25890      6.55985      2.95289        -0.002098     -0.001399      0.001999
      1.78594      1.74355      3.42365        -0.000185      0.001352     -0.001466
      0.29896     -0.44501      2.62127        -0.001115      0.002434     -0.000866
      0.14517     -1.50696      5.40010        -0.001511      0.001222     -0.000523
      0.48195      1.13105      5.20865         0.000513      0.000681     -0.000813
      1.40441      4.13725      0.06669         0.002102     -0.000316     -0.001054
      2.56203     -0.70806      2.44810         0.001161      0.000362     -0.001147
      2.71448      1.60624      5.49049         0.001634     -0.002186      0.000090
      5.58307      4.87391      4.32182        -0.000219     -0.001057     -0.002056
      5.39884      5.32662      1.65844        -0.002421     -0.000707     -0.002363
      5.73847      2.55926      1.27538        -0.002216     -0.000084     -0.000941
      3.16643      5.67042      1.36769         0.001805      0.003187     -0.003149
      3.32039      4.60721      4.14736         0.000895      0.000084     -0.002994
      3.50611      3.03394      1.56009         0.001104     -0.001593      0.000861
      2.99139      3.97868      6.68768         0.001358      0.003197      0.009163
      6.02121      0.18753      0.08159         0.001086     -0.008578      0.004510
      1.40691      4.17753      2.45672         0.000720      0.000145      0.001111
      4.43109     -0.01235      4.31074         0.001394     -0.003992      0.000884
 -----------------------------------------------------------------------------------
    total drift:                               -0.001744     -0.001701      0.004274
```

The levels, in eV, are:

```
on the mesh  k = 0.0000 0.5000 0.5000  highest filled 0.6677  lowest empty 5.2513
on the mesh  k = 0.0000 0.5000 0.0000  highest filled 0.6647  lowest empty 5.2499
at an edge   k = 0.0000 -0.3333 0.3333  highest filled 0.6674  lowest empty 5.2560
```

The gap is 5.2499 − 0.6677 = 4.5822 eV.

At a target of 10.00 GPa the points were:

```
point 1
DAV:   9    -0.354386802353E+03   -0.14290E-05   -0.24757E-06  1950   0.209E-02
   1 F= -.35438680E+03 E0= -.35438680E+03  d E =-.128807E-23
  in kB      81.45258    87.27183    80.14329    -0.17574     0.24763     0.05773
  largest force 238.2 meV/Å
point 2
DAV:  11    -0.354163366268E+03   -0.16875E-05   -0.10460E-05  2920   0.236E-02
   1 F= -.35416337E+03 E0= -.35416337E+03  d E =-.106865-113
  in kB      91.85857    98.00368    89.07167     0.07831    -0.71799     0.16371
  largest force 72.3 meV/Å
point 3
DAV:  12    -0.354068050540E+03    0.77460E-07   -0.14328E-06  1950   0.137E-02
   1 F= -.35406805E+03 E0= -.35406805E+03  d E =-.265184-108
  in kB      94.61843    99.59153    91.86863     0.16403    -1.13974     0.18007
  largest force 123.5 meV/Å
point 4
DAV:  12    -0.354009702932E+03    0.96904E-06   -0.29665E-06  1960   0.269E-02
   1 F= -.35400970E+03 E0= -.35400970E+03  d E =-.330367-120
  in kB      95.59123    98.93667    94.36266     0.17866    -1.62150     0.09825
  largest force 152.2 meV/Å
point 5
DAV:  12    -0.353985834026E+03   -0.24287E-06   -0.21961E-06  1900   0.117E-02
   1 F= -.35398583E+03 E0= -.35398583E+03  d E =-.146204E-11
  in kB      95.58554    95.39310    96.02581     0.12716    -1.59005     0.06605
  largest force 133.1 meV/Å
point 6
DAV:  12    -0.353913496188E+03   -0.14242E-05   -0.10928E-05  3320   0.164E-02
   1 F= -.35391350E+03 E0= -.35391350E+03  d E =-.898498E-20
  in kB      94.78322    89.78136    97.68468     0.17700    -0.64537     0.20919
  largest force 261.8 meV/Å
point 7
DAV:  12    -0.353900085444E+03   -0.41560E-06   -0.46108E-06  2430   0.253E-02
   1 F= -.35390009E+03 E0= -.35390009E+03  d E =-.318200E-41
  in kB      94.46332    84.21786    87.99389    -0.13523     1.76047    -0.28589
  largest force 287.2 meV/Å
point 8
DAV:  12    -0.353986678146E+03    0.20809E-06   -0.20523E-06  1970   0.274E-02
   1 F= -.35398668E+03 E0= -.35398668E+03  d E =-.179170E-34
  in kB      97.36998    94.32362    96.69908     0.05563    -1.20037     0.12081
  largest force 155.8 meV/Å
point 9
DAV:  11    -0.353994075961E+03   -0.52080E-06   -0.82833E-06  2680   0.184E-02
   1 F= -.35399408E+03 E0= -.35399408E+03  d E =-.391878E-24
  in kB      93.11798    89.68764    91.85035     0.04767    -0.40720     0.03972
  largest force 125.2 meV/Å
point 10
DAV:  12    -0.353969119492E+03    0.49200E-06   -0.34337E-06  2240   0.254E-02
   1 F= -.35396912E+03 E0= -.35396912E+03  d E =-.327112E-17
  in kB      90.58584    87.44790    89.54769    -0.17389     1.27186    -0.02494
  largest force 309.3 meV/Å
point 11
DAV:  12    -0.353882059227E+03    0.83139E-06   -0.32432E-06  2040   0.274E-02
   1 F= -.35388206E+03 E0= -.35388206E+03  d E =-.114656E-21
  in kB      89.56072    87.35800    87.28941     0.59715     1.03309     0.01556
  largest force 427.9 meV/Å
point 12
DAV:  12    -0.353783937072E+03    0.19373E-06   -0.24119E-06  1970   0.278E-02
   1 F= -.35378394E+03 E0= -.35378394E+03  d E =-.943322E-19
  in kB      93.97277    95.50758    92.22877    -1.96182     0.27299    -0.42696
  largest force 977.7 meV/Å
point 13
DAV:  12    -0.353878448325E+03   -0.24372E-06   -0.88303E-06  2860   0.266E-02
   1 F= -.35387845E+03 E0= -.35387845E+03  d E =-.504696E-42
  in kB      98.93187    99.83479    98.42108     0.21580     0.53307     0.29964
  largest force 238.8 meV/Å
point 14
DAV:  12    -0.353925780961E+03    0.14809E-06   -0.12405E-06  1820   0.155E-02
   1 F= -.35392578E+03 E0= -.35392578E+03  d E =-.143250E-33
  in kB      94.88638    94.45944    94.31846    -0.21929     0.04178     0.19149
  largest force 113.1 meV/Å
point 15
DAV:  11    -0.353919294808E+03   -0.64596E-07   -0.16941E-05  3990   0.391E-02
   1 F= -.35391929E+03 E0= -.35391929E+03  d E =-.144135E-23
  in kB      93.15257    93.47891    92.00344     0.32336     0.55969    -0.18985
  largest force 266.2 meV/Å
point 16
DAV:  10    -0.353918561623E+03    0.15974E-05   -0.14273E-05  3340   0.340E-02
   1 F= -.35391856E+03 E0= -.35391856E+03  d E =-.946896E-32
  in kB      94.64099    94.72010    95.41979    -0.08487    -0.46937     0.11577
  largest force 35.6 meV/Å
point 17
DAV:   9    -0.353912364068E+03   -0.15536E-06   -0.94198E-06  2560   0.238E-02
   1 F= -.35391236E+03 E0= -.35391236E+03  d E =-.275422E-30
  in kB      94.55855    94.49646    94.62355     0.12881     0.13071     0.18778
  largest force 107.6 meV/Å
point 18
DAV:   9    -0.353919708036E+03    0.82138E-06   -0.79371E-06  2480   0.217E-02
   1 F= -.35391971E+03 E0= -.35391971E+03  d E =-.891796E-32
  in kB      95.31836    94.86453    95.20279     0.23128    -0.01623    -0.07210
  largest force 40.5 meV/Å
point 19
DAV:   9    -0.353922807562E+03    0.44591E-06   -0.78121E-06  2570   0.228E-02
   1 F= -.35392281E+03 E0= -.35392281E+03  d E =-.244410E-31
  in kB      94.96088    94.96770    94.63789    -0.14304    -0.17463     0.11798
  largest force 35.0 meV/Å
point 20
DAV:   9    -0.353913525832E+03   -0.67944E-06   -0.74917E-06  2500   0.260E-02
   1 F= -.35391353E+03 E0= -.35391353E+03  d E =-.767703E-32
  in kB      94.78842    95.02651    95.01263     0.22318    -0.24667     0.05375
  largest force 87.5 meV/Å
point 21
DAV:   9    -0.353921426347E+03    0.33187E-06   -0.10292E-05  2550   0.230E-02
   1 F= -.35392143E+03 E0= -.35392143E+03  d E =-.201592E-31
  in kB      94.94504    94.69292    94.80821     0.06116    -0.15759     0.04621
  largest force 13.4 meV/Å
```

The last point's cell, positions and forces are:

```
  volume of cell :      344.67
      direct lattice vectors                 reciprocal lattice vectors
     6.051033579  0.001164939  0.001598611     0.165260996  0.000077568  0.000046206
    -0.003870507  8.362158400 -0.194665369    -0.000043386  0.121350739  0.075793004
     0.000093747 -4.317231807  6.912237962    -0.000039442  0.003417513  0.146805449

 POSITION                                       TOTAL-FORCE (eV/Angst)
 -----------------------------------------------------------------------------------
      1.57164      1.67601      4.62087        -0.001684     -0.000380      0.000043
      1.16044     -0.94520      2.41347        -0.003216     -0.000959     -0.002494
      1.54622     -1.45276      6.31721         0.000063     -0.000560      0.001538
      4.59666      2.22657      2.14507         0.004122      0.003250     -0.000671
      4.18213      4.85049      4.35114        -0.002378      0.000634     -0.001200
      4.57041      5.35585      0.44634        -0.000393     -0.000721     -0.002517
      4.19569     -2.87098      5.78747         0.004980      0.000312      0.005110
      4.99671      2.05321      6.48382        -0.003282     -0.000802      0.002701
      4.13489      1.03811      1.57884        -0.003474     -0.003577     -0.002978
      4.50005     -0.16443      6.64606         0.000547      0.004025     -0.000772
      3.75053      5.72320      3.36188         0.000301     -0.000053      0.000197
      4.79782      2.00654      3.51035         0.005965     -0.000686      0.003066
      1.16830      6.77739      0.97607        -0.002973      0.000058      0.009851
      2.41163     -1.30497      5.25631         0.000751      0.000002      0.000433
      1.10600      2.86287      5.18776         0.004941     -0.001725     -0.005568
      1.97150      1.84685      0.27662         0.000795      0.000321      0.005584
      0.72802     -1.81945      3.40116        -0.000562      0.003618     -0.002279
      1.77329      1.89804      3.25576         0.000737     -0.003393      0.003526
      0.23923      0.09150      2.33103         0.007348     -0.009877     -0.000244
      0.29319     -1.79631      5.83538        -0.002299     -0.002569      0.000689
      0.65892      0.65834      4.82477         0.000623      0.013301     -0.001834
      1.47801      4.06569      0.12063        -0.000274      0.002372      0.000336
      2.43816     -0.48430      2.68370        -0.002993     -0.002297     -0.001696
      2.79232      1.32971      5.20327        -0.005618     -0.000672      0.001712
      5.46032      4.38963      4.08287         0.004233      0.000835      0.000614
      5.43663      5.20967      1.50684        -0.001699     -0.003625      0.000849
      5.81695      2.57518      1.56307         0.001516      0.001272     -0.003254
      3.31823      5.70239      0.92876         0.000190     -0.002359     -0.001234
      3.26154      3.81358      4.43336        -0.002222     -0.005103      0.002693
      3.68125      3.24089      1.93965        -0.002416      0.007198     -0.003224
      2.99122      7.90730     -0.10516         0.007556      0.000864     -0.003240
      6.01786     -4.00397      6.87131        -0.007397      0.001519     -0.004981
      1.46694      4.21349      2.48004        -0.000191     -0.001717      0.000645
      4.49488     -0.30967      4.28615        -0.001596      0.001491     -0.001401
 -----------------------------------------------------------------------------------
    total drift:                                0.001961     -0.004480      0.001567
```

The levels, in eV, are:

```
on the mesh  k = 0.0000 0.0000 0.5000  highest filled 1.6266  lowest empty 6.3948
at an edge   k = 0.0000 -0.3333 0.3333  highest filled 1.6199  lowest empty 6.4695
```

The gap is 6.3948 − 1.6266 = 4.7682 eV.

Together, the points are:

| pressure (GPa) | volume (Å³/atom) | energy (meV/atom) | a, b, c (Å) | space group | gap (eV) | Ag–F (Å) | B–F (Å) | Pb–F (Å) |
| --- | --- | --- | --- | --- | --- | --- | --- | --- |
| 0.000 | 12.584 | 0.00 | 8.8802, 6.1394, 8.9978 | P21 | 4.399 | 2.5213 | 1.4026 | 2.5898 |
| 1.986 | 11.856 | 4.46 | 8.7038, 6.1248, 8.6804 | P1 | 4.487 | 2.5453 | 1.4001 | 2.5703 |
| 4.993 | 10.941 | 20.76 | 8.9956, 6.0464, 8.3944 | P21 | 4.582 | 2.6434 | 1.3967 | 2.5581 |
| 10.009 | 10.137 | 59.09 | 8.3644, 6.0510, 8.1497 | P21 | 4.768 | 2.4964 | 1.3916 | 2.5583 |

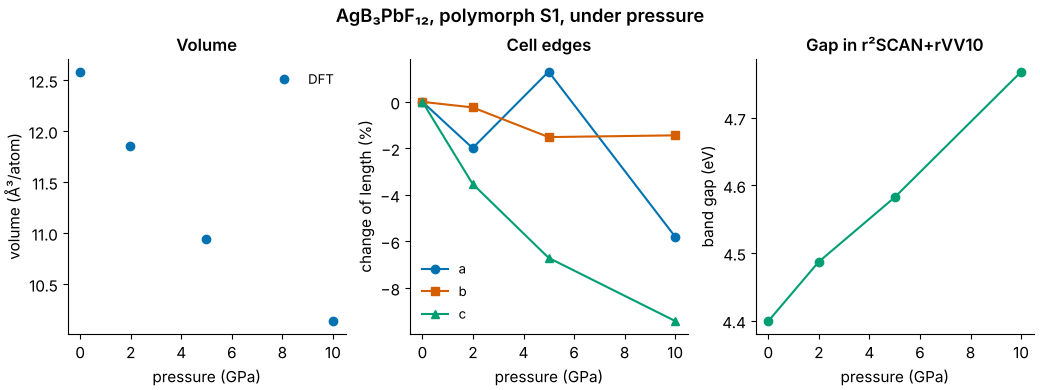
The volume of polymorph S1 against pressure (left), and the change in its cell's edges (middle) and its gap in DFT (right). That is the conventional P21 cell of these runs, whose a, b and c at rest are 8.88, 6.14 and 9.00 Å. At 10.01 GPa the volume is 19.4% smaller than at rest.

### As a strained film

The (0 0 1) planes are the lattice's most widely spaced, with the normal (0.00, 0.00, 1.00), and are the one orientation tried for a film. That plane is stretched or squeezed equally in all directions, as a substrate would hold it, with a positive misfit for a stretch, while the atoms, the thickness and the tilt of the cell's third axis relax. The cell is bulk crystal, with no surface or interface.

At a misfit of -2.0% the points were:

```
point 1
DAV:   9    -0.355628039984E+03   -0.12163E-05   -0.86772E-06  2980   0.278E-02
   1 F= -.35562804E+03 E0= -.35562804E+03  d E =-.705209E-70
  in kB      56.27524    52.64257    24.82857     0.05572     0.12266     0.11441
  largest force 986.2 meV/Å
point 2
DAV:  13    -0.355832318386E+03    0.16094E-05   -0.37468E-06  2040   0.308E-02
   1 F= -.35583232E+03 E0= -.35583232E+03  d E =-.697689E-20
  in kB       5.64974     0.39995    -4.64561     0.08545     0.24190     0.12477
  largest force 226.3 meV/Å
point 3
DAV:  12    -0.355881916793E+03    0.74132E-06   -0.32358E-06  1980   0.286E-02
   1 F= -.35588192E+03 E0= -.35588192E+03  d E =-.347232E-21
  in kB       3.86914     3.18813    -2.38249     0.00177    -0.71106     0.08598
  largest force 105.1 meV/Å
point 4
DAV:  12    -0.355884981461E+03   -0.47062E-06   -0.23231E-06  1990   0.170E-02
   1 F= -.35588498E+03 E0= -.35588498E+03  d E =-.201978E-42
  in kB       3.49248     2.66603    -3.90606     0.06949    -0.43837     0.11501
  largest force 141.4 meV/Å
point 5
DAV:  12    -0.355892288393E+03    0.23793E-06   -0.15564E-06  1830   0.144E-02
   1 F= -.35589229E+03 E0= -.35589229E+03  d E =-.224105E-25
  in kB       4.01484     2.37744    -5.23251     0.11069     0.00003     0.07381
  largest force 64.4 meV/Å
point 6
DAV:  12    -0.355891555125E+03   -0.90731E-08   -0.96507E-07  1760   0.108E-02
   1 F= -.35589156E+03 E0= -.35589156E+03  d E =-.143410E-32
  in kB       3.76692     2.60843    -3.97587    -0.03774     0.22102     0.09896
  largest force 64.0 meV/Å
point 7
DAV:  11    -0.355894093046E+03    0.41895E-07   -0.97681E-06  3600   0.267E-02
   1 F= -.35589409E+03 E0= -.35589409E+03  d E =-.119050E-27
  in kB       3.41289     2.44437    -3.77963     0.12613    -0.39879     0.09457
  largest force 28.2 meV/Å
point 8
DAV:  11    -0.355894720376E+03    0.17076E-06   -0.31774E-06  2040   0.129E-02
   1 F= -.35589472E+03 E0= -.35589472E+03  d E =-.158264E-23
  in kB       3.20526     1.47087    -4.75941    -0.03679    -0.31554     0.07923
  largest force 48.8 meV/Å
point 9
DAV:   9    -0.355894934328E+03    0.56279E-06   -0.57636E-06  2450   0.271E-02
   1 F= -.35589493E+03 E0= -.35589493E+03  d E =-.200212E-24
  in kB       3.17796     2.14798    -4.55529     0.18582    -0.03715     0.10298
  largest force 26.8 meV/Å
point 10
DAV:   9    -0.355895065605E+03   -0.88015E-06   -0.59022E-06  2310   0.157E-02
   1 F= -.35589507E+03 E0= -.35589507E+03  d E =-.175450E-25
  in kB       3.61230     2.51320    -3.72529     0.03299    -0.15590     0.08265
  largest force 29.1 meV/Å
point 11
DAV:   9    -0.355895210121E+03    0.71632E-07   -0.77237E-06  2240   0.182E-02
   1 F= -.35589521E+03 E0= -.35589521E+03  d E =-.504756E-24
  in kB       3.27566     2.11594    -4.12441     0.15713    -0.15781     0.09926
  largest force 11.8 meV/Å
```

The last point's cell, positions and forces are:

```
  volume of cell :      423.57
      direct lattice vectors                 reciprocal lattice vectors
     6.016633303  0.000762896 -0.000169545     0.166205899  0.000082027  0.000072815
    -0.004293552  8.702612873 -0.003239995    -0.000012845  0.114930844  0.061326860
    -0.001413970 -4.317435677  8.091177530     0.000003478  0.000046024  0.123615964

 POSITION                                       TOTAL-FORCE (eV/Angst)
 -----------------------------------------------------------------------------------
      1.44670      2.26666      5.76159         0.000672     -0.000418     -0.000746
      1.37460     -0.83231      3.24374        -0.000315      0.000026      0.000384
      1.44504     -1.39948      7.33239        -0.000168     -0.001845     -0.000362
      4.45771      1.97089      2.37868        -0.000152     -0.001559      0.000198
      4.37902      5.07037      4.89296         0.000586     -0.000618      0.000249
      4.45249      5.63891      0.80479         0.000412      0.001433      0.000157
      4.29204      5.03514      6.30639        -0.000233     -0.001871      0.000515
      4.83918      6.78987      0.07221        -0.000482     -0.001906     -0.002530
      4.22941      0.70975      1.78392        -0.002878      0.000986     -0.002467
      4.42638      0.22677      8.03861        -0.004642     -0.000132      0.000038
      4.40739     -2.30001      4.46518         0.000578      0.000370      0.001812
      4.45818      1.86288      3.76650         0.000374     -0.000105     -0.000711
      1.28679     -0.79479      1.83049         0.000669      0.001273      0.000675
      2.35134     -1.20094      6.29457         0.002394      0.001675      0.000864
      1.21489      3.52459      6.36183        -0.001513      0.000899     -0.005153
      1.83503     -2.54654      8.06967        -0.003402     -0.001789     -0.000908
      1.39699      6.53740      3.66941        -0.000315     -0.000162     -0.001311
      1.44605      2.37948      4.37407        -0.000438     -0.003158      0.000734
      0.24152     -0.19782      3.75611         0.000775     -0.000870      0.001492
      0.16748     -1.64114      6.79452         0.002622      0.001118     -0.002198
      0.46232      1.36892      6.16614         0.001482      0.000255      0.000884
      1.41599      4.01490      0.09522        -0.001324     -0.003313      0.001444
      2.52734     -0.17758      3.66403         0.000140     -0.001169      0.001393
      2.71112      1.82434      6.21165         0.000048      0.001757      0.001450
      5.53215      4.41667      4.47256         0.000251      0.001775      0.000014
      5.35815      5.43990      1.84315         0.003198     -0.002095     -0.000569
      5.72094      2.41443      1.92553         0.000938     -0.003253     -0.001255
      3.17329      5.87364      1.34147         0.002046      0.002765      0.003819
      3.24567      4.43379      4.38338         0.001959     -0.000073     -0.004743
      3.47148      2.86500      1.97103         0.003171     -0.000135      0.001112
      2.88601      8.20776      0.00346         0.000119      0.001107      0.003555
      5.89737      0.35588      0.04521        -0.007741      0.008955     -0.000228
      1.41567      4.25098      2.66851         0.000203      0.001837      0.002091
      4.42440     -0.01309      5.46728         0.000966     -0.001760      0.000301
 -----------------------------------------------------------------------------------
    total drift:                               -0.000088      0.014914      0.008478
```

The levels, in eV, are:

```
on the mesh  k = 0.0000 0.5000 0.5000  highest filled -0.3019  lowest empty 4.1496
at an edge   k = 0.0000 -0.3333 0.3333  highest filled -0.3024  lowest empty 4.1527
```

The gap is 4.1496 − (-0.3019) = 4.4515 eV.

At a misfit of +2.0% the points were:

```
point 1
DAV:   9    -0.355662663603E+03   -0.82782E-07   -0.55268E-06  2550   0.153E-02
   1 F= -.35566266E+03 E0= -.35566266E+03  d E =-.838764-150
  in kB     -53.89749   -50.93945   -27.91845     0.04833    -0.33313     0.08142
  largest force 840.4 meV/Å
point 2
DAV:  11    -0.355874158934E+03   -0.16278E-05   -0.10067E-05  3360   0.236E-02
   1 F= -.35587416E+03 E0= -.35587416E+03  d E =-.229024-130
  in kB     -17.38718   -15.71372    -8.03156     0.04874    -0.09816     0.08864
  largest force 45.1 meV/Å
point 3
DAV:  13    -0.355894285177E+03    0.60796E-06   -0.10512E-05  3580   0.288E-02
   1 F= -.35589429E+03 E0= -.35589429E+03  d E =-.283529-111
  in kB     -14.08512   -11.19964    -5.04450     0.04383    -0.06936     0.09246
  largest force 28.8 meV/Å
point 4
DAV:  12    -0.355896636818E+03    0.64038E-06   -0.17334E-06  1870   0.180E-02
   1 F= -.35589664E+03 E0= -.35589664E+03  d E =-.957392-106
  in kB     -12.77892    -9.69902    -4.47343     0.06029    -0.16692     0.10476
  largest force 55.8 meV/Å
point 5
DAV:  11    -0.355897459033E+03   -0.11236E-05   -0.59556E-06  2420   0.148E-02
   1 F= -.35589746E+03 E0= -.35589746E+03  d E =-.266658E-98
  in kB     -12.06331    -8.66110    -3.87984     0.05300    -0.23219     0.10288
  largest force 22.8 meV/Å
point 6
DAV:  13    -0.355895998772E+03   -0.15275E-05   -0.99673E-06  2620   0.158E-02
   1 F= -.35589600E+03 E0= -.35589600E+03  d E =-.210802-110
  in kB     -12.36268    -7.62292    -3.60593     0.00017    -0.74021     0.06642
  largest force 128.5 meV/Å
point 7
DAV:  11    -0.355898483077E+03   -0.73669E-07   -0.50501E-06  2510   0.161E-02
   1 F= -.35589848E+03 E0= -.35589848E+03  d E =-.367757-102
  in kB     -11.19248    -7.73794    -3.35941     0.05500    -0.12524     0.08442
  largest force 47.4 meV/Å
point 8
DAV:  12    -0.355900703451E+03   -0.41308E-06   -0.31779E-06  2080   0.156E-02
   1 F= -.35590070E+03 E0= -.35590070E+03  d E =-.250275-106
  in kB     -12.46927    -8.24946    -4.66832     0.07321    -0.38232     0.08496
  largest force 34.7 meV/Å
point 9
DAV:  12    -0.355900693666E+03   -0.17658E-06   -0.30699E-06  2050   0.132E-02
   1 F= -.35590069E+03 E0= -.35590069E+03  d E =-.172587-101
  in kB     -15.21580    -9.37277    -6.10432     0.06998    -0.96349     0.09603
  largest force 125.6 meV/Å
point 10
DAV:  11    -0.355902531909E+03    0.55110E-06   -0.50799E-06  2250   0.226E-02
   1 F= -.35590253E+03 E0= -.35590253E+03  d E =-.147871-104
  in kB     -12.28716    -8.04309    -4.24233     0.05565    -0.19384     0.09354
  largest force 24.8 meV/Å
point 11
DAV:  11    -0.355903636263E+03   -0.24525E-06   -0.60620E-06  2530   0.187E-02
   1 F= -.35590364E+03 E0= -.35590364E+03  d E =-.358418-100
  in kB     -12.17835    -8.09152    -3.90640     0.05677    -0.22873     0.08840
  largest force 15.3 meV/Å
point 12
DAV:  12    -0.355904732173E+03    0.15287E-05   -0.24911E-06  1860   0.276E-02
   1 F= -.35590473E+03 E0= -.35590473E+03  d E =-.117026E-93
  in kB     -12.42523    -8.51467    -4.27632     0.08410    -0.20482     0.09855
  largest force 53.0 meV/Å
point 13
DAV:  13    -0.355902688895E+03   -0.14044E-06   -0.46045E-06  2450   0.163E-02
   1 F= -.35590269E+03 E0= -.35590269E+03  d E =-.111377E-83
  in kB     -14.02041   -10.16171    -5.64127     0.09708    -0.40759     0.07651
  largest force 146.9 meV/Å
point 14
DAV:  12    -0.355905745627E+03    0.14882E-05   -0.24823E-06  1830   0.281E-02
   1 F= -.35590575E+03 E0= -.35590575E+03  d E =-.475603E-94
  in kB     -12.25324    -8.21264    -4.23698     0.07203    -0.00962     0.10320
  largest force 41.6 meV/Å
point 15
DAV:   8    -0.355906702918E+03    0.13977E-05   -0.11025E-05  2960   0.426E-02
   1 F= -.35590670E+03 E0= -.35590670E+03  d E =-.461522E-97
  in kB     -12.55850    -8.17352    -4.44784     0.05010    -0.18790     0.10395
  largest force 24.6 meV/Å
point 16
DAV:  12    -0.355906165369E+03   -0.37916E-06   -0.41030E-06  2100   0.176E-02
   1 F= -.35590617E+03 E0= -.35590617E+03  d E =-.819763-105
  in kB     -13.55916    -7.96210    -4.63668    -0.00161    -0.66072     0.12288
  largest force 61.7 meV/Å
point 17
DAV:  10    -0.355907394076E+03   -0.39436E-06   -0.40501E-06  2300   0.154E-02
   1 F= -.35590739E+03 E0= -.35590739E+03  d E =-.743990-102
  in kB     -12.65131    -7.50176    -4.28836     0.01368    -0.25431     0.09027
  largest force 19.9 meV/Å
point 18
DAV:  12    -0.355904648215E+03    0.72946E-06   -0.28648E-06  1950   0.204E-02
   1 F= -.35590465E+03 E0= -.35590465E+03  d E =-.286584E-91
  in kB     -11.83341    -8.25506    -3.68234     0.09113     0.11062     0.08073
  largest force 51.1 meV/Å
point 19
DAV:  11    -0.355907385910E+03    0.15973E-05   -0.48322E-06  2330   0.220E-02
   1 F= -.35590739E+03 E0= -.35590739E+03  d E =-.514374E-99
  in kB     -12.35933    -7.68177    -4.12697     0.04029    -0.18650     0.09652
  largest force 8.9 meV/Å
```

The last point's cell, positions and forces are:

```
  volume of cell :      430.96
      direct lattice vectors                 reciprocal lattice vectors
     6.262210080  0.000794123 -0.000735651     0.159688032  0.000078160  0.000092665
    -0.004466259  9.057818643  0.056601460    -0.000006367  0.109998558  0.064538633
    -0.002218866 -4.441522865  7.570056498     0.000015566 -0.000822454  0.131616863

 POSITION                                       TOTAL-FORCE (eV/Angst)
 -----------------------------------------------------------------------------------
      1.52799      2.23337      5.43385        -0.001324      0.000098     -0.001312
      1.41737     -0.94073      2.96274         0.000074      0.000572      0.001021
      1.48021     -1.44693      6.85086        -0.000472      0.000777     -0.001113
      4.66091      2.23048      2.23890        -0.001469      0.000363     -0.000160
      4.54449      5.40597      4.70973         0.000362     -0.000068     -0.001537
      4.61081      5.91044      0.82064        -0.000220     -0.000914      0.000772
      4.28026     -3.54449      6.04634        -0.002163     -0.000155      0.001309
      4.82814      7.08794      0.06248        -0.000357     -0.000417     -0.000385
      4.68842      0.96906      1.58329         0.003022     -0.000544     -0.000511
      4.60047      0.36021      7.53486        -0.000514     -0.000257      0.000015
      4.57781     -2.36777      4.10495        -0.000550      0.001032     -0.000293
      4.64610      2.01411      3.62476        -0.000907     -0.000172     -0.000225
      1.14579      8.01061      1.62564        -0.000748      0.000755      0.000636
      2.49602     -1.30539      5.91194         0.001592      0.000311     -0.001392
      1.55349      3.49440      6.09005         0.003500      0.004270      0.002450
      1.69970      1.81624      0.03757         0.000057      0.000011      0.001082
      1.44468      6.83239      3.56593        -0.000331     -0.000316     -0.000291
      1.51108      2.45057      4.04816        -0.001141      0.000383     -0.000843
      0.40493     -0.18576      3.54929         0.001191     -0.000469     -0.000675
      0.23101     -1.57059      6.21854        -0.000026      0.000276      0.000642
      0.39303      1.53024      5.82099        -0.003296      0.000200     -0.000205
      1.47319      4.10230      0.13800        -0.000531      0.000756      0.000325
      2.65781     -0.30901      3.12324        -0.001303      0.000040     -0.000022
      2.69139      1.54715      5.79178         0.003980     -0.004305     -0.000025
      5.78627      4.77695      4.55071         0.001752     -0.001561     -0.000955
      5.62613      5.77052      1.76042         0.001226      0.000126      0.000526
      5.82281      2.91877      1.87925         0.000302      0.001903      0.000419
      3.36120      6.03468      1.45208        -0.000087     -0.000335     -0.000557
      3.53420      4.64782      4.12335        -0.000869     -0.000956     -0.000776
      3.52416      2.93133      1.85279         0.001182     -0.002464      0.000854
      3.05753      8.72500      0.35980        -0.000027      0.006406      0.006235
      6.18991     -4.26190      7.31188        -0.000235     -0.005026     -0.004926
      1.47910      4.49331      2.59690        -0.000930     -0.001548      0.000659
      4.61089     -0.02912      5.07518        -0.000740      0.001228     -0.000746
 -----------------------------------------------------------------------------------
    total drift:                               -0.003728     -0.000329     -0.001931
```

The levels, in eV, are:

```
on the mesh  k = 0.0000 0.0000 0.0000  highest filled -0.3289  lowest empty 4.0790
on the mesh  k = 0.0000 0.0000 0.5000  highest filled -0.3294  lowest empty 4.0741
at an edge   k = 0.0000 -0.3333 0.3333  highest filled -0.3295  lowest empty 4.0768
```

The gap is 4.0741 − (-0.3289) = 4.4030 eV.

The stress that the unstrained cell keeps does work on any strain, which would favour one sign. So the strain energy is the energy less V₀ σ₀:ε, where ε is the whole strain of the relaxed cell. Together, the points are:

| misfit (%) | energy (meV/atom) | strain energy (meV/atom) | from the elastic tensor (meV/atom) | mean tension in the plane (GPa) | strain along the normal (%) | space group | gap (eV) |
| --- | --- | --- | --- | --- | --- | --- | --- |
| -2.0 | 1.03 | 1.05 | 0.97 | -0.698 | 3.08 | P1 | 4.452 |
| 0.0 | 0.00 | 0.00 | 0.00 | 0.000 | 0.00 | P21 | 4.399 |
| 2.0 | 0.68 | 0.64 | 0.97 | 0.581 | -3.18 | P1 | 4.403 |

The elastic tensor gives this plane a biaxial modulus M of 30.8 GPa, an energy of M e² per volume, and a strain along the normal of -1.64 e. The strain energies depart from that as the response stops being linear.

A strain can split a band edge or change which band it is, so the gap's slope is given for each side, from the unstrained point and the nearest other. For each 1% by which the misfit rises it is -26 meV when squeezed and +2 meV when stretched.

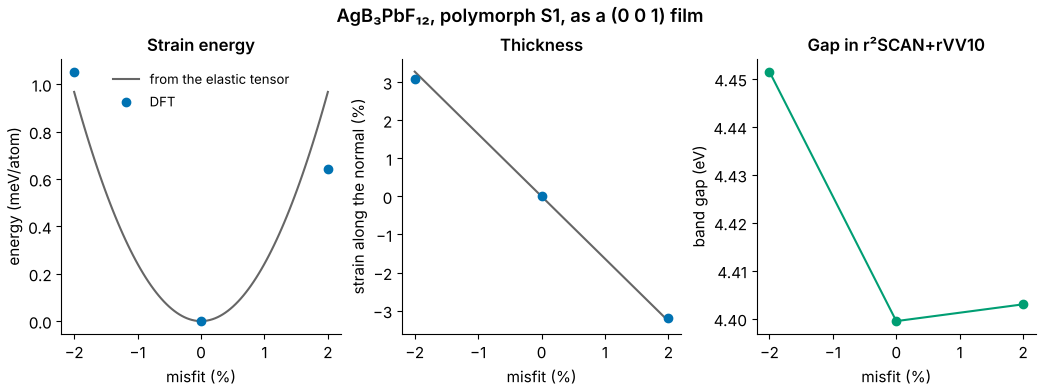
The strain energy of polymorph S1 when its (0 0 1) plane is stretched or squeezed equally in all directions (left), and its strain along the normal (middle) and its gap in DFT (right). The grey lines are what the elastic tensor predicts.

Between 0.00 and 1.99 GPa an atom of Ag moves by 0.63 Å, so the structure has rearranged, and any fits, slopes and changes of lengths use only the points before that.

Too few pressures are left for a fit.

### How far to trust it

These runs follow this polymorph alone, in its own cell and symmetry, so they would miss most transitions. These gaps are those of r²SCAN+rVV10, which are usually too small, so their changes mean more than their sizes.

## Ideal strength of AgB3PbF12, polymorph S1

The ideal strength is the highest stress that a perfect crystal bears before it gives way. A real one fails at its flaws far sooner, but the ideal strength sets the limit, and shows which bonds go first and whether shear or tension is the easier way to fail.

The settings and the unstrained structure are those of the elastic constants: VASP with plane waves up to 600 eV and r²SCAN+rVV10, in a cell of 34 atoms with a 3×2×2 k-mesh. There is no spin polarisation or spin–orbit coupling. A load is applied in steps, each to the last one's relaxed cell. One strain is imposed, and the other five and the atoms relax until those stresses match the unstrained cell's, to forces under 10 meV/Å, or 20 after eight points. A relaxation starts from a guess in the open learned potential PET-OMat, where that stays near the start. That guess could break a bond too soon, so where the stress falls by over 3% straight after its highest, the step is done again without it. A load ends once its stress has fallen by about 2% from its highest, or after twelve steps, or at a step that doesn't settle. So only the first peak is found, which may be a slip or a change of structure rather than a fracture. The first pull is across the most widely spaced planes. The shear slides the most widely spaced planes along their shortest repeat, in one sense only. The cell keeps whatever symmetry the load leaves it, so a weaker way of failing that breaks that symmetry, or needs a larger cell, would be missed. The numbers of k-points and of points in the Fourier grids stay as they were, so along a stretch the k-mesh gets finer and the grids coarser.

For each point the listings have VASP's last cycle, its energy in eV and its stress, and then the largest force. The stress is in kbar, in the order xx, yy, zz, xy, yz, zx, and is positive in compression. In the tables it is multiplied by −0.1 and resolved on the load. It is the true stress, and the strain is the engineering one. Normal stresses first have the finite basis's offset taken off, which is 0.443 GPa, with tension positive, times the unstrained volume over the cell's own. The unstrained cell keeps a stress of -0.020 -0.017 -0.031 0.016 -0.009 -0.005 GPa, with tension positive and in the order xx, yy, zz, yz, xz, xy. Indices are the conventional cell's, and Cartesian directions refer to the frame that has x along b and y along a. The unstrained cell's last point was:

```
DAV:  14    -0.355930392144E+03    0.61846E-10   -0.13368E-09  1520   0.327E-04
   1 F= -.35593039E+03 E0= -.35593039E+03  d E =-.645053-120
  in kB      -4.22469    -4.26292    -4.11837     0.05052    -0.15601     0.09372
```

Gaps are followed on the k-mesh alone, whose points are in the calculated cell's reciprocal vectors, so the true one may be smaller.

The levels, in eV, are:

```
on the mesh  k = 0.0000 0.5000 0.5000  highest filled -0.3113  lowest empty 4.0882
```

The gap is 4.0882 − (-0.3113) = 4.3995 eV.

### The pull across (0 0 1)

In Cartesian axes the pull is along (0.00, 0.00, 1.00). Each step adds a strain of 4% to the last cell.

Step 1:

```
point 1
DAV:   9    -0.355551284308E+03   -0.69309E-06   -0.51009E-06  2510   0.143E-02
   1 F= -.35555128E+03 E0= -.35555128E+03  d E =-.239328-112
  in kB     -27.26998   -27.58468   -72.83914     0.04679     0.09802     0.07646
  largest force 1410.5 meV/Å
point 2
DAV:  12    -0.355876704813E+03    0.68483E-06   -0.40125E-06  2090   0.309E-02
   1 F= -.35587670E+03 E0= -.35587670E+03  d E =-.389447E-54
  in kB      -5.97587    -5.52493   -11.86189     0.06636    -0.69597     0.08933
  largest force 267.5 meV/Å
point 3
DAV:  13    -0.355894720095E+03    0.63707E-06   -0.35073E-06  1940   0.211E-02
   1 F= -.35589472E+03 E0= -.35589472E+03  d E =-.490369E-26
  in kB      -5.45349    -6.39700   -14.33771     0.07154    -0.18989     0.11207
  largest force 130.6 meV/Å
point 4
DAV:  10    -0.355898098734E+03   -0.28966E-06   -0.15893E-05  3650   0.332E-02
   1 F= -.35589810E+03 E0= -.35589810E+03  d E =-.114213E-22
  in kB      -4.24617    -4.50231   -12.43944     0.04220    -0.04626     0.08353
  largest force 54.0 meV/Å
point 5
DAV:  10    -0.355899195268E+03    0.25413E-06   -0.30219E-06  2020   0.189E-02
   1 F= -.35589920E+03 E0= -.35589920E+03  d E =-.316275E-20
  in kB      -4.08068    -4.28927   -11.09113     0.05539    -0.17602     0.08528
  largest force 27.8 meV/Å
point 6
DAV:  14    -0.355884952876E+03   -0.54833E-06   -0.91344E-07  1820   0.127E-02
   1 F= -.35588495E+03 E0= -.35588495E+03  d E =-.250910E-22
  in kB      -4.44218    -6.27322    -8.83855     0.07718    -0.23137     0.03671
  largest force 178.5 meV/Å
point 7
DAV:  13    -0.355898933734E+03   -0.82392E-06   -0.12738E-05  3610   0.192E-02
   1 F= -.35589893E+03 E0= -.35589893E+03  d E =-.402135E-20
  in kB      -3.77817    -3.77193    -9.65179     0.06597    -0.21360     0.10864
  largest force 48.0 meV/Å
point 8
DAV:   9    -0.355899300257E+03   -0.35579E-07   -0.56088E-06  2350   0.117E-02
   1 F= -.35589930E+03 E0= -.35589930E+03  d E =-.155232E-18
  in kB      -4.05785    -4.18831   -10.29259     0.04163    -0.17799     0.07627
  largest force 14.5 meV/Å
point 9
DAV:  13    -0.355898910048E+03    0.35535E-06   -0.42169E-06  2190   0.214E-02
   1 F= -.35589891E+03 E0= -.35589891E+03  d E =-.426851E-16
  in kB      -4.73089    -4.95973   -12.07266     0.03592    -0.10870     0.08723
  largest force 49.6 meV/Å
point 10
DAV:   8    -0.355899395918E+03    0.76092E-06   -0.17027E-06  1910   0.267E-02
   1 F= -.35589940E+03 E0= -.35589940E+03  d E =-.562334E-17
  in kB      -4.24815    -4.30806   -11.18501     0.04453    -0.12775     0.08763
  largest force 20.2 meV/Å
point 11
DAV:  14    -0.355866519209E+03   -0.85044E-06   -0.15048E-06  1840   0.144E-02
   1 F= -.35586652E+03 E0= -.35586652E+03  d E =-.159392E-31
  in kB      -0.86042     0.41834    -2.22340     0.16433    -0.43109     0.24614
  largest force 391.0 meV/Å
point 12
DAV:  14    -0.355899314171E+03    0.14733E-05   -0.27955E-06  1890   0.238E-02
   1 F= -.35589931E+03 E0= -.35589931E+03  d E =-.165353E-18
  in kB      -3.91108    -3.82600   -10.21563     0.06155    -0.17451     0.09885
  largest force 27.4 meV/Å
point 13
DAV:   8    -0.355899359965E+03    0.52409E-06   -0.37084E-06  2190   0.202E-02
   1 F= -.35589936E+03 E0= -.35589936E+03  d E =-.455353E-18
  in kB      -4.05845    -4.03283   -10.49622     0.05593    -0.16717     0.09383
  largest force 14.8 meV/Å
```

The last point's cell, positions and forces are:

```
  volume of cell :      432.31
      direct lattice vectors                 reciprocal lattice vectors
     6.045960683  0.001200451 -0.000159619     0.165399674  0.000069656  0.000071801
    -0.003688966  8.761159819 -0.001549360    -0.000021061  0.114150876  0.060765545
    -0.001713437 -4.344972137  8.162229728     0.000003231  0.000021670  0.122527078

 POSITION                                       TOTAL-FORCE (eV/Angst)
 -----------------------------------------------------------------------------------
      1.45113      2.28840      5.81490         0.000533     -0.000199      0.001436
      1.38857     -0.82714      3.27417         0.000513      0.001971      0.003919
      1.44960     -1.41199      7.40010         0.000884     -0.001109      0.000135
      4.47539      1.98137      2.39652         0.000121      0.000247     -0.001285
      4.40917      5.09613      4.93679         0.000657     -0.001642     -0.002124
      4.47170      5.68054      0.81117         0.000800      0.001004     -0.000169
      4.32290      5.00358      6.34793         0.000115      0.001736      0.011501
      4.84725      6.84668      0.09306        -0.000457     -0.000271     -0.000530
      4.25096      0.72620      1.78467        -0.000873     -0.001902     -0.001317
      4.44098      0.25484      8.09738         0.000214     -0.000251     -0.001383
      4.44149     -2.31609      4.56063         0.000853      0.008969     -0.003939
      4.47384      1.85467      3.78375         0.000117     -0.001246      0.003000
      1.30370     -0.73499      1.86306        -0.000172     -0.001463     -0.014773
      2.36985     -1.20006      6.37584        -0.000194     -0.000120      0.000973
      1.22589      3.54341      6.42671        -0.001582      0.003731      0.002704
      1.82447     -2.57748      8.11972        -0.000652      0.000535     -0.000382
      1.41471      6.58525      3.65058         0.000275     -0.010049      0.004347
      1.44937      2.41493      4.42771         0.000560      0.001403     -0.004595
      0.25387     -0.21565      3.81229        -0.004063      0.002886      0.004242
      0.17446     -1.63496      6.84824         0.000260      0.000228     -0.000250
      0.46067      1.39286      6.21387        -0.003312     -0.003318      0.002090
      1.42051      4.01422      0.11314         0.000089      0.000078      0.001033
      2.54174     -0.18690      3.71933         0.005583      0.004588      0.002999
      2.71381      1.83480      6.25827         0.002007     -0.000995     -0.000008
      5.56310      4.45686      4.49250         0.004510     -0.003893     -0.002261
      5.39052      5.46790      1.83658         0.000312     -0.000382     -0.000824
      5.73795      2.43555      1.95304         0.000520      0.000567      0.000067
      3.19583      5.90270      1.36158        -0.000377      0.000115      0.000313
      3.27528      4.48386      4.39777        -0.004367     -0.002497     -0.003969
      3.48454      2.87649      1.99766        -0.001560      0.002026     -0.001379
      2.88927      8.25692      0.01012        -0.000106     -0.000296     -0.000384
      5.91500      0.35852      0.03922        -0.000804     -0.000030      0.001208
      1.42183      4.27464      2.69322        -0.000094     -0.000565     -0.000435
      4.44565     -0.00537      5.51762        -0.000312      0.000144      0.000039
 -----------------------------------------------------------------------------------
    total drift:                                0.000290      0.004506      0.001477
```

The levels, in eV, are:

```
on the mesh  k = 0.0000 0.5000 0.5000  highest filled -0.4945  lowest empty 3.9278
```

The gap is 3.9278 − (-0.4945) = 4.4223 eV.

Step 2:

```
point 1
DAV:   9    -0.355439975775E+03   -0.43877E-06   -0.68440E-06  2790   0.167E-02
   1 F= -.35543998E+03 E0= -.35543998E+03  d E =-.267699-129
  in kB     -27.01522   -25.87393   -80.33264     0.05365     0.53376     0.07578
  largest force 1444.3 meV/Å
point 2
DAV:  11    -0.355760221547E+03   -0.15076E-05   -0.51172E-06  2290   0.226E-02
   1 F= -.35576022E+03 E0= -.35576022E+03  d E =-.135199E-22
  in kB      -6.35597    -5.15210   -20.17265     0.06407    -0.66012     0.09803
  largest force 263.8 meV/Å
point 3
DAV:  14    -0.355776794816E+03    0.66269E-06   -0.16311E-06  1800   0.173E-02
   1 F= -.35577679E+03 E0= -.35577679E+03  d E =-.536690E-38
  in kB      -4.96009    -5.96198   -23.31721     0.07116    -0.08890     0.11173
  largest force 143.6 meV/Å
point 4
DAV:  10    -0.355778963479E+03    0.27004E-06   -0.80735E-06  2430   0.357E-02
   1 F= -.35577896E+03 E0= -.35577896E+03  d E =-.194277E-35
  in kB      -3.96366    -4.49355   -21.67210     0.06052     0.04394     0.10278
  largest force 33.4 meV/Å
point 5
DAV:  10    -0.355779226348E+03    0.58692E-06   -0.52408E-06  2530   0.201E-02
   1 F= -.35577923E+03 E0= -.35577923E+03  d E =-.274105E-34
  in kB      -4.04423    -4.07041   -20.03671     0.04062    -0.19226     0.10039
  largest force 36.1 meV/Å
point 6
DAV:  10    -0.355779968152E+03    0.10108E-05   -0.62622E-06  2960   0.292E-02
   1 F= -.35577997E+03 E0= -.35577997E+03  d E =-.519735E-32
  in kB      -4.25797    -4.48279   -19.87289     0.04425    -0.20783     0.11050
  largest force 34.9 meV/Å
point 7
DAV:   9    -0.355780344250E+03    0.34859E-06   -0.16880E-06  1830   0.166E-02
   1 F= -.35578034E+03 E0= -.35578034E+03  d E =-.259018E-31
  in kB      -4.26485    -4.24493   -20.05735     0.05407    -0.19389     0.09447
  largest force 12.1 meV/Å
point 8
DAV:   8    -0.355780494915E+03   -0.33613E-06   -0.10749E-05  2460   0.189E-02
   1 F= -.35578049E+03 E0= -.35578049E+03  d E =-.736403E-31
  in kB      -4.19061    -4.11755   -20.23353     0.05366    -0.15909     0.09451
  largest force 12.6 meV/Å
point 9
DAV:  13    -0.355765506759E+03   -0.73048E-06   -0.12040E-05  3750   0.249E-02
   1 F= -.35576551E+03 E0= -.35576551E+03  d E =-.275654E-28
  in kB      -2.78349    -3.90837   -24.09149     0.07695     0.47586     0.00220
  largest force 134.6 meV/Å
point 10
DAV:  13    -0.355780288680E+03   -0.75561E-08   -0.16096E-05  3950   0.238E-02
   1 F= -.35578029E+03 E0= -.35578029E+03  d E =-.607635E-31
  in kB      -3.90202    -3.83551   -20.08816     0.05070    -0.15882     0.09788
  largest force 18.7 meV/Å
```

The last point's cell, positions and forces are:

```
  volume of cell :      437.86
      direct lattice vectors                 reciprocal lattice vectors
     5.925211564  0.000575189 -0.001074022     0.168770354  0.000087310  0.000094327
    -0.004509970  8.706154098  0.010731272    -0.000000582  0.114789459  0.058266683
    -0.002513492 -4.305734478  8.482599451     0.000021370 -0.000145208  0.117814690

 POSITION                                       TOTAL-FORCE (eV/Angst)
 -----------------------------------------------------------------------------------
      1.43260      2.34527      6.05623        -0.001100      0.001522      0.004157
      1.37141     -0.77845      3.39920         0.000336      0.003472      0.002987
      1.40530     -1.37440      7.72372         0.002288      0.001376      0.002035
      4.39779      1.90813      2.48839        -0.000932     -0.000495     -0.004654
      4.33084      5.03193      5.14587         0.001327     -0.002873     -0.001817
      4.36845      5.62871      0.82090         0.002587     -0.001117     -0.002058
      4.26109      4.80405      6.53869         0.000743     -0.001671      0.009200
      4.79570      6.80999      0.15567         0.000062     -0.001792      0.000483
      4.16151      0.65832      1.87675        -0.002101     -0.002145      0.000952
      4.32827      0.27871      8.39133         0.000709      0.002642      0.002025
      4.35898     -2.29514      4.88153         0.000263      0.013754     -0.002381
      4.38378      1.81023      3.87467        -0.001254      0.000925      0.004117
      1.30203     -0.55196      2.00619        -0.000321      0.001768     -0.013247
      2.27965     -1.10276      6.67176         0.000017     -0.000970      0.000359
      1.19528      3.59452      6.66869        -0.001593      0.000526     -0.000969
      1.83427     -2.55551      8.38811         0.000285     -0.000006      0.000138
      1.40042      6.54910      3.66433         0.000277     -0.018225      0.004019
      1.41537      2.44358      4.66998        -0.001140     -0.001238     -0.002440
      0.23214     -0.22951      3.99315        -0.006862      0.005529      0.003620
      0.11903     -1.62434      7.19984        -0.002879     -0.000436     -0.002678
      0.46215      1.43148      6.47905        -0.000205     -0.000166     -0.001517
      1.36864      3.97504      0.15382         0.000055     -0.001264     -0.001448
      2.51648     -0.18214      3.92463         0.006119      0.006068      0.003718
      2.70731      1.91054      6.49651         0.002079     -0.000274     -0.001219
      5.48030      4.44387      4.62087         0.003464     -0.003602     -0.000898
      5.24343      5.35899      1.87295        -0.000864      0.001424     -0.002088
      5.67125      2.34448      2.04554         0.002964      0.000514      0.000514
      3.08206      5.87714      1.34506        -0.003025      0.000780      0.002388
      3.19588      4.47537      4.55042        -0.006136     -0.005019     -0.002439
      3.42539      2.82035      2.06728        -0.000592      0.001551      0.000823
      2.78034      8.16728      0.03759         0.002611      0.002454     -0.001271
      5.74746      0.39288      0.02556         0.003310     -0.003004      0.000596
      1.39732      4.21951      2.79457        -0.000303      0.000035      0.000570
      4.35964      0.03457      5.75034        -0.000188     -0.000044     -0.001577
 -----------------------------------------------------------------------------------
    total drift:                                0.002469     -0.001756      0.003915
```

The levels, in eV, are:

```
on the mesh  k = 0.3333 0.5000 0.5000  highest filled -0.7135  lowest empty 4.1094
on the mesh  k = 0.0000 0.0000 0.5000  highest filled -0.7363  lowest empty 3.6702
```

The gap is 3.6702 − (-0.7135) = 4.3837 eV.

Step 3:

```
point 1
DAV:  10    -0.355210665939E+03    0.15605E-06   -0.22284E-06  2030   0.130E-02
   1 F= -.35521067E+03 E0= -.35521067E+03  d E =-.419835E-22
  in kB     -26.22754   -24.45419   -89.51565     0.03370     0.62063     0.07465
  largest force 1489.8 meV/Å
point 2
DAV:  11    -0.355532411309E+03   -0.11765E-05   -0.75517E-06  2860   0.163E-02
   1 F= -.35553241E+03 E0= -.35553241E+03  d E =-.949641E-33
  in kB      -6.97364    -5.07672   -30.03916     0.06905    -0.68818     0.09297
  largest force 252.8 meV/Å
point 3
DAV:  12    -0.355544796359E+03   -0.70689E-06   -0.52724E-06  2500   0.290E-02
   1 F= -.35554480E+03 E0= -.35554480E+03  d E =-.143376E-20
  in kB      -4.18434    -6.27545   -32.10832     0.10492    -0.22426     0.13378
  largest force 186.2 meV/Å
point 4
DAV:  12    -0.355549694666E+03    0.10712E-05   -0.53963E-06  2310   0.219E-02
   1 F= -.35554969E+03 E0= -.35554969E+03  d E =-.174475E-25
  in kB      -3.50036    -4.46800   -31.82627     0.02832     0.07820     0.09079
  largest force 65.1 meV/Å
point 5
DAV:   9    -0.355551085603E+03    0.12317E-05   -0.72949E-06  3070   0.269E-02
   1 F= -.35555109E+03 E0= -.35555109E+03  d E =-.319268E-26
  in kB      -4.19629    -3.99443   -30.13118     0.05862    -0.24543     0.10641
  largest force 41.1 meV/Å
point 6
DAV:   9    -0.355551573382E+03   -0.15618E-05   -0.12491E-05  3320   0.287E-02
   1 F= -.35555157E+03 E0= -.35555157E+03  d E =-.644028E-23
  in kB      -4.47156    -4.59552   -30.40130     0.05643    -0.17655     0.10427
  largest force 25.2 meV/Å
point 7
DAV:  11    -0.355551544825E+03    0.46471E-06   -0.42498E-06  2350   0.236E-02
   1 F= -.35555154E+03 E0= -.35555154E+03  d E =-.179983E-20
  in kB      -4.64222    -4.88288   -30.78909     0.07536    -0.04188     0.11884
  largest force 48.4 meV/Å
point 8
DAV:  10    -0.355551985864E+03    0.15383E-05   -0.44638E-06  2320   0.315E-02
   1 F= -.35555199E+03 E0= -.35555199E+03  d E =-.677629E-53
  in kB      -4.06538    -4.08688   -30.30354     0.05341    -0.14280     0.09716
  largest force 12.1 meV/Å
point 9
DAV:   9    -0.355551986873E+03    0.53502E-06   -0.23099E-06  2040   0.186E-02
   1 F= -.35555199E+03 E0= -.35555199E+03  d E =-.200864E-50
  in kB      -3.90056    -3.85761   -30.44043     0.04697    -0.14706     0.08923
  largest force 16.9 meV/Å
```

The last point's cell, positions and forces are:

```
  volume of cell :      444.21
      direct lattice vectors                 reciprocal lattice vectors
     5.785990274  0.000089469 -0.003114759     0.172831340  0.000101297  0.000148865
    -0.005118202  8.697103955  0.024153044     0.000028292  0.114825705  0.055854309
    -0.005079775 -4.288085643  8.815480945     0.000060989 -0.000314569  0.113283826

 POSITION                                       TOTAL-FORCE (eV/Angst)
 -----------------------------------------------------------------------------------
      1.41038      2.39927      6.31783         0.002867     -0.003249     -0.015575
      1.34526     -0.75493      3.51365         0.001524      0.002945     -0.009731
      1.36428     -1.35330      8.06312        -0.005614      0.002716      0.001688
      4.30638      1.86154      2.57206         0.002832      0.002804      0.016452
      4.23339      5.01636      5.37836         0.000394     -0.003690      0.010030
      4.26015      5.61736      0.82753        -0.006217     -0.002875     -0.002325
      4.18019      4.67835      6.74486         0.000710     -0.000768     -0.002114
      4.72090      6.82469      0.23060         0.006138      0.009600     -0.005595
      4.07931      0.61471      1.95719        -0.000076     -0.001807     -0.001012
      4.21859      0.33349      8.68673        -0.003537     -0.004584     -0.004538
      4.24691     -2.28460      5.21067         0.000801      0.008640     -0.001124
      4.27785      1.78746      3.95778        -0.000411      0.002533     -0.014430
      1.28934     -0.41828      2.14675         0.001447      0.000671      0.003751
      2.20410     -1.02075      6.99852         0.008755      0.004508     -0.011028
      1.18464      3.64529      6.93482         0.000084      0.002521      0.001795
      1.82564     -2.56121      8.65859         0.005649     -0.008782      0.004944
      1.37787      6.54640      3.68177         0.002273     -0.005427      0.000215
      1.37106      2.47412      4.93227        -0.000654     -0.002080      0.013438
      0.20219     -0.26267      4.15147        -0.003196      0.001938      0.001370
      0.06973     -1.61042      7.55110        -0.006993     -0.001274      0.000472
      0.44550      1.48374      6.76590         0.000495      0.001638     -0.000002
      1.32946      3.92853      0.20592        -0.003432      0.004533      0.004121
      2.48268     -0.20231      4.10690        -0.000944      0.000388      0.000385
      2.69012      1.96000      6.74480         0.000418     -0.000759     -0.000805
      5.38302      4.48726      4.78793         0.002412     -0.000418     -0.002108
      5.09904      5.28793      1.89422         0.009954     -0.004757      0.012744
      5.58288      2.30274      2.13604         0.000633      0.001431      0.000471
      2.96481      5.87351      1.33720        -0.007634      0.001365     -0.000747
      3.10207      4.50095      4.73742        -0.003403     -0.003673     -0.001590
      3.33724      2.77511      2.12983         0.001036     -0.002258      0.000296
      2.63918      8.11744      0.09512        -0.003402     -0.006656     -0.000752
      5.53169     -3.85346      8.79736        -0.002294      0.004440      0.000957
      1.36726      4.19210      2.92199        -0.000072     -0.000672     -0.002960
      4.26039      0.06954      5.96989        -0.000544      0.001062      0.003307
 -----------------------------------------------------------------------------------
    total drift:                               -0.000061      0.006757     -0.001115
```

The levels, in eV, are:

```
on the mesh  k = 0.3333 0.0000 0.5000  highest filled -0.9519  lowest empty 3.7875
on the mesh  k = 0.0000 0.0000 0.5000  highest filled -0.9616  lowest empty 3.3536
```

The gap is 3.3536 − (-0.9519) = 4.3055 eV.

Step 4:

```
point 1
DAV:  10    -0.354865204720E+03   -0.24709E-06   -0.40504E-06  2380   0.160E-02
   1 F= -.35486520E+03 E0= -.35486520E+03  d E =-.426282E-38
  in kB     -25.26601   -23.59222   -98.26498     0.01248     0.31495     0.01534
  largest force 1553.9 meV/Å
point 2
DAV:  12    -0.355201334031E+03    0.55305E-06   -0.12596E-05  2570   0.313E-02
   1 F= -.35520133E+03 E0= -.35520133E+03  d E =-.132590E-46
  in kB      -6.57789    -4.21633   -36.42088     0.06131    -0.87951     0.09108
  largest force 273.5 meV/Å
point 3
DAV:  12    -0.355219637488E+03   -0.12866E-05   -0.11028E-05  2920   0.358E-02
   1 F= -.35521964E+03 E0= -.35521964E+03  d E =-.667114E-46
  in kB      -4.40576    -4.88930   -38.61909     0.07384    -0.10255     0.09950
  largest force 137.9 meV/Å
point 4
DAV:  12    -0.355223330974E+03   -0.10406E-06   -0.28468E-06  1880   0.291E-02
   1 F= -.35522333E+03 E0= -.35522333E+03  d E =-.104936E-22
  in kB      -3.42552    -4.67776   -38.24667     0.08326    -0.02225     0.16367
  largest force 85.8 meV/Å
point 5
DAV:  12    -0.355226212583E+03   -0.23466E-06   -0.14375E-06  1770   0.171E-02
   1 F= -.35522621E+03 E0= -.35522621E+03  d E =-.351227E-20
  in kB      -4.13293    -4.52310   -35.20490     0.07761    -0.29821     0.18803
  largest force 59.2 meV/Å
point 6
DAV:  11    -0.355228318838E+03   -0.51790E-06   -0.38533E-06  2130   0.200E-02
   1 F= -.35522832E+03 E0= -.35522832E+03  d E =-.760509E-50
  in kB      -4.65748    -4.54218   -35.42567     0.12199    -0.31049     0.24236
  largest force 56.2 meV/Å
point 7
DAV:  15    -0.355231391280E+03   -0.24641E-06   -0.15194E-06  1760   0.977E-03
   1 F= -.35523139E+03 E0= -.35523139E+03  d E =-.528570E-35
  in kB      -9.20556    -8.44720   -37.20927     0.51593    -0.30442     0.84793
  largest force 369.1 meV/Å
point 8
DAV:  11    -0.355231292975E+03   -0.16568E-05   -0.11681E-05  3690   0.282E-02
   1 F= -.35523129E+03 E0= -.35523129E+03  d E =-.174675E-47
  in kB      -4.28000    -4.09424   -35.75697     0.07767    -0.00556     0.11220
  largest force 52.3 meV/Å
point 9
DAV:  11    -0.355236639669E+03   -0.68587E-06   -0.82015E-06  3120   0.285E-02
   1 F= -.35523664E+03 E0= -.35523664E+03  d E =-.272303E-43
  in kB      -4.62732    -4.77004   -36.81946     0.03097     0.35577    -0.12967
  largest force 134.9 meV/Å
point 10
DAV:  13    -0.355243697818E+03   -0.30976E-06   -0.26594E-06  1830   0.153E-02
   1 F= -.35524370E+03 E0= -.35524370E+03  d E =-.142132E-37
  in kB      -6.31605    -7.31408   -38.55175     0.03235     0.57672    -0.20053
  largest force 243.0 meV/Å
point 11
DAV:  14    -0.355247254509E+03   -0.11833E-05   -0.24343E-06  1990   0.207E-02
   1 F= -.35524725E+03 E0= -.35524725E+03  d E =-.687152E-35
  in kB     -10.52770   -12.80722   -40.72098     0.21229     0.59547     0.36367
  largest force 499.3 meV/Å
point 12
DAV:  13    -0.355251724755E+03    0.95390E-06   -0.26129E-06  1850   0.157E-02
   1 F= -.35525172E+03 E0= -.35525172E+03  d E =-.727996E-39
  in kB      -4.41390    -6.44211   -36.41128    -0.39680     0.25556    -0.26070
  largest force 143.9 meV/Å
point 13
DAV:  11    -0.355263326632E+03    0.68620E-06   -0.16305E-05  3900   0.390E-02
   1 F= -.35526333E+03 E0= -.35526333E+03  d E =-.576852E-36
  in kB      -5.00539    -6.60534   -35.48118    -0.11178     0.27524    -0.28066
  largest force 118.9 meV/Å
point 14
DAV:  12    -0.355275565203E+03    0.95289E-06   -0.24718E-06  2000   0.223E-02
   1 F= -.35527557E+03 E0= -.35527557E+03  d E =-.235770E-30
  in kB      -5.60929    -5.40649   -33.04876     0.15630     0.18097    -0.34107
  largest force 163.5 meV/Å
point 15
DAV:  13    -0.355285782087E+03   -0.21196E-06   -0.99469E-06  3390   0.276E-02
   1 F= -.35528578E+03 E0= -.35528578E+03  d E =-.956897E-24
  in kB      -9.37073    -8.59320   -32.84853     0.89191     0.13338     1.26562
  largest force 517.2 meV/Å
point 16
DAV:  13    -0.355294295930E+03   -0.78685E-06   -0.63546E-06  2720   0.193E-02
   1 F= -.35529430E+03 E0= -.35529430E+03  d E =-.687262E-18
  in kB     -10.87891    -9.78166   -33.34622     1.85391    -0.13139     1.26062
  largest force 428.9 meV/Å
point 17
DAV:  14    -0.355259222652E+03    0.39689E-06   -0.32803E-06  1770   0.290E-02
   1 F= -.35525922E+03 E0= -.35525922E+03  d E =-.145928E-22
  in kB       4.12379     3.74079   -21.75567    -0.27496    -1.71264     0.84417
  largest force 664.2 meV/Å
point 18
DAV:  15    -0.355311531970E+03   -0.52425E-06   -0.38509E-06  2030   0.102E-02
   1 F= -.35531153E+03 E0= -.35531153E+03  d E =-.250777E-25
  in kB      -6.08305    -4.89993   -29.03773     0.39770    -1.50940     0.90200
  largest force 219.5 meV/Å
```

The last point's cell, positions and forces are:

```
  volume of cell :      445.10
      direct lattice vectors                 reciprocal lattice vectors
     5.636336549 -0.046279505 -0.089235577     0.177476889  0.001540451  0.002781223
    -0.075057005  8.604559393  0.023723580     0.001804184  0.116084993  0.053752452
    -0.106848799 -4.243948529  9.168912204     0.001722609 -0.000285365  0.108952181

 POSITION                                       TOTAL-FORCE (eV/Angst)
 -----------------------------------------------------------------------------------
      1.30310      2.44149      6.62003        -0.006789      0.034818      0.101419
      1.26782     -0.77401      3.73211        -0.017383     -0.067336      0.142695
      1.22023     -1.34233      8.37839        -0.008699      0.013111      0.029377
      4.12528      1.68704      2.52126        -0.016607     -0.029096     -0.079777
      4.09113      4.93929      5.46629         0.047258      0.082632     -0.197765
      4.10644      5.56404      0.73750        -0.024594     -0.003347     -0.003388
      4.09092      4.34230      6.71925         0.030519     -0.071255      0.092140
      4.40749      6.80218      0.10810        -0.018313     -0.014588      0.023670
      3.91846      0.42717      1.91697         0.010278      0.007753     -0.003727
      4.00636      0.31029      8.97124        -0.000892      0.014286      0.019904
      3.71548     -2.33683      5.55967         0.014329     -0.120283      0.001108
      4.34777      1.59187      3.87943         0.018594     -0.014832      0.073483
      1.06521     -0.22359      2.46048        -0.058867      0.079755     -0.062716
      2.02151     -0.91311      7.31897         0.001667      0.002320     -0.008312
      1.18932      3.65935      7.31937         0.013146     -0.020054      0.026842
      1.70377     -2.57579      8.87324         0.013319     -0.027269     -0.010846
      1.62544      6.50060      3.61484        -0.000997      0.052393     -0.013809
      1.10492      2.60373      5.25654        -0.003653      0.015632     -0.065001
      0.07835     -0.73658      4.46295         0.041983     -0.032365     -0.026043
     -0.08922     -1.59595      7.84727         0.013704     -0.001189      0.004044
      0.34566      1.54310      7.12839        -0.006724     -0.004261      0.002083
      1.25924      3.82545      0.22355        -0.008554     -0.004246     -0.010198
      2.25265     -0.03968      4.41091        -0.011066      0.004358      0.013975
      2.58749      1.92411      6.87456         0.011530     -0.014175     -0.021029
      5.37841      4.92049      4.90143        -0.128930      0.030884      0.048708
      5.03612      5.33989      1.76509        -0.016975      0.024332     -0.028369
      5.25870      2.26567      1.89438         0.009736      0.016870     -0.015419
      2.82136      5.70258      1.32583         0.069031     -0.008355     -0.011448
      3.22000      4.24035      4.60281         0.056993      0.058118      0.020463
      3.00934      2.49909      2.25339        -0.023195     -0.000976      0.023491
      2.09312      7.91212      0.44274        -0.005606     -0.036583     -0.098045
      5.04063     -3.76779      8.89209        -0.007512      0.014636      0.036343
      1.23191      4.10726      3.05701         0.000573      0.019536      0.005753
      4.08661      0.02589      6.18160         0.012697     -0.001227     -0.009609
 -----------------------------------------------------------------------------------
    total drift:                               -0.001475     -0.002975     -0.004878
```

The levels, in eV, are:

```
on the mesh  k = 0.0000 0.5000 0.5000  highest filled -0.8964  lowest empty 3.2159
on the mesh  k = 0.0000 0.0000 0.5000  highest filled -0.9025  lowest empty 3.2018
```

The gap is 3.2018 − (-0.8964) = 4.0982 eV.

The table follows the longest of each kind of bond that the unstrained crystal has, which are the contacts within 1.2 times an atom's nearest distance and under 1 Å longer than the sum of the covalent radii, or else under 1.1 times that sum, counting only a cation's distances to anions. Together, the steps are:

| strain (%) | stress (GPa) | energy (meV/atom) | volume (Å³/atom) | space group | gap on the mesh (eV) | longest Ag–F (Å) | longest B–F (Å) | longest Pb–F (Å) |
| --- | --- | --- | --- | --- | --- | --- | --- | --- |
| 0.00 | -0.031 | 0.00 | 12.584 | P21 | 4.399 | 2.814 | 1.422 | 2.740 |
| 4.00 | 0.611 | 0.91 | 12.715 | P21 | 4.422 | 2.732 | 1.420 | 2.752 |
| 8.16 | 1.576 | 4.41 | 12.878 | P21 | 4.384 | 2.654 | 1.421 | 2.773 |
| 12.49 | 2.618 | 11.13 | 13.065 | P1 | 4.306 | 2.793 | 1.424 | 2.809 |
| 16.99 | 2.478 | 18.20 | 13.091 | P1 | 4.098 | 3.640 | 1.436 | 2.848 |

At step 4 the atoms were still moving when the relaxation stopped, with a force of 219 meV/Å, so that row is no relaxed state. In the relaxed steps the other five stresses stay within 0.033 GPa of the unstrained cell's. The first step's rise in stress over its strain is 16.1 GPa, where the elastic tensor, calculated separately, gives 13.5 for a very small one. The work of a step is the mean of stress times volume at its two ends, times its logarithmic strain, summed over the components. Up to step 3 that comes to 11.2 meV per atom, against a rise in energy of 11.1.

The stress was at its highest in the last relaxed step, and the next step did not settle, so that stress, 2.62 GPa at a strain of 12.5%, is only a lower bound on this path's strength.

### The shear on (0 0 −1) along [0 −1 0]

In Cartesian axes the plane's normal is (0.00, 0.00, -1.00), and the side that it faces slides along (1.00, 0.00, 0.00). Each step adds a strain of 5.3% to the last cell. Step 4, where the stress falls, started without a guess.

Step 1:

```
point 1
DAV:   9    -0.355694825160E+03   -0.58825E-06   -0.34646E-06  2130   0.139E-02
   1 F= -.35569483E+03 E0= -.35569483E+03  d E =-.135204E-24
  in kB      -3.28193    -3.74939    -2.04002     0.22986    -0.10889    33.01558
  largest force 1102.0 meV/Å
point 2
DAV:  12    -0.355850279784E+03   -0.87209E-06   -0.33938E-06  2050   0.263E-02
   1 F= -.35585028E+03 E0= -.35585028E+03  d E =-.148074E-11
  in kB      -5.54749    -8.49641    -6.58565     0.22481    -0.40887     7.90259
  largest force 296.3 meV/Å
point 3
DAV:  13    -0.355843474639E+03    0.97923E-07   -0.20899E-06  1780   0.199E-02
   1 F= -.35584347E+03 E0= -.35584347E+03  d E =-.446481-130
  in kB      -0.29304     0.35716    -0.95570    -0.09164     0.07700     6.20837
  largest force 330.7 meV/Å
point 4
DAV:  11    -0.355864083194E+03   -0.97155E-06   -0.29921E-06  1910   0.207E-02
   1 F= -.35586408E+03 E0= -.35586408E+03  d E =-.670168-133
  in kB      -3.97860    -3.36027    -3.51728     0.05838    -0.29695     9.90946
  largest force 81.1 meV/Å
point 5
DAV:  11    -0.355862898776E+03    0.16007E-05   -0.15726E-05  3580   0.390E-02
   1 F= -.35586290E+03 E0= -.35586290E+03  d E =-.474069-135
  in kB      -5.74320    -6.19220    -5.12765    -0.18141    -0.10910     9.44761
  largest force 129.6 meV/Å
point 6
DAV:  11    -0.355865797283E+03    0.56777E-06   -0.11535E-05  3330   0.225E-02
   1 F= -.35586580E+03 E0= -.35586580E+03  d E =-.225672-125
  in kB      -4.12222    -4.17383    -4.04185     0.06642    -0.20668     9.22897
  largest force 16.3 meV/Å
point 7
DAV:  10    -0.355866326818E+03    0.44773E-06   -0.13709E-06  1800   0.108E-02
   1 F= -.35586633E+03 E0= -.35586633E+03  d E =-.168585-122
  in kB      -4.92559    -4.92620    -4.74645    -0.08692    -0.23277     8.96738
  largest force 36.9 meV/Å
point 8
DAV:  12    -0.355865804475E+03   -0.23299E-06   -0.17711E-06  1760   0.104E-02
   1 F= -.35586580E+03 E0= -.35586580E+03  d E =-.108547-116
  in kB      -5.54702    -5.34181    -5.05044    -0.24561    -0.32536     8.69822
  largest force 110.1 meV/Å
point 9
DAV:  10    -0.355866496382E+03    0.12827E-06   -0.24723E-06  2000   0.144E-02
   1 F= -.35586650E+03 E0= -.35586650E+03  d E =-.116751-113
  in kB      -4.38497    -4.37150    -4.23837    -0.03438    -0.20122     8.90238
  largest force 18.3 meV/Å
```

The last point's cell, positions and forces are:

```
  volume of cell :      428.54
      direct lattice vectors                 reciprocal lattice vectors
     6.132337349  0.000749367 -0.000255506     0.163070313  0.000084210  0.008738681
    -0.004418031  8.878643374 -0.003114728    -0.000011140  0.112651925  0.063027156
    -0.419597429 -4.404563069  7.872445265     0.000005288  0.000044573  0.127050556

 POSITION                                       TOTAL-FORCE (eV/Angst)
 -----------------------------------------------------------------------------------
      1.17097      2.22679      5.60863         0.000627     -0.002008     -0.000128
      1.20189     -0.89690      3.12217         0.003899      0.008113      0.004709
      1.12469     -1.45015      7.10613         0.000961      0.000264     -0.006123
      4.40568      2.09990      2.31744         0.000030     -0.000520     -0.000616
      4.21568      5.22608      4.81062        -0.000629     -0.000101     -0.001013
      4.50114      5.77042      0.77542         0.001898     -0.001261     -0.003132
      4.06191      5.28451      6.22214        -0.000563     -0.002594     -0.001085
      4.89074      6.91909      0.03955        -0.001611      0.000836     -0.001412
      4.19544      0.83917      1.70592         0.001760      0.003778      0.000949
      4.12806      0.25238      7.80840         0.001134     -0.002365     -0.003211
      4.15740     -2.35301      4.29545         0.005362     -0.002234      0.003628
      4.40757      1.94711      3.70373        -0.000682      0.000894     -0.002127
      1.19078      7.91930      1.69938        -0.002854      0.001392      0.003092
      2.14934     -1.23507      6.19292        -0.006711     -0.001031      0.004934
      0.91767      3.45060      6.27107         0.003124      0.000417     -0.002620
      1.39647     -2.63734      7.83623         0.000257      0.001009     -0.000589
      1.28461      6.68099      3.62565        -0.003869      0.008490     -0.000728
      1.17621      2.42952      4.22516         0.003489     -0.000254      0.003334
      0.01604     -0.29364      3.53861         0.010164     -0.006034     -0.004139
     -0.09776     -1.62735      6.43594         0.004519      0.001574      0.003193
      0.18423      1.30708      5.95379        -0.000698      0.003610     -0.002287
      1.44141      4.02373      0.12482         0.001304      0.000010     -0.000614
      2.30509     -0.14495      3.53220        -0.011124     -0.013533     -0.005336
      2.43249      1.76744      6.02406        -0.004761     -0.000096      0.002705
      5.42236      4.63094      4.47965        -0.004930     -0.001485      0.001524
      5.38814      5.60314      1.84035         0.001320      0.002784      0.005533
      5.66116      2.56680      1.87296        -0.002731     -0.001015      0.002552
      3.20668      5.97249      1.27068         0.000194      0.001645      0.000146
      3.14052      4.47095      4.32097         0.001615      0.008580     -0.000899
      3.40329      2.98298      1.93457         0.001138     -0.000990     -0.003132
      2.98568      8.40034      0.02260        -0.003193     -0.005170      0.009816
      6.02329      0.34077      0.10515         0.001779     -0.003193     -0.006374
      1.29742      4.36559      2.63172         0.000247      0.000050     -0.000504
      4.23309     -0.03823      5.27691        -0.000464      0.000435     -0.000046
 -----------------------------------------------------------------------------------
    total drift:                               -0.006847     -0.004355     -0.000296
```

The levels, in eV, are:

```
on the mesh  k = 0.0000 0.0000 0.0000  highest filled -0.2871  lowest empty 4.0750
on the mesh  k = 0.0000 0.5000 0.5000  highest filled -0.2876  lowest empty 4.0668
```

The gap is 4.0668 − (-0.2871) = 4.3539 eV.

Step 2:

```
point 1
DAV:   9    -0.355507143820E+03   -0.20073E-06   -0.29672E-06  2160   0.141E-02
   1 F= -.35550714E+03 E0= -.35550714E+03  d E =-.918065-127
  in kB      -3.29836    -2.96733     0.19787     0.24684    -0.12611    41.55385
  largest force 1064.0 meV/Å
point 2
DAV:  14    -0.355669093739E+03    0.53715E-07   -0.20765E-06  1760   0.250E-02
   1 F= -.35566909E+03 E0= -.35566909E+03  d E =-.242682-129
  in kB      -4.95366    -6.98190    -5.74638     0.55610    -0.37217    16.41295
  largest force 232.6 meV/Å
point 3
DAV:  13    -0.355658643595E+03   -0.27219E-06   -0.21782E-06  1910   0.194E-02
   1 F= -.35565864E+03 E0= -.35565864E+03  d E =-.508249E-96
  in kB      -1.52085    -1.26945    -1.72174    -0.46116     0.15082    14.11931
  largest force 313.2 meV/Å
point 4
DAV:  12    -0.355680951714E+03   -0.88123E-06   -0.13696E-06  1760   0.165E-02
   1 F= -.35568095E+03 E0= -.35568095E+03  d E =-.941545E-99
  in kB      -3.64181    -3.39950    -3.64022     0.14246    -0.30662    16.97554
  largest force 43.1 meV/Å
point 5
DAV:  10    -0.355684726539E+03    0.40220E-06   -0.12991E-05  3410   0.392E-02
   1 F= -.35568473E+03 E0= -.35568473E+03  d E =-.211371E-92
  in kB      -5.51235    -4.79961    -4.76228    -0.10671    -0.22727    16.64867
  largest force 101.9 meV/Å
point 6
DAV:  13    -0.355684935615E+03   -0.14194E-06   -0.18755E-06  1770   0.119E-02
   1 F= -.35568494E+03 E0= -.35568494E+03  d E =-.238361E-94
  in kB      -7.24508    -6.28546    -6.42114    -0.24505    -0.57508    16.18745
  largest force 158.8 meV/Å
point 7
DAV:  10    -0.355687508548E+03   -0.24326E-06   -0.27371E-06  2120   0.192E-02
   1 F= -.35568751E+03 E0= -.35568751E+03  d E =-.323228-101
  in kB      -4.73892    -4.48538    -5.07130    -0.03244    -0.16212    16.21036
  largest force 64.6 meV/Å
point 8
DAV:  11    -0.355688231800E+03    0.30352E-06   -0.15186E-06  1800   0.172E-02
   1 F= -.35568823E+03 E0= -.35568823E+03  d E =-.662219-102
  in kB      -3.87028    -3.97813    -3.94882    -0.05355    -0.23888    16.30344
  largest force 31.1 meV/Å
point 9
DAV:  11    -0.355689207897E+03    0.16357E-06   -0.84935E-06  3030   0.266E-02
   1 F= -.35568921E+03 E0= -.35568921E+03  d E =-.252858-105
  in kB      -4.56387    -4.22038    -4.52023     0.05150    -0.25432    15.98846
  largest force 62.5 meV/Å
point 10
DAV:   9    -0.355689764819E+03    0.62512E-06   -0.73635E-06  2550   0.219E-02
   1 F= -.35568976E+03 E0= -.35568976E+03  d E =-.197272-103
  in kB      -4.05654    -4.36861    -4.12921     0.16309    -0.05964    15.87788
  largest force 36.1 meV/Å
point 11
DAV:  11    -0.355689999176E+03    0.37090E-06   -0.48481E-06  2180   0.247E-02
   1 F= -.35569000E+03 E0= -.35569000E+03  d E =-.213624-105
  in kB      -4.45268    -4.80920    -4.56435    -0.03421    -0.15104    15.72921
  largest force 36.6 meV/Å
point 12
DAV:  10    -0.355690048697E+03   -0.77816E-08   -0.76113E-06  2730   0.200E-02
   1 F= -.35569005E+03 E0= -.35569005E+03  d E =-.778234-104
  in kB      -4.19857    -4.23418    -4.20428     0.04445    -0.15033    15.88107
  largest force 9.7 meV/Å
```

The last point's cell, positions and forces are:

```
  volume of cell :      429.77
      direct lattice vectors                 reciprocal lattice vectors
     6.113954357  0.002978473 -0.000254578     0.163560963  0.000055579  0.017398470
    -0.000994196  8.911774729 -0.019122347    -0.000052104  0.112346473  0.063094387
    -0.838549870 -4.435542777  7.897277683     0.000005146  0.000272036  0.126779250

 POSITION                                       TOTAL-FORCE (eV/Angst)
 -----------------------------------------------------------------------------------
      0.88729      2.20222      5.58941         0.001757      0.000080     -0.002553
      0.98466     -0.92996      3.13720        -0.000886      0.004102      0.000784
      0.77297     -1.48610      7.11925        -0.001144     -0.000197     -0.002366
      4.22346      2.13194      2.34393        -0.000841     -0.000465      0.001196
      3.96846      5.23949      4.83961        -0.000375      0.000094     -0.001438
      4.47550      5.82893      0.71748         0.001475      0.000157     -0.000527
      3.85468      5.30636      6.25233        -0.000700     -0.000405      0.002922
      4.94214      6.95474     -0.00954        -0.000318      0.002589     -0.000816
      3.93690      0.89224      1.72775         0.000882     -0.001596      0.000399
      3.78140      0.25557      7.81717        -0.001105     -0.002420     -0.002194
      3.85517     -2.37983      4.32717         0.001798      0.001825     -0.000153
      4.21357      1.96700      3.72597         0.000147      0.000466     -0.000221
      1.17677      7.89407      1.71393         0.002028      0.000875      0.005875
      1.90104     -1.26438      6.34223         0.001090      0.000390      0.002118
      0.51121      3.35070      6.31323        -0.000095      0.004644      0.002809
      0.94194     -2.70178      7.83878        -0.000609     -0.000931      0.001115
      1.09421      6.70103      3.66742        -0.000670      0.003220     -0.000886
      0.90426      2.48357      4.21726         0.000154      0.001135     -0.003742
     -0.27958     -0.39663      3.38151         0.007544     -0.003026     -0.003812
     -0.36536     -1.62173      6.31020         0.001785      0.001159      0.000211
     -0.01890      1.17763      5.85291        -0.002799     -0.003950      0.003035
      1.40805      3.98812      0.13319        -0.001512     -0.000833     -0.001000
      1.97542     -0.09353      3.66453        -0.008127     -0.003922     -0.003641
      2.17568      1.81987      5.99895         0.002277      0.000103     -0.000405
      5.16578      4.66479      4.45976         0.000130     -0.000748     -0.001603
      5.25933      5.69372      1.87004         0.002123     -0.001884      0.002366
      5.50722      2.52935      1.89482         0.002077      0.002027     -0.000974
      3.14868      6.03752      1.08584        -0.004119     -0.000142      0.003100
      2.87954      4.46227      4.40008        -0.001210     -0.000881      0.001125
      3.28420      3.08314      1.96419        -0.001741      0.001715     -0.000154
      2.17711      4.01534      7.82097        -0.002878     -0.001422      0.002070
      5.96236      0.35004      0.30872         0.005114     -0.000731     -0.003086
      1.12847      4.39106      2.63377        -0.000248     -0.000757      0.001358
      3.94743     -0.05325      5.28377        -0.001004     -0.000270     -0.000914
 -----------------------------------------------------------------------------------
    total drift:                                0.005040     -0.002733     -0.000999
```

The levels, in eV, are:

```
on the mesh  k = 0.3333 0.0000 0.0000  highest filled -0.2773  lowest empty 4.3397
on the mesh  k = 0.0000 0.5000 0.5000  highest filled -0.3012  lowest empty 3.9912
```

The gap is 3.9912 − (-0.2773) = 4.2685 eV.

Step 3:

```
point 1
DAV:   9    -0.355235698363E+03   -0.31054E-06   -0.34239E-06  2170   0.137E-02
   1 F= -.35523570E+03 E0= -.35523570E+03  d E =-.647342-140
  in kB      -2.84047    -2.57126     2.09661     0.64601    -0.29746    47.65230
  largest force 1067.6 meV/Å
point 2
DAV:  15    -0.355415460014E+03   -0.24826E-06   -0.22576E-06  1920   0.104E-02
   1 F= -.35541546E+03 E0= -.35541546E+03  d E =-.115573-110
  in kB      -5.05677    -5.78048    -5.60327     0.33890     0.20477    21.77241
  largest force 171.9 meV/Å
point 3
DAV:  13    -0.355411474344E+03   -0.32244E-06   -0.46171E-06  2250   0.202E-02
   1 F= -.35541147E+03 E0= -.35541147E+03  d E =-.118761-103
  in kB      -3.98163    -3.63394    -3.49091    -0.92030     0.03742    19.31304
  largest force 230.7 meV/Å
point 4
DAV:  12    -0.355425309312E+03    0.15017E-05   -0.12269E-05  3340   0.468E-02
   1 F= -.35542531E+03 E0= -.35542531E+03  d E =-.958751-105
  in kB      -3.82885    -3.45972    -3.70482     0.05140    -0.05517    21.42565
  largest force 36.6 meV/Å
point 5
DAV:  12    -0.355429568351E+03    0.67076E-06   -0.27386E-06  1910   0.219E-02
   1 F= -.35542957E+03 E0= -.35542957E+03  d E =-.389912-105
  in kB      -5.50676    -4.31065    -4.98434    -0.21143    -0.04331    20.74316
  largest force 57.2 meV/Å
point 6
DAV:  13    -0.355433064541E+03   -0.10210E-06   -0.39051E-06  2070   0.182E-02
   1 F= -.35543306E+03 E0= -.35543306E+03  d E =-.253513-111
  in kB      -6.53106    -4.89243    -6.16017    -0.23735    -0.03913    19.37076
  largest force 132.9 meV/Å
point 7
DAV:  13    -0.355433205077E+03    0.97156E-07   -0.41849E-06  2100   0.248E-02
   1 F= -.35543321E+03 E0= -.35543321E+03  d E =-.165029-118
  in kB      -5.46179    -4.88581    -5.36224    -0.10819     0.10030    18.44491
  largest force 102.9 meV/Å
point 8
DAV:  11    -0.355435686937E+03    0.58280E-07   -0.13126E-05  3670   0.343E-02
   1 F= -.35543569E+03 E0= -.35543569E+03  d E =-.958594-119
  in kB      -4.60923    -4.36809    -4.62386     0.16806    -0.22546    18.50344
  largest force 125.4 meV/Å
point 9
DAV:  11    -0.355435969113E+03   -0.39700E-06   -0.64765E-06  2470   0.177E-02
   1 F= -.35543597E+03 E0= -.35543597E+03  d E =-.364462-116
  in kB      -3.23275    -3.86115    -3.29612     0.38892    -0.40855    18.96721
  largest force 67.6 meV/Å
point 10
DAV:  11    -0.355436398746E+03    0.21729E-06   -0.38739E-06  2190   0.167E-02
   1 F= -.35543640E+03 E0= -.35543640E+03  d E =-.382660-112
  in kB      -4.41492    -4.23391    -4.66999     0.24048    -0.15018    18.95757
  largest force 122.6 meV/Å
point 11
DAV:  10    -0.355437000432E+03    0.31493E-06   -0.78147E-06  2880   0.295E-02
   1 F= -.35543700E+03 E0= -.35543700E+03  d E =-.513057-113
  in kB      -4.43639    -4.22266    -4.23731     0.16850    -0.37523    18.95472
  largest force 49.8 meV/Å
point 12
DAV:  10    -0.355436940823E+03    0.26016E-06   -0.15583E-06  1810   0.170E-02
   1 F= -.35543694E+03 E0= -.35543694E+03  d E =-.403852-112
  in kB      -4.46251    -4.37370    -3.95568     0.13782    -0.04187    18.72151
  largest force 74.5 meV/Å
point 13
DAV:   9    -0.355437310086E+03    0.84336E-06   -0.62388E-06  2520   0.248E-02
   1 F= -.35543731E+03 E0= -.35543731E+03  d E =-.443812-111
  in kB      -4.06760    -4.40614    -3.97848     0.08034    -0.11721    18.77561
  largest force 33.4 meV/Å
point 14
DAV:   9    -0.355437369825E+03    0.73172E-06   -0.53094E-06  2510   0.281E-02
   1 F= -.35543737E+03 E0= -.35543737E+03  d E =-.750936-111
  in kB      -4.19256    -4.21814    -4.46323     0.17440    -0.50771    19.00564
  largest force 55.0 meV/Å
point 15
DAV:  10    -0.355437654739E+03    0.10155E-05   -0.36557E-06  2060   0.295E-02
   1 F= -.35543765E+03 E0= -.35543765E+03  d E =-.194487-111
  in kB      -4.06387    -4.12474    -3.94091     0.15212    -0.18230    18.87767
  largest force 5.9 meV/Å
```

The last point's cell, positions and forces are:

```
  volume of cell :      431.67
      direct lattice vectors                 reciprocal lattice vectors
     6.075033426 -0.034819544 -0.000236671     0.164614051  0.000852978  0.026032624
    -0.055077749  8.980826688  0.054013777     0.000638502  0.110979441  0.061984962
    -1.224301876 -4.397386741  7.885803744     0.000000567 -0.000760128  0.126386371

 POSITION                                       TOTAL-FORCE (eV/Angst)
 -----------------------------------------------------------------------------------
      0.66301      2.21716      5.54049        -0.001284      0.002518     -0.001191
      0.80026     -0.95230      3.15377        -0.000342     -0.001904     -0.001002
      0.43157     -1.50057      7.14565        -0.001069     -0.000611     -0.001199
      3.95003      2.17107      2.42935         0.001331     -0.001438     -0.001236
      3.68761      5.28748      4.90638         0.001428      0.000784      0.000137
      4.37099      5.94679      0.71186        -0.001078      0.000602     -0.001368
      3.64423      5.32498      6.31935         0.000286      0.000604      0.001365
      3.68470      2.67603      7.92412         0.001623      0.001486     -0.000832
      3.61161      0.94435      1.82291         0.000047     -0.000736     -0.001564
      3.43653      0.40291      7.84703         0.000139     -0.003046     -0.003351
      3.60647     -2.39190      4.34635         0.000942     -0.000080      0.000060
      3.98441      1.99663      3.80765        -0.000957     -0.000275      0.002593
      1.11233      7.94106      1.84264        -0.001401     -0.000013      0.000705
      1.68955     -1.31382      6.58682        -0.000522     -0.000919      0.000406
      0.22936      3.32736      6.27426         0.000341     -0.000203      0.001351
      0.42888     -2.74919      7.83803        -0.000268      0.000968     -0.001439
      0.81754      6.75764      3.78110        -0.001204      0.000090     -0.000132
      0.67367      2.52612      4.16640        -0.001629     -0.000723      0.001621
     -0.49248     -0.42966      3.23970         0.001370     -0.000665     -0.000422
     -0.54714     -1.56836      6.14706         0.003213     -0.001932      0.001091
     -0.19828      1.14490      5.77421         0.002504      0.000519     -0.000683
      1.32032      3.90633      0.16063        -0.000788      0.000293     -0.000329
      1.69762     -0.08835      3.79782         0.001256      0.002936      0.001578
      1.96343      1.87223      5.93494        -0.001366      0.001091     -0.001585
      4.85751      4.70603      4.45206         0.000664     -0.001702     -0.000048
      5.00302      5.83494      1.95846         0.000593     -0.001261      0.005212
      5.23312      2.54198      1.93585        -0.000416      0.001240      0.000060
      3.00917      6.12471      0.90209        -0.003229      0.000172      0.000080
      2.56570      4.52813      4.49935        -0.004315     -0.002408     -0.001247
      3.03706      3.15604      2.07939        -0.002028      0.001326      0.000087
      1.74842      4.19001      7.79826         0.000627      0.005672     -0.001279
      5.76855      0.37994      0.59725         0.003793     -0.002295      0.003198
      0.87326      4.47306      2.67521         0.001028      0.000630     -0.000365
      3.67243     -0.05204      5.33647         0.000712     -0.000719     -0.000274
 -----------------------------------------------------------------------------------
    total drift:                                0.002248      0.003556     -0.002982
```

The levels, in eV, are:

```
on the mesh  k = 0.3333 0.0000 0.5000  highest filled -0.3103  lowest empty 4.2325
on the mesh  k = 0.0000 0.5000 0.5000  highest filled -0.3499  lowest empty 3.8465
```

The gap is 3.8465 − (-0.3103) = 4.1568 eV.

Step 4:

```
point 1
DAV:   9    -0.354947498269E+03   -0.10038E-05   -0.34143E-06  2140   0.143E-02
   1 F= -.35494750E+03 E0= -.35494750E+03  d E =-.676877E-23
  in kB      -2.65063    -3.50510     3.72500     0.89328    -0.82197    49.54640
  largest force 1115.1 meV/Å
point 2
DAV:  15    -0.355141744949E+03    0.61544E-07   -0.17875E-06  1840   0.116E-02
   1 F= -.35514174E+03 E0= -.35514174E+03  d E =-.172861-104
  in kB      -5.87798    -5.38826    -5.52692    -0.19923     0.72637    22.01211
  largest force 207.9 meV/Å
point 3
DAV:  13    -0.355144262135E+03   -0.13496E-05   -0.12891E-05  3740   0.240E-02
   1 F= -.35514426E+03 E0= -.35514426E+03  d E =-.143369E-94
  in kB      -3.12804    -2.93355    -2.71181    -0.37489     0.04518    19.56092
  largest force 201.5 meV/Å
point 4
DAV:  13    -0.355158207288E+03   -0.17731E-06   -0.38678E-06  2070   0.150E-02
   1 F= -.35515821E+03 E0= -.35515821E+03  d E =-.601349-102
  in kB      -6.40767    -4.07845    -5.35294     0.12702    -0.34567    19.96380
  largest force 230.1 meV/Å
point 5
DAV:  12    -0.355159629809E+03    0.82945E-06   -0.27674E-06  1810   0.313E-02
   1 F= -.35515963E+03 E0= -.35515963E+03  d E =-.860788-104
  in kB      -6.28154    -5.02710    -5.74562    -0.05447    -0.14733    19.97476
  largest force 93.2 meV/Å
point 6
DAV:  12    -0.355165642298E+03    0.13331E-05   -0.32996E-06  1970   0.287E-02
   1 F= -.35516564E+03 E0= -.35516564E+03  d E =-.211858-103
  in kB      -5.56982    -4.80393    -5.75749     0.20422    -0.18665    19.57169
  largest force 143.0 meV/Å
point 7
DAV:  13    -0.355166389378E+03   -0.10201E-06   -0.28698E-06  1930   0.171E-02
   1 F= -.35516639E+03 E0= -.35516639E+03  d E =-.468032E-94
  in kB      -5.56172    -4.78547    -5.30460     0.45478    -0.36644    18.78003
  largest force 159.9 meV/Å
point 8
DAV:  13    -0.355168434045E+03   -0.36948E-06   -0.11641E-05  2990   0.237E-02
   1 F= -.35516843E+03 E0= -.35516843E+03  d E =-.149053E-90
  in kB      -5.31059    -4.83310    -5.68375     0.10712     0.07141    18.23381
  largest force 285.1 meV/Å
point 9
DAV:  11    -0.355169345301E+03   -0.16260E-05   -0.11088E-05  3440   0.243E-02
   1 F= -.35516935E+03 E0= -.35516935E+03  d E =-.151216E-99
  in kB      -2.19633    -3.41793    -2.92706    -0.09170    -0.11734    19.35000
  largest force 81.7 meV/Å
point 10
DAV:  10    -0.355172479180E+03    0.15914E-05   -0.15436E-05  3530   0.447E-02
   1 F= -.35517248E+03 E0= -.35517248E+03  d E =-.584697E-91
  in kB      -5.05466    -4.49622    -4.79861     0.02566    -0.41472    18.51956
  largest force 76.0 meV/Å
point 11
DAV:  10    -0.355172617279E+03    0.13869E-05   -0.79246E-06  2830   0.327E-02
   1 F= -.35517262E+03 E0= -.35517262E+03  d E =-.373189E-87
  in kB      -3.59557    -3.96404    -3.55350     0.25367     0.06814    18.21324
  largest force 62.9 meV/Å
point 12
DAV:  12    -0.355172298965E+03    0.10230E-05   -0.24107E-06  1940   0.234E-02
   1 F= -.35517230E+03 E0= -.35517230E+03  d E =-.352932E-84
  in kB      -4.41690    -4.86706    -4.69519     0.01506     0.09563    17.38559
  largest force 123.4 meV/Å
point 13
DAV:  10    -0.355173356600E+03    0.61423E-06   -0.86550E-06  2510   0.354E-02
   1 F= -.35517336E+03 E0= -.35517336E+03  d E =-.361390E-84
  in kB      -4.48761    -4.39021    -4.36223    -0.14795    -0.36816    17.75910
  largest force 68.5 meV/Å
point 14
DAV:  10    -0.355173664344E+03    0.46893E-06   -0.18651E-06  1850   0.200E-02
   1 F= -.35517366E+03 E0= -.35517366E+03  d E =-.280891E-84
  in kB      -4.17843    -4.06498    -3.92156     0.14464    -0.18159    17.85643
  largest force 27.8 meV/Å
point 15
DAV:   9    -0.355173888782E+03   -0.25631E-06   -0.90487E-06  2560   0.209E-02
   1 F= -.35517389E+03 E0= -.35517389E+03  d E =-.974253E-85
  in kB      -3.70341    -4.03858    -3.73982     0.18361    -0.17763    17.88681
  largest force 43.4 meV/Å
point 16
DAV:   9    -0.355173838371E+03    0.52078E-06   -0.94078E-06  2340   0.225E-02
   1 F= -.35517384E+03 E0= -.35517384E+03  d E =-.461894E-83
  in kB      -4.29401    -4.29102    -4.25413     0.11134    -0.16470    17.82409
  largest force 28.8 meV/Å
point 17
DAV:   9    -0.355173817556E+03    0.30251E-06   -0.12150E-05  2690   0.278E-02
   1 F= -.35517382E+03 E0= -.35517382E+03  d E =-.256785E-79
  in kB      -4.77989    -4.57891    -4.60847     0.03858    -0.26383    17.75291
  largest force 49.6 meV/Å
point 18
DAV:   9    -0.355173815890E+03   -0.11020E-05   -0.11448E-05  2830   0.311E-02
   1 F= -.35517382E+03 E0= -.35517382E+03  d E =-.530969E-81
  in kB      -4.34150    -4.33317    -4.12604     0.03520    -0.33214    17.79920
  largest force 29.9 meV/Å
```

The last point's cell, positions and forces are:

```
  volume of cell :      434.07
      direct lattice vectors                 reciprocal lattice vectors
     5.942867017 -0.077807973 -0.000635057     0.168293681  0.001607630  0.034453988
    -0.119288207  9.144350414  0.155997145     0.001425007  0.108348723  0.060201747
    -1.578379536 -4.376463533  7.913946992    -0.000014584 -0.002135606  0.125175286

 POSITION                                       TOTAL-FORCE (eV/Angst)
 -----------------------------------------------------------------------------------
      0.49822      2.27807      5.51364         0.000987     -0.006856      0.007411
      0.64798     -0.94109      3.15095         0.001566      0.002523      0.004083
      0.12495     -1.51320      7.20046        -0.005388      0.001340      0.009170
      3.59309      2.19559      2.53781         0.000996      0.003330      0.003794
      3.34386      5.42654      5.03224         0.005711     -0.004390     -0.008835
      4.10549      6.11173      0.79429         0.000917     -0.001207     -0.005859
      3.30934      5.38972      6.43972         0.005088      0.001133      0.013125
      4.66604      7.31642      0.29538        -0.014029     -0.024465      0.009982
      3.29179      0.97173      1.92046        -0.001680      0.001055      0.004134
      3.07171      0.66677      7.97794        -0.005885      0.020070      0.015378
      3.33445     -2.39307      4.43978         0.002177      0.016150      0.000951
      3.70126      2.00194      3.90737        -0.001814     -0.000346     -0.003651
      1.08341     -0.92849      1.80414        -0.003999     -0.002819      0.009923
      1.47989     -1.29866      6.97255         0.000592      0.007416      0.002817
      0.00237      3.37257      6.21800         0.000731     -0.003153     -0.001581
     -0.02842     -2.79437      7.81795        -0.004153     -0.010813      0.010150
      0.57524      6.89539      3.78698         0.004215      0.004168     -0.003842
      0.49388      2.56893      4.13288         0.001564     -0.000330     -0.003808
     -0.64396     -0.41496      3.21059         0.004106     -0.000875      0.004783
     -0.57315     -1.54366      5.99103        -0.011672      0.013046     -0.009438
     -0.31323      1.16359      5.76094         0.006055      0.011716     -0.000705
      1.12368      3.81502      0.12154         0.013145     -0.015833     -0.016354
      1.51037     -0.12916      3.91040        -0.005918     -0.004832     -0.011802
      1.80670      1.98786      5.91303        -0.006501     -0.005843     -0.003847
      4.50952      4.84775      4.54480         0.010646     -0.003578      0.004313
      4.49540      5.95659      2.13151        -0.000372     -0.000905     -0.018275
      4.84328      2.63719      1.99715        -0.003245      0.005891      0.003787
      2.72361      6.17262      0.72292         0.018526      0.002488     -0.002658
      2.21893      4.69333      4.57487        -0.013795      0.000422     -0.010709
      2.63484      3.15125      2.23365         0.003568     -0.001175     -0.000651
      1.16792      4.36744      7.94796        -0.005004     -0.004876      0.002071
      5.46549      0.52647      0.74446         0.005974      0.006217     -0.006070
      0.55570      4.60125      2.73687        -0.002882     -0.004820     -0.000609
      3.40971     -0.04373      5.49318        -0.000225      0.000152      0.002824
 -----------------------------------------------------------------------------------
    total drift:                               -0.010184     -0.014156      0.007945
```

The levels, in eV, are:

```
on the mesh  k = 0.3333 0.0000 0.5000  highest filled -0.2933  lowest empty 4.1417
on the mesh  k = 0.0000 0.0000 0.5000  highest filled -0.3231  lowest empty 3.7470
```

The gap is 3.7470 − (-0.2933) = 4.0403 eV.

The table follows the longest of each kind of bond that the unstrained crystal has, which are the contacts within 1.2 times an atom's nearest distance and under 1 Å longer than the sum of the covalent radii, or else under 1.1 times that sum, counting only a cation's distances to anions. Together, the steps are:

| strain (%) | stress (GPa) | energy (meV/atom) | volume (Å³/atom) | space group | gap on the mesh (eV) | longest Ag–F (Å) | longest B–F (Å) | longest Pb–F (Å) |
| --- | --- | --- | --- | --- | --- | --- | --- | --- |
| 0.00 | 0.009 | 0.00 | 12.584 | P21 | 4.399 | 2.814 | 1.422 | 2.740 |
| 5.33 | 0.890 | 1.88 | 12.604 | P1 | 4.354 | 2.916 | 1.421 | 2.843 |
| 10.64 | 1.588 | 7.07 | 12.640 | P1 | 4.269 | 3.173 | 1.423 | 3.031 |
| 15.90 | 1.888 | 14.49 | 12.696 | P1 | 4.157 | 3.501 | 1.428 | 3.230 |
| 20.82 | 1.780 | 22.25 | 12.767 | P1 | 4.040 | 3.935 | 1.432 | 3.350 |

In the relaxed steps the other five stresses stay within 0.018 GPa of the unstrained cell's. The first step's rise in stress over its strain is 16.5 GPa, where the elastic tensor, calculated separately, gives 16.8 for a very small one. The work of a step is the mean of stress times volume at its two ends, times its logarithmic strain, summed over the components. Up to step 3 that comes to 14.4 meV per atom, against a rise in energy of 14.5.

The highest stress is 1.89 GPa, at step 3, so the peak lies at a strain between 10.6 and 20.8%. If the curve bends downwards, no step rises by more than the one before it, so the peak is at most 2 × 1.588 − 0.890 = 2.29 GPa. The strength is then 1.89 to 2.29 GPa. At step 4 the bond that has stretched most in proportion, which need not be the longest, is Ag–F, from 2.51 Å at rest to 3.93. By the last relaxed step a new bond has formed, Ag–F, from 3.64 Å at rest to 2.67, so the structure is rearranging and not only stretching. A contact that was no bond at rest counts as a new one once it comes from beyond 1.25 to within 1.15 times its atom's nearest distance at rest, or from beyond 1.5 to within 1.2, if it is then under 1 Å longer than the sum of the covalent radii.

### All the loads

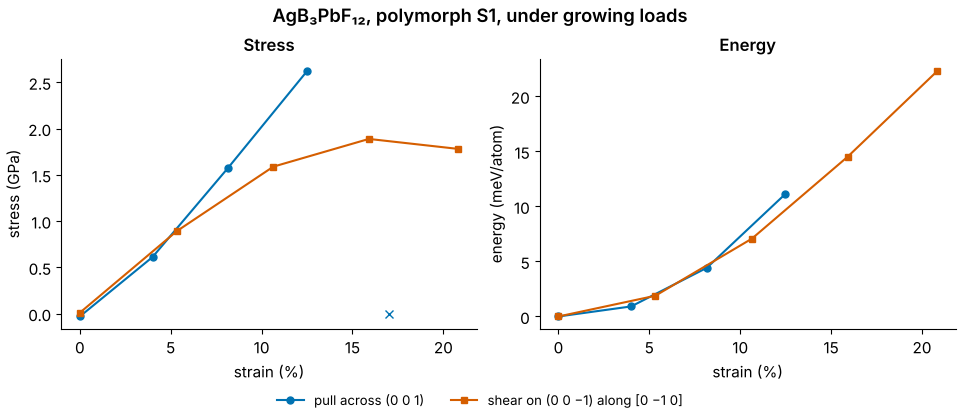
The stress (left) and the energy (right) of polymorph S1 along each load, with the other strains and the atoms relaxed at every step. A curve's peak, which lies near its highest point, is its ideal strength. A curve that ends without a peak gives only a lower bound on its strength. A cross at zero stress marks the strain of a further step, which isn't drawn since its atoms didn't settle.

In the pull across (0 0 1), the atoms were still moving when the last step stopped, with a force of 219 meV/Å. In the shear on (0 0 −1) along [0 −1 0], step 4 stopped short of the limits, with a force of 30 meV/Å. These strengths are for a perfect crystal at 0 K, with its symmetry kept, and along these loads alone. The weakest direction may be another, and vibrations and flaws would lower them all. Their ranges come from the steps' size alone, and leave out the k-mesh and the functional's error.

## Vibrations at the zone centre, in DFT: polymorph S1 of AgB3PbF12

### The relaxed cell

Frequencies are curvatures of the energy at its minimum, and a low one moves a lot with a small error in the structure. So the cell and the atoms were relaxed again with the settings that give the forces: r²SCAN+rVV10 in our DFT code, with projector-augmented waves up to 500 eV and a mesh of 4×3×3 k-points through Γ. All the runs here are without spin polarisation or spin–orbit coupling. Our DFT code's steps follow, between which the energy can also shift slightly as the basis follows the cell. The aim was forces under 0.004 eV/Å and stresses under 0.01 GPa.

| Step | Energy above the lowest (meV/atom) | Largest force component (eV/Å) | Pressure (GPa) |
| --- | --- | --- | --- |
| 1 | 0.043 | 0.0628 | -0.149 |
| 2 | 0.020 | 0.0318 | -0.043 |
| 3 | 0.017 | 0.0081 | 0.015 |
| 4 | 0.017 | 0.0057 | 0.015 |
| 5 | 0.016 | 0.0098 | 0.006 |
| 6 | 0.012 | 0.0066 | 0.003 |
| 7 | 0.010 | 0.0144 | -0.009 |
| 8 | 0.010 | 0.0065 | -0.004 |
| 9 | 0.006 | 0.0040 | 0.005 |
| 10 | 0.005 | 0.0052 | 0.001 |
| 11 | 0.004 | 0.0043 | -0.007 |
| 12 | 0.001 | 0.0033 | 0.003 |
| 13 | 0.000 | 0.0033 | 0.003 |

The volume went from 12.585 to 12.587 Å³ per atom. The total energy at rest is -1747.9374 eV per atom, which compares only with runs of the same build and settings. The space group is P2_1 and the point group 2. The gap on this mesh is 4.40 eV. The primitive cell that it returned, averaged over that symmetry, has these vectors, as rows in Å. They fix the Cartesian axes x, y and z of every tensor below:

```
 0.0000  -6.1318   0.0000
-8.8719   0.0000   0.0084
 4.4138   0.0000  -7.8709
```

The conventional cell, to whose axes a, b and c the modes' labels refer, is:

```
 8.8719   0.0000  -0.0084
 0.0000   6.1318   0.0000
-4.4138   0.0000   7.8709
```

| Atom | Fractional coordinates in the primitive cell |
| --- | --- |
| B1 | 0.73240 0.10295 0.39278 |
| B2 | 0.74877 0.29312 0.90191 |
| B3 | 0.74440 0.61138 0.70928 |
| B4 | 0.23240 0.89705 0.60722 |
| B5 | 0.24877 0.70688 0.09809 |
| B6 | 0.24440 0.38862 0.29072 |
| F1 | 0.30134 0.79162 0.00414 |
| F2 | 0.20739 0.20814 0.21004 |
| F3 | 0.22046 0.99232 0.78728 |
| F4 | 0.24535 0.45667 0.46676 |
| F5 | 0.24422 0.52877 0.98793 |
| F6 | 0.23510 0.01254 0.54356 |
| F7 | 0.80134 0.20838 0.99586 |
| F8 | 0.94907 0.58604 0.76423 |
| F9 | 0.72046 0.00768 0.21272 |
| F10 | 0.70739 0.79186 0.78996 |
| F11 | 0.74422 0.47123 0.01207 |
| F12 | 0.73510 0.98746 0.45644 |
| F13 | 0.54372 0.23473 0.82674 |
| F14 | 0.58141 0.53347 0.75561 |
| F15 | 0.54666 0.20724 0.45053 |
| F16 | 0.74535 0.54333 0.53324 |
| F17 | 0.90648 0.25179 0.77679 |
| F18 | 0.92050 0.20344 0.44156 |
| F19 | 0.40648 0.74821 0.22321 |
| F20 | 0.44907 0.41396 0.23577 |
| F21 | 0.42050 0.79656 0.55844 |
| F22 | 0.08141 0.46653 0.24439 |
| F23 | 0.04372 0.76527 0.17326 |
| F24 | 0.04666 0.79276 0.54947 |
| Ag1 | 0.99095 0.95192 -0.00512 |
| Ag2 | 0.49095 0.04808 1.00512 |
| Pb1 | 0.74108 0.66462 0.33214 |
| Pb2 | 0.24108 0.33538 0.66786 |

### Displaced cells and force constants

Each atom that symmetry doesn't relate to an earlier one was moved by 0.015 Å, in as many directions as its site's symmetry needs, and in both senses unless symmetry turns one into the other. That takes 102 cells, where there would be 204 without symmetry. Our DFT code returned these energies in eV (at zero smearing) and forces along x, y and z in eV/Å, with the shifts in Å:

```
at rest; energy -59429.872902
B1 0.00328 -0.00183 -0.00248
B2 0.00181 -0.00032 0.00030
B3 -0.00068 0.00053 -0.00032
B4 -0.00328 -0.00183 0.00248
B5 -0.00181 -0.00032 -0.00030
B6 0.00068 0.00053 0.00032
F1 0.00064 0.00036 -0.00082
F2 -0.00039 0.00006 -0.00028
F3 0.00023 0.00010 -0.00103
F4 -0.00008 -0.00053 0.00014
F5 0.00051 0.00044 -0.00087
F6 0.00161 0.00051 -0.00072
F7 -0.00064 0.00036 0.00082
F8 -0.00009 -0.00004 -0.00011
F9 -0.00023 0.00010 0.00103
F10 0.00039 0.00006 0.00028
F11 -0.00051 0.00044 0.00087
F12 -0.00161 0.00051 0.00072
F13 -0.00038 0.00016 -0.00057
F14 -0.00010 -0.00027 -0.00063
F15 -0.00052 0.00049 0.00043
F16 0.00008 -0.00053 -0.00014
F17 0.00023 0.00094 -0.00108
F18 -0.00044 0.00074 0.00074
F19 -0.00023 0.00094 0.00108
F20 0.00009 -0.00004 0.00011
F21 0.00044 0.00074 -0.00074
F22 0.00010 -0.00027 0.00063
F23 0.00038 0.00016 0.00057
F24 0.00052 0.00049 -0.00043
Ag1 -0.00003 -0.00057 0.00018
Ag2 0.00003 -0.00057 -0.00018
Pb1 0.00095 -0.00079 -0.00143
Pb2 -0.00095 -0.00079 0.00143

B1 moved by 0.00000 -0.01500 0.00000; energy -59429.868751
B1 0.02490 0.55575 0.00951
B2 0.00226 0.00550 -0.00070
B3 -0.00034 0.00645 -0.00233
B4 -0.00335 -0.00352 0.00244
B5 -0.00156 -0.00893 -0.00081
B6 -0.00007 -0.00957 -0.00116
F1 0.00072 0.00175 -0.00066
F2 0.00060 0.00593 -0.00117
F3 0.00030 0.00061 -0.00103
F4 -0.00068 0.00503 0.00070
F5 0.00028 0.00116 -0.00119
F6 0.00188 0.00497 -0.00061
F7 -0.00126 -0.00068 0.00115
F8 -0.00008 0.00071 0.00099
F9 -0.00119 -0.06563 -0.00800
F10 0.00023 -0.00028 0.00080
F11 -0.00031 -0.00043 0.00121
F12 -0.00204 -0.06256 0.00106
F13 -0.00072 -0.00048 -0.00196
F14 -0.00153 -0.00044 -0.00269
F15 0.07438 -0.17601 0.03992
F16 0.00066 -0.00342 0.00076
F17 0.00051 0.00108 0.00208
F18 -0.09574 -0.21351 -0.04387
F19 0.00122 0.00322 0.00287
F20 -0.00055 0.00189 0.00048
F21 -0.00002 0.00078 -0.00074
F22 0.00030 0.00111 0.00082
F23 -0.00109 0.00330 -0.00181
F24 0.00098 0.00063 -0.00037
Ag1 0.00054 0.00008 0.00391
Ag2 0.00093 -0.00088 -0.00369
Pb1 0.00130 0.00319 -0.00089
Pb2 -0.00145 -0.05682 0.00496

B1 moved by 0.00000 0.01500 0.00000; energy -59429.868706
B1 0.01179 -0.55744 0.00396
B2 0.00137 -0.00614 0.00131
B3 -0.00106 -0.00539 0.00166
B4 -0.00301 -0.00014 0.00244
B5 -0.00201 0.00827 0.00029
B6 0.00129 0.01061 0.00175
F1 0.00057 -0.00102 -0.00100
F2 -0.00129 -0.00578 0.00057
F3 0.00013 -0.00040 -0.00098
F4 0.00049 -0.00608 -0.00040
F5 0.00071 -0.00027 -0.00059
F6 0.00122 -0.00396 -0.00071
F7 -0.00003 0.00140 0.00048
F8 -0.00010 -0.00080 -0.00121
F9 0.00030 0.06559 0.00736
F10 0.00057 0.00040 -0.00022
F11 -0.00070 0.00132 0.00055
F12 -0.00428 0.06362 0.00136
F13 -0.00002 0.00080 0.00081
F14 0.00133 -0.00010 0.00143
F15 -0.08793 0.19561 -0.04767
F16 -0.00045 0.00236 -0.00103
F17 -0.00005 0.00079 -0.00424
F18 0.08115 0.19460 0.03739
F19 -0.00171 -0.00133 -0.00073
F20 0.00076 -0.00192 -0.00027
F21 0.00086 0.00075 -0.00075
F22 -0.00006 -0.00168 0.00044
F23 0.00181 -0.00300 0.00292
F24 0.00002 0.00031 -0.00050
Ag1 -0.00058 -0.00113 -0.00355
Ag2 -0.00085 -0.00033 0.00333
Pb1 0.00039 -0.00476 -0.00205
Pb2 -0.00061 0.05525 -0.00215

B1 moved by -0.01500 0.00000 0.00001; energy -59429.868761
B1 0.54446 0.00525 0.00865
B2 -0.00054 0.00084 -0.00087
B3 -0.01313 -0.00002 -0.00586
B4 -0.00106 -0.00166 0.01057
B5 -0.00338 0.00027 -0.01600
B6 -0.01483 0.00077 0.00881
F1 -0.00204 -0.00024 0.00274
F2 0.00353 0.00156 -0.00445
F3 0.00006 -0.00001 -0.00615
F4 0.00430 -0.00065 -0.00269
F5 0.00532 0.00044 0.00957
F6 -0.00603 0.00037 -0.00288
F7 0.00038 0.00002 0.00010
F8 0.00359 -0.00129 0.00213
F9 -0.06624 -0.00021 -0.00395
F10 0.00564 -0.00047 0.00220
F11 0.00150 0.00036 0.00679
F12 -0.21261 0.00227 0.07471
F13 -0.00273 0.00241 -0.00056
F14 0.00452 0.00205 0.00191
F15 -0.11300 0.07648 -0.02644
F16 0.01001 -0.00061 -0.00322
F17 -0.00442 -0.00410 0.00061
F18 -0.11945 -0.08610 -0.02527
F19 0.00065 0.00595 0.00780
F20 0.00726 0.00464 -0.00097
F21 0.00240 0.00427 -0.00310
F22 0.00746 -0.00639 -0.00030
F23 0.00038 -0.00433 0.00634
F24 0.00267 -0.00318 -0.00287
Ag1 0.00193 -0.00052 0.00270
Ag2 0.00090 -0.00087 0.00479
Pb1 -0.05344 0.00051 -0.01679
Pb2 0.00595 0.00216 -0.02804

B1 moved by 0.01500 0.00000 -0.00001; energy -59429.868724
B1 -0.56501 -0.00780 0.00634
B2 0.00417 -0.00149 0.00152
B3 0.01176 0.00107 0.00497
B4 -0.00551 -0.00200 -0.00571
B5 -0.00029 -0.00091 0.01554
B6 0.01629 0.00032 -0.00820
F1 0.00337 0.00097 -0.00440
F2 -0.00438 -0.00143 0.00388
F3 0.00039 0.00021 0.00415
F4 -0.00453 -0.00041 0.00300
F5 -0.00434 0.00044 -0.01141
F6 0.00928 0.00065 0.00147
F7 -0.00168 0.00070 0.00152
F8 -0.00379 0.00125 -0.00231
F9 0.06582 0.00026 0.00331
F10 -0.00482 0.00060 -0.00157
F11 -0.00254 0.00053 -0.00507
F12 0.23912 -0.00166 -0.08571
F13 0.00200 -0.00211 -0.00060
F14 -0.00476 -0.00264 -0.00313
F15 0.11051 -0.06992 0.02482
F16 -0.00979 -0.00044 0.00311
F17 0.00492 0.00601 -0.00279
F18 0.11699 0.08146 0.02443
F19 -0.00109 -0.00414 -0.00571
F20 -0.00710 -0.00477 0.00118
F21 -0.00152 -0.00280 0.00164
F22 -0.00728 0.00588 0.00155
F23 0.00039 0.00468 -0.00525
F24 -0.00163 0.00418 0.00202
Ag1 -0.00194 -0.00055 -0.00243
Ag2 -0.00076 -0.00030 -0.00520
Pb1 0.05559 -0.00210 0.01394
Pb2 -0.00782 -0.00375 0.03111

B1 moved by 0.00734 0.00000 -0.01308; energy -59429.869157
B1 -0.27916 -0.00323 0.41931
B2 0.01233 0.00030 -0.01773
B3 -0.00858 -0.00025 -0.00796
B4 0.00273 -0.00192 -0.01043
B5 -0.01359 0.00064 0.00527
B6 0.01261 0.00055 0.00711
F1 0.00852 0.00179 -0.00227
F2 -0.00824 -0.00051 -0.00652
F3 -0.00204 -0.00002 0.00844
F4 0.00006 -0.00086 -0.00332
F5 0.00353 0.00026 0.00019
F6 0.00041 0.00046 0.00242
F7 -0.01187 0.00060 0.00733
F8 0.00261 -0.00029 0.00221
F9 0.01930 -0.00797 -0.16591
F10 0.00484 0.00046 0.00747
F11 -0.00120 0.00034 -0.00045
F12 0.16696 -0.00072 -0.12464
F13 -0.00223 -0.00012 0.00542
F14 0.00296 0.00059 0.00087
F15 0.02744 0.00796 -0.05888
F16 -0.00168 -0.00045 0.00463
F17 -0.00004 0.00135 0.00698
F18 0.03228 0.00009 -0.05775
F19 0.00363 -0.00253 -0.00459
F20 -0.00593 -0.00309 -0.00188
F21 -0.00212 -0.00128 0.00156
F22 -0.00499 0.00412 -0.00048
F23 0.00591 -0.00052 -0.00317
F24 -0.00217 0.00263 0.00187
Ag1 0.00405 0.01141 -0.01787
Ag2 0.01170 -0.00913 -0.01570
Pb1 0.03387 -0.00094 0.01927
Pb2 -0.01188 0.00026 -0.00077

B1 moved by -0.00734 0.00000 0.01308; energy -59429.869016
B1 0.26029 -0.00176 -0.44493
B2 -0.00879 -0.00090 0.01817
B3 0.00729 0.00131 0.00741
B4 -0.00927 -0.00175 0.01544
B5 0.01001 -0.00128 -0.00589
B6 -0.01124 0.00052 -0.00661
F1 -0.00727 -0.00107 0.00065
F2 0.00748 0.00064 0.00603
F3 0.00249 0.00023 -0.01053
F4 -0.00027 -0.00020 0.00363
F5 -0.00253 0.00063 -0.00198
F6 0.00284 0.00055 -0.00387
F7 0.01060 0.00012 -0.00570
F8 -0.00281 0.00021 -0.00245
F9 -0.01789 0.00944 0.19139
F10 -0.00410 -0.00032 -0.00693
F11 0.00024 0.00054 0.00226
F12 -0.15021 0.00149 0.12047
F13 0.00151 0.00039 -0.00651
F14 -0.00317 -0.00114 -0.00216
F15 -0.02673 -0.00942 0.06103
F16 0.00181 -0.00061 -0.00492
F17 0.00055 0.00059 -0.00905
F18 -0.03122 0.00413 0.06034
F19 -0.00409 0.00440 0.00676
F20 0.00612 0.00300 0.00212
F21 0.00298 0.00278 -0.00307
F22 0.00519 -0.00467 0.00176
F23 -0.00517 0.00085 0.00432
F24 0.00319 -0.00166 -0.00275
Ag1 -0.00407 -0.01258 0.01832
Ag2 -0.01163 0.00805 0.01542
Pb1 -0.03198 -0.00064 -0.02218
Pb2 0.00986 -0.00188 0.00399

B2 moved by 0.00000 -0.01500 0.00000; energy -59429.868901
B1 0.00445 0.00398 -0.00112
B2 0.01687 0.53129 -0.03470
B3 -0.00120 0.00635 -0.00051
B4 -0.00386 -0.01043 0.00110
B5 -0.00122 -0.00222 0.00025
B6 0.00099 -0.00877 0.00029
F1 0.00075 0.00094 -0.00092
F2 -0.00029 0.00219 -0.00061
F3 0.00085 0.00638 -0.00038
F4 -0.00049 0.00031 0.00052
F5 -0.00016 0.00489 -0.00092
F6 0.00111 0.00506 -0.00005
F7 0.02411 -0.07601 -0.01820
F8 0.00153 -0.00007 -0.00119
F9 -0.00075 -0.00064 0.00113
F10 0.00020 -0.00138 -0.00001
F11 0.00341 -0.06277 0.00441
F12 -0.00298 -0.00178 0.00019
F13 -0.02326 -0.19893 -0.06537
F14 -0.00184 -0.00133 0.00103
F15 -0.00126 0.00068 0.00076
F16 0.00023 -0.00140 0.00003
F17 -0.01423 -0.15989 0.10965
F18 0.00042 0.00119 -0.00170
F19 -0.00030 0.00094 0.00130
F20 0.00121 0.00283 -0.00289
F21 0.00078 0.00217 -0.00021
F22 -0.00075 0.00278 0.00284
F23 -0.00025 0.00053 0.00007
F24 0.00061 0.00190 -0.00032
Ag1 0.00387 -0.00218 -0.00009
Ag2 -0.01030 0.00129 0.00655
Pb1 0.00092 0.00323 -0.00061
Pb2 0.00083 -0.05113 -0.00031

B2 moved by 0.00000 0.01500 0.00000; energy -59429.868813
B1 0.00211 -0.00766 -0.00381
B2 -0.01683 -0.54771 0.00550
B3 -0.00016 -0.00529 -0.00013
B4 -0.00267 0.00677 0.00396
B5 -0.00258 0.00158 -0.00101
B6 0.00043 0.00984 0.00027
F1 0.00057 -0.00021 -0.00071
F2 -0.00052 -0.00208 0.00006
F3 -0.00045 -0.00616 -0.00172
F4 0.00031 -0.00137 -0.00022
F5 0.00133 -0.00400 -0.00077
F6 0.00212 -0.00404 -0.00138
F7 -0.02586 0.07745 0.02053
F8 -0.00170 -0.00003 0.00097
F9 0.00031 0.00086 0.00090
F10 0.00060 0.00151 0.00058
F11 -0.00190 0.06372 -0.00051
F12 -0.00025 0.00280 0.00122
F13 0.02646 0.22467 0.07756
F14 0.00164 0.00081 -0.00229
F15 0.00023 0.00032 0.00010
F16 -0.00004 0.00034 -0.00031
F17 0.01219 0.15127 -0.09856
F18 -0.00130 0.00030 0.00320
F19 -0.00015 0.00098 0.00090
F20 -0.00105 -0.00289 0.00315
F21 0.00008 -0.00065 -0.00130
F22 0.00095 -0.00334 -0.00154
F23 0.00102 -0.00026 0.00111
F24 0.00040 -0.00095 -0.00057
Ag1 -0.00397 0.00112 0.00044
Ag2 0.01040 -0.00252 -0.00694
Pb1 0.00101 -0.00481 -0.00205
Pb2 -0.00271 0.04964 0.00335

B2 moved by -0.01500 0.00000 0.00001; energy -59429.868962
B1 0.00095 -0.00139 0.00828
B2 0.52335 0.01897 0.04026
B3 -0.02258 -0.00146 -0.00011
B4 -0.00487 -0.00206 -0.01190
B5 -0.01527 -0.00101 0.00035
B6 0.01109 0.00136 0.00797
F1 0.00957 0.00095 -0.00329
F2 -0.00555 -0.00118 -0.00647
F3 -0.00017 -0.00063 0.00911
F4 -0.00072 -0.00060 -0.00288
F5 0.00340 0.00094 -0.00125
F6 -0.00108 0.00137 0.00112
F7 -0.15126 0.03572 0.06410
F8 0.00549 0.00083 -0.00161
F9 0.00374 -0.00017 -0.00670
F10 0.01213 -0.00034 0.00696
F11 -0.20377 0.00337 -0.08963
F12 0.00342 0.00008 0.00000
F13 -0.07578 -0.02140 -0.00901
F14 0.00787 -0.00020 -0.00476
F15 -0.00081 0.00148 -0.00273
F16 -0.00050 -0.00015 0.00120
F17 -0.06582 -0.01784 0.01773
F18 -0.00016 0.00017 -0.00236
F19 0.00230 -0.00089 0.00230
F20 -0.00606 -0.00112 -0.00222
F21 0.00221 -0.00300 0.00430
F22 -0.00647 0.00207 -0.00057
F23 0.00497 0.00228 0.00116
F24 0.00240 0.00518 0.00506
Ag1 -0.01894 0.00476 0.00059
Ag2 -0.01938 -0.01768 0.00321
Pb1 0.00196 -0.00199 -0.03907
Pb2 0.00438 -0.00644 0.01086

B2 moved by 0.01500 0.00000 -0.00001; energy -59429.869008
B1 0.00563 -0.00228 -0.01335
B2 -0.52140 -0.01430 -0.00868
B3 0.02110 0.00246 -0.00035
B4 -0.00179 -0.00161 0.01690
B5 0.01169 0.00036 -0.00101
B6 -0.00974 -0.00032 -0.00737
F1 -0.00832 -0.00023 0.00168
F2 0.00478 0.00130 0.00593
F3 0.00066 0.00085 -0.01121
F4 0.00052 -0.00046 0.00319
F5 -0.00242 -0.00004 -0.00052
F6 0.00434 -0.00036 -0.00254
F7 0.16727 -0.04036 -0.07467
F8 -0.00564 -0.00086 0.00133
F9 -0.00419 0.00039 0.00881
F10 -0.01135 0.00049 -0.00642
F11 0.18674 -0.00209 0.07618
F12 -0.00663 0.00093 0.00147
F13 0.07430 0.01962 0.00659
F14 -0.00800 -0.00040 0.00340
F15 -0.00023 -0.00051 0.00362
F16 0.00072 -0.00091 -0.00156
F17 0.06700 0.02126 -0.02200
F18 -0.00073 0.00133 0.00388
F19 -0.00277 0.00278 -0.00011
F20 0.00625 0.00104 0.00244
F21 -0.00132 0.00449 -0.00580
F22 0.00667 -0.00260 0.00185
F23 -0.00423 -0.00197 0.00001
F24 -0.00135 -0.00419 -0.00594
Ag1 0.01888 -0.00589 -0.00029
Ag2 0.01956 0.01671 -0.00365
Pb1 -0.00008 0.00043 0.03624
Pb2 -0.00593 0.00495 -0.00805

B2 moved by 0.00734 0.00000 -0.01308; energy -59429.868983
B1 0.00338 -0.00292 -0.02624
B2 -0.24280 -0.01719 0.46578
B3 0.02000 0.00189 -0.00302
B4 -0.01630 -0.00125 0.00737
B5 0.00542 -0.00053 0.00446
B6 0.00364 0.00106 -0.01640
F1 -0.00383 0.00013 -0.00102
F2 0.00016 0.00102 0.00501
F3 0.00592 0.00098 -0.00904
F4 -0.00583 -0.00066 0.01278
F5 -0.00406 0.00007 -0.00780
F6 0.00888 -0.00076 -0.00021
F7 0.13708 -0.04223 -0.13415
F8 -0.00787 0.00193 -0.00088
F9 -0.00307 0.00030 0.01408
F10 -0.00950 0.00009 -0.00570
F11 0.00335 0.00178 -0.07658
F12 0.00154 0.00095 0.00824
F13 0.02909 -0.05268 -0.08645
F14 -0.01038 -0.00476 -0.00041
F15 0.00005 -0.00290 0.00838
F16 -0.00334 -0.00062 0.00350
F17 0.04340 0.08768 -0.15388
F18 -0.00067 0.00291 0.00859
F19 -0.00015 -0.00028 0.00049
F20 0.00085 -0.00438 0.00545
F21 0.00293 -0.00063 -0.00036
F22 0.00120 0.00210 0.00569
F23 -0.00045 0.00175 0.00022
F24 0.00308 0.00200 0.00039
Ag1 0.01571 -0.00591 0.00228
Ag2 0.01452 0.01598 0.00347
Pb1 -0.01335 -0.00013 -0.01801
Pb2 0.02142 0.01522 -0.01603

B2 moved by -0.00734 0.00000 0.01308; energy -59429.869015
B1 0.00321 -0.00073 0.02141
B2 0.22491 0.03448 -0.46544
B3 -0.02149 -0.00086 0.00239
B4 0.00969 -0.00243 -0.00244
B5 -0.00897 -0.00010 -0.00505
B6 -0.00221 0.00002 0.01698
F1 0.00507 0.00060 -0.00060
F2 -0.00097 -0.00090 -0.00558
F3 -0.00545 -0.00076 0.00699
F4 0.00562 -0.00040 -0.01245
F5 0.00504 0.00082 0.00605
F6 -0.00565 0.00178 -0.00119
F7 -0.11838 0.03702 0.12426
F8 0.00773 -0.00199 0.00067
F9 0.00262 -0.00008 -0.01208
F10 0.01034 0.00005 0.00628
F11 -0.00269 -0.00113 0.07993
F12 -0.00478 0.00006 -0.00686
F13 -0.02908 0.05360 0.08496
F14 0.01025 0.00419 -0.00086
F15 -0.00108 0.00385 -0.00753
F16 0.00354 -0.00043 -0.00379
F17 -0.04397 -0.09827 0.16211
F18 -0.00021 -0.00140 -0.00713
F19 -0.00031 0.00215 0.00166
F20 -0.00068 0.00423 -0.00520
F21 -0.00204 0.00212 -0.00111
F22 -0.00098 -0.00261 -0.00439
F23 0.00118 -0.00144 0.00090
F24 -0.00203 -0.00101 -0.00125
Ag1 -0.01578 0.00480 -0.00191
Ag2 -0.01437 -0.01704 -0.00375
Pb1 0.01511 -0.00143 0.01527
Pb2 -0.02316 -0.01676 0.01875

B3 moved by 0.00000 -0.01500 0.00000; energy -59429.868878
B1 0.00273 0.00409 -0.00367
B2 -0.00013 0.00551 0.00077
B3 0.01436 0.53837 0.00680
B4 -0.00356 -0.01192 0.00233
B5 -0.00261 -0.00962 -0.00141
B6 0.00044 -0.00110 0.00142
F1 0.00031 0.00672 -0.00158
F2 -0.00025 0.00063 -0.00038
F3 0.00065 0.00183 -0.00098
F4 -0.00019 0.00332 -0.00083
F5 -0.00008 0.00522 -0.00019
F6 0.00062 0.00137 -0.00092
F7 -0.00068 -0.00036 0.00074
F8 0.05343 -0.20923 -0.05600
F9 -0.00012 -0.00116 0.00118
F10 0.02344 -0.07123 0.00866
F11 0.00022 -0.00215 -0.00057
F12 -0.00140 -0.00040 0.00087
F13 0.00125 0.00083 -0.00065
F14 -0.08884 -0.15970 0.04302
F15 0.00182 0.00125 0.00171
F16 0.00017 -0.06327 -0.00017
F17 -0.00111 0.00038 -0.00128
F18 -0.00212 -0.00027 0.00023
F19 -0.00014 0.00225 0.00138
F20 0.00026 0.00042 -0.00065
F21 -0.00227 0.00461 -0.00039
F22 -0.00008 -0.00037 0.00064
F23 0.00007 0.00211 0.00168
F24 0.00362 0.00309 -0.00123
Ag1 -0.00848 0.00078 -0.00578
Ag2 0.00239 -0.00206 0.00225
Pb1 0.00121 0.00328 -0.00135
Pb2 0.00509 -0.05323 0.00433

B3 moved by 0.00000 0.01500 0.00000; energy -59429.868959
B1 0.00382 -0.00776 -0.00128
B2 0.00379 -0.00614 -0.00018
B3 -0.04169 -0.52418 0.00999
B4 -0.00311 0.00826 0.00262
B5 -0.00093 0.00899 0.00073
B6 0.00089 0.00215 -0.00059
F1 0.00096 -0.00603 0.00002
F2 -0.00055 -0.00050 -0.00021
F3 -0.00018 -0.00161 -0.00105
F4 -0.00001 -0.00437 0.00096
F5 0.00110 -0.00433 -0.00157
F6 0.00263 -0.00035 -0.00052
F7 -0.00062 0.00107 0.00089
F8 -0.04352 0.18493 0.04672
F9 -0.00033 0.00137 0.00086
F10 -0.02085 0.07063 -0.00758
F11 -0.00124 0.00304 0.00234
F12 -0.00184 0.00141 0.00055
F13 -0.00200 -0.00051 -0.00050
F14 0.10185 0.17117 -0.04964
F15 -0.00286 -0.00025 -0.00084
F16 0.00057 0.06210 -0.00339
F17 0.00156 0.00148 -0.00088
F18 0.00125 0.00175 0.00126
F19 -0.00034 -0.00034 0.00081
F20 -0.00007 -0.00046 0.00084
F21 0.00320 -0.00310 -0.00111
F22 0.00030 -0.00020 0.00059
F23 0.00067 -0.00183 -0.00051
F24 -0.00254 -0.00213 0.00034
Ag1 0.00840 -0.00181 0.00612
Ag2 -0.00232 0.00085 -0.00258
Pb1 0.00086 -0.00487 -0.00165
Pb2 -0.00685 0.05156 -0.00157

B3 moved by -0.01500 0.00000 0.00001; energy -59429.868971
B1 -0.00915 -0.00147 -0.01850
B2 -0.01996 -0.00083 0.01180
B3 0.52729 0.02130 -0.00803
B4 -0.01889 -0.00116 0.00739
B5 0.00861 -0.00059 0.00893
B6 0.00060 0.00076 -0.00837
F1 -0.00898 0.00016 -0.00200
F2 0.00184 0.00015 0.00371
F3 0.00422 -0.00003 -0.00447
F4 -0.00338 -0.00040 0.00731
F5 -0.00266 0.00121 -0.00729
F6 0.01549 0.00044 -0.00145
F7 0.01156 -0.00005 -0.00294
F8 -0.08862 0.05203 0.01552
F9 -0.00036 -0.00006 0.01274
F10 -0.19773 0.03238 -0.05455
F11 0.00489 -0.00001 -0.00522
F12 0.00311 0.00042 0.00170
F13 0.00693 -0.00038 -0.00368
F14 -0.14773 -0.08870 0.03940
F15 0.00411 -0.00294 0.00817
F16 -0.06801 -0.00076 0.02813
F17 0.00768 0.00443 -0.00641
F18 0.00354 0.00433 0.00770
F19 -0.00062 -0.00050 -0.00162
F20 0.00021 -0.00144 0.00108
F21 0.00452 -0.00308 -0.00430
F22 -0.00037 0.00086 0.00099
F23 -0.00172 0.00135 -0.00125
F24 0.00407 0.00321 -0.00386
Ag1 -0.00041 -0.01484 -0.01579
Ag2 -0.00938 0.00631 -0.01304
Pb1 -0.00367 -0.00034 0.01814
Pb2 -0.02704 -0.01179 -0.00995

B3 moved by 0.01500 0.00000 -0.00001; energy -59429.869022
B1 0.01576 -0.00219 0.01364
B2 0.02370 0.00021 -0.01130
B3 -0.51429 -0.03485 0.02748
B4 0.01224 -0.00251 -0.00247
B5 -0.01222 -0.00003 -0.00949
B6 0.00074 0.00030 0.00893
F1 0.01024 0.00054 0.00036
F2 -0.00260 -0.00002 -0.00424
F3 -0.00378 0.00025 0.00245
F4 0.00322 -0.00066 -0.00700
F5 0.00369 -0.00032 0.00551
F6 -0.01219 0.00057 0.00002
F7 -0.01289 0.00075 0.00460
F8 0.08801 -0.05343 -0.01644
F9 -0.00010 0.00026 -0.01074
F10 0.17650 -0.02774 0.04278
F11 -0.00593 0.00090 0.00702
F12 -0.00635 0.00059 -0.00031
F13 -0.00770 0.00067 0.00255
F14 0.15514 0.09949 -0.04487
F15 -0.00516 0.00390 -0.00734
F16 0.06861 -0.00013 -0.03102
F17 -0.00727 -0.00252 0.00427
F18 -0.00443 -0.00282 -0.00625
F19 0.00017 0.00237 0.00377
F20 -0.00003 0.00137 -0.00083
F21 -0.00362 0.00451 0.00278
F22 0.00055 -0.00140 0.00029
F23 0.00247 -0.00104 0.00238
F24 -0.00302 -0.00218 0.00296
Ag1 0.00040 0.01367 0.01607
Ag2 0.00944 -0.00746 0.01266
Pb1 0.00576 -0.00124 -0.02095
Pb2 0.02492 0.01017 0.01273

B3 moved by 0.00734 0.00000 -0.01308; energy -59429.868776
B1 0.00463 -0.00375 -0.00495
B2 0.01270 -0.00023 -0.00793
B3 -0.27346 -0.01599 0.47250
B4 0.01171 -0.00090 0.01102
B5 -0.00025 -0.00019 -0.01771
B6 -0.00680 -0.00046 -0.00299
F1 0.00138 -0.00099 0.00469
F2 0.00413 0.00051 0.00244
F3 -0.00124 0.00044 -0.00632
F4 0.00511 -0.00030 -0.00426
F5 0.00070 0.00020 0.00401
F6 -0.01040 0.00030 -0.00211
F7 -0.00454 0.00078 0.00413
F8 0.05630 -0.06839 -0.08222
F9 -0.00015 0.00008 0.00309
F10 0.03802 -0.00142 -0.05520
F11 -0.00263 0.00051 0.01128
F12 -0.00766 0.00086 -0.00046
F13 -0.00417 0.00069 0.00140
F14 0.10774 0.08155 -0.09269
F15 0.00027 0.00487 -0.00400
F16 0.03741 0.00082 -0.22600
F17 -0.00443 -0.00140 0.00182
F18 0.00187 -0.00259 -0.00185
F19 -0.00350 0.00745 0.00823
F20 0.00163 0.00345 0.00358
F21 -0.00530 0.00559 -0.00370
F22 0.00097 -0.00313 0.00316
F23 -0.00202 -0.00360 0.00683
F24 -0.00589 -0.00566 -0.00328
Ag1 -0.00837 -0.00140 -0.00333
Ag2 -0.00237 -0.00055 -0.00118
Pb1 0.03921 -0.00299 -0.04128
Pb2 0.01941 0.00585 0.02330

B3 moved by -0.00734 0.00000 0.01308; energy -59429.868648
B1 0.00190 0.00008 -0.00001
B2 -0.00886 -0.00041 0.00866
B3 0.26610 0.01445 -0.50626
B4 -0.01838 -0.00278 -0.00620
B5 -0.00340 -0.00046 0.01719
B6 0.00823 0.00152 0.00366
F1 -0.00005 0.00169 -0.00636
F2 -0.00495 -0.00038 -0.00301
F3 0.00169 -0.00023 0.00433
F4 -0.00532 -0.00075 0.00455
F5 0.00032 0.00069 -0.00581
F6 0.01372 0.00071 0.00070
F7 0.00318 -0.00006 -0.00251
F8 -0.05534 0.06413 0.08192
F9 -0.00029 0.00013 -0.00105
F10 -0.03488 0.00117 0.05710
F11 0.00147 0.00038 -0.00958
F12 0.00448 0.00015 0.00189
F13 0.00340 -0.00041 -0.00258
F14 -0.10231 -0.07480 0.09085
F15 -0.00132 -0.00390 0.00489
F16 -0.04018 -0.00202 0.25779
F17 0.00487 0.00332 -0.00403
F18 -0.00276 0.00411 0.00336
F19 0.00306 -0.00560 -0.00609
F20 -0.00147 -0.00354 -0.00337
F21 0.00622 -0.00415 0.00226
F22 -0.00080 0.00262 -0.00190
F23 0.00279 0.00396 -0.00569
F24 0.00698 0.00672 0.00246
Ag1 0.00832 0.00031 0.00380
Ag2 0.00248 -0.00062 0.00091
Pb1 -0.03744 0.00142 0.03865
Pb2 -0.02149 -0.00745 -0.02052

F1 moved by 0.00000 -0.01500 0.00000; energy -59429.871999
B1 0.00267 -0.00045 -0.00113
B2 0.00242 0.00025 0.00037
B3 -0.00090 0.00692 -0.00199
B4 -0.00293 -0.00287 0.00235
B5 -0.03947 -0.07737 0.02357
B6 0.00112 -0.00019 0.00005
F1 0.05167 0.11982 -0.04025
F2 0.00021 0.00240 -0.00014
F3 0.00087 0.00258 -0.00142
F4 -0.00007 -0.00038 0.00039
F5 -0.01286 0.01197 -0.00176
F6 0.00158 0.00077 -0.00071
F7 -0.00122 0.00033 0.00095
F8 -0.00084 -0.00426 -0.00321
F9 0.00013 -0.00420 -0.00026
F10 0.00098 -0.00423 0.00129
F11 -0.00080 0.00003 0.00053
F12 -0.00105 -0.00006 0.00061
F13 -0.00062 0.00012 -0.00065
F14 0.00128 -0.00402 0.00346
F15 -0.00035 0.00039 0.00029
F16 -0.00030 -0.00115 0.00086
F17 0.00017 0.00082 -0.00109
F18 -0.00051 0.00018 0.00045
F19 0.02264 0.00517 -0.02549
F20 -0.00014 -0.00003 -0.00009
F21 0.00041 0.00069 -0.00078
F22 -0.00045 -0.00002 0.00093
F23 -0.03569 -0.03513 0.04359
F24 0.00051 0.00068 -0.00013
Ag1 0.01232 -0.01959 0.00050
Ag2 -0.00175 -0.00199 -0.00058
Pb1 0.00246 0.00544 -0.00274
Pb2 -0.00152 -0.00265 0.00224

F1 moved by 0.00000 0.01500 0.00000; energy -59429.872004
B1 0.00387 -0.00321 -0.00374
B2 0.00124 -0.00089 0.00025
B3 -0.00052 -0.00582 0.00129
B4 -0.00362 -0.00079 0.00252
B5 0.03638 0.07608 -0.02449
B6 0.00033 0.00125 0.00058
F1 -0.04988 -0.12028 0.03977
F2 -0.00106 -0.00227 -0.00047
F3 -0.00046 -0.00237 -0.00056
F4 -0.00010 -0.00067 -0.00012
F5 0.01319 -0.01135 -0.00007
F6 0.00161 0.00024 -0.00070
F7 -0.00007 0.00038 0.00069
F8 0.00072 0.00421 0.00307
F9 -0.00059 0.00438 0.00219
F10 -0.00018 0.00432 -0.00064
F11 -0.00022 0.00086 0.00121
F12 -0.00215 0.00108 0.00081
F13 -0.00014 0.00020 -0.00050
F14 -0.00141 0.00344 -0.00462
F15 -0.00069 0.00062 0.00055
F16 0.00046 0.00009 -0.00109
F17 0.00028 0.00105 -0.00108
F18 -0.00037 0.00129 0.00101
F19 -0.02334 -0.00286 0.02787
F20 0.00029 -0.00006 0.00031
F21 0.00046 0.00079 -0.00068
F22 0.00062 -0.00050 0.00035
F23 0.03741 0.03608 -0.04370
F24 0.00053 0.00032 -0.00070
Ag1 -0.01347 0.01954 -0.00008
Ag2 0.00180 0.00092 0.00024
Pb1 -0.00053 -0.00710 -0.00018
Pb2 -0.00039 0.00106 0.00074

F1 moved by -0.01500 0.00000 0.00001; energy -59429.870700
B1 0.00057 -0.00176 0.00508
B2 0.01079 -0.00023 0.00023
B3 -0.01036 0.00019 -0.00488
B4 -0.00227 -0.00121 -0.00991
B5 -0.15255 -0.02276 0.05077
B6 0.01296 0.00056 0.00278
F1 0.28988 0.04822 -0.12539
F2 -0.00894 0.00045 -0.00694
F3 -0.00312 0.00025 0.00919
F4 -0.00052 -0.00054 -0.00157
F5 -0.08877 -0.01597 -0.00873
F6 -0.00081 0.00034 0.00199
F7 -0.00559 0.00096 0.00216
F8 0.00371 -0.00149 0.00051
F9 0.00244 -0.00113 -0.00691
F10 0.00599 -0.00158 0.00600
F11 -0.00371 0.00047 -0.00059
F12 0.00111 0.00055 -0.00007
F13 -0.00301 0.00054 -0.00055
F14 0.00241 0.00279 -0.00254
F15 -0.00061 0.00190 -0.00181
F16 -0.00013 -0.00051 0.00267
F17 -0.00129 0.00012 -0.00120
F18 -0.00046 -0.00044 -0.00135
F19 -0.02689 0.02095 0.04986
F20 -0.00399 -0.00122 -0.00027
F21 0.00057 -0.00073 0.00298
F22 -0.00447 0.00143 0.00157
F23 -0.00454 -0.03424 0.02774
F24 0.00089 0.00220 0.00307
Ag1 -0.00894 0.01446 0.00176
Ag2 -0.00742 -0.00819 0.00000
Pb1 0.00723 -0.00358 -0.00912
Pb2 -0.00014 -0.00082 0.01348

F1 moved by 0.01500 0.00000 -0.00001; energy -59429.870625
B1 0.00597 -0.00191 -0.01001
B2 -0.00710 -0.00041 0.00039
B3 0.00886 0.00084 0.00428
B4 -0.00431 -0.00245 0.01472
B5 0.16600 0.02745 -0.06370
B6 -0.01150 0.00050 -0.00207
F1 -0.30727 -0.05362 0.13658
F2 0.00804 -0.00028 0.00627
F3 0.00352 -0.00001 -0.01109
F4 0.00034 -0.00052 0.00181
F5 0.09330 0.01761 0.00711
F6 0.00401 0.00067 -0.00340
F7 0.00430 -0.00019 -0.00052
F8 -0.00386 0.00136 -0.00075
F9 -0.00284 0.00131 0.00890
F10 -0.00511 0.00167 -0.00538
F11 0.00266 0.00042 0.00231
F12 -0.00430 0.00046 0.00150
F13 0.00224 -0.00024 -0.00060
F14 -0.00262 -0.00330 0.00124
F15 -0.00042 -0.00091 0.00266
F16 0.00031 -0.00054 -0.00295
F17 0.00173 0.00175 -0.00096
F18 -0.00041 0.00193 0.00283
F19 0.02633 -0.01925 -0.04839
F20 0.00413 0.00111 0.00047
F21 0.00032 0.00220 -0.00443
F22 0.00463 -0.00195 -0.00032
F23 0.00471 0.03440 -0.02649
F24 0.00015 -0.00119 -0.00390
Ag1 0.00842 -0.01474 -0.00136
Ag2 0.00667 0.00653 -0.00034
Pb1 -0.00526 0.00202 0.00620
Pb2 -0.00165 -0.00074 -0.01062

F1 moved by 0.00734 0.00000 -0.01308; energy -59429.870559
B1 0.00773 -0.00173 -0.00592
B2 -0.00472 -0.00046 -0.00108
B3 0.00296 -0.00001 0.00688
B4 -0.00437 -0.00243 0.01465
B5 0.14639 0.03183 -0.12900
B6 -0.00861 0.00058 0.00059
F1 -0.27046 -0.06253 0.21211
F2 0.00517 -0.00022 0.00419
F3 0.00312 0.00005 -0.00968
F4 0.00065 -0.00052 -0.00017
F5 0.03734 0.00746 0.01701
F6 0.00249 0.00066 -0.00389
F7 0.00295 -0.00003 0.00026
F8 -0.00296 -0.00195 -0.00275
F9 -0.00295 0.00065 0.00593
F10 -0.00249 0.00158 -0.00429
F11 0.00236 0.00047 0.00325
F12 -0.00436 0.00042 0.00080
F13 0.00132 0.00034 -0.00032
F14 -0.00339 0.00121 -0.00315
F15 -0.00124 0.00027 0.00093
F16 0.00193 -0.00056 -0.00543
F17 0.00101 0.00104 -0.00069
F18 -0.00118 0.00085 0.00128
F19 0.05775 -0.02990 -0.06364
F20 0.00373 0.00123 0.00036
F21 0.00050 0.00237 -0.00491
F22 0.00415 -0.00220 0.00000
F23 0.02752 0.05425 -0.03150
F24 0.00028 -0.00143 -0.00423
Ag1 0.00301 -0.00557 -0.00181
Ag2 -0.00063 0.00146 -0.00135
Pb1 -0.00843 0.00305 0.00742
Pb2 0.00341 -0.00024 -0.00186

F1 moved by -0.00734 0.00000 0.01308; energy -59429.870638
B1 -0.00114 -0.00195 0.00089
B2 0.00835 -0.00018 0.00169
B3 -0.00439 0.00107 -0.00750
B4 -0.00215 -0.00124 -0.00973
B5 -0.13026 -0.02663 0.11753
B6 0.00993 0.00047 0.00001
F1 0.24977 0.05715 -0.20074
F2 -0.00592 0.00036 -0.00474
F3 -0.00273 0.00018 0.00767
F4 -0.00081 -0.00054 0.00045
F5 -0.03660 -0.00657 -0.01837
F6 0.00069 0.00035 0.00248
F7 -0.00422 0.00076 0.00137
F8 0.00282 0.00189 0.00253
F9 0.00250 -0.00044 -0.00383
F10 0.00330 -0.00150 0.00487
F11 -0.00338 0.00041 -0.00150
F12 0.00111 0.00059 0.00064
F13 -0.00209 -0.00002 -0.00083
F14 0.00324 -0.00176 0.00187
F15 0.00020 0.00072 -0.00006
F16 -0.00174 -0.00049 0.00514
F17 -0.00056 0.00083 -0.00148
F18 0.00030 0.00064 0.00021
F19 -0.05608 0.03063 0.06356
F20 -0.00354 -0.00130 -0.00013
F21 0.00037 -0.00088 0.00343
F22 -0.00394 0.00165 0.00128
F23 -0.02625 -0.05265 0.03223
F24 0.00075 0.00241 0.00337
Ag1 -0.00313 0.00452 0.00215
Ag2 0.00060 -0.00263 0.00104
Pb1 0.01029 -0.00455 -0.01029
Pb2 -0.00531 -0.00134 0.00477

F2 moved by 0.00000 -0.01500 0.00000; energy -59429.872074
B1 0.00476 0.00400 -0.00227
B2 0.00061 0.00181 0.00070
B3 -0.00060 0.00110 0.00022
B4 -0.00277 -0.00217 0.00229
B5 -0.00144 -0.00177 -0.00008
B6 -0.02911 -0.07007 -0.01492
F1 0.00104 0.00270 -0.00095
F2 0.05269 0.11041 0.01301
F3 0.00046 0.00233 -0.00022
F4 -0.00353 0.01200 -0.00664
F5 0.00053 0.00080 -0.00099
F6 0.00136 0.00062 -0.00059
F7 0.00093 -0.00389 0.00000
F8 -0.00012 -0.00013 -0.00036
F9 0.00035 -0.00388 0.00071
F10 0.00007 0.00005 -0.00002
F11 -0.00022 -0.00022 0.00120
F12 -0.00276 -0.00005 0.00063
F13 -0.00074 -0.00084 -0.00044
F14 -0.00013 -0.00033 -0.00068
F15 0.00113 -0.00273 -0.00110
F16 0.00024 -0.00089 -0.00051
F17 0.00033 0.00072 -0.00096
F18 -0.00439 -0.00491 0.00533
F19 -0.00066 0.00129 0.00126
F20 -0.05840 -0.03274 -0.01020
F21 0.00011 0.00090 -0.00090
F22 0.03839 -0.00003 0.00719
F23 -0.00011 0.00029 0.00069
F24 0.00061 0.00023 -0.00043
Ag1 -0.00231 -0.00352 -0.00379
Ag2 0.00202 -0.01440 0.01225
Pb1 0.00301 0.00590 -0.00060
Pb2 -0.00136 -0.00256 0.00114

F2 moved by 0.00000 0.01500 0.00000; energy -59429.872079
B1 0.00177 -0.00771 -0.00261
B2 0.00309 -0.00246 -0.00011
B3 -0.00078 -0.00004 -0.00089
B4 -0.00384 -0.00149 0.00259
B5 -0.00227 0.00112 -0.00050
B6 0.03084 0.07178 0.01572
F1 0.00032 -0.00198 -0.00068
F2 -0.05332 -0.10975 -0.01505
F3 -0.00002 -0.00212 -0.00175
F4 0.00366 -0.01288 0.00759
F5 0.00051 0.00009 -0.00075
F6 0.00186 0.00040 -0.00084
F7 -0.00232 0.00465 0.00170
F8 -0.00005 0.00005 0.00015
F9 -0.00077 0.00410 0.00126
F10 0.00072 0.00008 0.00059
F11 -0.00081 0.00111 0.00052
F12 -0.00041 0.00107 0.00079
F13 -0.00004 0.00117 -0.00069
F14 -0.00006 -0.00020 -0.00057
F15 -0.00215 0.00371 0.00189
F16 -0.00007 -0.00017 0.00025
F17 0.00010 0.00114 -0.00119
F18 0.00361 0.00649 -0.00403
F19 0.00022 0.00057 0.00089
F20 0.05711 0.03222 0.01021
F21 0.00079 0.00058 -0.00057
F22 -0.03809 -0.00093 -0.00586
F23 0.00089 0.00003 0.00045
F24 0.00044 0.00076 -0.00041
Ag1 0.00235 0.00237 0.00428
Ag2 -0.00169 0.01266 -0.01176
Pb1 -0.00118 -0.00741 -0.00227
Pb2 -0.00044 0.00100 0.00167

F2 moved by -0.01500 0.00000 0.00001; energy -59429.870419
B1 0.00726 -0.00088 -0.00924
B2 -0.00339 -0.00021 -0.00195
B3 0.00155 0.00068 0.00614
B4 0.00196 -0.00166 0.01057
B5 0.00988 -0.00011 -0.00511
B6 -0.19709 -0.02393 -0.06905
F1 -0.00781 0.00097 0.00080
F2 0.33581 0.05544 0.13146
F3 0.00115 0.00032 -0.00853
F4 -0.00510 -0.00533 -0.04231
F5 -0.00289 0.00020 -0.00022
F6 0.00087 0.00051 -0.00115
F7 0.00492 -0.00022 0.00060
F8 -0.00068 -0.00016 -0.00171
F9 -0.00239 -0.00063 0.00677
F10 -0.00187 0.00038 -0.00250
F11 0.00101 0.00036 0.00331
F12 -0.00717 0.00048 0.00152
F13 0.00102 0.00018 -0.00044
F14 -0.00023 -0.00033 -0.00156
F15 -0.00043 0.00093 0.00366
F16 0.00065 -0.00060 -0.00380
F17 0.00093 0.00116 -0.00071
F18 -0.00145 -0.00249 0.00571
F19 -0.00372 0.00310 0.00359
F20 -0.04951 -0.05602 -0.00868
F21 -0.00173 0.00243 -0.00352
F22 -0.08024 0.03447 -0.01452
F23 -0.00391 -0.00063 0.00248
F24 -0.00182 -0.00148 -0.00395
Ag1 -0.00088 -0.00357 -0.00055
Ag2 -0.00187 0.00091 0.00006
Pb1 0.01365 -0.00312 0.00270
Pb2 -0.00645 -0.00116 0.00015

F2 moved by 0.01500 0.00000 -0.00001; energy -59429.870528
B1 -0.00065 -0.00277 0.00433
B2 0.00693 -0.00044 0.00256
B3 -0.00290 0.00038 -0.00677
B4 -0.00852 -0.00200 -0.00555
B5 -0.01357 -0.00052 0.00447
B6 0.17716 0.02053 0.05724
F1 0.00916 -0.00029 -0.00239
F2 -0.31231 -0.05070 -0.11869
F3 -0.00071 -0.00014 0.00644
F4 0.00535 0.00425 0.04252
F5 0.00393 0.00069 -0.00149
F6 0.00235 0.00050 -0.00030
F7 -0.00616 0.00095 0.00101
F8 0.00050 0.00008 0.00150
F9 0.00192 0.00088 -0.00474
F10 0.00265 -0.00027 0.00305
F11 -0.00199 0.00053 -0.00155
F12 0.00392 0.00053 -0.00010
F13 -0.00175 0.00014 -0.00072
F14 0.00003 -0.00020 0.00031
F15 -0.00063 0.00006 -0.00282
F16 -0.00047 -0.00045 0.00352
F17 -0.00046 0.00072 -0.00146
F18 0.00052 0.00400 -0.00427
F19 0.00328 -0.00122 -0.00143
F20 0.04876 0.05445 0.00860
F21 0.00261 -0.00092 0.00202
F22 0.07773 -0.03374 0.01518
F23 0.00468 0.00094 -0.00133
F24 0.00285 0.00245 0.00306
Ag1 0.00096 0.00256 0.00108
Ag2 0.00196 -0.00202 -0.00044
Pb1 -0.01173 0.00148 -0.00552
Pb2 0.00459 -0.00042 0.00269

F2 moved by 0.00734 0.00000 -0.01308; energy -59429.872249
B1 -0.00232 -0.00306 -0.00747
B2 -0.00104 -0.00067 0.00369
B3 0.00170 0.00039 0.00118
B4 -0.00422 -0.00236 0.00662
B5 -0.00176 -0.00016 -0.00066
B6 0.05049 0.00437 -0.04857
F1 -0.00094 0.00019 -0.00036
F2 -0.05061 -0.01369 0.07187
F3 0.00062 -0.00054 -0.00516
F4 -0.03570 -0.00701 -0.04015
F5 0.00017 0.00041 -0.00237
F6 0.00353 0.00058 -0.00150
F7 0.00159 -0.00018 -0.00088
F8 -0.00075 0.00058 -0.00078
F9 -0.00056 0.00063 0.00478
F10 -0.00092 0.00017 -0.00055
F11 0.00012 0.00045 0.00059
F12 0.00154 0.00063 0.00112
F13 0.00106 -0.00035 -0.00210
F14 -0.00069 -0.00092 -0.00115
F15 0.00161 -0.00234 -0.00070
F16 -0.00086 -0.00046 -0.00007
F17 0.00128 0.00232 -0.00281
F18 0.00399 0.00772 -0.00301
F19 0.00017 0.00069 0.00106
F20 0.01705 0.01852 0.01746
F21 0.00002 0.00064 -0.00114
F22 0.02654 -0.01183 0.01847
F23 0.00068 0.00019 0.00067
F24 0.00033 0.00074 -0.00062
Ag1 -0.00361 -0.00606 -0.00520
Ag2 -0.00138 0.01145 -0.00887
Pb1 -0.00159 -0.00018 -0.00392
Pb2 -0.00552 -0.00086 0.01054

F2 moved by -0.00734 0.00000 0.01308; energy -59429.872255
B1 0.00883 -0.00062 0.00251
B2 0.00471 0.00003 -0.00305
B3 -0.00306 0.00068 -0.00185
B4 -0.00239 -0.00130 -0.00174
B5 -0.00194 -0.00048 0.00010
B6 -0.04766 -0.00313 0.04957
F1 0.00228 0.00053 -0.00128
F2 0.04814 0.01367 -0.07162
F3 -0.00016 0.00076 0.00319
F4 0.03476 0.00586 0.04004
F5 0.00086 0.00048 0.00061
F6 -0.00030 0.00043 0.00007
F7 -0.00291 0.00093 0.00252
F8 0.00058 -0.00065 0.00057
F9 0.00012 -0.00042 -0.00273
F10 0.00171 -0.00004 0.00111
F11 -0.00114 0.00044 0.00112
F12 -0.00470 0.00039 0.00031
F13 -0.00183 0.00066 0.00096
F14 0.00049 0.00038 -0.00010
F15 -0.00261 0.00326 0.00151
F16 0.00102 -0.00059 -0.00017
F17 -0.00083 -0.00045 0.00064
F18 -0.00476 -0.00600 0.00434
F19 -0.00059 0.00117 0.00108
F20 -0.01651 -0.01841 -0.01751
F21 0.00087 0.00083 -0.00032
F22 -0.02609 0.01128 -0.01752
F23 0.00010 0.00013 0.00046
F24 0.00072 0.00027 -0.00021
Ag1 0.00359 0.00490 0.00543
Ag2 0.00166 -0.01286 0.00858
Pb1 0.00338 -0.00139 0.00101
Pb2 0.00367 -0.00072 -0.00764

F3 moved by 0.00000 -0.01500 0.00000; energy -59429.872155
B1 0.00316 -0.00133 -0.00267
B2 0.00111 0.00595 0.00088
B3 -0.00085 0.00225 -0.00004
B4 -0.00308 -0.06730 0.01195
B5 -0.00155 -0.00107 -0.00032
B6 0.00088 -0.00074 0.00046
F1 0.00081 0.00284 -0.00083
F2 -0.00019 0.00229 -0.00093
F3 0.00394 0.09958 -0.00555
F4 0.00001 -0.00018 0.00009
F5 0.00053 0.00061 -0.00088
F6 -0.00017 0.01380 0.00209
F7 0.00054 -0.00392 0.00087
F8 -0.00042 -0.00067 -0.00055
F9 -0.00032 0.00013 0.00121
F10 0.00119 -0.00393 0.00014
F11 -0.00051 -0.00022 0.00063
F12 -0.00162 0.00014 0.00075
F13 -0.00543 -0.00579 -0.00191
F14 -0.00026 -0.00061 -0.00060
F15 -0.00044 0.00040 0.00043
F16 0.00012 -0.00117 -0.00021
F17 0.00234 -0.00174 -0.00041
F18 -0.00046 0.00075 0.00074
F19 -0.00026 0.00087 0.00149
F20 -0.00012 0.00002 -0.00018
F21 0.01729 -0.01596 0.04752
F22 -0.00022 -0.00012 0.00036
F23 0.00019 0.00031 0.00050
F24 -0.01541 -0.01166 -0.04858
Ag1 -0.00433 -0.00506 0.00502
Ag2 0.00321 -0.01237 -0.01201
Pb1 0.00103 0.00640 -0.00113
Pb2 -0.00069 -0.00252 0.00168

F3 moved by 0.00000 0.01500 0.00000; energy -59429.872159
B1 0.00338 -0.00234 -0.00225
B2 0.00260 -0.00659 -0.00028
B3 -0.00057 -0.00119 -0.00066
B4 -0.00356 0.06390 -0.00822
B5 -0.00212 0.00042 -0.00021
B6 0.00056 0.00180 0.00024
F1 0.00055 -0.00212 -0.00083
F2 -0.00065 -0.00217 0.00030
F3 -0.00455 -0.09911 0.00520
F4 -0.00019 -0.00088 0.00015
F5 0.00048 0.00028 -0.00086
F6 0.00386 -0.01271 -0.00414
F7 -0.00190 0.00466 0.00075
F8 0.00027 0.00058 0.00035
F9 -0.00013 0.00008 0.00082
F10 -0.00032 0.00405 0.00050
F11 -0.00054 0.00111 0.00107
F12 -0.00157 0.00088 0.00067
F13 0.00451 0.00601 0.00076
F14 0.00008 0.00009 -0.00065
F15 -0.00059 0.00059 0.00042
F16 0.00004 0.00011 -0.00003
F17 -0.00196 0.00363 -0.00173
F18 -0.00040 0.00074 0.00074
F19 -0.00019 0.00099 0.00064
F20 0.00027 -0.00011 0.00037
F21 -0.01609 0.01754 -0.04829
F22 0.00039 -0.00040 0.00089
F23 0.00057 0.00001 0.00062
F24 0.01667 0.01237 0.04821
Ag1 0.00444 0.00398 -0.00492
Ag2 -0.00295 0.01082 0.01090
Pb1 0.00091 -0.00796 -0.00164
Pb2 -0.00130 0.00094 0.00111

F3 moved by -0.01500 0.00000 0.00001; energy -59429.872284
B1 0.00310 -0.00175 -0.00516
B2 0.00141 0.00033 0.00662
B3 0.00333 0.00094 0.00023
B4 -0.06949 -0.00104 -0.01362
B5 0.00214 0.00020 -0.00131
B6 0.00058 0.00043 0.00034
F1 -0.00265 0.00102 0.00066
F2 0.00053 0.00030 0.00068
F3 0.08244 0.00418 0.00540
F4 -0.00120 -0.00052 0.00117
F5 -0.00109 0.00037 -0.00218
F6 -0.01707 -0.00171 0.05093
F7 0.00200 0.00001 -0.00084
F8 -0.00208 0.00056 -0.00064
F9 -0.00017 0.00019 0.00249
F10 -0.00176 -0.00049 -0.00131
F11 -0.00184 0.00025 -0.00182
F12 -0.00090 0.00049 0.00144
F13 -0.00340 -0.00556 -0.00302
F14 -0.00194 -0.00155 -0.00068
F15 -0.00070 -0.00026 0.00118
F16 -0.00050 -0.00056 -0.00048
F17 -0.00221 0.00338 -0.00222
F18 -0.00063 0.00140 0.00150
F19 -0.00023 0.00055 0.00143
F20 -0.00011 -0.00014 -0.00018
F21 0.00535 0.01682 -0.02685
F22 -0.00024 0.00003 0.00029
F23 -0.00005 0.00021 0.00101
F24 0.00537 -0.01496 -0.02946
Ag1 -0.00634 -0.00797 0.00651
Ag2 -0.00143 0.00560 0.00465
Pb1 0.00038 -0.00048 0.00195
Pb2 0.00941 -0.00030 0.00130

F3 moved by 0.01500 0.00000 -0.00001; energy -59429.872298
B1 0.00343 -0.00192 0.00024
B2 0.00224 -0.00097 -0.00597
B3 -0.00468 0.00012 -0.00092
B4 0.06258 -0.00251 0.01720
B5 -0.00580 -0.00085 0.00079
B6 0.00086 0.00064 0.00034
F1 0.00400 -0.00031 -0.00234
F2 -0.00135 -0.00018 -0.00128
F3 -0.08058 -0.00432 -0.00651
F4 0.00100 -0.00054 -0.00091
F5 0.00210 0.00052 0.00043
F6 0.02031 0.00269 -0.05145
F7 -0.00329 0.00073 0.00246
F8 0.00191 -0.00063 0.00044
F9 -0.00028 0.00001 -0.00045
F10 0.00256 0.00063 0.00190
F11 0.00080 0.00063 0.00351
F12 -0.00229 0.00052 -0.00002
F13 0.00255 0.00572 0.00184
F14 0.00174 0.00101 -0.00057
F15 -0.00033 0.00124 -0.00032
F16 0.00065 -0.00050 0.00024
F17 0.00259 -0.00144 0.00006
F18 -0.00024 0.00010 -0.00002
F19 -0.00021 0.00130 0.00069
F20 0.00026 0.00005 0.00038
F21 -0.00486 -0.01522 0.02519
F22 0.00041 -0.00055 0.00095
F23 0.00082 0.00012 0.00011
F24 -0.00475 0.01584 0.02842
Ag1 0.00626 0.00701 -0.00637
Ag2 0.00135 -0.00657 -0.00487
Pb1 0.00154 -0.00109 -0.00469
Pb2 -0.01130 -0.00127 0.00149

F3 moved by 0.00734 0.00000 -0.01308; energy -59429.870609
B1 -0.00114 -0.00190 0.00583
B2 0.01088 -0.00006 -0.00588
B3 -0.00567 0.00036 -0.00763
B4 0.02664 0.00390 -0.15880
B5 -0.01056 -0.00068 0.00952
B6 0.01106 0.00045 0.00816
F1 0.01118 -0.00036 -0.00529
F2 -0.00743 0.00062 -0.00865
F3 -0.03498 -0.00595 0.32818
F4 -0.00140 -0.00064 -0.00367
F5 0.00224 0.00056 -0.00032
F6 0.05438 0.00443 -0.07472
F7 -0.00887 0.00161 0.00266
F8 0.00255 -0.00082 0.00200
F9 0.00102 -0.00012 -0.00418
F10 0.00650 0.00059 0.00767
F11 -0.00297 0.00055 -0.00111
F12 0.00136 0.00048 -0.00146
F13 -0.00276 0.00180 0.00310
F14 0.00180 0.00118 0.00042
F15 0.00058 0.00130 -0.00109
F16 -0.00077 -0.00064 0.00313
F17 -0.00020 -0.00157 0.00191
F18 0.00067 0.00011 -0.00085
F19 0.00168 -0.00116 -0.00379
F20 -0.00349 -0.00123 -0.00235
F21 -0.02369 0.03220 -0.03473
F22 -0.00356 0.00168 -0.00109
F23 0.00268 0.00138 -0.00292
F24 -0.02614 -0.03192 -0.04326
Ag1 0.00456 0.00879 -0.00667
Ag2 0.00181 -0.01421 -0.00921
Pb1 0.00462 0.00034 0.00984
Pb2 -0.01254 -0.00106 -0.00473

F3 moved by -0.00734 0.00000 0.01308; energy -59429.870475
B1 0.00766 -0.00177 -0.01075
B2 -0.00723 -0.00059 0.00636
B3 0.00430 0.00069 0.00696
B4 -0.03112 -0.00882 0.18696
B5 0.00683 0.00003 -0.01008
B6 -0.00957 0.00062 -0.00747
F1 -0.00974 0.00104 0.00361
F2 0.00655 -0.00048 0.00797
F3 0.03358 0.00763 -0.35505
F4 0.00122 -0.00042 0.00390
F5 -0.00119 0.00033 -0.00141
F6 -0.05309 -0.00360 0.07635
F7 0.00750 -0.00087 -0.00099
F8 -0.00270 0.00074 -0.00220
F9 -0.00148 0.00031 0.00625
F10 -0.00567 -0.00044 -0.00704
F11 0.00197 0.00034 0.00288
F12 -0.00454 0.00053 0.00288
F13 0.00205 -0.00140 -0.00421
F14 -0.00199 -0.00171 -0.00167
F15 -0.00161 -0.00032 0.00194
F16 0.00094 -0.00042 -0.00338
F17 0.00069 0.00343 -0.00407
F18 -0.00154 0.00139 0.00232
F19 -0.00210 0.00301 0.00593
F20 0.00363 0.00113 0.00255
F21 0.02497 -0.03086 0.03303
F22 0.00372 -0.00219 0.00234
F23 -0.00190 -0.00104 0.00404
F24 0.02774 0.03317 0.04244
Ag1 -0.00411 -0.00924 0.00639
Ag2 -0.00162 0.01221 0.00815
Pb1 -0.00271 -0.00192 -0.01263
Pb2 0.01059 -0.00053 0.00770

F4 moved by 0.00000 -0.01500 0.00000; energy -59429.872307
B1 0.00314 0.00372 -0.00295
B2 0.00173 0.00052 0.00014
B3 -0.00054 0.00437 0.00005
B4 -0.00320 -0.00472 0.00245
B5 -0.00219 -0.00119 -0.00040
B6 0.00115 -0.06214 -0.00221
F1 0.00062 0.00051 -0.00082
F2 -0.00534 0.01242 -0.01064
F3 0.00024 0.00046 -0.00116
F4 -0.00224 0.07996 0.00224
F5 0.00074 0.00079 -0.00093
F6 0.00150 0.00090 -0.00073
F7 -0.00064 -0.00026 0.00084
F8 -0.00021 -0.00176 0.00133
F9 -0.00019 -0.00053 0.00119
F10 0.00045 -0.00029 0.00023
F11 -0.00061 -0.00024 0.00096
F12 -0.00155 -0.00032 0.00076
F13 -0.00059 0.00045 -0.00019
F14 0.00007 -0.00133 -0.00150
F15 0.00400 -0.00398 0.00096
F16 0.00011 -0.00524 -0.00017
F17 0.00043 0.00126 -0.00130
F18 -0.00352 -0.00300 0.00022
F19 -0.00034 0.00105 0.00114
F20 -0.01624 -0.01689 0.04767
F21 -0.00200 0.00115 -0.00145
F22 0.02254 -0.00707 -0.03684
F23 0.00055 0.00009 0.00061
F24 0.00252 0.00053 0.00005
Ag1 0.00008 -0.00038 0.00038
Ag2 -0.00068 -0.00094 -0.00055
Pb1 0.00160 0.00591 -0.00125
Pb2 -0.00138 -0.00382 0.00188

F4 moved by 0.00000 0.01500 0.00000; energy -59429.872293
B1 0.00338 -0.00739 -0.00206
B2 0.00187 -0.00116 0.00052
B3 -0.00079 -0.00332 -0.00061
B4 -0.00337 0.00105 0.00253
B5 -0.00143 0.00055 -0.00019
B6 0.00053 0.06322 0.00068
F1 0.00065 0.00022 -0.00082
F2 0.00425 -0.01246 0.00950
F3 0.00022 -0.00025 -0.00092
F4 0.00279 -0.08057 -0.00050
F5 0.00027 0.00010 -0.00083
F6 0.00174 0.00012 -0.00069
F7 -0.00062 0.00098 0.00077
F8 0.00004 0.00171 -0.00161
F9 -0.00026 0.00074 0.00090
F10 0.00030 0.00042 0.00030
F11 -0.00040 0.00113 0.00077
F12 -0.00162 0.00134 0.00068
F13 -0.00015 -0.00015 -0.00098
F14 -0.00025 0.00077 0.00020
F15 -0.00490 0.00488 -0.00007
F16 0.00001 0.00418 -0.00015
F17 0.00004 0.00063 -0.00088
F18 0.00275 0.00457 0.00129
F19 -0.00011 0.00082 0.00103
F20 0.01612 0.01681 -0.04666
F21 0.00285 0.00034 -0.00003
F22 -0.02259 0.00622 0.03845
F23 0.00020 0.00022 0.00053
F24 -0.00152 0.00046 -0.00090
Ag1 -0.00010 -0.00073 0.00001
Ag2 0.00076 -0.00022 0.00022
Pb1 0.00028 -0.00748 -0.00169
Pb2 -0.00093 0.00223 0.00124

F4 moved by -0.01500 0.00000 0.00001; energy -59429.872091
B1 0.00769 -0.00241 0.00015
B2 0.00117 -0.00072 -0.00656
B3 -0.00396 0.00045 0.00378
B4 0.00660 -0.00239 0.00604
B5 -0.00240 -0.00045 -0.00457
B6 -0.06754 0.00070 0.00620
F1 0.00020 0.00038 -0.00022
F2 -0.00575 -0.00349 -0.04341
F3 -0.00087 0.00021 -0.00316
F4 0.10799 -0.00324 -0.04776
F5 0.00290 0.00037 0.00561
F6 -0.00501 0.00045 -0.00189
F7 -0.00085 0.00074 0.00277
F8 0.00157 -0.00109 -0.00071
F9 -0.00080 0.00006 -0.00026
F10 0.00094 -0.00009 -0.00049
F11 0.00041 0.00059 0.00371
F12 -0.00562 0.00064 0.00045
F13 -0.00182 0.00309 0.00211
F14 0.00199 0.00143 -0.00112
F15 -0.00441 0.00506 -0.00099
F16 0.00126 -0.00058 -0.00258
F17 -0.00144 -0.00329 0.00192
F18 -0.00298 -0.00214 -0.00035
F19 -0.00119 0.00231 0.00293
F20 0.00484 -0.01864 0.02852
F21 -0.00621 0.00047 -0.00349
F22 -0.01196 0.02508 0.04481
F23 -0.00034 -0.00065 0.00175
F24 -0.00483 0.00088 -0.00258
Ag1 0.00044 -0.00012 0.00142
Ag2 -0.00049 -0.00139 0.00057
Pb1 0.00754 -0.00229 -0.00152
Pb2 -0.01709 0.00006 0.00890

F4 moved by 0.01500 0.00000 -0.00001; energy -59429.872081
B1 -0.00115 -0.00124 -0.00518
B2 0.00242 0.00008 0.00730
B3 0.00265 0.00062 -0.00447
B4 -0.01321 -0.00129 -0.00105
B5 -0.00117 -0.00019 0.00402
B6 0.06912 0.00031 -0.00665
F1 0.00105 0.00034 -0.00142
F2 0.00470 0.00369 0.04313
F3 0.00134 0.00000 0.00107
F4 -0.10954 0.00180 0.04952
F5 -0.00194 0.00052 -0.00748
F6 0.00828 0.00057 0.00048
F7 -0.00040 -0.00003 -0.00119
F8 -0.00177 0.00104 0.00050
F9 0.00035 0.00014 0.00235
F10 -0.00018 0.00022 0.00104
F11 -0.00143 0.00030 -0.00200
F12 0.00244 0.00037 0.00100
F13 0.00110 -0.00283 -0.00331
F14 -0.00222 -0.00201 -0.00014
F15 0.00350 -0.00423 0.00189
F16 -0.00110 -0.00048 0.00235
F17 0.00193 0.00524 -0.00414
F18 0.00218 0.00372 0.00187
F19 0.00074 -0.00045 -0.00078
F20 -0.00419 0.01873 -0.02851
F21 0.00692 0.00093 0.00195
F22 0.01248 -0.02534 -0.04307
F23 0.00109 0.00098 -0.00062
F24 0.00574 0.00019 0.00169
Ag1 -0.00047 -0.00100 -0.00103
Ag2 0.00057 0.00024 -0.00087
Pb1 -0.00575 0.00072 -0.00141
Pb2 0.01591 -0.00166 -0.00685

F4 moved by 0.00734 0.00000 -0.01308; energy -59429.870001
B1 -0.00134 -0.00107 -0.00865
B2 -0.00054 0.00020 0.01489
B3 0.00724 -0.00021 -0.00335
B4 -0.01103 -0.00234 0.00394
B5 -0.00025 -0.00040 0.00616
B6 0.05832 -0.00089 -0.21432
F1 -0.00065 0.00058 -0.00225
F2 -0.03469 -0.00436 -0.04009
F3 0.00169 0.00003 -0.00326
F4 -0.09423 0.00174 0.38483
F5 -0.00292 0.00054 -0.01111
F6 0.01178 0.00080 0.00168
F7 0.00195 -0.00068 -0.00409
F8 -0.00237 0.00451 -0.00285
F9 -0.00026 0.00020 0.00475
F10 -0.00308 0.00047 -0.00107
F11 -0.00080 0.00036 -0.00365
F12 0.00274 0.00035 0.00198
F13 0.00296 -0.00530 -0.00640
F14 -0.00219 -0.00387 -0.00172
F15 0.00237 -0.00404 0.00442
F16 -0.00264 -0.00050 0.00427
F17 0.00375 0.00905 -0.00736
F18 0.00170 0.00377 0.00405
F19 0.00105 -0.00075 -0.00105
F20 0.01791 0.04711 -0.05765
F21 0.00244 -0.00090 0.00149
F22 0.03940 -0.04457 -0.06213
F23 0.00096 0.00132 -0.00101
F24 0.00258 0.00251 0.00202
Ag1 0.00317 0.00077 0.00360
Ag2 0.00320 -0.00280 0.00467
Pb1 -0.00981 0.00111 -0.00921
Pb2 0.00158 -0.00275 -0.00149

F4 moved by -0.00734 0.00000 0.01308; energy -59429.869852
B1 0.00795 -0.00259 0.00369
B2 0.00413 -0.00083 -0.01415
B3 -0.00847 0.00127 0.00249
B4 0.00418 -0.00131 0.00096
B5 -0.00327 -0.00023 -0.00668
B6 -0.05965 0.00211 0.24682
F1 0.00188 0.00015 0.00061
F2 0.03427 0.00453 0.03926
F3 -0.00119 0.00018 0.00122
F4 0.09630 -0.00313 -0.41844
F5 0.00385 0.00035 0.00923
F6 -0.00832 0.00022 -0.00304
F7 -0.00316 0.00139 0.00567
F8 0.00213 -0.00445 0.00258
F9 -0.00020 0.00000 -0.00269
F10 0.00385 -0.00034 0.00165
F11 -0.00024 0.00053 0.00534
F12 -0.00598 0.00067 -0.00054
F13 -0.00364 0.00552 0.00517
F14 0.00194 0.00322 0.00045
F15 -0.00344 0.00501 -0.00350
F16 0.00280 -0.00056 -0.00443
F17 -0.00324 -0.00704 0.00513
F18 -0.00261 -0.00228 -0.00253
F19 -0.00150 0.00259 0.00318
F20 -0.01798 -0.04856 0.05928
F21 -0.00143 0.00238 -0.00294
F22 -0.04027 0.04554 0.06530
F23 -0.00023 -0.00098 0.00213
F24 -0.00144 -0.00153 -0.00286
Ag1 -0.00321 -0.00190 -0.00322
Ag2 -0.00316 0.00164 -0.00498
Pb1 0.01164 -0.00271 0.00650
Pb2 -0.00228 0.00114 0.00330

F5 moved by 0.00000 -0.01500 0.00000; energy -59429.872300
B1 0.00327 -0.00112 -0.00271
B2 0.00226 0.00412 0.00014
B3 0.00012 0.00530 -0.00017
B4 -0.00321 -0.00271 0.00263
B5 -0.00369 -0.06354 -0.00281
B6 0.00114 -0.00207 0.00049
F1 -0.01585 0.01215 -0.00217
F2 -0.00063 0.00042 -0.00045
F3 0.00015 0.00027 -0.00094
F4 -0.00017 -0.00019 0.00022
F5 0.00575 0.07975 0.00245
F6 0.00136 0.00081 -0.00085
F7 -0.00064 -0.00005 0.00076
F8 0.00173 -0.00341 -0.00261
F9 -0.00003 -0.00056 0.00102
F10 0.00046 -0.00060 0.00031
F11 -0.00045 -0.00463 0.00099
F12 -0.00175 -0.00014 0.00080
F13 0.00116 -0.00204 0.00046
F14 -0.00201 -0.00329 0.00161
F15 -0.00065 0.00098 0.00007
F16 -0.00007 -0.00121 -0.00010
F17 -0.00067 -0.00053 -0.00184
F18 -0.00028 0.00106 0.00106
F19 -0.01985 -0.00537 -0.03730
F20 0.00093 0.00028 -0.00080
F21 0.00056 0.00073 -0.00100
F22 -0.00205 -0.00001 0.00298
F23 0.03323 -0.01529 0.03744
F24 0.00048 0.00050 -0.00040
Ag1 -0.00086 -0.00106 0.00069
Ag2 0.00029 -0.00034 -0.00011
Pb1 0.00096 0.00563 -0.00152
Pb2 -0.00100 -0.00385 0.00166

F5 moved by 0.00000 0.01500 0.00000; energy -59429.872311
B1 0.00326 -0.00255 -0.00230
B2 0.00128 -0.00477 0.00046
B3 -0.00142 -0.00425 -0.00047
B4 -0.00337 -0.00095 0.00231
B5 0.00176 0.06295 0.00358
B6 0.00022 0.00312 0.00012
F1 0.01772 -0.01118 0.00057
F2 -0.00014 -0.00029 -0.00009
F3 0.00031 -0.00006 -0.00111
F4 -0.00002 -0.00087 0.00008
F5 -0.00636 -0.07941 -0.00437
F6 0.00186 0.00021 -0.00057
F7 -0.00059 0.00077 0.00085
F8 -0.00198 0.00338 0.00245
F9 -0.00041 0.00077 0.00106
F10 0.00030 0.00073 0.00023
F11 -0.00050 0.00552 0.00072
F12 -0.00146 0.00115 0.00065
F13 -0.00185 0.00232 -0.00157
F14 0.00174 0.00267 -0.00280
F15 -0.00037 -0.00001 0.00082
F16 0.00022 0.00016 -0.00014
F17 0.00116 0.00243 -0.00029
F18 -0.00059 0.00045 0.00044
F19 0.01924 0.00756 0.03910
F20 -0.00074 -0.00036 0.00100
F21 0.00032 0.00076 -0.00048
F22 0.00225 -0.00053 -0.00174
F23 -0.03299 0.01558 -0.03691
F24 0.00055 0.00049 -0.00046
Ag1 0.00077 -0.00005 -0.00032
Ag2 -0.00029 -0.00081 -0.00024
Pb1 0.00102 -0.00723 -0.00133
Pb2 -0.00090 0.00227 0.00074

F5 moved by -0.01500 0.00000 0.00001; energy -59429.870553
B1 0.00811 -0.00205 0.00372
B2 0.00476 -0.00106 -0.00325
B3 -0.00389 -0.00005 -0.00188
B4 -0.00125 -0.00202 0.00274
B5 -0.20486 -0.00320 -0.11410
B6 0.00610 -0.00020 0.00102
F1 -0.09221 -0.01301 -0.00968
F2 -0.00382 0.00008 -0.00260
F3 -0.00137 0.00013 0.00007
F4 0.00232 -0.00029 -0.00239
F5 0.31591 0.00687 0.17410
F6 -0.00152 0.00049 -0.00157
F7 -0.00382 0.00065 0.00232
F8 0.00135 0.00064 0.00203
F9 -0.00154 0.00009 -0.00256
F10 0.00191 -0.00024 0.00185
F11 0.00051 0.00042 0.00322
F12 -0.00262 0.00059 -0.00061
F13 -0.00367 0.00398 -0.00172
F14 0.00198 0.00060 0.00047
F15 -0.00225 0.00400 -0.00264
F16 0.00101 -0.00042 0.00005
F17 -0.00108 -0.00107 -0.00216
F18 -0.00211 -0.00211 -0.00202
F19 -0.00022 -0.01703 -0.02950
F20 -0.00109 0.00136 0.00162
F21 0.00024 0.00110 -0.00114
F22 -0.00280 -0.00275 0.00556
F23 -0.01576 0.02891 -0.03469
F24 0.00037 0.00020 -0.00064
Ag1 0.00547 -0.00410 -0.00087
Ag2 0.00640 0.00078 -0.00052
Pb1 -0.00693 0.00041 -0.00158
Pb2 -0.00362 -0.00170 0.01732

F5 moved by 0.01500 0.00000 -0.00001; energy -59429.870659
B1 -0.00154 -0.00162 -0.00865
B2 -0.00105 0.00043 0.00391
B3 0.00245 0.00113 0.00126
B4 -0.00528 -0.00164 0.00213
B5 0.18570 0.00212 0.09814
B6 -0.00474 0.00126 -0.00032
F1 0.08986 0.01305 0.00765
F2 0.00302 0.00005 0.00202
F3 0.00181 0.00008 -0.00207
F4 -0.00249 -0.00076 0.00265
F5 -0.29676 -0.00526 -0.15945
F6 0.00465 0.00052 0.00015
F7 0.00254 0.00007 -0.00069
F8 -0.00151 -0.00072 -0.00225
F9 0.00110 0.00011 0.00458
F10 -0.00109 0.00035 -0.00127
F11 -0.00159 0.00047 -0.00150
F12 -0.00059 0.00043 0.00204
F13 0.00297 -0.00379 0.00063
F14 -0.00215 -0.00112 -0.00175
F15 0.00121 -0.00298 0.00347
F16 -0.00082 -0.00064 -0.00034
F17 0.00154 0.00298 0.00005
F18 0.00123 0.00357 0.00348
F19 0.00023 0.01898 0.03179
F20 0.00129 -0.00147 -0.00146
F21 0.00063 0.00039 -0.00033
F22 0.00304 0.00228 -0.00443
F23 0.01668 -0.02824 0.03533
F24 0.00066 0.00079 -0.00021
Ag1 -0.00554 0.00292 0.00123
Ag2 -0.00632 -0.00188 0.00016
Pb1 0.00889 -0.00202 -0.00131
Pb2 0.00198 0.00013 -0.01461

F5 moved by 0.00734 0.00000 -0.01308; energy -59429.872082
B1 0.01002 -0.00198 0.00067
B2 0.00008 -0.00003 -0.00500
B3 -0.00468 0.00141 0.00224
B4 0.00086 -0.00203 0.00389
B5 0.02167 -0.00114 -0.06688
B6 -0.00730 0.00217 0.00739
F1 0.03828 0.00596 0.01705
F2 0.00184 -0.00005 -0.00031
F3 -0.00012 0.00008 -0.00165
F4 0.00441 -0.00069 -0.00558
F5 -0.00398 0.00066 0.12402
F6 -0.00547 0.00053 -0.00187
F7 -0.00034 0.00052 0.00174
F8 0.00238 -0.00343 -0.00189
F9 -0.00189 0.00030 -0.00049
F10 0.00176 -0.00008 0.00043
F11 0.00102 0.00034 0.00326
F12 -0.00473 0.00030 0.00002
F13 -0.00077 0.00114 0.00116
F14 0.00211 0.00234 -0.00206
F15 -0.00239 0.00511 -0.00297
F16 0.00211 -0.00066 -0.00332
F17 -0.00060 -0.00101 0.00104
F18 -0.00222 -0.00292 -0.00202
F19 -0.03202 -0.02611 -0.03595
F20 0.00318 -0.00001 -0.00193
F21 -0.00037 0.00191 -0.00221
F22 0.00752 0.00060 -0.00597
F23 -0.02684 0.01828 -0.00892
F24 -0.00046 -0.00084 -0.00191
Ag1 -0.00040 0.00024 -0.00096
Ag2 -0.00139 -0.00088 -0.00068
Pb1 -0.00240 0.00134 0.00462
Pb2 0.00112 -0.00139 -0.01493

F5 moved by -0.00734 0.00000 0.01308; energy -59429.872045
B1 -0.00356 -0.00167 -0.00572
B2 0.00357 -0.00062 0.00571
B3 0.00338 -0.00037 -0.00286
B4 -0.00751 -0.00163 0.00109
B5 -0.02487 0.00056 0.06690
B6 0.00866 -0.00108 -0.00683
F1 -0.03696 -0.00531 -0.01905
F2 -0.00260 0.00017 -0.00021
F3 0.00060 0.00013 -0.00042
F4 -0.00463 -0.00037 0.00590
F5 0.00475 0.00063 -0.12745
F6 0.00884 0.00048 0.00046
F7 -0.00092 0.00020 -0.00012
F8 -0.00264 0.00347 0.00172
F9 0.00146 -0.00010 0.00261
F10 -0.00101 0.00022 0.00010
F11 -0.00208 0.00055 -0.00155
F12 0.00155 0.00071 0.00143
F13 0.00002 -0.00085 -0.00234
F14 -0.00237 -0.00297 0.00083
F15 0.00139 -0.00422 0.00390
F16 -0.00197 -0.00040 0.00307
F17 0.00107 0.00293 -0.00325
F18 0.00138 0.00448 0.00357
F19 0.03090 0.02761 0.03799
F20 -0.00297 -0.00012 0.00213
F21 0.00126 -0.00044 0.00074
F22 -0.00713 -0.00101 0.00703
F23 0.02756 -0.01814 0.01059
F24 0.00151 0.00185 0.00106
Ag1 0.00029 -0.00133 0.00133
Ag2 0.00140 -0.00026 0.00032
Pb1 0.00440 -0.00293 -0.00756
Pb2 -0.00273 -0.00016 0.01888

F6 moved by 0.00000 -0.01500 0.00000; energy -59429.872297
B1 0.00316 0.00264 -0.00264
B2 0.00266 0.00423 -0.00064
B3 -0.00072 0.00139 -0.00059
B4 -0.00622 -0.06495 0.00299
B5 -0.00138 -0.00260 -0.00058
B6 0.00077 -0.00037 -0.00005
F1 0.00047 0.00062 -0.00072
F2 -0.00039 0.00017 -0.00018
F3 -0.00216 0.01333 0.00264
F4 -0.00015 -0.00014 0.00044
F5 0.00049 0.00074 -0.00086
F6 0.00534 0.08020 -0.00533
F7 -0.00066 -0.00021 0.00088
F8 -0.00059 0.00043 -0.00013
F9 -0.00021 -0.00027 0.00109
F10 0.00040 -0.00050 0.00015
F11 -0.00059 -0.00020 0.00104
F12 -0.00148 -0.00428 0.00083
F13 -0.00134 -0.00283 -0.00289
F14 0.00020 0.00000 -0.00059
F15 -0.00215 -0.00153 0.00110
F16 -0.00006 -0.00136 -0.00003
F17 0.00143 -0.00205 0.00191
F18 0.00091 -0.00108 0.00018
F19 0.00053 0.00099 0.00337
F20 0.00007 -0.00011 0.00023
F21 0.04861 -0.01090 -0.00345
F22 -0.00009 -0.00018 0.00043
F23 0.00010 0.00057 -0.00048
F24 -0.04700 -0.01280 0.00097
Ag1 0.00007 -0.00052 -0.00004
Ag2 -0.00005 -0.00071 0.00003
Pb1 0.00095 0.00614 -0.00081
Pb2 -0.00090 -0.00389 0.00174

F6 moved by 0.00000 0.01500 0.00000; energy -59429.872313
B1 0.00344 -0.00630 -0.00239
B2 0.00093 -0.00487 0.00131
B3 -0.00059 -0.00033 -0.00005
B4 -0.00232 0.06123 0.00266
B5 -0.00222 0.00197 -0.00003
B6 0.00061 0.00143 0.00067
F1 0.00079 0.00010 -0.00090
F2 -0.00040 -0.00005 -0.00036
F3 0.00222 -0.01319 -0.00409
F4 -0.00003 -0.00092 -0.00016
F5 0.00051 0.00014 -0.00091
F6 -0.00134 -0.07911 0.00244
F7 -0.00058 0.00093 0.00074
F8 0.00039 -0.00049 -0.00009
F9 -0.00025 0.00047 0.00101
F10 0.00036 0.00063 0.00040
F11 -0.00043 0.00109 0.00067
F12 -0.00174 0.00529 0.00067
F13 0.00059 0.00310 0.00166
F14 -0.00042 -0.00056 -0.00067
F15 0.00106 0.00248 -0.00021
F16 0.00021 0.00030 -0.00024
F17 -0.00101 0.00400 -0.00418
F18 -0.00184 0.00260 0.00132
F19 -0.00097 0.00088 -0.00119
F20 0.00010 0.00002 -0.00001
F21 -0.04709 0.01256 0.00197
F22 0.00028 -0.00036 0.00083
F23 0.00066 -0.00025 0.00164
F24 0.04873 0.01363 -0.00182
Ag1 -0.00010 -0.00059 0.00036
Ag2 0.00011 -0.00045 -0.00043
Pb1 0.00091 -0.00772 -0.00200
Pb2 -0.00057 0.00232 0.00137

F6 moved by -0.01500 0.00000 0.00001; energy -59429.869975
B1 -0.00452 -0.00150 -0.00817
B2 -0.00092 -0.00084 0.00710
B3 0.01322 -0.00049 -0.00640
B4 -0.21449 -0.00276 0.05167
B5 0.00327 0.00105 0.00626
B6 0.00542 0.00031 -0.00405
F1 -0.00178 0.00035 -0.00116
F2 -0.00112 -0.00019 0.00152
F3 -0.01865 -0.00191 0.05004
F4 -0.00675 -0.00065 0.00800
F5 -0.00262 0.00019 -0.01092
F6 0.38367 0.00365 -0.10107
F7 0.00207 -0.00019 -0.00080
F8 -0.00745 0.00697 -0.00029
F9 0.00049 0.00013 0.00481
F10 -0.00519 0.00124 0.00072
F11 -0.00151 0.00059 -0.00329
F12 0.00416 0.00038 0.00084
F13 0.00173 -0.00169 -0.00334
F14 -0.00694 -0.00786 -0.00039
F15 -0.00153 -0.00450 0.00338
F16 -0.00395 -0.00056 0.00263
F17 0.00225 0.00503 -0.00536
F18 -0.00115 0.00530 0.00354
F19 0.00079 -0.00112 -0.00332
F20 -0.00161 -0.00139 0.00039
F21 -0.06730 0.04702 0.00343
F22 -0.00237 0.00153 0.00049
F23 0.00073 0.00144 -0.00111
F24 -0.06594 -0.04731 0.00075
Ag1 0.00242 0.00084 -0.00390
Ag2 0.00052 -0.00271 -0.00455
Pb1 0.00027 0.00041 0.01216
Pb2 -0.00522 -0.00079 0.00038

F6 moved by 0.01500 0.00000 -0.00001; energy -59429.869868
B1 0.01080 -0.00216 0.00321
B2 0.00450 0.00017 -0.00652
B3 -0.01446 0.00153 0.00573
B4 0.23730 -0.00050 -0.05925
B5 -0.00679 -0.00168 -0.00660
B6 -0.00404 0.00075 0.00456
F1 0.00304 0.00038 -0.00052
F2 0.00035 0.00031 -0.00204
F3 0.01872 0.00213 -0.05234
F4 0.00652 -0.00041 -0.00760
F5 0.00357 0.00069 0.00894
F6 -0.41132 -0.00306 0.11358
F7 -0.00334 0.00091 0.00244
F8 0.00716 -0.00693 0.00005
F9 -0.00091 0.00008 -0.00275
F10 0.00590 -0.00110 -0.00021
F11 0.00052 0.00030 0.00504
F12 -0.00729 0.00064 0.00054
F13 -0.00243 0.00201 0.00221
F14 0.00666 0.00720 -0.00088
F15 0.00048 0.00534 -0.00245
F16 0.00409 -0.00049 -0.00285
F17 -0.00173 -0.00313 0.00319
F18 0.00027 -0.00368 -0.00199
F19 -0.00129 0.00299 0.00536
F20 0.00177 0.00129 -0.00015
F21 0.06996 -0.04701 -0.00519
F22 0.00255 -0.00205 0.00079
F23 0.00000 -0.00112 0.00218
F24 0.06873 0.04979 -0.00177
Ag1 -0.00245 -0.00195 0.00426
Ag2 -0.00044 0.00157 0.00417
Pb1 0.00179 -0.00200 -0.01504
Pb2 0.00178 -0.00082 0.00190

F6 moved by 0.00734 0.00000 -0.01308; energy -59429.870697
B1 0.00509 -0.00195 0.00240
B2 0.00475 0.00050 -0.00169
B3 -0.00810 0.00085 0.00088
B4 0.18684 -0.00102 -0.11054
B5 -0.00493 -0.00054 0.00372
B6 -0.00072 0.00050 0.00178
F1 0.00418 0.00036 -0.00253
F2 -0.00043 0.00029 -0.00216
F3 0.05508 0.00391 -0.07808
F4 0.00214 -0.00049 -0.00194
F5 0.00128 0.00044 0.00241
F6 -0.29709 -0.00469 0.17528
F7 -0.00267 0.00073 0.00131
F8 0.00338 -0.00280 0.00006
F9 0.00007 0.00006 -0.00264
F10 0.00383 -0.00044 0.00087
F11 -0.00116 0.00031 0.00157
F12 -0.00425 0.00050 0.00028
F13 -0.00261 -0.00053 -0.00020
F14 0.00315 0.00293 -0.00067
F15 0.00186 0.00356 -0.00084
F16 0.00181 -0.00055 -0.00035
F17 -0.00195 0.00005 0.00011
F18 0.00165 -0.00216 -0.00056
F19 -0.00262 0.00337 -0.00250
F20 0.00030 0.00026 -0.00015
F21 0.03377 -0.02251 0.01014
F22 0.00054 -0.00064 0.00079
F23 -0.00008 -0.00082 -0.00148
F24 0.03002 0.02306 0.01200
Ag1 -0.00343 -0.00254 0.00509
Ag2 -0.00132 0.00222 0.00500
Pb1 0.00518 -0.00154 -0.00821
Pb2 -0.01354 -0.00070 -0.00916

F6 moved by -0.00734 0.00000 0.01308; energy -59429.870739
B1 0.00139 -0.00171 -0.00732
B2 -0.00110 -0.00115 0.00221
B3 0.00672 0.00021 -0.00152
B4 -0.17350 -0.00239 0.11038
B5 0.00125 -0.00010 -0.00437
B6 0.00215 0.00056 -0.00107
F1 -0.00288 0.00035 0.00090
F2 -0.00040 -0.00017 0.00157
F3 -0.05240 -0.00351 0.07299
F4 -0.00229 -0.00057 0.00213
F5 -0.00025 0.00045 -0.00414
F6 0.27833 0.00537 -0.16986
F7 0.00135 0.00001 0.00034
F8 -0.00353 0.00269 -0.00027
F9 -0.00052 0.00015 0.00469
F10 -0.00302 0.00057 -0.00028
F11 0.00015 0.00058 0.00019
F12 0.00108 0.00051 0.00111
F13 0.00185 0.00085 -0.00092
F14 -0.00333 -0.00345 -0.00059
F15 -0.00296 -0.00265 0.00169
F16 -0.00165 -0.00051 0.00008
F17 0.00241 0.00180 -0.00223
F18 -0.00258 0.00372 0.00204
F19 0.00224 -0.00155 0.00474
F20 -0.00014 -0.00034 0.00035
F21 -0.03292 0.02391 -0.01121
F22 -0.00035 0.00010 0.00046
F23 0.00087 0.00115 0.00267
F24 -0.02913 -0.02206 -0.01247
Ag1 0.00335 0.00136 -0.00472
Ag2 0.00139 -0.00331 -0.00534
Pb1 -0.00329 -0.00003 0.00542
Pb2 0.01167 -0.00089 0.01235

F8 moved by 0.00000 -0.01500 0.00000; energy -59429.870405
B1 0.00200 -0.00104 -0.00350
B2 0.00270 -0.00031 0.00305
B3 0.04716 -0.18472 -0.04226
B4 -0.00804 0.00006 0.00336
B5 -0.00071 0.00250 0.00529
B6 0.00209 0.00096 -0.00294
F1 -0.00082 -0.00390 -0.00388
F2 -0.00051 -0.00002 0.00037
F3 0.00084 -0.00051 -0.00160
F4 -0.00116 -0.00227 0.00474
F5 0.00121 -0.00297 -0.00451
F6 0.00865 0.00097 0.00004
F7 0.00053 0.00037 0.00001
F8 -0.10167 0.32875 0.08159
F9 -0.00013 0.00016 0.00245
F10 0.05511 -0.03232 0.01004
F11 -0.00194 0.00075 0.00001
F12 -0.00026 0.00044 0.00113
F13 0.00068 -0.00293 -0.00278
F14 -0.02096 -0.09257 -0.00686
F15 -0.00059 -0.00419 0.00335
F16 0.01866 -0.01753 -0.04436
F17 0.00044 0.00223 -0.00174
F18 -0.00057 0.00156 0.00102
F19 0.00022 -0.00095 -0.00050
F20 -0.00036 -0.00148 0.00037
F21 0.00228 -0.00165 -0.00098
F22 -0.00026 0.00054 0.00074
F23 0.00059 0.00114 -0.00100
F24 0.00117 0.00179 0.00006
Ag1 0.00208 -0.00451 -0.00062
Ag2 -0.00163 0.00131 -0.00254
Pb1 -0.00498 -0.00157 0.00363
Pb2 -0.00179 0.01192 -0.00117

F8 moved by 0.00000 0.01500 0.00000; energy -59429.870272
B1 0.00454 -0.00256 -0.00150
B2 0.00100 -0.00026 -0.00239
B3 -0.05859 0.20944 0.05086
B4 0.00137 -0.00375 0.00164
B5 -0.00287 -0.00321 -0.00580
B6 -0.00071 0.00009 0.00351
F1 0.00204 0.00456 0.00212
F2 -0.00027 0.00016 -0.00090
F3 -0.00036 0.00073 -0.00048
F4 0.00097 0.00119 -0.00434
F5 -0.00015 0.00381 0.00264
F6 -0.00525 0.00006 -0.00145
F7 -0.00180 0.00034 0.00161
F8 0.11195 -0.35510 -0.09147
F9 -0.00032 0.00003 -0.00036
F10 -0.05537 0.03263 -0.00956
F11 0.00089 0.00011 0.00173
F12 -0.00294 0.00057 0.00031
F13 -0.00141 0.00317 0.00158
F14 0.02147 0.09534 0.00585
F15 -0.00043 0.00508 -0.00242
F16 -0.01862 0.01616 0.04439
F17 -0.00003 -0.00032 -0.00045
F18 -0.00033 -0.00005 0.00046
F19 -0.00068 0.00281 0.00265
F20 0.00053 0.00139 -0.00014
F21 -0.00138 0.00311 -0.00050
F22 0.00045 -0.00106 0.00053
F23 0.00015 -0.00077 0.00215
F24 -0.00010 -0.00076 -0.00092
Ag1 -0.00218 0.00333 0.00095
Ag2 0.00168 -0.00243 0.00219
Pb1 0.00684 0.00001 -0.00649
Pb2 -0.00008 -0.01385 0.00400

F8 moved by -0.01500 0.00000 0.00001; energy -59429.871945
B1 0.00696 -0.00182 0.00268
B2 0.00738 0.00127 -0.00547
B3 -0.08896 0.05021 0.01473
B4 0.00385 -0.00117 -0.00041
B5 -0.00794 -0.00145 -0.00287
B6 0.00081 0.00037 0.00217
F1 0.00443 -0.00042 -0.00199
F2 -0.00099 0.00003 -0.00137
F3 -0.00176 -0.00024 0.00087
F4 0.00157 -0.00065 -0.00151
F5 0.00194 0.00227 0.00277
F6 -0.00565 0.00002 -0.00084
F7 -0.00469 0.00057 0.00269
F8 0.12780 -0.10845 -0.03017
F9 -0.00041 0.00030 -0.00315
F10 -0.04932 0.05877 -0.00816
F11 -0.00170 -0.00038 0.00370
F12 -0.00328 0.00052 0.00002
F13 -0.00277 0.00175 0.00157
F14 0.01378 -0.01922 -0.00172
F15 -0.00149 0.00447 -0.00346
F16 0.00484 0.01559 0.02285
F17 -0.00485 -0.00080 0.00113
F18 -0.00183 -0.00064 -0.00181
F19 0.00028 0.00157 0.00168
F20 -0.00001 0.00041 0.00013
F21 -0.00106 0.00166 0.00030
F22 0.00010 -0.00053 0.00072
F23 0.00151 -0.00027 0.00101
F24 -0.00181 -0.00055 0.00084
Ag1 -0.00018 0.00216 0.00355
Ag2 0.00276 -0.00173 0.00273
Pb1 0.00378 -0.00106 -0.00654
Pb2 -0.00307 -0.00258 0.00333

F8 moved by 0.01500 0.00000 -0.00001; energy -59429.871945
B1 -0.00042 -0.00184 -0.00766
B2 -0.00374 -0.00196 0.00618
B3 0.08767 -0.04646 -0.01440
B4 -0.01050 -0.00249 0.00535
B5 0.00438 0.00081 0.00230
B6 0.00057 0.00070 -0.00151
F1 -0.00314 0.00113 0.00038
F2 0.00019 0.00010 0.00081
F3 0.00222 0.00045 -0.00291
F4 -0.00177 -0.00040 0.00177
F5 -0.00093 -0.00144 -0.00459
F6 0.00896 0.00101 -0.00057
F7 0.00343 0.00015 -0.00109
F8 -0.12735 0.10500 0.02963
F9 -0.00004 -0.00009 0.00522
F10 0.04895 -0.05674 0.00850
F11 0.00068 0.00129 -0.00203
F12 0.00009 0.00049 0.00142
F13 0.00203 -0.00147 -0.00276
F14 -0.01433 0.01788 0.00036
F15 0.00046 -0.00356 0.00438
F16 -0.00418 -0.01685 -0.02348
F17 0.00549 0.00271 -0.00333
F18 0.00097 0.00213 0.00333
F19 -0.00073 0.00028 0.00047
F20 0.00019 -0.00049 0.00008
F21 0.00196 -0.00019 -0.00177
F22 0.00009 0.00000 0.00053
F23 -0.00076 0.00061 0.00014
F24 0.00284 0.00156 -0.00168
Ag1 -0.00002 -0.00329 -0.00331
Ag2 -0.00270 0.00058 -0.00306
Pb1 -0.00197 -0.00052 0.00374
Pb2 0.00139 0.00091 -0.00041

F8 moved by 0.00734 0.00000 -0.01308; energy -59429.871833
B1 0.00343 -0.00087 -0.00159
B2 -0.00222 -0.00207 0.00164
B3 0.05583 -0.06530 -0.08164
B4 -0.00773 -0.00247 0.00137
B5 -0.00081 0.00290 0.00517
B6 0.00145 0.00126 0.00337
F1 -0.00069 -0.00203 -0.00257
F2 -0.00150 -0.00014 -0.00120
F3 0.00073 -0.00012 -0.00012
F4 -0.00143 0.00079 -0.00206
F5 0.00171 -0.00274 -0.00347
F6 0.00503 0.00073 -0.00057
F7 0.00104 0.00043 -0.00005
F8 -0.08786 0.12460 0.11386
F9 -0.00038 0.00025 0.00049
F10 0.01711 -0.01936 0.01750
F11 0.00146 0.00166 -0.00182
F12 -0.00055 0.00039 0.00094
F13 0.00051 0.00034 -0.00076
F14 -0.00669 0.00763 0.01204
F15 -0.00079 -0.00143 0.00165
F16 0.02246 -0.04871 -0.05512
F17 0.00319 0.00160 -0.00137
F18 -0.00138 0.00098 0.00071
F19 0.00039 -0.00115 -0.00098
F20 0.00016 -0.00048 -0.00118
F21 0.00177 -0.00008 -0.00060
F22 0.00038 -0.00014 -0.00025
F23 0.00093 0.00024 -0.00215
F24 0.00259 0.00168 -0.00058
Ag1 0.00238 -0.00170 -0.00058
Ag2 -0.00019 -0.00011 -0.00107
Pb1 -0.00692 -0.00082 0.00723
Pb2 -0.00339 0.00419 -0.00624

F8 moved by -0.00734 0.00000 0.01308; energy -59429.871823
B1 0.00317 -0.00279 -0.00335
B2 0.00578 0.00139 -0.00108
B3 -0.05829 0.07130 0.08112
B4 0.00117 -0.00118 0.00360
B5 -0.00278 -0.00347 -0.00573
B6 -0.00011 -0.00021 -0.00271
F1 0.00192 0.00269 0.00093
F2 0.00072 0.00027 0.00065
F3 -0.00028 0.00032 -0.00194
F4 0.00126 -0.00190 0.00236
F5 -0.00063 0.00350 0.00165
F6 -0.00183 0.00028 -0.00087
F7 -0.00229 0.00029 0.00168
F8 0.08889 -0.13043 -0.11541
F9 -0.00008 -0.00004 0.00156
F10 -0.01592 0.01933 -0.01717
F11 -0.00238 -0.00072 0.00354
F12 -0.00268 0.00062 0.00049
F13 -0.00126 0.00000 -0.00036
F14 0.00636 -0.00898 -0.01331
F15 -0.00025 0.00242 -0.00080
F16 -0.02278 0.04942 0.05658
F17 -0.00268 0.00027 -0.00078
F18 0.00050 0.00050 0.00076
F19 -0.00085 0.00301 0.00313
F20 0.00002 0.00041 0.00140
F21 -0.00090 0.00157 -0.00090
F22 -0.00017 -0.00040 0.00150
F23 -0.00018 0.00004 0.00324
F24 -0.00158 -0.00071 -0.00028
Ag1 -0.00238 0.00054 0.00092
Ag2 0.00023 -0.00102 0.00069
Pb1 0.00885 -0.00076 -0.01006
Pb2 0.00142 -0.00557 0.00894

F13 moved by 0.00000 -0.01500 0.00000; energy -59429.870156
B1 0.00549 -0.00250 -0.00149
B2 -0.02094 -0.22455 -0.07910
B3 -0.00119 0.00116 0.00002
B4 0.00118 0.00134 0.00578
B5 -0.00391 0.00008 -0.00330
B6 -0.00050 0.00251 0.00393
F1 0.00102 0.00032 -0.00039
F2 -0.00037 -0.00095 -0.00083
F3 -0.00531 -0.00574 -0.00234
F4 0.00283 -0.00023 -0.00435
F5 0.00433 -0.00172 0.00241
F6 -0.00020 -0.00244 -0.00251
F7 0.03397 -0.03544 -0.04172
F8 0.00150 -0.00305 0.00098
F9 -0.00027 0.00026 -0.00038
F10 0.00116 0.00020 0.00068
F11 -0.02920 -0.01482 -0.03616
F12 -0.00287 0.00093 0.00111
F13 0.03922 0.37076 0.13851
F14 -0.00019 0.00057 -0.00046
F15 -0.00074 0.00128 -0.00016
F16 0.00089 -0.00059 -0.00100
F17 -0.02068 -0.09338 0.01704
F18 -0.00182 -0.00220 -0.00065
F19 -0.00033 0.00173 0.00147
F20 0.00052 0.00090 0.00025
F21 -0.00059 0.00185 -0.00192
F22 0.00080 -0.00216 -0.00076
F23 0.00042 -0.00133 0.00115
F24 -0.00049 -0.00172 -0.00176
Ag1 -0.00275 0.00108 -0.00042
Ag2 0.00078 -0.00496 -0.00272
Pb1 0.00227 -0.00190 0.00605
Pb2 -0.00404 0.01470 0.00305

F13 moved by 0.00000 0.01500 0.00000; energy -59429.870299
B1 0.00098 -0.00122 -0.00344
B2 0.02039 0.19906 0.06635
B3 -0.00014 -0.00018 -0.00065
B4 -0.00784 -0.00497 -0.00085
B5 0.00034 -0.00071 0.00274
B6 0.00188 -0.00143 -0.00340
F1 0.00024 0.00040 -0.00124
F2 -0.00041 0.00106 0.00031
F3 0.00597 0.00606 0.00031
F4 -0.00309 -0.00084 0.00475
F5 -0.00344 0.00264 -0.00424
F6 0.00350 0.00350 0.00116
F7 -0.03459 0.03577 0.04238
F8 -0.00173 0.00305 -0.00122
F9 -0.00017 -0.00004 0.00245
F10 -0.00041 -0.00006 -0.00014
F11 0.02801 0.01605 0.03768
F12 -0.00031 0.00010 0.00029
F13 -0.03570 -0.34281 -0.12567
F14 0.00002 -0.00113 -0.00082
F15 -0.00026 -0.00034 0.00103
F16 -0.00074 -0.00046 0.00073
F17 0.02038 0.09203 -0.01862
F18 0.00098 0.00377 0.00218
F19 -0.00012 0.00013 0.00069
F20 -0.00036 -0.00102 -0.00001
F21 0.00148 -0.00039 0.00044
F22 -0.00062 0.00164 0.00204
F23 0.00033 0.00166 -0.00001
F24 0.00154 0.00273 0.00091
Ag1 0.00269 -0.00222 0.00077
Ag2 -0.00069 0.00387 0.00233
Pb1 -0.00035 0.00031 -0.00895
Pb2 0.00224 -0.01604 -0.00025

F13 moved by -0.01500 0.00000 0.00001; energy -59429.872202
B1 0.00091 -0.00218 -0.00595
B2 -0.07278 -0.02466 -0.00809
B3 0.00662 0.00218 -0.00057
B4 -0.00329 -0.00040 0.00880
B5 0.00277 0.00031 0.00134
B6 -0.00140 0.00083 -0.00363
F1 -0.00197 0.00012 -0.00034
F2 0.00099 -0.00028 0.00215
F3 -0.00271 -0.00478 -0.00542
F4 -0.00155 -0.00075 0.00311
F5 -0.00284 0.00198 -0.00321
F6 0.00369 -0.00044 -0.00210
F7 -0.00547 0.03678 0.02894
F8 -0.00249 0.00100 -0.00045
F9 -0.00066 0.00030 0.00341
F10 -0.00390 0.00055 -0.00179
F11 -0.01671 -0.03288 -0.03973
F12 -0.00124 0.00078 0.00037
F13 0.09359 0.03693 0.01693
F14 -0.00544 -0.00214 0.00069
F15 0.00001 -0.00025 0.00216
F16 -0.00063 -0.00071 0.00016
F17 0.01275 -0.01443 -0.00047
F18 0.00052 0.00268 0.00275
F19 -0.00072 0.00082 0.00046
F20 0.00122 -0.00026 0.00139
F21 -0.00026 0.00127 -0.00247
F22 0.00109 -0.00051 0.00112
F23 -0.00081 0.00012 0.00000
F24 -0.00011 -0.00090 -0.00221
Ag1 0.00323 -0.00096 -0.00034
Ag2 0.00255 0.00087 -0.00182
Pb1 0.00110 -0.00114 0.00460
Pb2 -0.00607 0.00017 0.00019

F13 moved by 0.01500 0.00000 -0.00001; energy -59429.872187
B1 0.00565 -0.00148 0.00101
B2 0.07729 0.02475 0.00916
B3 -0.00801 -0.00107 -0.00008
B4 -0.00328 -0.00329 -0.00391
B5 -0.00642 -0.00096 -0.00194
B6 0.00280 0.00023 0.00425
F1 0.00327 0.00060 -0.00131
F2 -0.00179 0.00042 -0.00273
F3 0.00325 0.00516 0.00344
F4 0.00137 -0.00031 -0.00283
F5 0.00381 -0.00103 0.00143
F6 -0.00047 0.00148 0.00069
F7 0.00378 -0.03639 -0.02757
F8 0.00232 -0.00109 0.00022
F9 0.00021 -0.00009 -0.00136
F10 0.00470 -0.00045 0.00236
F11 0.01573 0.03327 0.04083
F12 -0.00197 0.00023 0.00105
F13 -0.09514 -0.03756 -0.01762
F14 0.00510 0.00158 -0.00192
F15 -0.00104 0.00124 -0.00130
F16 0.00080 -0.00035 -0.00041
F17 -0.01197 0.01698 -0.00183
F18 -0.00139 -0.00117 -0.00127
F19 0.00027 0.00105 0.00171
F20 -0.00106 0.00017 -0.00117
F21 0.00114 0.00022 0.00101
F22 -0.00090 -0.00002 0.00015
F23 0.00157 0.00021 0.00114
F24 0.00115 0.00191 0.00137
Ag1 -0.00327 -0.00018 0.00071
Ag2 -0.00234 -0.00195 0.00140
Pb1 0.00078 -0.00044 -0.00754
Pb2 0.00407 -0.00169 0.00283

F13 moved by 0.00734 0.00000 -0.01308; energy -59429.872028
B1 0.00443 -0.00285 0.00518
B2 0.03119 -0.05134 -0.08504
B3 -0.00696 -0.00033 0.00026
B4 0.00174 -0.00048 -0.00153
B5 -0.00357 -0.00018 -0.00117
B6 0.00016 -0.00058 0.00759
F1 0.00195 0.00042 -0.00079
F2 -0.00096 0.00035 -0.00293
F3 -0.00044 0.00137 0.00362
F4 0.00297 -0.00008 -0.00575
F5 0.00112 0.00059 0.00143
F6 -0.00181 -0.00098 -0.00102
F7 0.02552 -0.05645 -0.03192
F8 0.00296 -0.00243 0.00090
F9 0.00038 0.00007 -0.00339
F10 0.00415 -0.00029 0.00233
F11 -0.02308 -0.01568 -0.00601
F12 -0.00320 0.00128 -0.00198
F13 -0.03136 0.09829 0.11647
F14 0.00446 0.00190 -0.00093
F15 -0.00035 0.00155 -0.00293
F16 0.00146 -0.00048 -0.00126
F17 -0.00363 0.02608 0.01022
F18 -0.00122 -0.00139 -0.00202
F19 -0.00030 0.00117 0.00100
F20 -0.00010 0.00144 -0.00301
F21 -0.00038 0.00102 -0.00060
F22 -0.00013 -0.00068 -0.00094
F23 0.00046 -0.00032 0.00046
F24 -0.00020 -0.00011 -0.00015
Ag1 -0.00381 0.00022 -0.00012
Ag2 -0.00209 -0.00333 -0.00142
Pb1 0.00404 -0.00080 0.00388
Pb2 -0.00340 0.00304 0.00156

F13 moved by -0.00734 0.00000 0.01308; energy -59429.872020
B1 0.00207 -0.00078 -0.01018
B2 -0.02841 0.04863 0.08556
B3 0.00562 0.00139 -0.00090
B4 -0.00836 -0.00320 0.00651
B5 -0.00008 -0.00047 0.00055
B6 0.00126 0.00163 -0.00701
F1 -0.00066 0.00031 -0.00085
F2 0.00016 -0.00022 0.00238
F3 0.00088 -0.00116 -0.00565
F4 -0.00318 -0.00098 0.00608
F5 -0.00008 0.00029 -0.00318
F6 0.00507 0.00205 -0.00038
F7 -0.02626 0.05545 0.03293
F8 -0.00317 0.00239 -0.00114
F9 -0.00082 0.00014 0.00546
F10 -0.00338 0.00041 -0.00178
F11 0.02213 0.01676 0.00835
F12 0.00003 -0.00029 0.00345
F13 0.03059 -0.09515 -0.11722
F14 -0.00474 -0.00245 -0.00033
F15 -0.00070 -0.00056 0.00387
F16 -0.00131 -0.00058 0.00100
F17 0.00439 -0.02352 -0.01270
F18 0.00036 0.00292 0.00353
F19 -0.00014 0.00070 0.00117
F20 0.00026 -0.00152 0.00320
F21 0.00126 0.00046 -0.00088
F22 0.00030 0.00017 0.00221
F23 0.00030 0.00064 0.00069
F24 0.00125 0.00112 -0.00071
Ag1 0.00375 -0.00135 0.00047
Ag2 0.00237 0.00222 0.00093
Pb1 -0.00215 -0.00077 -0.00686
Pb2 0.00140 -0.00467 0.00142

F14 moved by 0.00000 -0.01500 0.00000; energy -59429.870842
B1 0.00562 -0.00205 -0.00018
B2 0.00197 -0.00143 -0.00472
B3 -0.10162 -0.17101 0.03943
B4 0.00278 -0.00043 0.00090
B5 -0.00411 0.00274 -0.00427
B6 -0.00043 0.00045 0.00294
F1 0.00365 -0.00336 0.00254
F2 -0.00046 0.00000 -0.00105
F3 -0.00104 -0.00024 -0.00010
F4 0.00161 -0.00157 -0.00291
F5 0.00137 -0.00250 0.00258
F6 -0.00582 0.00078 -0.00127
F7 -0.00232 0.00060 0.00206
F8 -0.01915 -0.09570 -0.00102
F9 -0.00051 0.00025 -0.00134
F10 -0.03347 0.00081 -0.00554
F11 0.00198 0.00073 0.00136
F12 -0.00339 0.00060 0.00014
F13 -0.00224 0.00099 0.00086
F14 0.18145 0.27733 -0.06802
F15 -0.00148 0.00224 -0.00121
F16 -0.02509 -0.00692 0.03735
F17 -0.00121 -0.00474 0.00286
F18 -0.00081 -0.00348 -0.00220
F19 -0.00049 0.00199 0.00219
F20 0.00035 0.00075 0.00011
F21 -0.00083 0.00186 -0.00063
F22 0.00057 -0.00115 0.00050
F23 0.00062 -0.00173 0.00119
F24 -0.00145 -0.00127 -0.00026
Ag1 0.00194 0.00158 0.00349
Ag2 0.00090 -0.00164 0.00102
Pb1 0.00607 -0.00193 -0.00610
Pb2 -0.00498 0.00744 -0.00074

F14 moved by 0.00000 0.01500 0.00000; energy -59429.870903
B1 0.00092 -0.00170 -0.00480
B2 0.00177 0.00072 0.00542
B3 0.08660 0.15988 -0.03448
B4 -0.00948 -0.00323 0.00410
B5 0.00056 -0.00337 0.00375
B6 0.00182 0.00063 -0.00238
F1 -0.00245 0.00410 -0.00428
F2 -0.00032 0.00013 0.00051
F3 0.00152 0.00045 -0.00198
F4 -0.00182 0.00053 0.00329
F5 -0.00035 0.00346 -0.00447
F6 0.00925 0.00022 -0.00014
F7 0.00106 0.00012 -0.00045
F8 0.01798 0.09221 0.00073
F9 0.00007 -0.00003 0.00343
F10 0.03472 -0.00009 0.00621
F11 -0.00306 0.00020 0.00038
F12 0.00019 0.00042 0.00130
F13 0.00148 -0.00071 -0.00204
F14 -0.16782 -0.26406 0.06118
F15 0.00040 -0.00129 0.00204
F16 0.02526 0.00637 -0.03769
F17 0.00171 0.00678 -0.00514
F18 -0.00005 0.00510 0.00377
F19 0.00004 -0.00015 -0.00004
F20 -0.00018 -0.00085 0.00012
F21 0.00174 -0.00041 -0.00085
F22 -0.00039 0.00063 0.00077
F23 0.00012 0.00207 -0.00006
F24 0.00252 0.00229 -0.00060
Ag1 -0.00199 -0.00277 -0.00317
Ag2 -0.00087 0.00054 -0.00140
Pb1 -0.00423 0.00035 0.00326
Pb2 0.00330 -0.00855 0.00373

F14 moved by -0.01500 0.00000 0.00001; energy -59429.871116
B1 0.00791 -0.00326 0.00361
B2 0.00974 -0.00204 -0.00701
B3 -0.15596 -0.10074 0.03747
B4 0.00405 -0.00201 0.00076
B5 -0.00834 0.00054 -0.00276
B6 0.00023 0.00072 0.00110
F1 0.00316 0.00170 -0.00319
F2 -0.00053 0.00003 -0.00104
F3 -0.00160 -0.00007 0.00012
F4 0.00200 -0.00037 -0.00107
F5 0.00255 -0.00142 0.00283
F6 -0.00517 0.00081 -0.00081
F7 -0.00518 0.00090 0.00289
F8 0.01415 -0.02082 0.00028
F9 -0.00055 0.00041 -0.00332
F10 -0.08003 -0.03897 -0.01410
F11 -0.00342 0.00257 0.00756
F12 -0.00406 0.00069 -0.00015
F13 -0.00555 0.00006 0.00171
F14 0.23979 0.18071 -0.06378
F15 -0.00360 0.00172 -0.00541
F16 -0.01193 -0.02322 0.03883
F17 -0.00324 -0.00196 0.00268
F18 -0.00126 -0.00241 -0.00280
F19 0.00009 0.00164 0.00188
F20 0.00009 0.00031 0.00042
F21 -0.00154 0.00212 -0.00006
F22 0.00014 -0.00075 0.00103
F23 0.00136 -0.00056 0.00089
F24 -0.00130 -0.00066 0.00023
Ag1 0.00152 0.00239 0.00468
Ag2 0.00335 -0.00188 0.00286
Pb1 0.00596 -0.00142 -0.00888
Pb2 -0.00285 0.00524 0.00254

F14 moved by 0.01500 0.00000 -0.00001; energy -59429.871160
B1 -0.00138 -0.00040 -0.00862
B2 -0.00612 0.00144 0.00774
B3 0.14694 0.08995 -0.03376
B4 -0.01069 -0.00165 0.00417
B5 0.00481 -0.00116 0.00212
B6 0.00115 0.00034 -0.00042
F1 -0.00187 -0.00099 0.00159
F2 -0.00027 0.00010 0.00047
F3 0.00207 0.00027 -0.00216
F4 -0.00220 -0.00070 0.00131
F5 -0.00158 0.00234 -0.00463
F6 0.00842 0.00020 -0.00062
F7 0.00391 -0.00018 -0.00128
F8 -0.01395 0.02158 -0.00049
F9 0.00011 -0.00020 0.00540
F10 0.07794 0.03754 0.01416
F11 0.00242 -0.00174 -0.00597
F12 0.00087 0.00033 0.00159
F13 0.00499 0.00027 -0.00293
F14 -0.23064 -0.16860 0.05848
F15 0.00260 -0.00072 0.00639
F16 0.01252 0.02198 -0.03893
F17 0.00374 0.00385 -0.00490
F18 0.00040 0.00395 0.00433
F19 -0.00056 0.00023 0.00029
F20 0.00008 -0.00039 -0.00022
F21 0.00244 -0.00064 -0.00142
F22 0.00005 0.00021 0.00022
F23 -0.00062 0.00087 0.00026
F24 0.00235 0.00165 -0.00108
Ag1 -0.00163 -0.00348 -0.00431
Ag2 -0.00332 0.00072 -0.00320
Pb1 -0.00411 -0.00015 0.00606
Pb2 0.00111 -0.00682 0.00034

F14 moved by 0.00734 0.00000 -0.01308; energy -59429.871446
B1 0.00324 -0.00294 -0.00271
B2 -0.00568 0.00201 0.00211
B3 0.10713 0.08356 -0.08869
B4 -0.00769 -0.00190 0.00174
B5 0.00039 -0.00267 0.00536
B6 0.00119 0.00042 0.00266
F1 -0.00228 0.00325 -0.00308
F2 -0.00114 0.00003 -0.00089
F3 0.00108 0.00021 -0.00057
F4 -0.00154 -0.00134 -0.00060
F5 0.00048 0.00334 -0.00363
F6 0.00513 0.00039 -0.00060
F7 0.00243 -0.00016 -0.00038
F8 -0.00774 0.00519 0.01184
F9 -0.00036 0.00018 0.00128
F10 0.02623 0.01309 0.01778
F11 0.00541 -0.00274 -0.00661
F12 -0.00055 0.00059 0.00123
F13 0.00339 0.00037 -0.00137
F14 -0.16512 -0.13743 0.12963
F15 -0.00257 -0.00008 -0.00040
F16 0.04361 0.04246 -0.06030
F17 0.00181 0.00098 -0.00165
F18 -0.00064 0.00285 0.00222
F19 0.00031 -0.00055 -0.00093
F20 0.00018 -0.00030 -0.00088
F21 0.00188 -0.00021 -0.00065
F22 0.00044 0.00007 -0.00041
F23 0.00030 0.00173 -0.00092
F24 0.00205 0.00159 -0.00029
Ag1 0.00020 -0.00195 -0.00150
Ag2 -0.00044 -0.00015 -0.00086
Pb1 -0.00717 0.00041 0.00865
Pb2 -0.00394 -0.01033 -0.00655

F14 moved by -0.00734 0.00000 0.01308; energy -59429.871408
B1 0.00338 -0.00075 -0.00222
B2 0.00919 -0.00259 -0.00157
B3 -0.11429 -0.09035 0.08848
B4 0.00113 -0.00175 0.00322
B5 -0.00394 0.00199 -0.00594
B6 0.00013 0.00065 -0.00199
F1 0.00348 -0.00248 0.00146
F2 0.00036 0.00010 0.00034
F3 -0.00062 0.00000 -0.00149
F4 0.00137 0.00030 0.00088
F5 0.00056 -0.00234 0.00182
F6 -0.00194 0.00062 -0.00085
F7 -0.00366 0.00087 0.00201
F8 0.00779 -0.00447 -0.01211
F9 -0.00010 0.00003 0.00077
F10 -0.02514 -0.01294 -0.01751
F11 -0.00616 0.00348 0.00813
F12 -0.00270 0.00042 0.00019
F13 -0.00404 -0.00005 0.00023
F14 0.17131 0.14594 -0.13256
F15 0.00154 0.00108 0.00125
F16 -0.04490 -0.04532 0.06218
F17 -0.00136 0.00084 -0.00047
F18 -0.00024 -0.00135 -0.00074
F19 -0.00077 0.00244 0.00309
F20 0.00001 0.00023 0.00109
F21 -0.00100 0.00171 -0.00084
F22 -0.00022 -0.00063 0.00167
F23 0.00043 -0.00141 0.00207
F24 -0.00103 -0.00062 -0.00059
Ag1 -0.00027 0.00080 0.00182
Ag2 0.00048 -0.00098 0.00049
Pb1 0.00914 -0.00200 -0.01149
Pb2 0.00206 0.00854 0.00919

F15 moved by 0.00000 -0.01500 0.00000; energy -59429.870477
B1 0.08307 -0.19687 0.05303
B2 0.00280 -0.00017 -0.00298
B3 -0.00410 0.00123 0.00274
B4 0.00036 -0.00166 0.00208
B5 -0.00645 0.00111 -0.00461
B6 -0.00199 0.00318 0.00585
F1 0.00202 0.00025 -0.00029
F2 0.00002 -0.00314 -0.00319
F3 -0.00051 0.00001 -0.00052
F4 0.00446 -0.00492 -0.00242
F5 0.00396 0.00093 0.00634
F6 -0.00324 -0.00148 0.00007
F7 -0.00232 0.00055 0.00205
F8 0.00388 -0.00462 -0.00006
F9 0.01527 -0.01166 0.04704
F10 0.00236 -0.00020 0.00111
F11 -0.00021 0.00046 0.00257
F12 0.04702 -0.01250 0.00207
F13 -0.00111 0.00096 0.00022
F14 0.00113 0.00148 -0.00058
F15 -0.14610 0.32636 -0.10925
F16 -0.00026 -0.00047 -0.00262
F17 -0.00297 -0.00497 0.00105
F18 0.00124 -0.09976 0.00097
F19 0.00030 0.00208 0.00231
F20 0.00114 0.00121 -0.00067
F21 0.00024 0.00166 -0.00103
F22 0.00125 -0.00204 0.00002
F23 0.00177 -0.00205 0.00205
F24 0.00010 -0.00086 -0.00087
Ag1 0.00068 0.00180 -0.00312
Ag2 0.00159 -0.00248 -0.00091
Pb1 -0.00635 -0.00151 -0.00407
Pb2 0.00094 0.00810 0.00562

F15 moved by 0.00000 0.01500 0.00000; energy -59429.870594
B1 -0.06376 0.17476 -0.04929
B2 0.00081 -0.00053 0.00364
B3 0.00273 -0.00028 -0.00349
B4 -0.00700 -0.00199 0.00288
B5 0.00293 -0.00175 0.00409
B6 0.00340 -0.00205 -0.00532
F1 -0.00078 0.00047 -0.00135
F2 -0.00085 0.00330 0.00274
F3 0.00098 0.00020 -0.00154
F4 -0.00483 0.00395 0.00275
F5 -0.00303 -0.00006 -0.00828
F6 0.00660 0.00252 -0.00153
F7 0.00107 0.00018 -0.00045
F8 -0.00414 0.00465 -0.00015
F9 -0.01562 0.01236 -0.04491
F10 -0.00158 0.00034 -0.00056
F11 -0.00080 0.00044 -0.00085
F12 -0.05005 0.01393 -0.00063
F13 0.00037 -0.00066 -0.00136
F14 -0.00130 -0.00205 -0.00061
F15 0.13203 -0.30500 0.10146
F16 0.00045 -0.00055 0.00240
F17 0.00350 0.00699 -0.00326
F18 -0.00197 0.09761 0.00072
F19 -0.00077 -0.00024 -0.00017
F20 -0.00096 -0.00134 0.00089
F21 0.00065 -0.00019 -0.00045
F22 -0.00107 0.00152 0.00126
F23 -0.00104 0.00240 -0.00093
F24 0.00094 0.00186 0.00001
Ag1 -0.00074 -0.00297 0.00350
Ag2 -0.00155 0.00137 0.00060
Pb1 0.00828 -0.00008 0.00125
Pb2 -0.00290 -0.00914 -0.00306

F15 moved by -0.01500 0.00000 0.00001; energy -59429.871675
B1 -0.10777 0.07599 -0.03275
B2 0.00152 -0.00107 0.00077
B3 0.00395 0.00289 0.00324
B4 -0.00111 -0.00230 0.00061
B5 0.00007 -0.00043 0.00367
B6 0.00422 -0.00258 -0.00512
F1 0.00054 0.00053 -0.00169
F2 -0.00028 0.00172 0.00221
F3 0.00004 0.00018 0.00012
F4 -0.00411 0.00401 0.00125
F5 -0.00123 0.00031 -0.00400
F6 0.00061 -0.00107 0.00147
F7 -0.00027 0.00037 0.00076
F8 -0.00105 -0.00014 -0.00097
F9 0.00463 0.01614 -0.02709
F10 -0.00195 -0.00003 -0.00127
F11 -0.00064 0.00048 -0.00032
F12 -0.06787 0.04746 -0.00314
F13 0.00015 -0.00008 -0.00007
F14 -0.00321 -0.00121 -0.00478
F15 0.16376 -0.13467 0.05653
F16 -0.00528 -0.00259 -0.00084
F17 0.00189 0.00351 -0.00188
F18 0.01442 -0.00073 0.00222
F19 -0.00087 0.00010 -0.00030
F20 -0.00225 -0.00066 0.00121
F21 -0.00053 0.00056 -0.00050
F22 -0.00173 0.00172 0.00138
F23 -0.00026 0.00117 -0.00061
F24 -0.00078 0.00090 -0.00010
Ag1 -0.00073 -0.00158 0.00156
Ag2 -0.00112 0.00013 -0.00088
Pb1 0.01305 -0.00038 0.00136
Pb2 -0.00583 -0.00863 0.00795

F15 moved by 0.01500 0.00000 -0.00001; energy -59429.871646
B1 0.11576 -0.08591 0.03043
B2 0.00209 0.00042 -0.00020
B3 -0.00531 -0.00179 -0.00378
B4 -0.00541 -0.00134 0.00436
B5 -0.00368 -0.00022 -0.00429
B6 -0.00286 0.00357 0.00566
F1 0.00073 0.00019 0.00006
F2 -0.00047 -0.00155 -0.00273
F3 0.00041 0.00003 -0.00218
F4 0.00379 -0.00489 -0.00097
F5 0.00224 0.00058 0.00227
F6 0.00263 0.00214 -0.00292
F7 -0.00100 0.00035 0.00088
F8 0.00090 0.00002 0.00074
F9 -0.00550 -0.01584 0.02891
F10 0.00272 0.00015 0.00180
F11 -0.00036 0.00041 0.00209
F12 0.06682 -0.04830 0.00457
F13 -0.00090 0.00040 -0.00106
F14 0.00299 0.00066 0.00341
F15 -0.16745 0.14297 -0.05806
F16 0.00529 0.00145 0.00048
F17 -0.00144 -0.00163 -0.00027
F18 -0.01534 0.00306 -0.00079
F19 0.00041 0.00178 0.00248
F20 0.00240 0.00061 -0.00096
F21 0.00139 0.00094 -0.00099
F22 0.00192 -0.00224 -0.00011
F23 0.00100 -0.00086 0.00176
F24 0.00181 0.00006 -0.00077
Ag1 0.00066 0.00044 -0.00117
Ag2 0.00115 -0.00125 0.00054
Pb1 -0.01115 -0.00121 -0.00428
Pb2 0.00378 0.00678 -0.00491

F15 moved by 0.00734 0.00000 -0.01308; energy -59429.872227
B1 0.03508 -0.00269 -0.05976
B2 -0.00081 0.00035 0.00649
B3 0.00383 0.00050 -0.00270
B4 -0.00647 -0.00165 0.00450
B5 0.00208 -0.00038 0.00129
B6 -0.00402 0.00271 -0.00159
F1 -0.00127 0.00016 -0.00099
F2 0.00237 -0.00200 -0.00099
F3 0.00097 0.00007 -0.00274
F4 0.00058 -0.00224 0.00286
F5 -0.00132 0.00018 -0.00429
F6 0.00467 0.00189 -0.00162
F7 0.00223 0.00010 -0.00125
F8 -0.00304 0.00253 -0.00038
F9 -0.02761 0.03418 -0.04206
F10 -0.00154 0.00011 -0.00090
F11 -0.00063 0.00040 -0.00014
F12 0.03244 -0.02417 0.01563
F13 0.00089 -0.00025 -0.00341
F14 -0.00376 -0.00123 -0.00236
F15 -0.03132 -0.02427 0.08489
F16 0.00081 0.00004 0.00158
F17 0.00205 0.00333 -0.00377
F18 -0.00644 0.00843 0.01509
F19 -0.00103 0.00086 0.00104
F20 0.00230 -0.00015 0.00005
F21 0.00114 0.00056 -0.00079
F22 0.00155 -0.00138 0.00073
F23 -0.00088 0.00083 0.00055
F24 0.00144 0.00068 -0.00050
Ag1 -0.00040 -0.00223 0.00365
Ag2 -0.00173 0.00032 0.00454
Pb1 -0.00307 -0.00131 -0.00354
Pb2 0.00090 0.00572 -0.00914

F15 moved by -0.00734 0.00000 0.01308; energy -59429.872244
B1 -0.02949 0.00034 0.05431
B2 0.00443 -0.00096 -0.00584
B3 -0.00516 0.00057 0.00203
B4 -0.00011 -0.00201 0.00044
B5 -0.00568 -0.00026 -0.00184
B6 0.00539 -0.00168 0.00221
F1 0.00254 0.00056 -0.00065
F2 -0.00318 0.00220 0.00047
F3 -0.00051 0.00014 0.00069
F4 -0.00078 0.00121 -0.00256
F5 0.00232 0.00070 0.00250
F6 -0.00140 -0.00082 0.00020
F7 -0.00349 0.00061 0.00288
F8 0.00284 -0.00257 0.00016
F9 0.02793 -0.03456 0.04457
F10 0.00230 0.00002 0.00145
F11 -0.00039 0.00049 0.00186
F12 -0.03563 0.02507 -0.01383
F13 -0.00161 0.00055 0.00219
F14 0.00350 0.00068 0.00106
F15 0.03060 0.02343 -0.08416
F16 -0.00064 -0.00110 -0.00184
F17 -0.00157 -0.00143 0.00159
F18 0.00561 -0.00613 -0.01364
F19 0.00057 0.00100 0.00111
F20 -0.00217 0.00008 0.00018
F21 -0.00026 0.00093 -0.00069
F22 -0.00137 0.00086 0.00053
F23 0.00163 -0.00050 0.00058
F24 -0.00041 0.00032 -0.00036
Ag1 0.00034 0.00109 -0.00327
Ag2 0.00176 -0.00145 -0.00491
Pb1 0.00507 -0.00026 0.00071
Pb2 -0.00298 -0.00711 0.01187

F17 moved by 0.00000 -0.01500 0.00000; energy -59429.870963
B1 -0.00184 -0.00164 -0.00485
B2 -0.01638 -0.15055 0.08908
B3 0.00281 0.00001 -0.00108
B4 -0.00838 0.00042 0.00363
B5 0.00005 -0.00035 0.00215
B6 0.00212 0.00182 -0.00644
F1 -0.00018 0.00025 -0.00115
F2 -0.00017 -0.00014 0.00145
F3 0.00268 -0.00259 -0.00255
F4 -0.00440 -0.00021 0.00706
F5 -0.00156 -0.00105 -0.00432
F6 0.00575 -0.00256 0.00061
F7 -0.02095 0.00408 0.02449
F8 -0.00183 0.00125 -0.00034
F9 0.00015 0.00004 0.00364
F10 -0.00179 0.00042 -0.00067
F11 0.01756 -0.00628 0.04181
F12 0.00046 0.00054 -0.00097
F13 -0.01569 -0.09088 0.01859
F14 -0.00305 -0.00611 -0.00220
F15 0.00209 -0.00557 0.00466
F16 -0.00130 -0.00041 0.00102
F17 0.04366 0.25560 -0.17726
F18 -0.00009 0.00234 0.00306
F19 -0.00007 -0.00001 0.00058
F20 -0.00056 -0.00194 0.00215
F21 0.00123 -0.00088 -0.00043
F22 -0.00062 0.00082 0.00196
F23 0.00049 0.00097 0.00036
F24 0.00136 0.00167 0.00012
Ag1 0.00161 -0.00144 0.00047
Ag2 0.00392 0.00165 -0.00136
Pb1 -0.00029 -0.00157 -0.00849
Pb2 -0.00681 0.00226 0.00522

F17 moved by 0.00000 0.01500 0.00000; energy -59429.870931
B1 0.00828 -0.00193 -0.00006
B2 0.02261 0.16064 -0.10227
B3 -0.00413 0.00111 0.00044
B4 0.00171 -0.00412 0.00134
B5 -0.00363 -0.00031 -0.00270
B6 -0.00073 -0.00076 0.00692
F1 0.00144 0.00047 -0.00049
F2 -0.00061 0.00027 -0.00197
F3 -0.00214 0.00278 0.00048
F4 0.00411 -0.00083 -0.00661
F5 0.00249 0.00191 0.00247
F6 -0.00241 0.00350 -0.00196
F7 0.01921 -0.00395 -0.02236
F8 0.00167 -0.00130 0.00010
F9 -0.00060 0.00016 -0.00156
F10 0.00253 -0.00030 0.00121
F11 -0.01852 0.00665 -0.04001
F12 -0.00364 0.00044 0.00236
F13 0.01571 0.09453 -0.02070
F14 0.00276 0.00541 0.00090
F15 -0.00305 0.00639 -0.00369
F16 0.00145 -0.00065 -0.00127
F17 -0.04578 -0.26583 0.18891
F18 -0.00075 -0.00080 -0.00161
F19 -0.00038 0.00186 0.00157
F20 0.00072 0.00182 -0.00190
F21 -0.00034 0.00235 -0.00104
F22 0.00079 -0.00132 -0.00067
F23 0.00026 -0.00063 0.00078
F24 -0.00032 -0.00065 -0.00098
Ag1 -0.00162 0.00028 -0.00012
Ag2 -0.00384 -0.00272 0.00102
Pb1 0.00220 -0.00001 0.00554
Pb2 0.00454 -0.00448 -0.00211

F17 moved by -0.01500 0.00000 0.00001; energy -59429.872209
B1 -0.00142 -0.00156 -0.00547
B2 -0.06484 -0.01399 0.01384
B3 0.00682 -0.00083 -0.00147
B4 -0.00242 -0.00329 0.00740
B5 0.00072 -0.00025 0.00122
B6 0.00030 0.00043 -0.00370
F1 -0.00087 0.00031 -0.00077
F2 0.00030 0.00018 0.00134
F3 -0.00214 0.00222 -0.00289
F4 -0.00178 -0.00033 0.00323
F5 -0.00081 -0.00049 -0.00258
F6 0.00362 0.00171 -0.00210
F7 -0.02717 -0.02246 0.05065
F8 -0.00536 0.00019 0.00036
F9 -0.00024 0.00014 0.00320
F10 -0.00313 0.00051 -0.00126
F11 -0.00058 0.01995 -0.03531
F12 -0.00055 -0.00023 -0.00147
F13 0.01183 -0.02068 0.00179
F14 -0.00362 -0.00173 -0.00078
F15 0.00116 -0.00276 0.00347
F16 -0.00089 -0.00041 0.00080
F17 0.09219 0.04640 -0.03712
F18 0.00009 0.00113 0.00425
F19 -0.00052 0.00077 0.00042
F20 0.00059 -0.00050 0.00112
F21 -0.00015 0.00159 -0.00189
F22 0.00042 0.00000 0.00144
F23 -0.00011 0.00027 0.00021
F24 -0.00012 -0.00004 -0.00170
Ag1 0.00394 -0.00118 -0.00042
Ag2 0.00315 0.00156 -0.00104
Pb1 0.00129 -0.00027 0.00195
Pb2 -0.00971 -0.00637 0.00330

F17 moved by 0.01500 0.00000 -0.00001; energy -59429.872218
B1 0.00793 -0.00212 0.00047
B2 0.06799 0.01255 -0.01222
B3 -0.00813 0.00184 0.00082
B4 -0.00416 -0.00036 -0.00243
B5 -0.00435 -0.00039 -0.00181
B6 0.00110 0.00063 0.00428
F1 0.00215 0.00041 -0.00087
F2 -0.00109 -0.00005 -0.00188
F3 0.00265 -0.00209 0.00082
F4 0.00159 -0.00072 -0.00292
F5 0.00181 0.00135 0.00080
F6 -0.00037 -0.00072 0.00067
F7 0.02604 0.02358 -0.05012
F8 0.00498 -0.00027 -0.00056
F9 -0.00021 0.00007 -0.00112
F10 0.00388 -0.00037 0.00180
F11 -0.00011 -0.01906 0.03701
F12 -0.00264 0.00125 0.00292
F13 -0.01289 0.02040 -0.00286
F14 0.00337 0.00119 -0.00049
F15 -0.00218 0.00371 -0.00257
F16 0.00104 -0.00064 -0.00104
F17 -0.09135 -0.04328 0.03487
F18 -0.00096 0.00037 -0.00270
F19 0.00007 0.00109 0.00175
F20 -0.00042 0.00041 -0.00088
F21 0.00103 -0.00011 0.00041
F22 -0.00023 -0.00053 -0.00017
F23 0.00087 0.00006 0.00094
F24 0.00116 0.00103 0.00085
Ag1 -0.00399 0.00005 0.00079
Ag2 -0.00305 -0.00269 0.00068
Pb1 0.00060 -0.00131 -0.00493
Pb2 0.00788 0.00473 -0.00032

F17 moved by 0.00734 0.00000 -0.01308; energy -59429.870965
B1 0.00700 0.00075 0.00780
B2 0.05193 0.10337 -0.15954
B3 -0.00896 0.00101 0.00056
B4 0.00217 -0.00270 -0.00226
B5 -0.00203 -0.00053 -0.00105
B6 -0.00144 0.00033 0.00809
F1 0.00128 0.00038 -0.00050
F2 -0.00042 0.00010 -0.00260
F3 0.00039 -0.00037 0.00231
F4 0.00337 -0.00080 -0.00612
F5 0.00021 0.00023 0.00156
F6 -0.00306 0.00255 -0.00096
F7 0.05623 0.03560 -0.06460
F8 0.00435 -0.00073 0.00045
F9 0.00011 -0.00028 -0.00470
F10 0.00428 -0.00032 0.00224
F11 -0.02738 0.02434 -0.03334
F12 -0.00586 -0.00109 -0.00393
F13 -0.00595 0.02536 0.01028
F14 0.00488 0.00390 0.00069
F15 -0.00203 0.00395 -0.00409
F16 0.00216 -0.00063 -0.00179
F17 -0.07686 -0.18741 0.25648
F18 0.00089 -0.00002 -0.00831
F19 -0.00066 0.00144 0.00084
F20 0.00036 0.00155 -0.00214
F21 -0.00041 0.00160 -0.00051
F22 0.00062 -0.00137 -0.00138
F23 0.00008 -0.00023 0.00037
F24 -0.00038 -0.00032 -0.00052
Ag1 -0.00449 0.00043 0.00026
Ag2 -0.00470 -0.00425 0.00019
Pb1 0.00461 -0.00050 0.00746
Pb2 -0.00030 -0.00536 -0.00122

F17 moved by -0.00734 0.00000 0.01308; energy -59429.870989
B1 -0.00056 -0.00449 -0.01280
B2 -0.04737 -0.09114 0.14977
B3 0.00766 0.00006 -0.00119
B4 -0.00875 -0.00099 0.00731
B5 -0.00165 -0.00011 0.00042
B6 0.00285 0.00073 -0.00750
F1 0.00001 0.00035 -0.00113
F2 -0.00038 0.00002 0.00205
F3 0.00003 0.00059 -0.00437
F4 -0.00355 -0.00025 0.00642
F5 0.00085 0.00068 -0.00330
F6 0.00635 -0.00157 -0.00047
F7 -0.05541 -0.03347 0.06383
F8 -0.00459 0.00063 -0.00069
F9 -0.00054 0.00050 0.00678
F10 -0.00352 0.00044 -0.00169
F11 0.02593 -0.02318 0.03521
F12 0.00275 0.00215 0.00541
F13 0.00494 -0.02580 -0.01104
F14 -0.00515 -0.00451 -0.00198
F15 0.00102 -0.00298 0.00500
F16 -0.00201 -0.00042 0.00153
F17 0.07523 0.17571 -0.24687
F18 -0.00186 0.00152 0.01018
F19 0.00021 0.00043 0.00134
F20 -0.00020 -0.00163 0.00237
F21 0.00128 -0.00011 -0.00098
F22 -0.00044 0.00084 0.00266
F23 0.00069 0.00055 0.00079
F24 0.00141 0.00132 -0.00035
Ag1 0.00443 -0.00153 0.00006
Ag2 0.00476 0.00306 -0.00059
Pb1 -0.00271 -0.00108 -0.01038
Pb2 -0.00172 0.00369 0.00423

F18 moved by 0.00000 -0.01500 0.00000; energy -59429.870459
B1 -0.07374 -0.19579 -0.04794
B2 0.00123 0.00018 0.00245
B3 0.00290 -0.00045 -0.00223
B4 -0.00685 -0.00182 0.00283
B5 0.00198 0.00108 0.00342
B6 0.00450 0.00437 -0.00319
F1 -0.00056 -0.00019 -0.00137
F2 -0.00368 -0.00567 0.00587
F3 0.00088 0.00011 -0.00140
F4 -0.00309 -0.00436 0.00199
F5 -0.00238 0.00076 -0.00679
F6 0.00617 -0.00134 -0.00159
F7 0.00083 0.00030 -0.00023
F8 -0.00148 0.00079 -0.00059
F9 -0.01619 -0.01681 -0.04396
F10 -0.00129 0.00022 -0.00054
F11 -0.00086 0.00043 -0.00068
F12 -0.04853 -0.01144 0.00098
F13 0.00157 -0.00287 -0.00199
F14 -0.00332 -0.00462 0.00001
F15 -0.00233 -0.09638 0.00767
F16 0.00033 -0.00014 0.00191
F17 0.00060 0.00251 -0.00172
F18 0.14091 0.32129 0.08125
F19 -0.00109 -0.00069 -0.00039
F20 -0.00085 -0.00243 0.00054
F21 0.00090 -0.00051 -0.00038
F22 -0.00129 0.00088 0.00096
F23 -0.00016 0.00129 -0.00005
F24 0.00072 0.00143 -0.00011
Ag1 -0.00097 -0.00304 0.00126
Ag2 -0.00214 0.00144 0.00205
Pb1 0.00810 -0.00203 0.00094
Pb2 -0.00083 0.01349 0.00104

F18 moved by 0.00000 0.01500 0.00000; energy -59429.870369
B1 0.09428 0.21233 0.05092
B2 0.00239 -0.00072 -0.00184
B3 -0.00425 0.00156 0.00145
B4 0.00021 -0.00186 0.00214
B5 -0.00551 -0.00174 -0.00394
B6 -0.00309 -0.00334 0.00372
F1 0.00181 0.00091 -0.00027
F2 0.00280 0.00572 -0.00623
F3 -0.00042 0.00010 -0.00067
F4 0.00277 0.00322 -0.00166
F5 0.00331 0.00015 0.00488
F6 -0.00281 0.00233 0.00012
F7 -0.00209 0.00040 0.00185
F8 0.00129 -0.00082 0.00040
F9 0.01594 0.01669 0.04636
F10 0.00206 -0.00010 0.00111
F11 -0.00015 0.00045 0.00241
F12 0.04546 0.01202 0.00047
F13 -0.00228 0.00310 0.00080
F14 0.00304 0.00396 -0.00125
F15 0.00145 0.10099 -0.00691
F16 -0.00013 -0.00095 -0.00212
F17 -0.00016 -0.00062 -0.00037
F18 -0.15611 -0.34230 -0.08802
F19 0.00062 0.00254 0.00252
F20 0.00101 0.00232 -0.00031
F21 -0.00001 0.00198 -0.00110
F22 0.00147 -0.00138 0.00031
F23 0.00089 -0.00094 0.00118
F24 0.00033 -0.00042 -0.00075
Ag1 0.00092 0.00187 -0.00085
Ag2 0.00218 -0.00254 -0.00239
Pb1 -0.00616 0.00046 -0.00376
Pb2 -0.00106 -0.01537 0.00183

F18 moved by -0.01500 0.00000 0.00001; energy -59429.871624
B1 -0.11414 -0.08662 -0.03114
B2 0.00209 0.00056 0.00017
B3 0.00329 -0.00118 0.00463
B4 -0.00129 -0.00140 0.00066
B5 -0.00004 -0.00068 0.00353
B6 0.00475 0.00329 -0.00405
F1 0.00061 0.00029 -0.00168
F2 -0.00136 -0.00397 0.00423
F3 0.00003 0.00007 0.00013
F4 -0.00271 -0.00373 0.00116
F5 -0.00116 0.00060 -0.00386
F6 0.00090 0.00186 0.00131
F7 -0.00052 0.00038 0.00097
F8 -0.00150 -0.00017 -0.00200
F9 0.00468 -0.01659 -0.02407
F10 -0.00178 0.00041 -0.00144
F11 -0.00070 0.00032 -0.00016
F12 -0.06914 -0.04643 0.00039
F13 0.00058 -0.00124 -0.00094
F14 -0.00091 -0.00062 -0.00133
F15 0.01434 0.00166 0.00186
F16 -0.00658 0.00195 -0.00165
F17 0.00074 0.00126 0.00080
F18 0.17033 0.14508 0.04229
F19 -0.00082 0.00016 -0.00021
F20 -0.00142 -0.00187 0.00080
F21 -0.00077 0.00030 -0.00039
F22 -0.00190 0.00101 0.00117
F23 -0.00033 0.00119 -0.00076
F24 -0.00045 0.00070 -0.00017
Ag1 -0.00106 -0.00143 0.00086
Ag2 -0.00127 0.00029 0.00007
Pb1 0.01340 -0.00181 0.00108
Pb2 -0.00589 0.00636 0.00774

F18 moved by 0.01500 0.00000 -0.00001; energy -59429.871597
B1 0.12232 0.08982 0.02861
B2 0.00153 -0.00117 0.00039
B3 -0.00467 0.00220 -0.00514
B4 -0.00521 -0.00228 0.00431
B5 -0.00356 0.00003 -0.00414
B6 -0.00339 -0.00218 0.00460
F1 0.00066 0.00043 0.00005
F2 0.00062 0.00404 -0.00471
F3 0.00042 0.00014 -0.00219
F4 0.00245 0.00254 -0.00088
F5 0.00217 0.00029 0.00213
F6 0.00233 -0.00089 -0.00275
F7 -0.00076 0.00034 0.00067
F8 0.00131 0.00008 0.00173
F9 -0.00553 0.01670 0.02591
F10 0.00255 -0.00028 0.00196
F11 -0.00031 0.00056 0.00192
F12 0.06814 0.04931 0.00091
F13 -0.00133 0.00155 -0.00020
F14 0.00074 0.00012 0.00006
F15 -0.01542 -0.00154 -0.00098
F16 0.00655 -0.00290 0.00127
F17 -0.00030 0.00060 -0.00295
F18 -0.17414 -0.15144 -0.04296
F19 0.00035 0.00173 0.00239
F20 0.00160 0.00178 -0.00057
F21 0.00164 0.00121 -0.00110
F22 0.00209 -0.00156 0.00010
F23 0.00107 -0.00087 0.00191
F24 0.00147 0.00028 -0.00070
Ag1 0.00099 0.00028 -0.00047
Ag2 0.00130 -0.00141 -0.00040
Pb1 -0.01149 0.00024 -0.00401
Pb2 0.00383 -0.00774 -0.00477

F18 moved by 0.00734 0.00000 -0.01308; energy -59429.872201
B1 0.03878 0.00519 -0.05924
B2 -0.00104 -0.00292 0.00672
B3 0.00347 0.00090 -0.00191
B4 -0.00631 -0.00205 0.00452
B5 0.00174 -0.00062 0.00068
B6 -0.00438 -0.00111 -0.00228
F1 -0.00117 0.00015 -0.00089
F2 0.00439 0.00599 -0.00363
F3 0.00099 0.00012 -0.00280
F4 0.00020 0.00052 0.00239
F5 -0.00109 0.00064 -0.00356
F6 0.00439 -0.00069 -0.00166
F7 0.00254 0.00040 -0.00162
F8 -0.00165 0.00026 -0.00048
F9 -0.02514 -0.03326 -0.03322
F10 -0.00097 0.00004 -0.00066
F11 -0.00077 0.00073 -0.00031
F12 0.03581 0.02637 0.01382
F13 0.00091 -0.00039 -0.00219
F14 -0.00281 -0.00270 -0.00056
F15 -0.00647 -0.00058 0.01488
F16 0.00092 -0.00109 0.00146
F17 0.00305 0.00284 -0.00971
F18 -0.04721 0.00297 0.07964
F19 -0.00094 0.00105 0.00139
F20 0.00172 0.00105 0.00043
F21 0.00134 0.00065 -0.00090
F22 0.00166 -0.00099 0.00080
F23 -0.00080 0.00068 0.00051
F24 0.00119 0.00064 -0.00049
Ag1 0.00016 -0.00204 0.00475
Ag2 -0.00159 0.00015 0.00287
Pb1 -0.00343 -0.00029 -0.00359
Pb2 0.00251 -0.00261 -0.00516

F18 moved by -0.00734 0.00000 0.01308; energy -59429.872226
B1 -0.03346 -0.01046 0.05393
B2 0.00466 0.00220 -0.00607
B3 -0.00480 0.00015 0.00127
B4 -0.00026 -0.00161 0.00042
B5 -0.00534 -0.00003 -0.00125
B6 0.00577 0.00219 0.00291
F1 0.00245 0.00058 -0.00076
F2 -0.00528 -0.00609 0.00321
F3 -0.00053 0.00009 0.00076
F4 -0.00039 -0.00161 -0.00210
F5 0.00208 0.00026 0.00179
F6 -0.00113 0.00166 0.00023
F7 -0.00380 0.00033 0.00324
F8 0.00146 -0.00034 0.00025
F9 0.02532 0.03398 0.03553
F10 0.00175 0.00009 0.00121
F11 -0.00026 0.00016 0.00202
F12 -0.03885 -0.02516 -0.01200
F13 -0.00165 0.00071 0.00104
F14 0.00259 0.00214 -0.00070
F15 0.00544 0.00077 -0.01393
F16 -0.00075 0.00004 -0.00173
F17 -0.00248 -0.00092 0.00721
F18 0.04680 0.00060 -0.07823
F19 0.00048 0.00081 0.00077
F20 -0.00156 -0.00115 -0.00022
F21 -0.00046 0.00083 -0.00058
F22 -0.00148 0.00046 0.00046
F23 0.00155 -0.00036 0.00062
F24 -0.00017 0.00035 -0.00037
Ag1 -0.00024 0.00090 -0.00439
Ag2 0.00163 -0.00128 -0.00322
Pb1 0.00543 -0.00129 0.00076
Pb2 -0.00451 0.00097 0.00792

Ag1 moved by 0.00000 -0.01500 0.00000; energy -59429.872356
B1 0.00331 -0.00124 0.01125
B2 0.00714 -0.00199 -0.00287
B3 -0.01489 0.00177 -0.00926
B4 -0.00299 -0.00209 0.01248
B5 0.01547 0.00164 -0.00965
B6 -0.00619 -0.00091 -0.00359
F1 0.01590 -0.01980 0.00155
F2 -0.00363 -0.00293 -0.00849
F3 -0.00744 -0.00450 0.00535
F4 0.00036 -0.00036 0.00191
F5 -0.00302 -0.00007 -0.00194
F6 0.00300 0.00054 -0.00217
F7 0.00653 -0.00108 0.00261
F8 0.00264 -0.00393 0.00015
F9 -0.00616 -0.01123 0.01228
F10 -0.00092 -0.01312 -0.01397
F11 -0.00184 0.00068 0.00048
F12 0.00053 0.00038 -0.00125
F13 -0.00076 0.00182 0.00011
F14 0.00283 0.00192 -0.00056
F15 -0.00153 0.00288 -0.00204
F16 0.00090 -0.00088 0.00287
F17 -0.00039 0.00007 -0.00030
F18 -0.00129 -0.00170 -0.00142
F19 -0.00237 0.00312 0.00409
F20 0.00124 0.00183 0.00024
F21 -0.00040 0.00273 -0.00204
F22 0.00140 -0.00136 0.00088
F23 -0.00102 -0.00430 0.00297
F24 -0.00017 -0.00143 -0.00183
Ag1 -0.00613 0.07337 0.00237
Ag2 -0.00014 -0.01827 -0.00033
Pb1 0.00111 -0.00083 -0.00255
Pb2 -0.00106 -0.00073 0.00265

Ag1 moved by 0.00000 0.01500 0.00000; energy -59429.872340
B1 0.00326 -0.00245 -0.01628
B2 -0.00350 0.00131 0.00344
B3 0.01363 -0.00082 0.00870
B4 -0.00359 -0.00154 -0.00754
B5 -0.01890 -0.00217 0.00894
B6 0.00758 0.00200 0.00422
F1 -0.01331 0.01933 -0.00324
F2 0.00252 0.00296 0.00753
F3 0.00754 0.00454 -0.00691
F4 -0.00053 -0.00070 -0.00165
F5 0.00400 0.00094 0.00020
F6 0.00021 0.00047 0.00075
F7 -0.00818 0.00183 -0.00095
F8 -0.00281 0.00391 -0.00033
F9 0.00599 0.01197 -0.01120
F10 0.00205 0.01394 0.01557
F11 0.00082 0.00022 0.00126
F12 -0.00375 0.00064 0.00269
F13 0.00002 -0.00148 -0.00125
F14 -0.00305 -0.00244 -0.00071
F15 0.00049 -0.00189 0.00291
F16 -0.00074 -0.00017 -0.00314
F17 0.00084 0.00180 -0.00186
F18 0.00042 0.00321 0.00292
F19 0.00188 -0.00125 -0.00191
F20 -0.00107 -0.00192 -0.00001
F21 0.00129 -0.00125 0.00055
F22 -0.00120 0.00082 0.00038
F23 0.00180 0.00453 -0.00181
F24 0.00120 0.00242 0.00098
Ag1 0.00516 -0.07430 -0.00208
Ag2 -0.00004 0.01714 -0.00005
Pb1 0.00080 -0.00078 -0.00031
Pb2 -0.00084 -0.00082 0.00022

Ag1 moved by -0.01500 0.00000 0.00001; energy -59429.872574
B1 0.00521 -0.00128 0.00338
B2 -0.01718 0.00364 0.00781
B3 -0.00119 -0.00784 -0.01010
B4 -0.00243 -0.00272 0.01630
B5 -0.02122 0.00989 0.00531
B6 -0.00867 -0.00184 -0.00776
F1 -0.00781 0.01287 -0.00220
F2 -0.00142 -0.00239 -0.00510
F3 -0.00614 -0.00444 0.00061
F4 0.00037 -0.00044 0.00405
F5 0.00601 -0.00036 0.00182
F6 0.00403 0.00059 -0.00323
F7 -0.00816 0.00240 -0.00385
F8 -0.00006 0.00208 0.00264
F9 -0.00166 -0.00299 0.00220
F10 -0.00151 -0.00179 -0.00252
F11 0.00587 0.00015 0.00285
F12 -0.00110 0.00058 -0.00059
F13 0.00288 -0.00259 -0.00311
F14 0.00150 0.00169 0.00052
F15 -0.00122 0.00122 -0.00040
F16 -0.00044 0.00018 0.00322
F17 0.00421 0.00256 -0.00400
F18 -0.00147 -0.00021 0.00036
F19 0.00287 -0.00292 -0.00259
F20 0.00281 0.00161 0.00140
F21 -0.00085 0.00290 -0.00330
F22 0.00343 -0.00114 0.00199
F23 0.00294 -0.00060 -0.00069
F24 -0.00062 -0.00107 -0.00306
Ag1 0.04380 -0.00575 0.00007
Ag2 0.00920 -0.00050 -0.00043
Pb1 -0.00470 -0.00119 -0.00020
Pb2 -0.00728 -0.00033 -0.00140

Ag1 moved by 0.01500 0.00000 -0.00001; energy -59429.872575
B1 0.00134 -0.00239 -0.00815
B2 0.02062 -0.00420 -0.00709
B3 -0.00039 0.00903 0.00947
B4 -0.00411 -0.00094 -0.01142
B5 0.01772 -0.01082 -0.00597
B6 0.01013 0.00286 0.00835
F1 0.00956 -0.01291 0.00049
F2 0.00044 0.00226 0.00418
F3 0.00647 0.00435 -0.00227
F4 -0.00055 -0.00062 -0.00378
F5 -0.00500 0.00127 -0.00357
F6 -0.00084 0.00042 0.00182
F7 0.00594 -0.00116 0.00545
F8 0.00009 -0.00219 -0.00273
F9 0.00113 0.00319 -0.00019
F10 0.00232 0.00189 0.00310
F11 -0.00686 0.00073 -0.00109
F12 -0.00207 0.00042 0.00199
F13 -0.00362 0.00285 0.00192
F14 -0.00165 -0.00223 -0.00179
F15 0.00017 -0.00020 0.00122
F16 0.00062 -0.00125 -0.00347
F17 -0.00372 -0.00067 0.00178
F18 0.00059 0.00168 0.00107
F19 -0.00332 0.00483 0.00477
F20 -0.00265 -0.00170 -0.00118
F21 0.00173 -0.00142 0.00184
F22 -0.00324 0.00063 -0.00070
F23 -0.00194 0.00088 0.00168
F24 0.00165 0.00206 0.00222
Ag1 -0.04354 0.00556 0.00034
Ag2 -0.00901 -0.00060 0.00008
Pb1 0.00659 -0.00037 -0.00275
Pb2 0.00538 -0.00127 0.00435

Ag1 moved by 0.00734 0.00000 -0.01308; energy -59429.872572
B1 0.00454 0.00120 -0.02220
B2 0.01146 -0.00246 -0.00108
B3 -0.01440 -0.00055 -0.00695
B4 0.00063 0.00161 -0.01733
B5 0.01069 -0.01137 0.00232
B6 -0.00586 -0.00042 -0.00304
F1 0.00631 -0.00574 -0.00136
F2 -0.00075 -0.00238 -0.00374
F3 0.00866 0.00625 -0.00479
F4 0.00076 -0.00041 0.00221
F5 -0.00310 0.00129 -0.00386
F6 -0.00312 0.00030 0.00343
F7 0.00282 -0.00008 0.00195
F8 0.00296 -0.00176 -0.00047
F9 0.00467 0.01201 -0.00624
F10 0.00167 -0.00928 -0.00684
F11 -0.00392 0.00053 -0.00076
F12 -0.00565 0.00026 0.00438
F13 -0.00242 0.00098 0.00012
F14 0.00307 0.00169 -0.00065
F15 0.00103 -0.00276 0.00497
F16 0.00097 -0.00054 0.00343
F17 -0.00223 0.00039 0.00015
F18 0.00066 0.00213 0.00583
F19 -0.00248 0.00387 0.00284
F20 0.00126 0.00120 0.00001
F21 0.00127 -0.00223 0.00366
F22 0.00109 -0.00088 0.00078
F23 -0.00209 0.00274 -0.00091
F24 0.00045 0.00191 0.00521
Ag1 -0.02143 0.00394 0.03825
Ag2 -0.00461 -0.00047 0.01024
Pb1 0.00630 -0.00058 -0.00758
Pb2 0.00081 -0.00037 -0.00198

Ag1 moved by -0.00734 0.00000 0.01308; energy -59429.872577
B1 0.00200 -0.00476 0.01712
B2 -0.00779 0.00184 0.00159
B3 0.01300 0.00158 0.00619
B4 -0.00723 -0.00538 0.02247
B5 -0.01435 0.01052 -0.00273
B6 0.00736 0.00149 0.00374
F1 -0.00489 0.00636 -0.00024
F2 -0.00023 0.00239 0.00314
F3 -0.00874 -0.00672 0.00337
F4 -0.00094 -0.00065 -0.00198
F5 0.00413 -0.00038 0.00209
F6 0.00637 0.00073 -0.00487
F7 -0.00436 0.00095 -0.00037
F8 -0.00310 0.00170 0.00031
F9 -0.00499 -0.01099 0.00763
F10 -0.00062 0.00983 0.00762
F11 0.00289 0.00036 0.00249
F12 0.00242 0.00074 -0.00294
F13 0.00167 -0.00065 -0.00124
F14 -0.00324 -0.00220 -0.00060
F15 -0.00204 0.00371 -0.00408
F16 -0.00081 -0.00051 -0.00365
F17 0.00270 0.00146 -0.00229
F18 -0.00151 -0.00063 -0.00431
F19 0.00204 -0.00199 -0.00071
F20 -0.00112 -0.00131 0.00020
F21 -0.00041 0.00376 -0.00518
F22 -0.00093 0.00036 0.00048
F23 0.00311 -0.00239 0.00186
F24 0.00057 -0.00094 -0.00613
Ag1 0.02144 -0.00543 -0.03790
Ag2 0.00472 -0.00067 -0.01065
Pb1 -0.00432 -0.00096 0.00474
Pb2 -0.00279 -0.00121 0.00481

Pb1 moved by 0.00000 -0.01500 0.00000; energy -59429.872418
B1 0.00478 0.00213 -0.00201
B2 0.00042 0.00369 0.00026
B3 -0.00024 0.00462 -0.00239
B4 -0.00636 -0.05786 -0.00059
B5 0.00376 -0.05061 -0.01523
B6 0.01190 -0.05195 -0.00117
F1 -0.00211 0.00662 0.00193
F2 -0.00275 0.00673 -0.00089
F3 0.00054 0.00728 0.00049
F4 -0.00164 0.00618 0.00152
F5 0.00171 0.00686 0.00219
F6 0.00288 0.00744 -0.00088
F7 -0.00055 -0.00151 0.00021
F8 -0.00035 -0.00088 -0.00032
F9 -0.00074 -0.00162 0.00111
F10 0.00073 -0.00171 0.00052
F11 0.00051 -0.00261 0.00219
F12 -0.00176 -0.00259 0.00063
F13 -0.00070 -0.00091 -0.00077
F14 -0.00071 -0.00137 0.00036
F15 -0.00014 -0.00018 0.00006
F16 -0.00075 -0.00355 0.00148
F17 0.00077 0.00012 -0.00042
F18 -0.00150 -0.00054 0.00074
F19 0.00501 0.00483 0.00957
F20 0.00201 0.01310 -0.00443
F21 -0.00662 0.01543 -0.00283
F22 -0.00569 0.00731 0.00823
F23 -0.00065 0.01535 -0.00431
F24 0.00820 0.00871 -0.00385
Ag1 -0.00044 -0.00056 0.00017
Ag2 -0.00044 -0.00055 -0.00092
Pb1 -0.00853 0.06535 0.00859
Pb2 -0.00056 -0.00276 0.00075

Pb1 moved by 0.00000 0.01500 0.00000; energy -59429.872394
B1 0.00217 -0.00582 -0.00313
B2 0.00285 -0.00434 0.00013
B3 -0.00113 -0.00354 0.00218
B4 -0.00044 0.05420 0.00518
B5 -0.00760 0.05015 0.01506
B6 -0.01005 0.05283 0.00177
F1 0.00348 -0.00591 -0.00364
F2 0.00185 -0.00658 0.00029
F3 -0.00007 -0.00708 -0.00244
F4 0.00136 -0.00722 -0.00116
F5 -0.00072 -0.00599 -0.00407
F6 0.00047 -0.00642 -0.00050
F7 -0.00063 0.00221 0.00142
F8 0.00019 0.00071 0.00004
F9 0.00023 0.00183 0.00104
F10 0.00000 0.00185 -0.00005
F11 -0.00132 0.00350 -0.00025
F12 -0.00172 0.00361 0.00088
F13 0.00000 0.00131 -0.00033
F14 0.00055 0.00091 -0.00169
F15 -0.00097 0.00126 0.00080
F16 0.00096 0.00249 -0.00201
F17 -0.00028 0.00168 -0.00168
F18 0.00055 0.00195 0.00075
F19 -0.00613 -0.00191 -0.00703
F20 -0.00147 -0.01267 0.00481
F21 0.00749 -0.01343 0.00097
F22 0.00635 -0.00868 -0.00665
F23 0.00123 -0.01539 0.00558
F24 -0.00721 -0.00853 0.00225
Ag1 0.00038 -0.00051 0.00019
Ag2 0.00050 -0.00064 0.00057
Pb1 0.01046 -0.06701 -0.01136
Pb2 -0.00134 0.00118 0.00212

Pb1 moved by -0.01500 0.00000 0.00001; energy -59429.872201
B1 -0.05152 -0.00137 0.00470
B2 0.00262 -0.00036 -0.01554
B3 -0.00537 0.00070 0.04086
B4 0.00382 -0.00138 -0.00604
B5 0.00341 -0.00212 0.02814
B6 -0.02533 -0.00538 0.00922
F1 0.00685 0.00185 -0.00803
F2 0.01233 0.00217 0.00398
F3 -0.00037 0.00016 0.00277
F4 0.00657 0.00012 -0.00844
F5 -0.00742 0.00042 -0.00920
F6 0.00076 0.00052 0.00373
F7 0.00017 0.00092 0.00620
F8 0.00278 -0.00594 -0.00753
F9 0.01018 -0.00020 -0.00649
F10 -0.00510 0.00052 -0.00808
F11 -0.00320 0.00049 0.00166
F12 -0.00604 0.00069 -0.01619
F13 -0.00019 0.00149 0.00309
F14 0.00492 0.00488 -0.00714
F15 0.01162 -0.00686 0.00258
F16 -0.01587 -0.00031 -0.00764
F17 0.00059 -0.00033 0.00336
F18 0.01204 0.00791 0.00266
F19 -0.00911 0.00685 -0.00293
F20 -0.00190 0.00105 -0.00379
F21 -0.00447 0.00063 0.00055
F22 -0.00173 0.00359 -0.00387
F23 -0.00483 0.00320 -0.00494
F24 -0.00434 -0.00143 -0.00090
Ag1 -0.00567 -0.00043 0.00314
Ag2 -0.00631 -0.00044 -0.00163
Pb1 0.09266 -0.01045 0.00050
Pb2 -0.01252 -0.00117 0.00123

Pb1 moved by 0.01500 0.00000 -0.00001; energy -59429.872233
B1 0.05746 -0.00228 -0.00964
B2 0.00053 -0.00026 0.01588
B3 0.00403 0.00036 -0.04184
B4 -0.00999 -0.00223 0.01112
B5 -0.00694 0.00143 -0.02881
B6 0.02659 0.00655 -0.00851
F1 -0.00564 -0.00114 0.00644
F2 -0.01305 -0.00203 -0.00455
F3 0.00078 0.00004 -0.00495
F4 -0.00671 -0.00119 0.00870
F5 0.00842 0.00048 0.00749
F6 0.00230 0.00049 -0.00513
F7 -0.00133 -0.00021 -0.00463
F8 -0.00297 0.00589 0.00736
F9 -0.01051 0.00040 0.00842
F10 0.00595 -0.00040 0.00867
F11 0.00242 0.00039 0.00036
F12 0.00099 0.00037 0.01663
F13 -0.00050 -0.00112 -0.00416
F14 -0.00515 -0.00543 0.00593
F15 -0.01258 0.00776 -0.00166
F16 0.01716 -0.00076 0.00646
F17 -0.00009 0.00214 -0.00540
F18 -0.01285 -0.00634 -0.00113
F19 0.00849 -0.00450 0.00530
F20 0.00257 -0.00065 0.00422
F21 0.00525 0.00087 -0.00206
F22 0.00224 -0.00468 0.00523
F23 0.00532 -0.00309 0.00626
F24 0.00529 0.00240 0.00002
Ag1 0.00561 -0.00074 -0.00272
Ag2 0.00635 -0.00067 0.00134
Pb1 -0.09009 0.00854 -0.00211
Pb2 0.01064 -0.00039 0.00148

Pb1 moved by 0.00734 0.00000 -0.01308; energy -59429.872232
B1 0.01680 -0.00155 0.00708
B2 -0.03140 0.00033 -0.02695
B3 0.01876 0.00057 -0.05123
B4 -0.03246 -0.00515 -0.01014
B5 0.00389 0.00210 -0.02707
B6 0.00336 0.00086 0.01248
F1 -0.00910 -0.00149 0.00786
F2 -0.00295 -0.00022 -0.00281
F3 0.00341 0.00030 0.00991
F4 -0.00337 -0.00066 -0.00364
F5 0.00427 0.00038 0.00925
F6 0.01383 0.00102 -0.00306
F7 0.00947 -0.00056 0.00076
F8 -0.00600 0.00731 0.00968
F9 -0.00538 0.00001 -0.00153
F10 0.00202 0.00006 0.01293
F11 0.01485 0.00002 -0.00782
F12 -0.00074 0.00027 -0.00235
F13 0.00482 0.00604 0.00597
F14 -0.00911 -0.00691 0.00900
F15 -0.00404 0.00179 -0.00136
F16 0.01588 -0.00094 0.00420
F17 0.00305 -0.00457 0.00736
F18 -0.00437 -0.00073 -0.00112
F19 0.00551 -0.00471 0.00138
F20 0.00285 0.00181 -0.00462
F21 0.00824 0.00133 -0.00502
F22 0.00207 -0.00035 -0.00452
F23 0.00156 -0.00296 0.00287
F24 0.00842 -0.00261 -0.00776
Ag1 0.00381 -0.00164 -0.00682
Ag2 0.00059 -0.00167 -0.00428
Pb1 -0.04322 0.01251 0.08039
Pb2 0.00465 0.00000 -0.00901

Pb1 moved by -0.00734 0.00000 0.01308; energy -59429.872185
B1 -0.00975 -0.00211 -0.01232
B2 0.03534 -0.00098 0.02780
B3 -0.01985 0.00048 0.05003
B4 0.02589 0.00147 0.01516
B5 -0.00751 -0.00282 0.02632
B6 -0.00230 0.00018 -0.01157
F1 0.01035 0.00220 -0.00943
F2 0.00230 0.00037 0.00228
F3 -0.00296 -0.00009 -0.01204
F4 0.00324 -0.00040 0.00375
F5 -0.00326 0.00051 -0.01096
F6 -0.01063 0.00000 0.00160
F7 -0.01082 0.00130 0.00091
F8 0.00577 -0.00730 -0.00985
F9 0.00492 0.00020 0.00371
F10 -0.00119 0.00006 -0.01221
F11 -0.01571 0.00087 0.01102
F12 -0.00283 0.00075 0.00385
F13 -0.00562 -0.00576 -0.00716
F14 0.00883 0.00629 -0.01023
F15 0.00289 -0.00073 0.00221
F16 -0.01403 -0.00015 -0.00561
F17 -0.00263 0.00646 -0.00957
F18 0.00337 0.00215 0.00259
F19 -0.00625 0.00723 0.00102
F20 -0.00260 -0.00186 0.00481
F21 -0.00742 0.00054 0.00322
F22 -0.00178 -0.00020 0.00569
F23 -0.00111 0.00299 -0.00146
F24 -0.00748 0.00307 0.00651
Ag1 -0.00391 0.00047 0.00713
Ag2 -0.00058 0.00056 0.00387
Pb1 0.04375 -0.01417 -0.08304
Pb2 -0.00644 -0.00158 0.01198
```

The force constants are Φ(iα, jβ) = −ΔF(jβ)/Δu(iα), with the forces at rest taken off. In the first cell the force on B1 changes by -0.55758 eV/Å along its shift, so its spring that way is 0.55758/0.015 = 37.172 eV/Å² from this one sense. The two senses are averaged, and symmetry supplies the other atoms.

An exact Φ is symmetric, and each row sums to zero over the atoms, since moving the whole crystal costs nothing. The raw one is asymmetric by 0.0014 eV/Å² in root mean square and 0.017 at most, and its sums miss zero by up to 0.00086. Both faults were taken out. That repair, weighted by the masses and applied to a mode's eigenvector, measures the mode's noise, which is taken as no less than the root-mean-square asymmetry divided by the mode's mean mass, weighted by the squared displacements. For the lowest mode its size is 0.000254 eV/Å²/amu, which is worth 521.47 × √0.000254 = 8.3 cm⁻¹. A mode whose frequency is under its own noise can't be told from zero.

Each site's own block of Φ gives the springs that hold it when all other atoms stand still, and the frequencies at which it would rattle alone:

| Site | Atoms | Principal springs (eV/Å²) | Lone frequencies (cm⁻¹) |
| --- | --- | --- | --- |
| B1 | 2 | 33.08 36.60 37.50 | 912 960 971 |
| B2 | 2 | 32.90 36.60 37.81 | 910 960 975 |
| B3 | 2 | 32.98 36.16 37.76 | 911 954 975 |
| F1 | 2 | 5.41 7.16 26.22 | 278 320 613 |
| F2 | 2 | 5.30 7.15 26.67 | 275 320 618 |
| F3 | 2 | 5.36 6.68 26.36 | 277 309 614 |
| F4 | 2 | 5.33 6.80 29.36 | 276 312 648 |
| F5 | 2 | 5.29 6.79 29.51 | 275 312 650 |
| F6 | 2 | 5.29 6.64 29.06 | 275 308 645 |
| F8 | 2 | 5.31 6.04 27.59 | 276 294 628 |
| F13 | 2 | 5.38 5.95 28.33 | 277 292 637 |
| F14 | 2 | 5.14 6.19 30.13 | 271 298 657 |
| F15 | 2 | 5.25 5.83 29.61 | 274 289 651 |
| F17 | 2 | 5.02 5.94 30.44 | 268 292 660 |
| F18 | 2 | 5.25 6.16 29.83 | 274 297 653 |
| Ag1 | 2 | 2.84 2.90 5.00 | 85 86 112 |
| Pb1 | 2 | 4.01 6.25 6.55 | 73 91 93 |

### The modes

Dividing Φ by the square roots of the two masses gives the dynamical matrix, whose eigenvalues are the squared frequencies. Three are the crystal's rigid translations, which leaves 99 optical modes. The matrix was first split by the point group's representations, so that each mode has a label however close two frequencies lie. By symmetry the optical modes are 50A + 49B, allowed in both Raman and infrared spectra.

For the highest mode the eigenvalue is 4.6748 eV/Å²/amu, and 521.47 × √4.6748 = 1127.5 cm⁻¹. These are transverse frequencies, without the field of a long polar wave. The number of atoms that take part is the inverse of the sum of the squares of their shares of the kinetic energy.

| Mode | cm⁻¹ | THz | Symmetry | Allowed in | Atoms taking part | Kinetic energy and motion |
| --- | --- | --- | --- | --- | --- | --- |
| 1 | 16.1 | 0.48 | A | Raman and infrared | 5.6 | Ag 57%, F 41% |
| 2 | 33.0 | 0.99 | B | Raman and infrared | 10.1 | F 57%, Ag 39% |
| 3 | 43.1 | 1.29 | A | Raman and infrared | 9.6 | F 46%, Ag 40% |
| 4 | 45.3 | 1.36 | B | Raman and infrared | 4.3 | Pb 68%, F 27% |
| 5 | 50.4 | 1.51 | A | Raman and infrared | 10.9 | F 42%, Ag 32%, Pb 24% |
| 6 | 52.9 | 1.59 | B | Raman and infrared | 9.6 | F 38%, Ag 38%, Pb 22% |
| 7 | 54.2 | 1.63 | A | Raman and infrared | 16.0 | F 60%, Pb 22% |
| 8 | 59.5 | 1.78 | B | Raman and infrared | 9.7 | F 37%, Ag 36%, Pb 24% |
| 9 | 64.0 | 1.92 | A | Raman and infrared | 6.1 | Ag 42%, Pb 39%, F 19% |
| 10 | 68.4 | 2.05 | A | Raman and infrared | 6.9 | Pb 50%, F 41% |
| 11 | 68.7 | 2.06 | B | Raman and infrared | 15.9 | F 82%; turns BF₄ groups |
| 12 | 74.5 | 2.23 | B | Raman and infrared | 19.9 | F 89%; turns BF₄ groups |
| 13 | 75.5 | 2.26 | A | Raman and infrared | 12.7 | F 56%, Pb 32% |
| 14 | 82.6 | 2.48 | B | Raman and infrared | 21.2 | F 78% |
| 15 | 83.5 | 2.50 | B | Raman and infrared | 21.6 | F 82%; shifts BF₄ groups |
| 16 | 84.4 | 2.53 | A | Raman and infrared | 18.5 | F 76%, Ag 16% |
| 17 | 91.9 | 2.75 | A | Raman and infrared | 21.5 | F 81% |
| 18 | 93.4 | 2.80 | B | Raman and infrared | 14.2 | F 88%; turns BF₄ groups |
| 19 | 95.0 | 2.85 | A | Raman and infrared | 21.0 | F 79% |
| 20 | 96.6 | 2.90 | B | Raman and infrared | 19.4 | F 73%, Pb 19% |
| 21 | 99.8 | 2.99 | A | Raman and infrared | 16.8 | F 89% |
| 22 | 101.8 | 3.05 | A | Raman and infrared | 18.4 | F 89%; turns BF₄ groups |
| 23 | 103.3 | 3.10 | B | Raman and infrared | 15.3 | F 65%, Pb 24% |
| 24 | 104.3 | 3.13 | A | Raman and infrared | 23.5 | F 86% |
| 25 | 110.4 | 3.31 | B | Raman and infrared | 25.4 | F 82% |
| 26 | 111.6 | 3.34 | A | Raman and infrared | 18.3 | F 91% |
| 27 | 112.2 | 3.36 | B | Raman and infrared | 17.6 | F 79% |
| 28 | 113.6 | 3.41 | A | Raman and infrared | 8.6 | F 93% |
| 29 | 116.9 | 3.50 | B | Raman and infrared | 23.1 | F 85% |
| 30 | 119.1 | 3.57 | A | Raman and infrared | 14.5 | F 86% |
| 31 | 119.2 | 3.57 | B | Raman and infrared | 18.5 | F 82%; shifts BF₄ groups |
| 32 | 130.5 | 3.91 | B | Raman and infrared | 16.9 | F 81%; shifts BF₄ groups |
| 33 | 134.7 | 4.04 | B | Raman and infrared | 21.0 | F 86% |
| 34 | 136.5 | 4.09 | A | Raman and infrared | 20.3 | F 82%; shifts BF₄ groups |
| 35 | 142.0 | 4.26 | A | Raman and infrared | 19.6 | F 76% |
| 36 | 148.1 | 4.44 | A | Raman and infrared | 16.5 | F 82% |
| 37 | 148.3 | 4.45 | B | Raman and infrared | 20.4 | F 85% |
| 38 | 153.8 | 4.61 | B | Raman and infrared | 15.9 | F 85% |
| 39 | 156.0 | 4.68 | A | Raman and infrared | 22.1 | F 82% |
| 40 | 161.8 | 4.85 | B | Raman and infrared | 18.6 | F 84% |
| 41 | 166.2 | 4.98 | A | Raman and infrared | 21.4 | F 87%; shifts BF₄ groups |
| 42 | 169.8 | 5.09 | B | Raman and infrared | 18.0 | F 82% |
| 43 | 172.3 | 5.17 | A | Raman and infrared | 17.7 | F 85%; turns BF₄ groups |
| 44 | 175.9 | 5.27 | A | Raman and infrared | 17.6 | F 90%; turns BF₄ groups |
| 45 | 197.4 | 5.92 | B | Raman and infrared | 17.2 | F 74%, Ag 21% |
| 46 | 340.3 | 10.20 | A | Raman and infrared | 10.8 | F 100%; bends BF₄ groups |
| 47 | 342.8 | 10.28 | B | Raman and infrared | 10.8 | F 100%; bends BF₄ groups |
| 48 | 345.0 | 10.34 | A | Raman and infrared | 15.2 | F 100%; bends BF₄ groups |
| 49 | 346.3 | 10.38 | B | Raman and infrared | 16.5 | F 100%; bends BF₄ groups |
| 50 | 347.8 | 10.43 | A | Raman and infrared | 13.1 | F 100%; bends BF₄ groups |
| 51 | 350.3 | 10.50 | B | Raman and infrared | 20.0 | F 100%; bends BF₄ groups |
| 52 | 355.9 | 10.67 | A | Raman and infrared | 10.1 | F 100%; bends BF₄ groups |
| 53 | 360.8 | 10.82 | B | Raman and infrared | 10.7 | F 100%; bends BF₄ groups |
| 54 | 363.5 | 10.90 | A | Raman and infrared | 11.3 | F 100%; bends BF₄ groups |
| 55 | 363.8 | 10.91 | B | Raman and infrared | 12.7 | F 99%; bends BF₄ groups |
| 56 | 367.6 | 11.02 | A | Raman and infrared | 9.4 | F 100%; bends BF₄ groups |
| 57 | 373.5 | 11.20 | B | Raman and infrared | 16.4 | F 100%; bends BF₄ groups |
| 58 | 507.4 | 15.21 | A | Raman and infrared | 14.6 | F 93%; bends BF₄ groups |
| 59 | 508.4 | 15.24 | A | Raman and infrared | 18.6 | F 92%; bends BF₄ groups |
| 60 | 510.1 | 15.29 | B | Raman and infrared | 20.8 | F 92%; bends BF₄ groups |
| 61 | 511.7 | 15.34 | A | Raman and infrared | 13.2 | F 92%; bends BF₄ groups |
| 62 | 511.8 | 15.34 | B | Raman and infrared | 20.1 | F 92%; bends BF₄ groups |
| 63 | 512.3 | 15.36 | A | Raman and infrared | 11.1 | F 92%; bends BF₄ groups |
| 64 | 513.8 | 15.40 | B | Raman and infrared | 21.2 | F 93%; bends BF₄ groups |
| 65 | 516.5 | 15.48 | B | Raman and infrared | 22.6 | F 92%; bends BF₄ groups |
| 66 | 518.1 | 15.53 | A | Raman and infrared | 14.1 | F 92%; bends BF₄ groups |
| 67 | 518.4 | 15.54 | B | Raman and infrared | 16.6 | F 92%; bends BF₄ groups |
| 68 | 518.6 | 15.55 | A | Raman and infrared | 12.1 | F 93%; bends BF₄ groups |
| 69 | 522.6 | 15.67 | B | Raman and infrared | 14.2 | F 92%; bends BF₄ groups |
| 70 | 523.8 | 15.70 | A | Raman and infrared | 21.3 | F 92%; bends BF₄ groups |
| 71 | 523.8 | 15.70 | B | Raman and infrared | 10.3 | F 93%; bends BF₄ groups |
| 72 | 526.6 | 15.79 | A | Raman and infrared | 16.7 | F 93%; bends BF₄ groups |
| 73 | 528.4 | 15.84 | B | Raman and infrared | 18.2 | F 93%; bends BF₄ groups |
| 74 | 529.2 | 15.86 | A | Raman and infrared | 20.3 | F 93%; bends BF₄ groups |
| 75 | 531.8 | 15.94 | B | Raman and infrared | 18.1 | F 91%; bends BF₄ groups |
| 76 | 773.0 | 23.18 | A | Raman and infrared | 13.9 | F 99%; stretches B–F symmetrically |
| 77 | 773.7 | 23.20 | B | Raman and infrared | 13.8 | F 99%; stretches B–F symmetrically |
| 78 | 774.5 | 23.22 | A | Raman and infrared | 18.2 | F 99%; stretches B–F symmetrically |
| 79 | 775.0 | 23.23 | B | Raman and infrared | 15.9 | F 99%; stretches B–F symmetrically |
| 80 | 778.1 | 23.33 | B | Raman and infrared | 9.6 | F 99%; stretches B–F symmetrically |
| 81 | 781.9 | 23.44 | A | Raman and infrared | 18.9 | F 100%; stretches B–F symmetrically |
| 82 | 975.6 | 29.25 | A | Raman and infrared | 6.1 | B 81%, F 19%; stretches B–F out of phase |
| 83 | 976.3 | 29.27 | B | Raman and infrared | 5.7 | B 81%, F 19%; stretches B–F out of phase |
| 84 | 978.6 | 29.34 | A | Raman and infrared | 5.8 | B 81%, F 19%; stretches B–F out of phase |
| 85 | 981.1 | 29.41 | B | Raman and infrared | 6.8 | B 81%, F 19%; stretches B–F out of phase |
| 86 | 995.3 | 29.84 | B | Raman and infrared | 8.6 | B 81%, F 19%; stretches B–F out of phase |
| 87 | 1019.2 | 30.55 | A | Raman and infrared | 7.9 | B 80%, F 20%; stretches B–F out of phase |
| 88 | 1036.4 | 31.07 | B | Raman and infrared | 5.1 | B 80%, F 20%; stretches B–F out of phase |
| 89 | 1041.3 | 31.22 | A | Raman and infrared | 7.8 | B 81%, F 19%; stretches B–F out of phase |
| 90 | 1043.2 | 31.28 | B | Raman and infrared | 7.7 | B 80%, F 20%; stretches B–F out of phase |
| 91 | 1051.6 | 31.53 | A | Raman and infrared | 7.1 | B 80%, F 20%; stretches B–F out of phase |
| 92 | 1057.2 | 31.70 | B | Raman and infrared | 7.7 | B 81%, F 19%; stretches B–F out of phase |
| 93 | 1060.4 | 31.79 | B | Raman and infrared | 7.7 | B 80%, F 20%; stretches B–F out of phase |
| 94 | 1064.1 | 31.90 | A | Raman and infrared | 5.5 | B 80%, F 20%; stretches B–F out of phase |
| 95 | 1077.7 | 32.31 | A | Raman and infrared | 7.0 | B 81%, F 19%; stretches B–F out of phase |
| 96 | 1082.0 | 32.44 | A | Raman and infrared | 5.9 | B 81%, F 19%; stretches B–F out of phase |
| 97 | 1084.2 | 32.50 | B | Raman and infrared | 8.1 | B 81%, F 19%; stretches B–F out of phase |
| 98 | 1100.2 | 32.98 | A | Raman and infrared | 8.7 | B 80%, F 20%; stretches B–F out of phase |
| 99 | 1127.5 | 33.80 | B | Raman and infrared | 9.5 | B 78%, F 22%; stretches B–F out of phase |

The eigenvectors of the lowest and highest modes follow, weighted by mass and of unit length, with one partner of any degenerate set:

| Atom | 16 cm⁻¹ (A) | 33 cm⁻¹ (B) | 43 cm⁻¹ (A) | 1100 cm⁻¹ (A) | 1127 cm⁻¹ (B) |
| --- | --- | --- | --- | --- | --- |
| B1 | -0.012 0.004 0.006 | -0.090 -0.005 0.033 | 0.002 0.033 0.067 | 0.014 -0.025 -0.294 | -0.322 -0.036 -0.114 |
| B2 | 0.014 -0.023 -0.027 | 0.071 -0.003 0.019 | -0.024 -0.014 0.009 | -0.346 -0.147 0.098 | 0.065 -0.066 0.365 |
| B3 | 0.023 0.030 0.012 | 0.016 -0.005 -0.069 | 0.037 0.001 -0.030 | 0.281 0.125 0.256 | 0.271 0.072 -0.229 |
| B4 | 0.012 0.004 -0.006 | -0.090 0.005 0.033 | -0.002 0.033 -0.067 | -0.014 -0.025 0.294 | -0.322 0.036 -0.114 |
| B5 | -0.014 -0.023 0.027 | 0.071 0.003 0.019 | 0.024 -0.014 -0.009 | 0.346 -0.147 -0.098 | 0.065 0.066 0.365 |
| B6 | -0.023 0.030 -0.012 | 0.016 0.005 -0.069 | -0.037 0.001 0.030 | -0.281 0.125 -0.256 | 0.271 -0.072 -0.229 |
| F1 | -0.009 0.009 0.073 | 0.146 -0.042 0.084 | -0.004 -0.172 -0.143 | -0.104 -0.013 0.053 | 0.020 0.005 -0.042 |
| F2 | -0.078 0.172 0.022 | 0.076 -0.038 -0.184 | -0.096 0.079 0.089 | 0.114 0.012 0.069 | -0.048 -0.004 0.003 |
| F3 | -0.009 -0.184 -0.015 | -0.254 0.097 0.054 | -0.079 0.073 -0.083 | 0.001 0.004 -0.117 | 0.025 -0.004 0.039 |
| F4 | 0.012 0.040 -0.011 | -0.076 -0.030 -0.104 | -0.005 0.027 0.041 | 0.011 -0.005 0.099 | -0.039 0.004 0.114 |
| F5 | -0.002 -0.030 0.017 | 0.140 0.011 -0.036 | -0.040 -0.009 0.078 | -0.089 0.006 -0.042 | -0.083 -0.004 -0.096 |
| F6 | 0.024 0.015 0.018 | -0.073 0.039 0.160 | 0.021 0.058 -0.017 | 0.047 0.001 -0.039 | 0.116 -0.002 -0.020 |
| F7 | 0.009 0.009 -0.073 | 0.146 0.042 0.084 | 0.004 -0.172 0.143 | 0.104 -0.013 -0.053 | 0.020 -0.005 -0.042 |
| F8 | -0.062 0.004 0.015 | -0.013 -0.039 -0.037 | -0.029 -0.046 -0.002 | -0.022 -0.025 -0.031 | -0.037 0.034 0.020 |
| F9 | 0.009 -0.184 0.015 | -0.254 -0.097 0.054 | 0.079 0.073 0.083 | -0.001 0.004 0.117 | 0.025 0.004 0.039 |
| F10 | 0.078 0.172 -0.022 | 0.076 0.038 -0.184 | 0.096 0.079 -0.089 | -0.114 0.012 -0.069 | -0.048 0.004 0.003 |
| F11 | 0.002 -0.030 -0.017 | 0.140 -0.011 -0.036 | 0.040 -0.009 -0.078 | 0.089 0.006 0.042 | -0.083 0.004 -0.096 |
| F12 | -0.024 0.015 -0.018 | -0.073 -0.039 0.160 | -0.021 0.058 0.017 | -0.047 0.001 0.039 | 0.116 0.002 -0.020 |
| F13 | 0.000 -0.053 0.003 | 0.035 -0.008 0.054 | 0.015 0.022 -0.078 | 0.041 0.039 0.002 | -0.001 -0.037 -0.043 |
| F14 | 0.142 -0.040 0.062 | 0.102 -0.064 -0.044 | 0.141 -0.071 -0.005 | -0.077 -0.066 0.005 | -0.090 -0.084 0.039 |
| F15 | 0.029 0.104 0.177 | -0.021 0.054 0.049 | -0.032 0.034 0.108 | 0.016 -0.026 0.038 | 0.050 -0.055 0.035 |
| F16 | -0.012 0.040 0.011 | -0.076 0.030 -0.104 | 0.005 0.027 -0.041 | -0.011 -0.005 -0.099 | -0.039 -0.004 0.114 |
| F17 | 0.066 -0.076 -0.070 | 0.057 -0.018 0.000 | -0.194 0.093 0.093 | 0.037 0.069 -0.073 | 0.016 0.082 -0.103 |
| F18 | -0.070 0.089 -0.141 | -0.138 0.054 -0.101 | 0.004 0.029 0.139 | 0.021 0.037 0.041 | 0.060 0.076 0.037 |
| F19 | -0.066 -0.076 0.070 | 0.057 0.018 0.000 | 0.194 0.093 -0.093 | -0.037 0.069 0.073 | 0.016 -0.082 -0.103 |
| F20 | 0.062 0.004 -0.015 | -0.013 0.039 -0.037 | 0.029 -0.046 0.002 | 0.022 -0.025 0.031 | -0.037 -0.034 0.020 |
| F21 | 0.070 0.089 0.141 | -0.138 -0.054 -0.101 | -0.004 0.029 -0.139 | -0.021 0.037 -0.041 | 0.060 -0.076 0.037 |
| F22 | -0.142 -0.040 -0.062 | 0.102 0.064 -0.044 | -0.141 -0.071 0.005 | 0.077 -0.066 -0.005 | -0.090 0.084 0.039 |
| F23 | 0.000 -0.053 -0.003 | 0.035 0.008 0.054 | -0.015 0.022 0.078 | -0.041 0.039 -0.002 | -0.001 0.037 -0.043 |
| F24 | -0.029 0.104 -0.177 | -0.021 -0.054 0.049 | 0.032 0.034 -0.108 | -0.016 -0.026 -0.038 | 0.050 0.055 0.035 |
| Ag1 | -0.047 -0.022 0.533 | -0.014 -0.427 0.107 | 0.438 -0.095 0.015 | 0.001 0.000 0.000 | 0.000 -0.004 0.001 |
| Ag2 | 0.047 -0.022 -0.533 | -0.014 0.427 0.107 | -0.438 -0.095 -0.015 | -0.001 0.000 0.000 | 0.000 0.004 0.001 |
| Pb1 | -0.079 -0.002 -0.031 | 0.017 0.010 -0.042 | 0.015 0.028 -0.242 | 0.002 0.001 -0.001 | 0.000 -0.001 0.000 |
| Pb2 | 0.079 -0.002 0.031 | 0.017 -0.010 -0.042 | -0.015 0.028 0.242 | -0.002 0.001 0.001 | 0.000 0.001 0.000 |

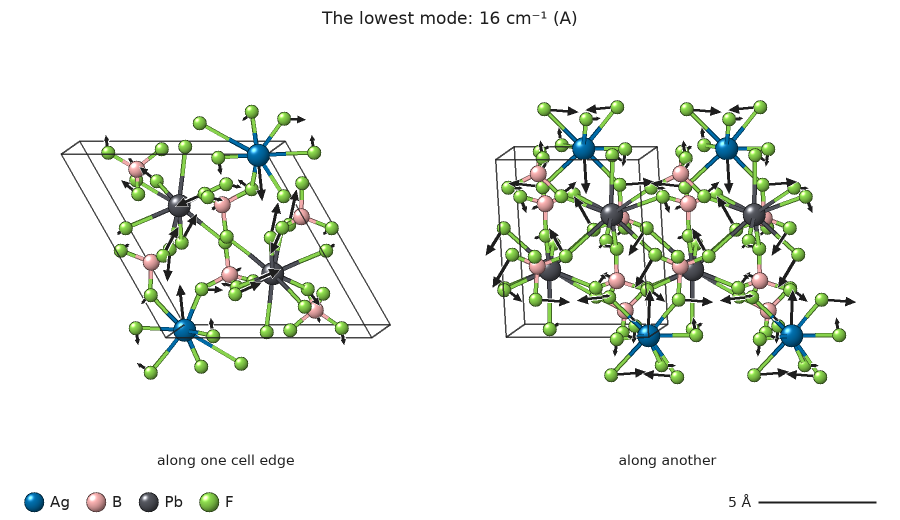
The lowest mode of polymorph S1 of AgB3PbF12, at 16 cm⁻¹ (A). Its kinetic energy and motion: Ag 57%, F 41%. The arrows give the atoms' displacements, much enlarged and seen along two edges of the cell. Those under 15% of the largest are left out.

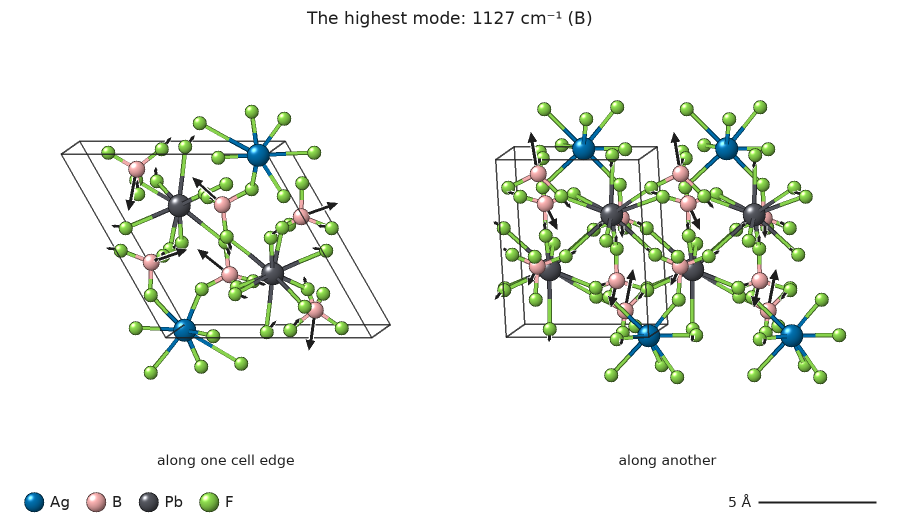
The highest mode of polymorph S1 of AgB3PbF12, at 1127 cm⁻¹ (B). Its kinetic energy and motion: B 78%, F 22%; stretches B–F out of phase. The arrows give the atoms' displacements, much enlarged and seen along two edges of the cell. Those under 15% of the largest are left out.

### Convergence and error bars

To test the settings, a mode was frozen in, by 0.03 Å for the atom that moves most, in both senses. The table has its normal coordinate Q in Å √amu, and the returned forces projected on it, in eV/(Å √amu). The frequency is 521.47 times the root of (F₋ − F₊)/2Q.

| Mode | k-mesh | Cutoff (eV) | Q | F₊ | F₋ | cm⁻¹ |
| --- | --- | --- | --- | --- | --- | --- |
| 97 cm⁻¹ (B) | 4×3×3 | 500 | 0.50109 | -0.017272 | 0.017272 | 96.82 |
| 97 cm⁻¹ (B) | 6×5×5 | 500 | 0.50109 | -0.017272 | 0.017272 | 96.82 |
| 97 cm⁻¹ (B) | 4×3×3 | 650 | 0.50109 | -0.017305 | 0.017305 | 96.91 |
| 1127 cm⁻¹ (B) | 4×3×3 | 500 | 0.26215 | -1.227609 | 1.227608 | 1128.45 |
| 1127 cm⁻¹ (B) | 6×5×5 | 500 | 0.26215 | -1.227609 | 1.227609 | 1128.45 |
| 1127 cm⁻¹ (B) | 4×3×3 | 650 | 0.26215 | -1.228306 | 1.228306 | 1128.77 |

So the mode at 97 cm⁻¹ (B) moves by 0.00 for the finer mesh, 0.09 for the higher cutoff, 0.24 for freezing the mode in place of single atoms and 0.36 for the noise in the force constants, which add in quadrature to ±0.5 cm⁻¹.

So the mode at 1127 cm⁻¹ (B) moves by 0.00 for the finer mesh, 0.32 for the higher cutoff, 0.96 for freezing the mode in place of single atoms and 0.12 for the noise in the force constants, which add in quadrature to ±1.1 cm⁻¹.

The error bars are numerical, and rounded up. They leave out the functional's own error, which is usually the larger, and all effects of temperature.

### Against the learned potential

The search for structures calculated the same modes in its learned interatomic potential, which is neither PET-MAD nor PET-OMat, and returned the frequencies in the last column.

| Place | DFT (cm⁻¹) | Potential (cm⁻¹) |
| --- | --- | --- |
| 1 | 16 | 12 |
| 2 | 33 | 27 |
| 3 | 43 | 44 |
| 4 | 45 | 49 |
| 5 | 50 | 52 |
| 6 | 53 | 54 |
| 7 | 54 | 54 |
| 8 | 60 | 57 |
| 9 | 64 | 62 |
| 10 | 68 | 64 |
| 11 | 69 | 67 |
| 12 | 75 | 68 |
| 13 | 75 | 70 |
| 14 | 83 | 79 |
| 15 | 83 | 81 |
| 16 | 84 | 83 |
| 17 | 92 | 86 |
| 18 | 93 | 89 |
| 19 | 95 | 89 |
| 20 | 97 | 91 |
| 21 | 100 | 95 |
| 22 | 102 | 97 |
| 23 | 103 | 97 |
| 24 | 104 | 99 |
| 25 | 110 | 105 |
| 26 | 112 | 106 |
| 27 | 112 | 109 |
| 28 | 114 | 109 |
| 29 | 117 | 110 |
| 30 | 119 | 112 |
| 31 | 119 | 112 |
| 32 | 130 | 121 |
| 33 | 135 | 126 |
| 34 | 137 | 130 |
| 35 | 142 | 133 |
| 36 | 148 | 133 |
| 37 | 148 | 136 |
| 38 | 154 | 145 |
| 39 | 156 | 145 |
| 40 | 162 | 149 |
| 41 | 166 | 154 |
| 42 | 170 | 160 |
| 43 | 172 | 163 |
| 44 | 176 | 166 |
| 45 | 197 | 186 |
| 46 | 340 | 349 |
| 47 | 343 | 349 |
| 48 | 345 | 350 |
| 49 | 346 | 352 |
| 50 | 348 | 353 |
| 51 | 350 | 354 |
| 52 | 356 | 360 |
| 53 | 361 | 364 |
| 54 | 364 | 365 |
| 55 | 364 | 367 |
| 56 | 368 | 367 |
| 57 | 374 | 374 |
| 58 | 507 | 517 |
| 59 | 508 | 519 |
| 60 | 510 | 519 |
| 61 | 512 | 521 |
| 62 | 512 | 522 |
| 63 | 512 | 523 |
| 64 | 514 | 526 |
| 65 | 516 | 527 |
| 66 | 518 | 528 |
| 67 | 518 | 528 |
| 68 | 519 | 529 |
| 69 | 523 | 532 |
| 70 | 524 | 532 |
| 71 | 524 | 533 |
| 72 | 527 | 533 |
| 73 | 528 | 536 |
| 74 | 529 | 539 |
| 75 | 532 | 539 |
| 76 | 773 | 784 |
| 77 | 774 | 785 |
| 78 | 774 | 787 |
| 79 | 775 | 787 |
| 80 | 778 | 791 |
| 81 | 782 | 794 |
| 82 | 976 | 1004 |
| 83 | 976 | 1006 |
| 84 | 979 | 1008 |
| 85 | 981 | 1011 |
| 86 | 995 | 1026 |
| 87 | 1019 | 1060 |
| 88 | 1036 | 1074 |
| 89 | 1041 | 1076 |
| 90 | 1043 | 1080 |
| 91 | 1052 | 1085 |
| 92 | 1057 | 1086 |
| 93 | 1060 | 1091 |
| 94 | 1064 | 1094 |
| 95 | 1078 | 1104 |
| 96 | 1082 | 1112 |
| 97 | 1084 | 1117 |
| 98 | 1100 | 1129 |
| 99 | 1127 | 1159 |

Paired in order of frequency, the learned potential's 99 optical modes differ from DFT's by 15 cm⁻¹ in root mean square, and by 41 at most. Above 100 cm⁻¹ the potential is 1.5% higher at the median. Its lowest is 12 cm⁻¹ and its highest 1159. Each method is on its own relaxed cell.

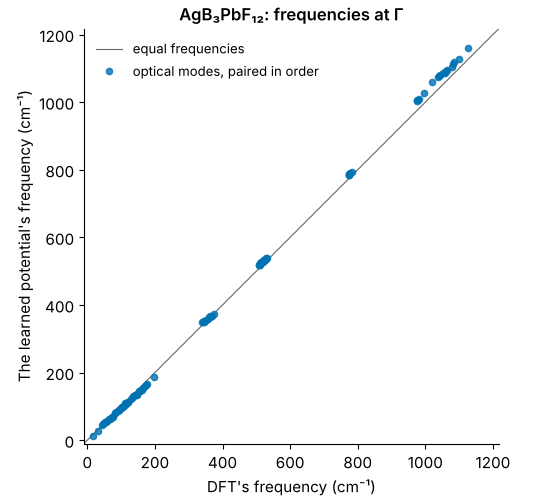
The optical frequencies at Γ of polymorph S1 of AgB3PbF12, in the learned potential against DFT, paired in order of frequency and not by symmetry. An imaginary frequency is drawn as negative.


```
Our DFT code, r²SCAN+rVV10, a relaxation of the cell and the atoms: 34 atoms (P2_1 at rest), 4×3×3 k-points, 500 eV, 23 s on one NVIDIA GB200 GPU
Our DFT code, r²SCAN+rVV10, the forces and stress at rest: 34 atoms (P2_1 at rest), 4×3×3 k-points, 500 eV, 3 s on one NVIDIA GB200 GPU
Our DFT code, r²SCAN+rVV10, the forces of a displaced cell: 34 atoms (P2_1 at rest), 4×3×3 k-points, 500 eV, 3 s (median of 102 runs) on one NVIDIA GB200 GPU
Our DFT code, r²SCAN+rVV10, the forces of a frozen mode: 34 atoms (P2_1 at rest), 4×3×3 k-points, 500 eV, 3 s (median of 4 runs) on one NVIDIA GB200 GPU
Our DFT code, r²SCAN+rVV10, the forces of a frozen mode: 34 atoms (P2_1 at rest), 6×5×5 k-points, 500 eV, 6 s (median of 4 runs) on one NVIDIA GB200 GPU
Our DFT code, r²SCAN+rVV10, the forces of a frozen mode: 34 atoms (P2_1 at rest), 4×3×3 k-points, 650 eV, 4 s (median of 4 runs) on one NVIDIA GB200 GPU
```

### Limits

Only Γ was calculated, so these modes say nothing of distortions that enlarge the cell. They are harmonic, at 0 K.

## Permittivity and Born charges: polymorph S1 of AgB3PbF12

### The electrons' response

A steady field polarises the electrons while the nuclei stay where they are. Density-functional perturbation theory gives that response, local fields included, here in r²SCAN in our DFT code, starting from a mesh of 3×3×3 k-points. The cell is the one that was relaxed for the vibrations, in r²SCAN+rVV10, and the axes are its Cartesian ones. The gap in this run is 4.46 eV.

It printed the following, with the sites numbered from 0 in the order B1, B2, B3, B4, B5, B6, F1, F2, F3, F4, F5, F6, F7, F8, F9, F10, F11, F12, F13, F14, F15, F16, F17, F18, F19, F20, F21, F22, F23, F24, Ag1, Ag2, Pb1, Pb2.

```
  ε∞ (high-frequency dielectric tensor):
        2.181762    -0.000000     0.002314
       -0.000000     2.225559    -0.000000
        0.002314    -0.000000     2.179379
  Born effective charges Z* (e; rows j = field, columns β = displacement):
    site 0:
         2.61497   -0.02126   -0.24160
        -0.02776    2.62971   -0.03885
         0.41507    0.01818    2.58329
    site 1:
         2.50720   -0.00629   -0.31264
         0.13199    2.56796   -0.19224
         0.28123   -0.02970    2.62163
    site 2:
         2.59321    0.00844   -0.36171
         0.17696    2.59652    0.02628
         0.27178    0.00491    2.55275
    site 3:
         2.61497    0.02126   -0.24160
         0.02776    2.62971    0.03885
         0.41507   -0.01818    2.58329
    site 4:
         2.50720    0.00629   -0.31264
        -0.13199    2.56796    0.19224
         0.28123    0.02970    2.62163
    site 5:
         2.59321   -0.00844   -0.36171
        -0.17696    2.59652   -0.02628
         0.27178   -0.00491    2.55275
    site 6:
        -1.45579   -0.11781    0.42776
        -0.05474   -0.79725    0.03445
         0.29390    0.06933   -0.72925
    site 7:
        -1.24754   -0.13298   -0.43294
        -0.09563   -0.77642    0.00746
        -0.58094   -0.01736   -0.99072
    site 8:
        -0.61501   -0.04729    0.20477
        -0.04685   -0.76355   -0.03074
         0.06919    0.00559   -1.69750
    site 9:
        -0.90621   -0.00756    0.58377
         0.01472   -0.53496    0.00700
         0.41244    0.00785   -1.61183
    site 10:
        -0.97602   -0.01291   -0.44460
        -0.00120   -0.53598   -0.03035
        -0.60114   -0.01563   -1.51895
    site 11:
        -1.88123   -0.02402    0.09144
        -0.01839   -0.53544    0.00212
        -0.08233    0.00093   -0.65354
    site 12:
        -1.45579    0.11781    0.42776
         0.05474   -0.79725   -0.03445
         0.29390   -0.06933   -0.72925
    site 13:
        -0.96610    0.53652   -0.00430
         0.46436   -1.47038   -0.15486
        -0.09400   -0.12489   -0.69492
    site 14:
        -0.61501    0.04729    0.20477
         0.04685   -0.76355    0.03074
         0.06919   -0.00559   -1.69750
    site 15:
        -1.24754    0.13298   -0.43294
         0.09563   -0.77642   -0.00746
        -0.58094    0.01736   -0.99072
    site 16:
        -0.97602    0.01291   -0.44460
         0.00120   -0.53598    0.03035
        -0.60114    0.01563   -1.51895
    site 17:
        -1.88123    0.02402    0.09144
         0.01839   -0.53544   -0.00212
        -0.08233   -0.00093   -0.65354
    site 18:
        -0.78076    0.08927    0.18259
         0.02870   -1.42539   -0.42758
         0.08324   -0.45864   -0.84200
    site 19:
        -1.09749   -0.67209    0.13316
        -0.67070   -1.37482    0.08893
         0.01188    0.02188   -0.61601
    site 20:
        -0.75578    0.38940   -0.15089
         0.40115   -1.47916    0.53290
        -0.25609    0.58961   -0.93210
    site 21:
        -0.90621    0.00756    0.58377
        -0.01472   -0.53496   -0.00700
         0.41244   -0.00785   -1.61183
    site 22:
        -0.68526   -0.34648    0.26657
        -0.30589   -1.37710    0.65868
         0.15446    0.62736   -1.07346
    site 23:
        -0.76125   -0.36079   -0.11517
        -0.39237   -1.42808   -0.41695
        -0.23756   -0.48880   -0.85822
    site 24:
        -0.68526    0.34648    0.26657
         0.30589   -1.37710   -0.65868
         0.15446   -0.62736   -1.07346
    site 25:
        -0.96610   -0.53652   -0.00430
        -0.46436   -1.47038    0.15486
        -0.09400    0.12489   -0.69492
    site 26:
        -0.76125    0.36079   -0.11517
         0.39237   -1.42808    0.41695
        -0.23756    0.48880   -0.85822
    site 27:
        -1.09749    0.67209    0.13316
         0.67070   -1.37482   -0.08893
         0.01188   -0.02188   -0.61601
    site 28:
        -0.78076   -0.08927    0.18259
        -0.02870   -1.42539    0.42758
         0.08324    0.45864   -0.84200
    site 29:
        -0.75578   -0.38940   -0.15089
        -0.40115   -1.47916   -0.53290
        -0.25609   -0.58961   -0.93210
    site 30:
         1.37301   -0.01825    0.01702
        -0.01646    1.37234    0.00595
        -0.02280    0.00460    1.35697
    site 31:
         1.37301    0.01825    0.01702
         0.01646    1.37234   -0.00595
        -0.02280   -0.00460    1.35697
    site 32:
         3.04006   -0.08171    0.15677
        -0.06246    3.33200    0.09976
        -0.11834    0.12749    3.10387
    site 33:
         3.04006    0.08171    0.15677
         0.06246    3.33200   -0.09976
        -0.11834   -0.12749    3.10387
  Z* charge neutrality: 1.279e-2 e pre-enforcement
  solved inside a basis spanned on kpoints, on 4×4×4 k-points, taken by the longest dipole's decay: ε∞ is read to err by 7.2e-3, Z* by 1.2e-1 e
```

From the change between its meshes, our DFT code puts the error of ε∞ at 0.0072 and that of the charges at 0.12 e.

The principal values of the electronic permittivity ε∞ are 2.178, 2.183 and 2.226, with a mean of 2.196. Their square roots, 1.476, 1.478 and 1.492, are the refractive indices well below the gap and above the vibrations.

### Born charges

A Born charge Z*(αβ) is the dipole along α that appears for each Å that the atom moves along β, which is also the force along β in a field along α. The charges have to sum to zero over the cell. Our DFT code's raw ones missed that by 0.013 e, which it took off itself. The printed tensors come to the following in e, for one atom of each site:

| Site | Atoms | Mean | Principal values of the symmetric part |
| --- | --- | --- | --- |
| B1 | 2 | 2.609 | 2.51 2.62 2.70 |
| B2 | 2 | 2.566 | 2.45 2.53 2.72 |
| B3 | 2 | 2.581 | 2.48 2.57 2.69 |
| F1 | 2 | -0.994 | -1.62 -0.79 -0.58 |
| F2 | 2 | -1.005 | -1.65 -0.79 -0.57 |
| F3 | 2 | -1.025 | -1.71 -0.78 -0.58 |
| F4 | 2 | -1.018 | -1.87 -0.65 -0.53 |
| F5 | 2 | -1.010 | -1.84 -0.66 -0.54 |
| F6 | 2 | -1.023 | -1.88 -0.65 -0.54 |
| F8 | 2 | -1.044 | -1.79 -0.79 -0.56 |
| F13 | 2 | -1.016 | -1.68 -0.80 -0.56 |
| F14 | 2 | -1.029 | -1.93 -0.62 -0.54 |
| F15 | 2 | -1.056 | -1.99 -0.62 -0.55 |
| F17 | 2 | -1.045 | -2.00 -0.60 -0.53 |
| F18 | 2 | -1.016 | -1.84 -0.63 -0.58 |
| Ag1 | 2 | 1.367 | 1.35 1.36 1.39 |
| Pb1 | 2 | 3.159 | 3.00 3.09 3.39 |

The mean Born charges are +2.59 on B (nominally +3), -1.02 on F (nominally -1), +1.37 on Ag (nominally +1) and +3.16 on Pb (nominally +2). A Born charge differs from the ion's own charge because electrons shift along the bonds as their lengths change. The nominal charges are only those assumed for the formula, and needn't be the ions' own.

### The lattice's part

In a slow field the ions move too, along the modes that were calculated for the vibrations at Γ. A mode with the mass-weighted eigenvector e has the dipole p(α) = Σ Z*(αβ) e(β)/√m, summed over the atoms, and adds 4π(e²/4πε₀) p(α) p(β)/(V ω²) to the permittivity, where e²/4πε₀ = 14.400 eV Å.

For the mode that adds most, at 97 cm⁻¹ (B), |p|² is 0.10293 e²/amu, ω² is 0.03430 eV/Å²/amu and V is 427.95 Å³. So it adds 4π × 14.400 × 0.10293/(427.95 × 0.03430) = 1.269 to the trace, or 0.423 to the mean. All the real modes that carry a dipole follow.

| cm⁻¹ | Symmetry | Dipole p (e/√amu) | Δε xx | yy | zz | yz | xz | xy | Mean |
| --- | --- | --- | --- | --- | --- | --- | --- | --- | --- |
| 16.1 | A | 0.0000 -0.0019 0.0000 | 0.000 | 0.002 | 0.000 | 0.000 | 0.000 | 0.000 | 0.001 |
| 33.0 | B | 0.0092 0.0000 0.0300 | 0.009 | 0.000 | 0.095 | 0.000 | 0.029 | 0.000 | 0.034 |
| 43.1 | A | 0.0000 -0.0160 0.0000 | 0.000 | 0.016 | 0.000 | 0.000 | 0.000 | 0.000 | 0.005 |
| 45.3 | B | 0.0436 0.0000 -0.0548 | 0.106 | 0.000 | 0.168 | 0.000 | -0.133 | 0.000 | 0.091 |
| 50.4 | A | 0.0000 0.0418 0.0000 | 0.000 | 0.079 | 0.000 | 0.000 | 0.000 | 0.000 | 0.026 |
| 52.9 | B | 0.0479 0.0000 0.0597 | 0.094 | 0.000 | 0.146 | 0.000 | 0.117 | 0.000 | 0.080 |
| 54.2 | A | 0.0000 0.1007 0.0000 | 0.000 | 0.396 | 0.000 | 0.000 | 0.000 | 0.000 | 0.132 |
| 59.5 | B | 0.0426 0.0000 -0.0147 | 0.059 | 0.000 | 0.007 | 0.000 | -0.020 | 0.000 | 0.022 |
| 64.0 | A | 0.0000 0.1959 0.0000 | 0.000 | 1.077 | 0.000 | 0.000 | 0.000 | 0.000 | 0.359 |
| 68.4 | A | 0.0000 -0.1499 0.0000 | 0.000 | 0.552 | 0.000 | 0.000 | 0.000 | 0.000 | 0.184 |
| 68.7 | B | -0.0598 0.0000 -0.0845 | 0.087 | 0.000 | 0.174 | 0.000 | 0.123 | 0.000 | 0.087 |
| 74.5 | B | -0.0721 0.0000 0.1130 | 0.108 | 0.000 | 0.264 | 0.000 | -0.169 | 0.000 | 0.124 |
| 75.5 | A | 0.0000 0.0906 0.0000 | 0.000 | 0.166 | 0.000 | 0.000 | 0.000 | 0.000 | 0.055 |
| 82.6 | B | -0.2076 0.0000 0.0275 | 0.727 | 0.000 | 0.013 | 0.000 | -0.096 | 0.000 | 0.247 |
| 83.5 | B | -0.0695 0.0000 0.1635 | 0.080 | 0.000 | 0.441 | 0.000 | -0.188 | 0.000 | 0.174 |
| 84.4 | A | 0.0000 -0.2258 0.0000 | 0.000 | 0.823 | 0.000 | 0.000 | 0.000 | 0.000 | 0.274 |
| 91.9 | A | 0.0000 0.0532 0.0000 | 0.000 | 0.039 | 0.000 | 0.000 | 0.000 | 0.000 | 0.013 |
| 93.4 | B | -0.1740 0.0000 0.1373 | 0.399 | 0.000 | 0.249 | 0.000 | -0.315 | 0.000 | 0.216 |
| 95.0 | A | 0.0000 0.1982 0.0000 | 0.000 | 0.501 | 0.000 | 0.000 | 0.000 | 0.000 | 0.167 |
| 96.6 | B | 0.2318 0.0000 0.2218 | 0.662 | 0.000 | 0.607 | 0.000 | 0.634 | 0.000 | 0.423 |
| 99.8 | A | 0.0000 -0.0323 0.0000 | 0.000 | 0.012 | 0.000 | 0.000 | 0.000 | 0.000 | 0.004 |
| 101.8 | A | 0.0000 -0.0467 0.0000 | 0.000 | 0.024 | 0.000 | 0.000 | 0.000 | 0.000 | 0.008 |
| 103.3 | B | 0.0458 0.0000 0.2782 | 0.023 | 0.000 | 0.834 | 0.000 | 0.137 | 0.000 | 0.286 |
| 104.3 | A | 0.0000 -0.0952 0.0000 | 0.000 | 0.096 | 0.000 | 0.000 | 0.000 | 0.000 | 0.032 |
| 110.4 | B | 0.1217 0.0000 -0.0882 | 0.140 | 0.000 | 0.073 | 0.000 | -0.101 | 0.000 | 0.071 |
| 111.6 | A | 0.0000 0.1351 0.0000 | 0.000 | 0.169 | 0.000 | 0.000 | 0.000 | 0.000 | 0.056 |
| 112.2 | B | 0.2211 0.0000 -0.0289 | 0.447 | 0.000 | 0.008 | 0.000 | -0.058 | 0.000 | 0.151 |
| 113.6 | A | 0.0000 0.0572 0.0000 | 0.000 | 0.029 | 0.000 | 0.000 | 0.000 | 0.000 | 0.010 |
| 116.9 | B | -0.2331 0.0000 -0.0426 | 0.457 | 0.000 | 0.015 | 0.000 | 0.084 | 0.000 | 0.157 |
| 119.1 | A | 0.0000 -0.2460 0.0000 | 0.000 | 0.491 | 0.000 | 0.000 | 0.000 | 0.000 | 0.164 |
| 119.2 | B | -0.1676 0.0000 0.0591 | 0.227 | 0.000 | 0.028 | 0.000 | -0.080 | 0.000 | 0.085 |
| 130.5 | B | 0.0856 0.0000 -0.1829 | 0.050 | 0.000 | 0.226 | 0.000 | -0.106 | 0.000 | 0.092 |
| 134.7 | B | -0.0295 0.0000 -0.2804 | 0.006 | 0.000 | 0.498 | 0.000 | 0.052 | 0.000 | 0.168 |
| 136.5 | A | 0.0000 -0.0446 0.0000 | 0.000 | 0.012 | 0.000 | 0.000 | 0.000 | 0.000 | 0.004 |
| 142.0 | A | 0.0000 -0.2043 0.0000 | 0.000 | 0.238 | 0.000 | 0.000 | 0.000 | 0.000 | 0.079 |
| 148.1 | A | 0.0000 -0.0671 0.0000 | 0.000 | 0.024 | 0.000 | 0.000 | 0.000 | 0.000 | 0.008 |
| 148.3 | B | -0.0936 0.0000 -0.0674 | 0.046 | 0.000 | 0.024 | 0.000 | 0.033 | 0.000 | 0.023 |
| 153.8 | B | -0.1415 0.0000 -0.0537 | 0.097 | 0.000 | 0.014 | 0.000 | 0.037 | 0.000 | 0.037 |
| 156.0 | A | 0.0000 -0.1088 0.0000 | 0.000 | 0.056 | 0.000 | 0.000 | 0.000 | 0.000 | 0.019 |
| 161.8 | B | -0.0528 0.0000 -0.1826 | 0.012 | 0.000 | 0.146 | 0.000 | 0.042 | 0.000 | 0.053 |
| 166.2 | A | 0.0000 -0.0618 0.0000 | 0.000 | 0.016 | 0.000 | 0.000 | 0.000 | 0.000 | 0.005 |
| 169.8 | B | 0.1714 0.0000 -0.0798 | 0.117 | 0.000 | 0.025 | 0.000 | -0.055 | 0.000 | 0.048 |
| 172.3 | A | 0.0000 -0.2916 0.0000 | 0.000 | 0.329 | 0.000 | 0.000 | 0.000 | 0.000 | 0.110 |
| 175.9 | A | 0.0000 0.1711 0.0000 | 0.000 | 0.109 | 0.000 | 0.000 | 0.000 | 0.000 | 0.036 |
| 197.4 | B | 0.0364 0.0000 -0.0275 | 0.004 | 0.000 | 0.002 | 0.000 | -0.003 | 0.000 | 0.002 |
| 340.3 | A | 0.0000 0.0018 0.0000 | 0.000 | 0.000 | 0.000 | 0.000 | 0.000 | 0.000 | 0.000 |
| 342.8 | B | -0.0543 0.0000 0.0785 | 0.003 | 0.000 | 0.006 | 0.000 | -0.004 | 0.000 | 0.003 |
| 345.0 | A | 0.0000 0.0031 0.0000 | 0.000 | 0.000 | 0.000 | 0.000 | 0.000 | 0.000 | 0.000 |
| 346.3 | B | -0.0855 0.0000 -0.0342 | 0.007 | 0.000 | 0.001 | 0.000 | 0.003 | 0.000 | 0.003 |
| 347.8 | A | 0.0000 0.0429 0.0000 | 0.000 | 0.002 | 0.000 | 0.000 | 0.000 | 0.000 | 0.001 |
| 350.3 | B | 0.0353 0.0000 -0.0319 | 0.001 | 0.000 | 0.001 | 0.000 | -0.001 | 0.000 | 0.001 |
| 355.9 | A | 0.0000 0.0271 0.0000 | 0.000 | 0.001 | 0.000 | 0.000 | 0.000 | 0.000 | 0.000 |
| 360.8 | B | 0.0342 0.0000 0.0487 | 0.001 | 0.000 | 0.002 | 0.000 | 0.001 | 0.000 | 0.001 |
| 363.5 | A | 0.0000 0.0263 0.0000 | 0.000 | 0.001 | 0.000 | 0.000 | 0.000 | 0.000 | 0.000 |
| 363.8 | B | 0.0803 0.0000 -0.0115 | 0.006 | 0.000 | 0.000 | 0.000 | -0.001 | 0.000 | 0.002 |
| 367.6 | A | 0.0000 -0.0223 0.0000 | 0.000 | 0.000 | 0.000 | 0.000 | 0.000 | 0.000 | 0.000 |
| 373.5 | B | 0.0378 0.0000 0.0872 | 0.001 | 0.000 | 0.006 | 0.000 | 0.003 | 0.000 | 0.002 |
| 507.4 | A | 0.0000 -0.0362 0.0000 | 0.000 | 0.001 | 0.000 | 0.000 | 0.000 | 0.000 | 0.000 |
| 508.4 | A | 0.0000 -0.0951 0.0000 | 0.000 | 0.004 | 0.000 | 0.000 | 0.000 | 0.000 | 0.001 |
| 510.1 | B | -0.0660 0.0000 0.1780 | 0.002 | 0.000 | 0.014 | 0.000 | -0.005 | 0.000 | 0.005 |
| 511.7 | A | 0.0000 0.0183 0.0000 | 0.000 | 0.000 | 0.000 | 0.000 | 0.000 | 0.000 | 0.000 |
| 511.8 | B | -0.1404 0.0000 -0.0834 | 0.009 | 0.000 | 0.003 | 0.000 | 0.005 | 0.000 | 0.004 |
| 512.3 | A | 0.0000 0.0224 0.0000 | 0.000 | 0.000 | 0.000 | 0.000 | 0.000 | 0.000 | 0.000 |
| 513.8 | B | 0.1191 0.0000 -0.0190 | 0.006 | 0.000 | 0.000 | 0.000 | -0.001 | 0.000 | 0.002 |
| 516.5 | B | -0.0230 0.0000 0.0373 | 0.000 | 0.000 | 0.001 | 0.000 | 0.000 | 0.000 | 0.000 |
| 518.1 | A | 0.0000 0.0095 0.0000 | 0.000 | 0.000 | 0.000 | 0.000 | 0.000 | 0.000 | 0.000 |
| 518.4 | B | -0.0685 0.0000 0.0026 | 0.002 | 0.000 | 0.000 | 0.000 | 0.000 | 0.000 | 0.001 |
| 518.6 | A | 0.0000 0.0289 0.0000 | 0.000 | 0.000 | 0.000 | 0.000 | 0.000 | 0.000 | 0.000 |
| 522.6 | B | 0.0521 0.0000 -0.0214 | 0.001 | 0.000 | 0.000 | 0.000 | 0.000 | 0.000 | 0.000 |
| 523.8 | A | 0.0000 -0.0014 0.0000 | 0.000 | 0.000 | 0.000 | 0.000 | 0.000 | 0.000 | 0.000 |
| 523.8 | B | 0.0279 0.0000 -0.1007 | 0.000 | 0.000 | 0.004 | 0.000 | -0.001 | 0.000 | 0.002 |
| 526.6 | A | 0.0000 0.0365 0.0000 | 0.000 | 0.001 | 0.000 | 0.000 | 0.000 | 0.000 | 0.000 |
| 528.4 | B | 0.1288 0.0000 0.0490 | 0.007 | 0.000 | 0.001 | 0.000 | 0.003 | 0.000 | 0.003 |
| 529.2 | A | 0.0000 -0.0070 0.0000 | 0.000 | 0.000 | 0.000 | 0.000 | 0.000 | 0.000 | 0.000 |
| 531.8 | B | -0.0310 0.0000 0.0401 | 0.000 | 0.000 | 0.001 | 0.000 | -0.001 | 0.000 | 0.000 |
| 773.0 | A | 0.0000 0.0019 0.0000 | 0.000 | 0.000 | 0.000 | 0.000 | 0.000 | 0.000 | 0.000 |
| 773.7 | B | 0.0992 0.0000 -0.0187 | 0.002 | 0.000 | 0.000 | 0.000 | 0.000 | 0.000 | 0.001 |
| 774.5 | A | 0.0000 0.0389 0.0000 | 0.000 | 0.000 | 0.000 | 0.000 | 0.000 | 0.000 | 0.000 |
| 775.0 | B | -0.0198 0.0000 0.0943 | 0.000 | 0.000 | 0.002 | 0.000 | 0.000 | 0.000 | 0.001 |
| 778.1 | B | 0.0413 0.0000 0.0859 | 0.000 | 0.000 | 0.001 | 0.000 | 0.001 | 0.000 | 0.001 |
| 781.9 | A | 0.0000 0.0035 0.0000 | 0.000 | 0.000 | 0.000 | 0.000 | 0.000 | 0.000 | 0.000 |
| 975.6 | A | 0.0000 -0.1426 0.0000 | 0.000 | 0.002 | 0.000 | 0.000 | 0.000 | 0.000 | 0.001 |
| 976.3 | B | -0.7291 0.0000 1.6750 | 0.064 | 0.000 | 0.338 | 0.000 | -0.147 | 0.000 | 0.134 |
| 978.6 | A | 0.0000 -0.6530 0.0000 | 0.000 | 0.051 | 0.000 | 0.000 | 0.000 | 0.000 | 0.017 |
| 981.1 | B | 1.6620 0.0000 0.6064 | 0.330 | 0.000 | 0.044 | 0.000 | 0.120 | 0.000 | 0.125 |
| 995.3 | B | -0.0481 0.0000 -0.0909 | 0.000 | 0.000 | 0.001 | 0.000 | 0.001 | 0.000 | 0.000 |
| 1019.2 | A | 0.0000 0.2186 0.0000 | 0.000 | 0.005 | 0.000 | 0.000 | 0.000 | 0.000 | 0.002 |
| 1036.4 | B | -0.5097 0.0000 -0.9002 | 0.028 | 0.000 | 0.087 | 0.000 | 0.049 | 0.000 | 0.038 |
| 1041.3 | A | 0.0000 1.8901 0.0000 | 0.000 | 0.379 | 0.000 | 0.000 | 0.000 | 0.000 | 0.126 |
| 1043.2 | B | -0.9987 0.0000 0.2816 | 0.105 | 0.000 | 0.008 | 0.000 | -0.030 | 0.000 | 0.038 |
| 1051.6 | A | 0.0000 0.2741 0.0000 | 0.000 | 0.008 | 0.000 | 0.000 | 0.000 | 0.000 | 0.003 |
| 1057.2 | B | -0.3048 0.0000 0.6563 | 0.010 | 0.000 | 0.044 | 0.000 | -0.021 | 0.000 | 0.018 |
| 1060.4 | B | 0.5205 0.0000 0.7488 | 0.028 | 0.000 | 0.057 | 0.000 | 0.040 | 0.000 | 0.028 |
| 1064.1 | A | 0.0000 0.8175 0.0000 | 0.000 | 0.068 | 0.000 | 0.000 | 0.000 | 0.000 | 0.023 |
| 1077.7 | A | 0.0000 0.2471 0.0000 | 0.000 | 0.006 | 0.000 | 0.000 | 0.000 | 0.000 | 0.002 |
| 1082.0 | A | 0.0000 -0.5988 0.0000 | 0.000 | 0.035 | 0.000 | 0.000 | 0.000 | 0.000 | 0.012 |
| 1084.2 | B | -0.3976 0.0000 0.3130 | 0.015 | 0.000 | 0.010 | 0.000 | -0.012 | 0.000 | 0.008 |
| 1100.2 | A | 0.0000 -0.0921 0.0000 | 0.000 | 0.001 | 0.000 | 0.000 | 0.000 | 0.000 | 0.000 |
| 1127.5 | B | 0.0171 0.0000 0.0264 | 0.000 | 0.000 | 0.000 | 0.000 | 0.000 | 0.000 | 0.000 |

With ε∞, the static permittivity is:

```
 6.767   0.000  -0.033
 0.000   8.046   0.000
-0.033   0.000   6.871
```

Its principal values are 6.76, 6.88 and 8.05, with a mean of 7.23, of which the lattice gives 70%. It is the value at fixed cell shape, harmonic and at 0 K.

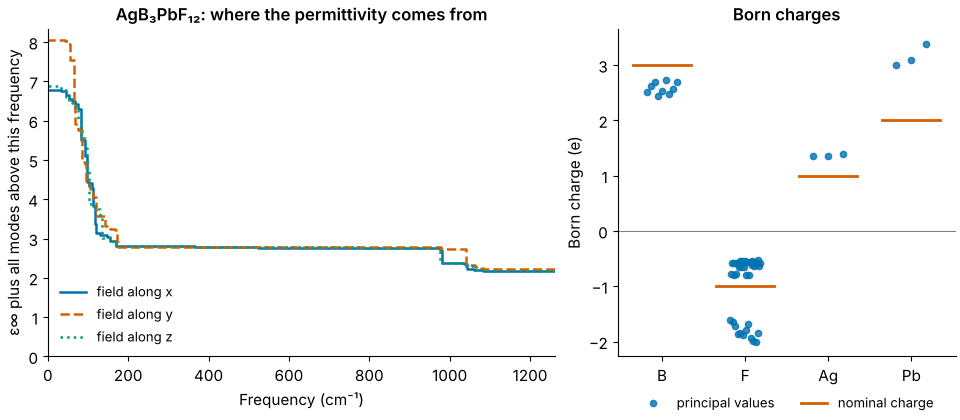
Left: the diagonal entries of the permittivity of polymorph S1 of AgB3PbF12, as ε∞ plus what each real polar mode adds, summed from the highest mode down, so that they reach the static values at zero frequency. Right: the three principal values of the Born charge of each site, by element.

### Longitudinal modes

A long longitudinal wave of polarisation carries its own field, which stiffens it. For a wave along the unit vector q, the dynamical matrix gains 4π(e²/4πε₀) (q·p)(q·p)′/(V q·ε∞·q) between any two polar modes. The table has the polar modes' frequencies in cm⁻¹, in order, without that field and for waves along each axis. A row needn't be one mode throughout, since the field mixes them.

| No field | q along x | q along y | q along z |
| --- | --- | --- | --- |
| 16.1 | 16.1 | 16.1 | 16.1 |
| 33.0 | 33.1 | 33.0 | 33.2 |
| 43.1 | 43.1 | 43.1 | 43.1 |
| 45.3 | 45.6 | 45.3 | 45.8 |
| 50.4 | 50.4 | 50.5 | 50.4 |
| 52.9 | 53.2 | 52.9 | 53.4 |
| 54.2 | 54.2 | 55.1 | 54.2 |
| 59.5 | 59.7 | 59.5 | 59.5 |
| 64.0 | 64.0 | 66.1 | 64.0 |
| 68.4 | 68.4 | 68.7 | 68.4 |
| 68.7 | 69.0 | 71.5 | 69.3 |
| 74.5 | 74.9 | 74.5 | 75.5 |
| 75.5 | 75.5 | 76.5 | 75.5 |
| 82.6 | 83.3 | 82.6 | 82.6 |
| 83.5 | 84.4 | 83.5 | 84.4 |
| 84.4 | 85.6 | 88.7 | 85.3 |
| 91.9 | 91.9 | 92.1 | 91.9 |
| 93.4 | 94.3 | 93.4 | 94.0 |
| 95.0 | 95.0 | 96.6 | 95.0 |
| 96.6 | 99.8 | 99.3 | 99.0 |
| 99.8 | 101.6 | 100.4 | 99.8 |
| 101.8 | 101.8 | 102.3 | 101.8 |
| 103.3 | 103.7 | 103.3 | 104.3 |
| 104.3 | 104.3 | 105.9 | 109.5 |
| 110.4 | 110.8 | 110.4 | 111.6 |
| 111.6 | 111.6 | 112.2 | 112.1 |
| 112.2 | 113.6 | 112.9 | 113.6 |
| 113.6 | 114.3 | 114.2 | 115.3 |
| 116.9 | 118.6 | 116.9 | 117.5 |
| 119.1 | 119.1 | 119.2 | 119.1 |
| 119.2 | 129.5 | 129.2 | 120.1 |
| 130.5 | 134.5 | 130.5 | 131.7 |
| 134.7 | 136.5 | 134.7 | 136.5 |
| 136.5 | 141.1 | 136.7 | 142.0 |
| 142.0 | 142.0 | 146.8 | 147.1 |
| 148.1 | 148.1 | 148.3 | 148.1 |
| 148.3 | 149.9 | 150.1 | 151.9 |
| 153.8 | 156.0 | 153.8 | 155.1 |
| 156.0 | 159.1 | 157.9 | 156.0 |
| 161.8 | 162.8 | 161.8 | 166.2 |
| 166.2 | 166.2 | 166.5 | 168.4 |
| 169.8 | 172.3 | 169.8 | 172.3 |
| 172.3 | 175.9 | 175.0 | 175.9 |
| 175.9 | 181.0 | 197.4 | 180.1 |
| 197.4 | 197.8 | 198.9 | 197.6 |
| 340.3 | 340.3 | 340.3 | 340.3 |
| 342.8 | 343.0 | 342.8 | 343.2 |
| 345.0 | 345.0 | 345.0 | 345.0 |
| 346.3 | 346.8 | 346.3 | 346.4 |
| 347.8 | 347.8 | 347.9 | 347.8 |
| 350.3 | 350.4 | 350.3 | 350.4 |
| 355.9 | 355.9 | 355.9 | 355.9 |
| 360.8 | 360.8 | 360.8 | 360.9 |
| 363.5 | 363.5 | 363.6 | 363.5 |
| 363.8 | 364.2 | 363.8 | 363.8 |
| 367.6 | 367.6 | 367.6 | 367.6 |
| 373.5 | 373.6 | 373.5 | 374.0 |
| 507.4 | 507.4 | 507.5 | 507.4 |
| 508.4 | 508.4 | 508.8 | 508.4 |
| 510.1 | 510.2 | 510.1 | 511.0 |
| 511.7 | 511.7 | 511.7 | 511.7 |
| 511.8 | 512.3 | 511.8 | 512.3 |
| 512.3 | 512.3 | 512.3 | 512.3 |
| 513.8 | 514.5 | 513.8 | 513.8 |
| 516.5 | 516.5 | 516.5 | 516.5 |
| 518.1 | 518.1 | 518.1 | 518.1 |
| 518.4 | 518.6 | 518.4 | 518.4 |
| 518.6 | 518.6 | 518.6 | 518.6 |
| 522.6 | 522.7 | 522.6 | 522.6 |
| 523.8 | 523.8 | 523.8 | 523.8 |
| 523.8 | 523.8 | 523.8 | 524.2 |
| 526.6 | 526.6 | 526.7 | 526.6 |
| 528.4 | 529.1 | 528.4 | 528.5 |
| 529.2 | 529.2 | 529.2 | 529.2 |
| 531.8 | 531.8 | 531.8 | 531.9 |
| 773.0 | 773.0 | 773.0 | 773.0 |
| 773.7 | 773.9 | 773.7 | 773.7 |
| 774.5 | 774.5 | 774.5 | 774.5 |
| 775.0 | 775.0 | 775.0 | 775.1 |
| 778.1 | 778.2 | 778.1 | 778.3 |
| 781.9 | 781.9 | 781.9 | 781.9 |
| 975.6 | 975.6 | 975.7 | 975.6 |
| 976.3 | 977.0 | 976.3 | 978.6 |
| 978.6 | 978.6 | 981.1 | 980.5 |
| 981.1 | 995.3 | 982.6 | 995.2 |
| 995.3 | 1015.5 | 995.3 | 1011.6 |
| 1019.2 | 1019.2 | 1019.4 | 1019.2 |
| 1036.4 | 1037.8 | 1036.4 | 1041.3 |
| 1041.3 | 1041.3 | 1043.2 | 1042.3 |
| 1043.2 | 1051.6 | 1051.3 | 1048.0 |
| 1051.6 | 1055.2 | 1057.2 | 1051.6 |
| 1057.2 | 1058.6 | 1059.7 | 1058.7 |
| 1060.4 | 1064.1 | 1060.4 | 1064.1 |
| 1064.1 | 1077.7 | 1076.7 | 1077.7 |
| 1077.7 | 1080.7 | 1079.4 | 1082.0 |
| 1082.0 | 1082.0 | 1084.2 | 1082.4 |
| 1084.2 | 1100.2 | 1100.1 | 1100.2 |
| 1100.2 | 1127.4 | 1127.5 | 1127.4 |
| 1127.5 | 1142.0 | 1170.2 | 1145.6 |

The Lyddane–Sachs–Teller relation checks the bookkeeping: the product of the squared frequencies with the field, over that without it, has to equal ε(0)/ε∞ along q. Along x the product is 3.101, and 6.767/2.182 = 3.101. Along y the product is 3.615, and 8.046/2.226 = 3.615. Along z the product is 3.153, and 6.871/2.179 = 3.153.

Over all directions the highest polar vibration reaches 1170 cm⁻¹, against 1127 without the field.

### Error bars

The response was calculated again on the same structure in HSE06, from a mesh of 3×2×2, to see how much rests on the functional. That run printed:

```
  ε∞ (high-frequency dielectric tensor):
        2.120592    -0.000000     0.002093
       -0.000000     2.159911    -0.000000
        0.002093    -0.000000     2.119389
  Born effective charges Z* (e; rows j = field, columns β = displacement):
    site 0:
         2.59467   -0.02206   -0.22086
        -0.02890    2.61008   -0.03866
         0.39453    0.01529    2.55922
    site 1:
         2.48529   -0.00668   -0.29525
         0.12690    2.54872   -0.18642
         0.26255   -0.03061    2.60402
    site 2:
         2.57385    0.00676   -0.34367
         0.16892    2.57761    0.02536
         0.25082    0.00347    2.52990
    site 3:
         2.59467    0.02206   -0.22086
         0.02890    2.61008    0.03866
         0.39453   -0.01529    2.55922
    site 4:
         2.48529    0.00668   -0.29525
        -0.12690    2.54872    0.18642
         0.26255    0.03061    2.60402
    site 5:
         2.57385   -0.00676   -0.34367
        -0.16892    2.57761   -0.02536
         0.25082   -0.00347    2.52990
    site 6:
        -1.44410   -0.11108    0.41405
        -0.05031   -0.79534    0.03275
         0.29065    0.06618   -0.73377
    site 7:
        -1.23933   -0.12863   -0.42725
        -0.09346   -0.77349    0.00901
        -0.56257   -0.01540   -0.98918
    site 8:
        -0.62277   -0.04584    0.19719
        -0.04630   -0.75975   -0.03219
         0.07180    0.00259   -1.67885
    site 9:
        -0.90358   -0.00720    0.57046
         0.01420   -0.53847    0.00725
         0.41002    0.00705   -1.58972
    site 10:
        -0.96690   -0.01275   -0.43841
        -0.00018   -0.53877   -0.02996
        -0.58421   -0.01562   -1.50430
    site 11:
        -1.85738   -0.02342    0.08291
        -0.01843   -0.53890    0.00094
        -0.07945    0.00070   -0.65280
    site 12:
        -1.44410    0.11108    0.41405
         0.05031   -0.79534   -0.03275
         0.29065   -0.06618   -0.73377
    site 13:
        -0.95502    0.52411   -0.00314
         0.45486   -1.45132   -0.15112
        -0.08730   -0.12282   -0.69149
    site 14:
        -0.62277    0.04584    0.19719
         0.04630   -0.75975    0.03219
         0.07180   -0.00259   -1.67885
    site 15:
        -1.23933    0.12863   -0.42725
         0.09346   -0.77349   -0.00901
        -0.56257    0.01540   -0.98918
    site 16:
        -0.96690    0.01275   -0.43841
         0.00018   -0.53877    0.02996
        -0.58421    0.01562   -1.50430
    site 17:
        -1.85738    0.02342    0.08291
         0.01843   -0.53890   -0.00094
        -0.07945   -0.00070   -0.65280
    site 18:
        -0.77338    0.08616    0.17333
         0.02925   -1.40571   -0.41742
         0.08143   -0.44857   -0.83662
    site 19:
        -1.08600   -0.65637    0.12695
        -0.65617   -1.36001    0.08432
         0.01565    0.02413   -0.61462
    site 20:
        -0.75196    0.38252   -0.15066
         0.39209   -1.46253    0.52307
        -0.24796    0.57612   -0.92341
    site 21:
        -0.90358    0.00720    0.57046
        -0.01420   -0.53847   -0.00725
         0.41002   -0.00705   -1.58972
    site 22:
        -0.68217   -0.33749    0.25817
        -0.30173   -1.36387    0.64413
         0.15515    0.61512   -1.06289
    site 23:
        -0.75747   -0.35475   -0.11643
        -0.38145   -1.40988   -0.40906
        -0.22831   -0.47535   -0.85127
    site 24:
        -0.68217    0.33749    0.25817
         0.30173   -1.36387   -0.64413
         0.15515   -0.61512   -1.06289
    site 25:
        -0.95502   -0.52411   -0.00314
        -0.45486   -1.45132    0.15112
        -0.08730    0.12282   -0.69149
    site 26:
        -0.75747    0.35475   -0.11643
         0.38145   -1.40988    0.40906
        -0.22831    0.47535   -0.85127
    site 27:
        -1.08600    0.65637    0.12695
         0.65617   -1.36001   -0.08432
         0.01565   -0.02413   -0.61462
    site 28:
        -0.77338   -0.08616    0.17333
        -0.02925   -1.40571    0.41742
         0.08143    0.44857   -0.83662
    site 29:
        -0.75196   -0.38252   -0.15066
        -0.39209   -1.46253   -0.52307
        -0.24796   -0.57612   -0.92341
    site 30:
         1.37515   -0.01849    0.01951
        -0.01727    1.36964    0.00630
        -0.02115    0.00371    1.36074
    site 31:
         1.37515    0.01849    0.01951
         0.01727    1.36964   -0.00630
        -0.02115   -0.00371    1.36074
    site 32:
         3.01110   -0.08650    0.15308
        -0.06247    3.29198    0.09880
        -0.12163    0.12662    3.07504
    site 33:
         3.01110    0.08650    0.15308
         0.06247    3.29198   -0.09880
        -0.12163   -0.12662    3.07504
  Z* charge neutrality: 2.551e-6 e pre-enforcement
```

Its mean ε∞ is 2.1333, and its Born charges differ from the first run's by at most 0.041 e.

The mean of ε∞ is 2.20 ± 0.01. Worked out again, it changes by 0.007 with ε∞ raised by the program's estimate of its error. With the field's response in HSE06 instead it is 2.13, which the error bar leaves out.

The mean static permittivity is 7.23 ± 0.38. Worked out again, it changes by 0.064 with every frequency raised by 0.26%, as the tests moved the first frozen mode, with its noise added in quadrature; by 0.369 with the Born charges raised by the program's estimate of their error; by 0.007 with ε∞ raised by the program's estimate of its error. In quadrature those give 0.375. With the field's response in HSE06 instead it is 7.08, which the error bar leaves out.

The error bars are numerical, and rounded up. They leave out the functional's own error, which is usually the larger, and all effects of temperature.


```
Our DFT code, r²SCAN, ε∞ and the Born charges: 34 atoms (P2_1 at rest), 3×3×3 k-points, 500 eV, 30 s on one NVIDIA GB200 GPU
Our DFT code, HSE06, ε∞ and the Born charges: 34 atoms (P2_1 at rest), 3×2×2 k-points, 500 eV, 29 s on one NVIDIA GB200 GPU
```

### Limits

The static value is harmonic, at 0 K and fixed cell shape, and leaves out any conduction by ions or electrons.

## The vibrations under pressure: polymorph S1 of AgB3PbF12

The modes are from r²SCAN+rVV10, in our DFT code.

Pressure shortens bonds and usually raises their frequencies, and a mode that falls instead may point to a coming distortion. The elastic constants and the atoms' shifts under strain, from strained cells, gave the cell and the atoms for a small pressure of each sign. Each of those cells then had its force constants calculated as the relaxed one had, by displacements of 0.015 Å in r²SCAN+rVV10, in our DFT code.

### The squeezed cell

Its vectors, as rows in Å, are:

```
 0.0000  -6.1283   0.0000
-8.8327   0.0000   0.0112
 4.3968   0.0000  -7.8171
```

It returned this stress in GPa, positive in tension:

```
-0.3529   0.0000  -0.0023
 0.0000  -0.3649   0.0000
-0.0023   0.0000  -0.3443
```

So its pressure is +0.3510 GPa from the relaxed cell's 0.0030, at a volume -1.20% from it. The largest force left on an atom is 19.4 meV/Å. Its displaced cells returned these forces in eV/Å, with the shifts in Å:

```
at rest
B1 0.00703 0.00138 -0.00049
B2 0.00158 -0.00013 -0.00007
B3 -0.00114 0.00056 -0.00085
B4 -0.00703 0.00138 0.00049
B5 -0.00158 -0.00013 0.00007
B6 0.00114 0.00056 0.00085
F1 0.00272 0.00102 -0.00236
F2 -0.00290 -0.00053 -0.00078
F3 0.00146 0.00023 0.01553
F4 0.00053 -0.00094 0.00162
F5 -0.00261 -0.00030 -0.00165
F6 0.01674 0.00322 -0.00920
F7 -0.00272 0.00102 0.00236
F8 -0.00038 0.00224 0.00104
F9 -0.00146 0.00023 -0.01553
F10 0.00290 -0.00053 0.00078
F11 0.00261 -0.00030 0.00165
F12 -0.01674 0.00322 0.00920
F13 -0.00118 -0.00217 -0.00250
F14 -0.00159 -0.00131 0.00070
F15 0.00823 -0.00918 0.00607
F16 -0.00053 -0.00094 -0.00162
F17 -0.00022 0.00204 -0.00367
F18 0.00398 0.00495 0.00317
F19 0.00022 0.00204 0.00367
F20 0.00038 0.00224 -0.00104
F21 -0.00398 0.00495 -0.00317
F22 0.00159 -0.00131 -0.00070
F23 0.00118 -0.00217 0.00250
F24 -0.00823 -0.00918 -0.00607
Ag1 -0.00070 -0.00005 0.00003
Ag2 0.00070 -0.00005 -0.00003
Pb1 0.00067 -0.00102 -0.00155
Pb2 -0.00067 -0.00102 0.00155

B1 moved by 0.00000 -0.01500 0.00000
B1 0.03016 0.56024 0.01260
B2 0.00200 0.00572 -0.00117
B3 -0.00089 0.00653 -0.00297
B4 -0.00699 -0.00028 0.00048
B5 -0.00126 -0.00902 -0.00054
B6 0.00048 -0.00973 -0.00079
F1 0.00277 0.00243 -0.00219
F2 -0.00185 0.00559 -0.00162
F3 0.00153 0.00076 0.01552
F4 -0.00018 0.00457 0.00218
F5 -0.00288 0.00044 -0.00203
F6 0.01695 0.00768 -0.00907
F7 -0.00331 -0.00008 0.00269
F8 -0.00039 0.00306 0.00213
F9 -0.00264 -0.06530 -0.02350
F10 0.00275 -0.00089 0.00129
F11 0.00283 -0.00119 0.00204
F12 -0.01783 -0.06000 0.01005
F13 -0.00153 -0.00284 -0.00382
F14 -0.00299 -0.00152 -0.00135
F15 0.08470 -0.18627 0.04247
F16 0.00020 -0.00398 -0.00073
F17 0.00007 0.00232 -0.00051
F18 -0.09338 -0.21023 -0.04117
F19 0.00171 0.00438 0.00555
F20 -0.00032 0.00421 -0.00063
F21 -0.00448 0.00500 -0.00318
F22 0.00178 0.00008 -0.00049
F23 -0.00032 0.00109 0.00007
F24 -0.00776 -0.00907 -0.00605
Ag1 -0.00015 0.00040 0.00400
Ag2 0.00164 -0.00032 -0.00390
Pb1 0.00091 0.00317 -0.00106
Pb2 -0.00131 -0.05692 0.00568

B1 moved by 0.00000 0.01500 0.00000
B1 0.01455 -0.55582 0.00417
B2 0.00117 -0.00598 0.00105
B3 -0.00143 -0.00541 0.00122
B4 -0.00686 0.00304 0.00041
B5 -0.00187 0.00874 0.00077
B6 0.00167 0.01084 0.00245
F1 0.00268 -0.00038 -0.00255
F2 -0.00387 -0.00663 0.00003
F3 0.00138 -0.00031 0.01557
F4 0.00120 -0.00645 0.00109
F5 -0.00237 -0.00104 -0.00131
F6 0.01641 -0.00124 -0.00922
F7 -0.00214 0.00212 0.00203
F8 -0.00037 0.00142 -0.00005
F9 -0.00080 0.06555 -0.01026
F10 0.00307 -0.00018 0.00029
F11 0.00238 0.00058 0.00128
F12 -0.01871 0.06646 0.00941
F13 -0.00081 -0.00150 -0.00119
F14 -0.00020 -0.00109 0.00276
F15 -0.08106 0.18673 -0.03847
F16 -0.00122 0.00210 -0.00251
F17 -0.00051 0.00176 -0.00682
F18 0.08746 0.19981 0.03967
F19 -0.00130 -0.00028 0.00176
F20 0.00111 0.00032 -0.00145
F21 -0.00352 0.00495 -0.00317
F22 0.00144 -0.00273 -0.00092
F23 0.00264 -0.00545 0.00490
F24 -0.00872 -0.00933 -0.00609
Ag1 -0.00123 -0.00041 -0.00393
Ag2 -0.00022 0.00013 0.00384
Pb1 0.00023 -0.00520 -0.00212
Pb2 -0.00020 0.05489 -0.00264

B1 moved by -0.01500 0.00000 0.00002
B1 0.54947 0.00958 0.00936
B2 -0.00070 0.00119 -0.00092
B3 -0.01383 -0.00002 -0.00690
B4 -0.00487 0.00144 0.00824
B5 -0.00340 0.00024 -0.01548
B6 -0.01451 0.00086 0.00926
F1 0.00023 0.00046 0.00120
F2 0.00109 0.00098 -0.00512
F3 0.00122 0.00012 0.01054
F4 0.00487 -0.00110 -0.00110
F5 0.00227 -0.00025 0.00886
F6 0.00919 0.00308 -0.01127
F7 -0.00171 0.00064 0.00158
F8 0.00333 0.00105 0.00339
F9 -0.06849 -0.00035 -0.02398
F10 0.00831 -0.00108 0.00289
F11 0.00451 -0.00041 0.00751
F12 -0.22473 0.00405 0.08684
F13 -0.00357 0.00008 -0.00272
F14 0.00308 0.00105 0.00338
F15 -0.10614 0.06831 -0.01898
F16 0.00964 -0.00103 -0.00455
F17 -0.00501 -0.00320 -0.00208
F18 -0.11699 -0.08378 -0.02300
F19 0.00115 0.00707 0.01035
F20 0.00754 0.00689 -0.00212
F21 -0.00201 0.00847 -0.00544
F22 0.00895 -0.00749 -0.00160
F23 0.00122 -0.00650 0.00808
F24 -0.00608 -0.01273 -0.00840
Ag1 0.00137 0.00031 0.00235
Ag2 0.00181 -0.00049 0.00509
Pb1 -0.05381 0.00060 -0.01692
Pb2 0.00661 0.00193 -0.02836

B1 moved by 0.01500 0.00000 -0.00002
B1 -0.56103 -0.00598 0.01006
B2 0.00388 -0.00146 0.00082
B3 0.01154 0.00114 0.00493
B4 -0.00920 0.00132 -0.00736
B5 0.00019 -0.00050 0.01576
B6 0.01689 0.00030 -0.00758
F1 0.00526 0.00159 -0.00594
F2 -0.00695 -0.00205 0.00355
F3 0.00170 0.00034 0.02057
F4 -0.00387 -0.00078 0.00438
F5 -0.00752 -0.00036 -0.01225
F6 0.02432 0.00335 -0.00710
F7 -0.00375 0.00140 0.00312
F8 -0.00412 0.00347 -0.00127
F9 0.06547 0.00067 -0.00969
F10 -0.00248 0.00002 -0.00126
F11 0.00069 -0.00020 -0.00424
F12 0.21998 0.00213 -0.08140
F13 0.00124 -0.00445 -0.00229
F14 -0.00630 -0.00370 -0.00194
F15 0.12090 -0.08080 0.02866
F16 -0.01065 -0.00085 0.00147
F17 0.00459 0.00732 -0.00526
F18 0.12321 0.08731 0.02696
F19 -0.00069 -0.00305 -0.00309
F20 -0.00679 -0.00246 0.00004
F21 -0.00595 0.00142 -0.00089
F22 -0.00579 0.00491 0.00019
F23 0.00116 0.00219 -0.00312
F24 -0.01036 -0.00562 -0.00371
Ag1 -0.00272 -0.00034 -0.00239
Ag2 -0.00034 0.00037 -0.00520
Pb1 0.05542 -0.00266 0.01384
Pb2 -0.00793 -0.00398 0.03167

B1 moved by 0.00735 0.00000 -0.01307
B1 -0.27823 0.00070 0.42272
B2 0.01176 0.00036 -0.01831
B3 -0.00880 -0.00024 -0.00841
B4 -0.00129 0.00131 -0.01226
B5 -0.01314 0.00092 0.00558
B6 0.01300 0.00060 0.00715
F1 0.01041 0.00248 -0.00377
F2 -0.01059 -0.00112 -0.00688
F3 -0.00074 0.00013 0.02482
F4 0.00053 -0.00123 -0.00162
F5 0.00037 -0.00052 -0.00074
F6 0.01578 0.00322 -0.00611
F7 -0.01381 0.00126 0.00884
F8 0.00225 0.00208 0.00336
F9 0.01490 -0.00650 -0.18101
F10 0.00717 -0.00015 0.00787
F11 0.00206 -0.00039 0.00023
F12 0.15352 0.00293 -0.12196
F13 -0.00291 -0.00251 0.00362
F14 0.00141 -0.00052 0.00213
F15 0.03871 -0.00516 -0.05225
F16 -0.00245 -0.00088 0.00318
F17 -0.00027 0.00273 0.00433
F18 0.03767 0.00563 -0.05487
F19 0.00417 -0.00140 -0.00210
F20 -0.00564 -0.00086 -0.00299
F21 -0.00657 0.00288 -0.00088
F22 -0.00347 0.00320 -0.00176
F23 0.00674 -0.00308 -0.00116
F24 -0.01093 -0.00707 -0.00375
Ag1 0.00366 0.01170 -0.01768
Ag2 0.01271 -0.00876 -0.01547
Pb1 0.03392 -0.00140 0.01990
Pb2 -0.01187 -0.00033 0.00022

B1 moved by -0.00735 0.00000 0.01307
B1 0.26533 0.00093 -0.44240
B2 -0.00867 -0.00059 0.01800
B3 0.00659 0.00136 0.00678
B4 -0.01274 0.00144 0.01329
B5 0.01001 -0.00118 -0.00546
B6 -0.01070 0.00054 -0.00557
F1 -0.00500 -0.00044 -0.00093
F2 0.00481 0.00005 0.00539
F3 0.00366 0.00033 0.00620
F4 0.00049 -0.00064 0.00490
F5 -0.00560 -0.00009 -0.00261
F6 0.01773 0.00321 -0.01231
F7 0.00838 0.00078 -0.00412
F8 -0.00303 0.00241 -0.00131
F9 -0.01539 0.00799 0.17247
F10 -0.00142 -0.00090 -0.00634
F11 0.00321 -0.00022 0.00315
F12 -0.16625 0.00334 0.13384
F13 0.00060 -0.00188 -0.00858
F14 -0.00461 -0.00211 -0.00075
F15 -0.02041 -0.01570 0.06554
F16 0.00135 -0.00100 -0.00644
F17 -0.00012 0.00142 -0.01158
F18 -0.02770 0.00700 0.06226
F19 -0.00373 0.00548 0.00944
F20 0.00642 0.00533 0.00095
F21 -0.00141 0.00703 -0.00548
F22 0.00666 -0.00582 0.00037
F23 -0.00441 -0.00125 0.00617
F24 -0.00553 -0.01131 -0.00841
Ag1 -0.00501 -0.01183 0.01783
Ag2 -0.01131 0.00872 0.01549
Pb1 -0.03258 -0.00064 -0.02304
Pb2 0.01039 -0.00175 0.00324

B2 moved by 0.00000 -0.01500 0.00000
B1 0.00836 0.00722 0.00083
B2 0.01647 0.53358 -0.03529
B3 -0.00162 0.00656 -0.00111
B4 -0.00739 -0.00750 -0.00087
B5 -0.00103 -0.00205 0.00061
B6 0.00150 -0.00897 0.00083
F1 0.00285 0.00161 -0.00246
F2 -0.00279 0.00165 -0.00110
F3 0.00207 0.00687 0.01618
F4 0.00013 -0.00008 0.00197
F5 -0.00325 0.00420 -0.00166
F6 0.01614 0.00770 -0.00863
F7 0.02197 -0.07524 -0.01713
F8 0.00124 0.00215 -0.00004
F9 -0.00202 -0.00050 -0.01545
F10 0.00272 -0.00202 0.00050
F11 0.00676 -0.06342 0.00532
F12 -0.01817 0.00073 0.00873
F13 -0.02492 -0.20225 -0.06809
F14 -0.00341 -0.00238 0.00241
F15 0.00751 -0.00889 0.00628
F16 -0.00039 -0.00183 -0.00141
F17 -0.01353 -0.15977 0.10825
F18 0.00481 0.00534 0.00070
F19 0.00017 0.00204 0.00389
F20 0.00153 0.00519 -0.00410
F21 -0.00367 0.00647 -0.00265
F22 0.00073 0.00178 0.00153
F23 0.00054 -0.00183 0.00199
F24 -0.00817 -0.00778 -0.00599
Ag1 0.00328 -0.00165 -0.00023
Ag2 -0.00975 0.00167 0.00682
Pb1 0.00061 0.00315 -0.00066
Pb2 0.00074 -0.05175 0.00005

B2 moved by 0.00000 0.01500 0.00000
B1 0.00570 -0.00448 -0.00176
B2 -0.01717 -0.54948 0.00518
B3 -0.00066 -0.00543 -0.00061
B4 -0.00665 0.01026 0.00195
B5 -0.00231 0.00179 -0.00062
B6 0.00085 0.01011 0.00080
F1 0.00263 0.00044 -0.00225
F2 -0.00304 -0.00273 -0.00044
F3 0.00081 -0.00640 0.01483
F4 0.00092 -0.00180 0.00130
F5 -0.00181 -0.00481 -0.00158
F6 0.01735 -0.00127 -0.00976
F7 -0.02788 0.07801 0.02255
F8 -0.00200 0.00231 0.00211
F9 -0.00089 0.00097 -0.01563
F10 0.00310 0.00096 0.00106
F11 0.00100 0.06286 0.00010
F12 -0.01532 0.00571 0.00964
F13 0.02667 0.22331 0.07648
F14 0.00022 -0.00022 -0.00101
F15 0.00894 -0.00946 0.00585
F16 -0.00065 -0.00005 -0.00184
F17 0.01069 0.15324 -0.10221
F18 0.00315 0.00456 0.00566
F19 0.00029 0.00209 0.00348
F20 -0.00078 -0.00069 0.00207
F21 -0.00432 0.00346 -0.00372
F22 0.00245 -0.00441 -0.00290
F23 0.00183 -0.00257 0.00304
F24 -0.00830 -0.01063 -0.00617
Ag1 -0.00472 0.00162 0.00028
Ag2 0.01119 -0.00187 -0.00691
Pb1 0.00077 -0.00520 -0.00223
Pb2 -0.00207 0.04979 0.00323

B2 moved by -0.01500 0.00000 0.00002
B1 0.00476 0.00179 0.00992
B2 0.52451 0.01903 0.03973
B3 -0.02318 -0.00148 -0.00026
B4 -0.00888 0.00106 -0.01379
B5 -0.01482 -0.00077 0.00080
B6 0.01150 0.00138 0.00848
F1 0.01155 0.00159 -0.00480
F2 -0.00798 -0.00188 -0.00688
F3 0.00106 -0.00050 0.02560
F4 -0.00014 -0.00100 -0.00137
F5 0.00014 0.00019 -0.00215
F6 0.01409 0.00409 -0.00733
F7 -0.15260 0.03628 0.06686
F8 0.00523 0.00323 -0.00052
F9 0.00254 -0.00004 -0.02294
F10 0.01459 -0.00096 0.00736
F11 -0.20326 0.00287 -0.08797
F12 -0.01174 0.00276 0.00854
F13 -0.07668 -0.02455 -0.01141
F14 0.00639 -0.00139 -0.00361
F15 0.00800 -0.00826 0.00295
F16 -0.00120 -0.00053 -0.00046
F17 -0.06580 -0.01599 0.01428
F18 0.00427 0.00443 0.00013
F19 0.00273 0.00021 0.00491
F20 -0.00582 0.00130 -0.00345
F21 -0.00218 0.00121 0.00182
F22 -0.00505 0.00103 -0.00191
F23 0.00575 -0.00003 0.00311
F24 -0.00632 -0.00447 -0.00055
Ag1 -0.01966 0.00525 0.00022
Ag2 -0.01873 -0.01704 0.00340
Pb1 0.00194 -0.00226 -0.03972
Pb2 0.00496 -0.00656 0.01098

B2 moved by 0.01500 0.00000 -0.00002
B1 0.00932 0.00096 -0.01100
B2 -0.52204 -0.01421 -0.00870
B3 0.02078 0.00254 -0.00128
B4 -0.00529 0.00168 0.01480
B5 0.01169 0.00050 -0.00072
B6 -0.00924 -0.00027 -0.00680
F1 -0.00614 0.00045 0.00011
F2 0.00219 0.00080 0.00535
F3 0.00191 0.00096 0.00541
F4 0.00117 -0.00087 0.00465
F5 -0.00540 -0.00080 -0.00118
F6 0.01942 0.00234 -0.01106
F7 0.16404 -0.03953 -0.07441
F8 -0.00597 0.00131 0.00253
F9 -0.00546 0.00051 -0.00807
F10 -0.00879 -0.00008 -0.00582
F11 0.19196 -0.00305 0.07599
F12 -0.02173 0.00368 0.00990
F13 0.07356 0.01815 0.00514
F14 -0.00951 -0.00129 0.00491
F15 0.00844 -0.01011 0.00921
F16 0.00018 -0.00134 -0.00287
F17 0.06603 0.02169 -0.02379
F18 0.00368 0.00548 0.00625
F19 -0.00230 0.00389 0.00245
F20 0.00659 0.00318 0.00138
F21 -0.00577 0.00869 -0.00819
F22 0.00824 -0.00363 0.00052
F23 -0.00341 -0.00433 0.00193
F24 -0.01012 -0.01389 -0.01161
Ag1 0.01827 -0.00535 -0.00022
Ag2 0.02025 0.01710 -0.00355
Pb1 -0.00062 0.00022 0.03665
Pb2 -0.00596 0.00460 -0.00793

B2 moved by 0.00735 0.00000 -0.01307
B1 0.00738 0.00021 -0.02413
B2 -0.24442 -0.01707 0.46599
B3 0.01967 0.00205 -0.00374
B4 -0.01978 0.00209 0.00534
B5 0.00562 -0.00035 0.00472
B6 0.00399 0.00108 -0.01591
F1 -0.00175 0.00079 -0.00258
F2 -0.00239 0.00051 0.00453
F3 0.00746 0.00115 0.00751
F4 -0.00524 -0.00107 0.01425
F5 -0.00715 -0.00069 -0.00848
F6 0.02380 0.00190 -0.00878
F7 0.13554 -0.04199 -0.13523
F8 -0.00814 0.00410 0.00022
F9 -0.00428 0.00040 -0.00262
F10 -0.00697 -0.00051 -0.00513
F11 0.00834 0.00107 -0.07387
F12 -0.01363 0.00368 0.01699
F13 0.02798 -0.05524 -0.08840
F14 -0.01194 -0.00581 0.00092
F15 0.00866 -0.01247 0.01391
F16 -0.00391 -0.00105 0.00205
F17 0.04187 0.08928 -0.15645
F18 0.00367 0.00707 0.01100
F19 0.00029 0.00084 0.00308
F20 0.00124 -0.00219 0.00432
F21 -0.00153 0.00359 -0.00282
F22 0.00284 0.00103 0.00437
F23 0.00032 -0.00061 0.00216
F24 -0.00569 -0.00772 -0.00530
Ag1 0.01517 -0.00548 0.00242
Ag2 0.01534 0.01655 0.00364
Pb1 -0.01403 -0.00027 -0.01805
Pb2 0.02166 0.01511 -0.01595

B2 moved by -0.00735 0.00000 0.01307
B1 0.00671 0.00255 0.02329
B2 0.22554 0.03480 -0.46580
B3 -0.02209 -0.00097 0.00203
B4 0.00567 0.00064 -0.00440
B5 -0.00871 0.00010 -0.00456
B6 -0.00165 0.00007 0.01756
F1 0.00716 0.00125 -0.00212
F2 -0.00344 -0.00159 -0.00610
F3 -0.00451 -0.00067 0.02354
F4 0.00625 -0.00082 -0.01094
F5 0.00189 0.00008 0.00517
F6 0.00968 0.00454 -0.00959
F7 -0.12081 0.03801 0.12796
F8 0.00742 0.00041 0.00186
F9 0.00135 0.00007 -0.02849
F10 0.01282 -0.00054 0.00671
F11 -0.00130 -0.00192 0.07882
F12 -0.01986 0.00275 0.00135
F13 -0.02957 0.05145 0.08302
F14 0.00883 0.00316 0.00048
F15 0.00779 -0.00593 -0.00179
F16 0.00289 -0.00083 -0.00531
F17 -0.04319 -0.09757 0.15937
F18 0.00429 0.00285 -0.00468
F19 0.00015 0.00324 0.00423
F20 -0.00048 0.00660 -0.00637
F21 -0.00642 0.00631 -0.00352
F22 0.00037 -0.00361 -0.00574
F23 0.00201 -0.00375 0.00283
F24 -0.01075 -0.01063 -0.00682
Ag1 -0.01657 0.00540 -0.00235
Ag2 -0.01386 -0.01657 -0.00362
Pb1 0.01523 -0.00177 0.01508
Pb2 -0.02284 -0.01711 0.01891

B3 moved by 0.00000 -0.01500 0.00000
B1 0.00645 0.00734 -0.00172
B2 -0.00041 0.00587 0.00053
B3 0.01508 0.53884 0.00602
B4 -0.00736 -0.00891 0.00029
B5 -0.00237 -0.00967 -0.00102
B6 0.00092 -0.00111 0.00195
F1 0.00237 0.00763 -0.00314
F2 -0.00275 0.00005 -0.00086
F3 0.00188 0.00197 0.01560
F4 0.00042 0.00300 0.00066
F5 -0.00323 0.00448 -0.00100
F6 0.01578 0.00410 -0.00940
F7 -0.00275 0.00026 0.00226
F8 0.05215 -0.20736 -0.05569
F9 -0.00135 -0.00109 -0.01539
F10 0.02729 -0.07230 0.00961
F11 0.00334 -0.00305 0.00006
F12 -0.01652 0.00232 0.00937
F13 0.00054 -0.00150 -0.00263
F14 -0.09150 -0.16028 0.04473
F15 0.01057 -0.00839 0.00733
F16 -0.00044 -0.06358 -0.00112
F17 -0.00153 0.00150 -0.00389
F18 0.00229 0.00388 0.00267
F19 0.00032 0.00336 0.00396
F20 0.00054 0.00270 -0.00183
F21 -0.00671 0.00891 -0.00285
F22 0.00140 -0.00142 -0.00068
F23 0.00086 -0.00016 0.00366
F24 -0.00498 -0.00653 -0.00688
Ag1 -0.00963 0.00128 -0.00621
Ag2 0.00311 -0.00162 0.00251
Pb1 0.00087 0.00320 -0.00144
Pb2 0.00537 -0.05372 0.00455

B3 moved by 0.00000 0.01500 0.00000
B1 0.00761 -0.00459 0.00075
B2 0.00362 -0.00612 -0.00067
B3 -0.04300 -0.52422 0.00989
B4 -0.00680 0.01166 0.00067
B5 -0.00072 0.00942 0.00108
B6 0.00134 0.00223 -0.00004
F1 0.00305 -0.00562 -0.00151
F2 -0.00307 -0.00112 -0.00072
F3 0.00106 -0.00151 0.01548
F4 0.00061 -0.00487 0.00244
F5 -0.00199 -0.00509 -0.00232
F6 0.01773 0.00234 -0.00900
F7 -0.00272 0.00177 0.00246
F8 -0.04303 0.18750 0.04853
F9 -0.00157 0.00155 -0.01569
F10 -0.01977 0.07049 -0.00759
F11 0.00186 0.00243 0.00327
F12 -0.01697 0.00412 0.00902
F13 -0.00288 -0.00284 -0.00238
F14 0.10149 0.16945 -0.04863
F15 0.00588 -0.00995 0.00480
F16 -0.00007 0.06160 -0.00542
F17 0.00108 0.00258 -0.00344
F18 0.00568 0.00600 0.00369
F19 0.00011 0.00076 0.00341
F20 0.00023 0.00183 -0.00027
F21 -0.00121 0.00101 -0.00351
F22 0.00181 -0.00123 -0.00075
F23 0.00148 -0.00423 0.00138
F24 -0.01142 -0.01186 -0.00528
Ag1 0.00820 -0.00127 0.00626
Ag2 -0.00170 0.00145 -0.00254
Pb1 0.00064 -0.00526 -0.00180
Pb2 -0.00656 0.05158 -0.00156

B3 moved by -0.01500 0.00000 0.00002
B1 -0.00564 0.00165 -0.01639
B2 -0.02033 -0.00060 0.01148
B3 0.52954 0.02201 -0.00805
B4 -0.02278 0.00197 0.00522
B5 0.00879 -0.00045 0.00918
B6 0.00107 0.00077 -0.00763
F1 -0.00696 0.00075 -0.00362
F2 -0.00071 -0.00044 0.00317
F3 0.00556 0.00006 0.01228
F4 -0.00279 -0.00080 0.00867
F5 -0.00578 0.00051 -0.00794
F6 0.03061 0.00317 -0.01001
F7 0.00940 0.00061 -0.00143
F8 -0.08813 0.05334 0.01640
F9 -0.00152 0.00008 -0.00385
F10 -0.19699 0.03368 -0.05413
F11 0.00810 -0.00080 -0.00469
F12 -0.01206 0.00315 0.01018
F13 0.00620 -0.00264 -0.00560
F14 -0.15102 -0.09052 0.04151
F15 0.01275 -0.01250 0.01375
F16 -0.06829 -0.00121 0.02559
F17 0.00723 0.00549 -0.00897
F18 0.00795 0.00855 0.01015
F19 -0.00016 0.00060 0.00099
F20 0.00053 0.00085 -0.00008
F21 0.00017 0.00107 -0.00674
F22 0.00113 -0.00017 -0.00040
F23 -0.00091 -0.00100 0.00070
F24 -0.00454 -0.00625 -0.00952
Ag1 -0.00112 -0.01456 -0.01588
Ag2 -0.00876 0.00678 -0.01302
Pb1 -0.00403 -0.00057 0.01852
Pb2 -0.02650 -0.01259 -0.00986

B3 moved by 0.01500 0.00000 -0.00002
B1 0.01975 0.00111 0.01553
B2 0.02361 0.00036 -0.01172
B3 -0.51742 -0.03616 0.02647
B4 0.00863 0.00078 -0.00429
B5 -0.01195 0.00020 -0.00900
B6 0.00119 0.00035 0.00927
F1 0.01239 0.00128 -0.00111
F2 -0.00507 -0.00063 -0.00469
F3 -0.00264 0.00041 0.01881
F4 0.00386 -0.00108 -0.00539
F5 0.00059 -0.00112 0.00461
F6 0.00295 0.00327 -0.00838
F7 -0.01489 0.00142 0.00617
F8 0.08688 -0.04999 -0.01497
F9 -0.00140 0.00038 -0.02726
F10 0.18058 -0.02996 0.04340
F11 -0.00291 0.00020 0.00804
F12 -0.02143 0.00329 0.00819
F13 -0.00856 -0.00173 0.00061
F14 0.15569 0.09943 -0.04441
F15 0.00369 -0.00589 -0.00166
F16 0.06763 -0.00049 -0.03152
F17 -0.00771 -0.00137 0.00166
F18 0.00000 0.00138 -0.00384
F19 0.00061 0.00348 0.00634
F20 0.00022 0.00364 -0.00196
F21 -0.00811 0.00878 0.00037
F22 0.00204 -0.00244 -0.00099
F23 0.00326 -0.00336 0.00429
F24 -0.01189 -0.01206 -0.00265
Ag1 -0.00022 0.01441 0.01586
Ag2 0.01015 -0.00690 0.01294
Pb1 0.00558 -0.00147 -0.02156
Pb2 0.02493 0.01049 0.01287

B3 moved by 0.00735 0.00000 -0.01307
B1 0.00808 -0.00058 -0.00315
B2 0.01290 -0.00011 -0.00833
B3 -0.27537 -0.01678 0.47222
B4 0.00796 0.00248 0.00858
B5 -0.00004 0.00001 -0.01733
B6 -0.00616 -0.00040 -0.00244
F1 0.00358 -0.00030 0.00324
F2 0.00157 -0.00010 0.00189
F3 -0.00015 0.00055 0.01038
F4 0.00571 -0.00070 -0.00282
F5 -0.00245 -0.00056 0.00314
F6 0.00480 0.00297 -0.01048
F7 -0.00674 0.00146 0.00578
F8 0.05553 -0.06632 -0.08126
F9 -0.00136 0.00020 -0.01337
F10 0.04154 -0.00229 -0.05428
F11 0.00030 -0.00023 0.01222
F12 -0.02269 0.00361 0.00793
F13 -0.00508 -0.00167 -0.00052
F14 0.10796 0.08120 -0.09171
F15 0.00920 -0.00483 0.00169
F16 0.03546 0.00094 -0.22782
F17 -0.00494 -0.00028 -0.00078
F18 0.00653 0.00161 0.00066
F19 -0.00304 0.00861 0.01081
F20 0.00187 0.00573 0.00246
F21 -0.00960 0.00960 -0.00606
F22 0.00238 -0.00417 0.00183
F23 -0.00119 -0.00594 0.00876
F24 -0.01461 -0.01535 -0.00891
Ag1 -0.00927 -0.00087 -0.00343
Ag2 -0.00170 -0.00009 -0.00099
Pb1 0.03949 -0.00337 -0.04149
Pb2 0.01953 0.00596 0.02359

B3 moved by -0.00735 0.00000 0.01307
B1 0.00596 0.00333 0.00218
B2 -0.00951 -0.00015 0.00831
B3 0.26676 0.01533 -0.50684
B4 -0.02213 0.00025 -0.00774
B5 -0.00315 -0.00028 0.01756
B6 0.00852 0.00153 0.00418
F1 0.00191 0.00233 -0.00800
F2 -0.00742 -0.00098 -0.00346
F3 0.00307 -0.00009 0.02074
F4 -0.00470 -0.00118 0.00608
F5 -0.00277 -0.00005 -0.00649
F6 0.02877 0.00347 -0.00789
F7 0.00121 0.00059 -0.00108
F8 -0.05518 0.06661 0.08322
F9 -0.00154 0.00026 -0.01770
F10 -0.03336 0.00082 0.05714
F11 0.00476 -0.00037 -0.00896
F12 -0.01074 0.00282 0.01046
F13 0.00271 -0.00271 -0.00452
F14 -0.10537 -0.07643 0.09251
F15 0.00724 -0.01355 0.01047
F16 -0.03925 -0.00305 0.25651
F17 0.00448 0.00442 -0.00660
F18 0.00142 0.00832 0.00571
F19 0.00351 -0.00456 -0.00350
F20 -0.00113 -0.00126 -0.00455
F21 0.00168 0.00025 -0.00023
F22 0.00078 0.00157 -0.00324
F23 0.00356 0.00163 -0.00377
F24 -0.00177 -0.00294 -0.00317
Ag1 0.00789 0.00082 0.00361
Ag2 0.00314 -0.00005 0.00102
Pb1 -0.03828 0.00133 0.03862
Pb2 -0.02107 -0.00804 -0.02057

F1 moved by 0.00000 -0.01500 0.00000
B1 0.00646 0.00278 0.00092
B2 0.00217 0.00046 -0.00001
B3 -0.00144 0.00721 -0.00254
B4 -0.00664 0.00028 0.00039
B5 -0.03910 -0.07708 0.02443
B6 0.00159 -0.00019 0.00058
F1 0.05338 0.12116 -0.04246
F2 -0.00229 0.00182 -0.00062
F3 0.00216 0.00275 0.01512
F4 0.00055 -0.00078 0.00189
F5 -0.01613 0.01120 -0.00240
F6 0.01670 0.00350 -0.00918
F7 -0.00328 0.00100 0.00248
F8 -0.00124 -0.00233 -0.00233
F9 -0.00110 -0.00420 -0.01691
F10 0.00350 -0.00497 0.00195
F11 0.00232 -0.00072 0.00131
F12 -0.01619 0.00267 0.00907
F13 -0.00142 -0.00221 -0.00258
F14 -0.00006 -0.00530 0.00502
F15 0.00839 -0.00927 0.00589
F16 -0.00091 -0.00159 -0.00063
F17 -0.00027 0.00193 -0.00368
F18 0.00390 0.00437 0.00287
F19 0.02293 0.00619 -0.02325
F20 0.00014 0.00227 -0.00123
F21 -0.00403 0.00492 -0.00321
F22 0.00103 -0.00107 -0.00040
F23 -0.03429 -0.03728 0.04588
F24 -0.00823 -0.00901 -0.00581
Ag1 0.01186 -0.01923 0.00036
Ag2 -0.00134 -0.00153 -0.00047
Pb1 0.00215 0.00523 -0.00283
Pb2 -0.00127 -0.00296 0.00239

F1 moved by 0.00000 0.01500 0.00000
B1 0.00759 -0.00003 -0.00180
B2 0.00103 -0.00072 -0.00012
B3 -0.00091 -0.00604 0.00077
B4 -0.00741 0.00248 0.00050
B5 0.03645 0.07616 -0.02460
B6 0.00078 0.00131 0.00112
F1 -0.04739 -0.12028 0.03889
F2 -0.00358 -0.00289 -0.00098
F3 0.00072 -0.00229 0.01601
F4 0.00050 -0.00109 0.00135
F5 0.01023 -0.01208 -0.00099
F6 0.01675 0.00293 -0.00920
F7 -0.00216 0.00104 0.00223
F8 0.00055 0.00686 0.00449
F9 -0.00183 0.00462 -0.01428
F10 0.00231 0.00386 -0.00030
F11 0.00289 0.00011 0.00198
F12 -0.01726 0.00377 0.00932
F13 -0.00094 -0.00214 -0.00243
F14 -0.00305 0.00264 -0.00350
F15 0.00806 -0.00907 0.00622
F16 -0.00016 -0.00029 -0.00257
F17 -0.00018 0.00215 -0.00366
F18 0.00407 0.00551 0.00345
F19 -0.02273 -0.00167 0.03080
F20 0.00059 0.00221 -0.00084
F21 -0.00395 0.00498 -0.00311
F22 0.00213 -0.00154 -0.00100
F23 0.03760 0.03356 -0.04214
F24 -0.00822 -0.00934 -0.00629
Ag1 -0.01435 0.02022 -0.00025
Ag2 0.00272 0.00149 0.00042
Pb1 -0.00077 -0.00735 -0.00034
Pb2 -0.00009 0.00090 0.00083

F1 moved by -0.01500 0.00000 0.00002
B1 0.00451 0.00142 0.00695
B2 0.01046 -0.00002 -0.00020
B3 -0.01089 0.00021 -0.00533
B4 -0.00604 0.00197 -0.01176
B5 -0.15158 -0.02255 0.05202
B6 0.01335 0.00058 0.00316
F1 0.29064 0.04855 -0.12844
F2 -0.01135 -0.00013 -0.00736
F3 -0.00193 0.00039 0.02559
F4 0.00012 -0.00095 -0.00002
F5 -0.09217 -0.01683 -0.00842
F6 0.01431 0.00306 -0.00641
F7 -0.00761 0.00160 0.00369
F8 0.00352 0.00075 0.00167
F9 0.00132 -0.00109 -0.02343
F10 0.00850 -0.00234 0.00650
F11 -0.00055 -0.00028 0.00025
F12 -0.01412 0.00328 0.00836
F13 -0.00380 -0.00180 -0.00247
F14 0.00085 0.00193 -0.00138
F15 0.00814 -0.00779 0.00381
F16 -0.00074 -0.00092 0.00113
F17 -0.00174 0.00123 -0.00378
F18 0.00394 0.00378 0.00111
F19 -0.02552 0.02193 0.05232
F20 -0.00368 0.00113 -0.00141
F21 -0.00388 0.00352 0.00052
F22 -0.00297 0.00035 0.00030
F23 -0.00308 -0.03597 0.02950
F24 -0.00789 -0.00753 -0.00260
Ag1 -0.00977 0.01539 0.00160
Ag2 -0.00739 -0.00801 0.00003
Pb1 0.00688 -0.00383 -0.00919
Pb2 0.00013 -0.00103 0.01369

F1 moved by 0.01500 0.00000 -0.00002
B1 0.00953 0.00133 -0.00790
B2 -0.00723 -0.00024 0.00007
B3 0.00847 0.00089 0.00366
B4 -0.00804 0.00079 0.01259
B5 0.16510 0.02755 -0.06427
B6 -0.01096 0.00055 -0.00138
F1 -0.30345 -0.05253 0.13663
F2 0.00543 -0.00090 0.00570
F3 0.00480 0.00011 0.00562
F4 0.00092 -0.00093 0.00323
F5 0.09049 0.01698 0.00520
F6 0.01914 0.00338 -0.01196
F7 0.00216 0.00048 0.00103
F8 -0.00426 0.00368 0.00038
F9 -0.00419 0.00152 -0.00769
F10 -0.00260 0.00123 -0.00489
F11 0.00573 -0.00033 0.00303
F12 -0.01934 0.00315 0.01003
F13 0.00143 -0.00256 -0.00253
F14 -0.00406 -0.00451 0.00276
F15 0.00832 -0.01057 0.00831
F16 -0.00031 -0.00095 -0.00438
F17 0.00127 0.00285 -0.00355
F18 0.00403 0.00612 0.00523
F19 0.02583 -0.01801 -0.04566
F20 0.00440 0.00333 -0.00068
F21 -0.00408 0.00636 -0.00683
F22 0.00611 -0.00293 -0.00172
F23 0.00484 0.03145 -0.02437
F24 -0.00855 -0.01081 -0.00950
Ag1 0.00792 -0.01463 -0.00150
Ag2 0.00795 0.00736 -0.00009
Pb1 -0.00546 0.00180 0.00603
Pb2 -0.00137 -0.00099 -0.01059

F1 moved by 0.00735 0.00000 -0.01307
B1 0.01139 0.00151 -0.00383
B2 -0.00489 -0.00028 -0.00143
B3 0.00248 0.00002 0.00636
B4 -0.00816 0.00080 0.01253
B5 0.14744 0.03247 -0.13107
B6 -0.00814 0.00064 0.00129
F1 -0.26927 -0.06234 0.21502
F2 0.00262 -0.00082 0.00362
F3 0.00436 0.00018 0.00703
F4 0.00125 -0.00093 0.00125
F5 0.03538 0.00694 0.01582
F6 0.01759 0.00337 -0.01248
F7 0.00083 0.00065 0.00181
F8 -0.00335 0.00011 -0.00172
F9 -0.00431 0.00079 -0.01067
F10 0.00009 0.00115 -0.00381
F11 0.00546 -0.00027 0.00400
F12 -0.01941 0.00311 0.00932
F13 0.00052 -0.00199 -0.00225
F14 -0.00500 0.00027 -0.00187
F15 0.00750 -0.00940 0.00658
F16 0.00135 -0.00098 -0.00693
F17 0.00055 0.00213 -0.00326
F18 0.00324 0.00504 0.00369
F19 0.05766 -0.02903 -0.06195
F20 0.00402 0.00347 -0.00080
F21 -0.00388 0.00655 -0.00734
F22 0.00568 -0.00324 -0.00138
F23 0.02783 0.05187 -0.03012
F24 -0.00841 -0.01105 -0.00984
Ag1 0.00235 -0.00518 -0.00193
Ag2 0.00013 0.00201 -0.00120
Pb1 -0.00876 0.00289 0.00733
Pb2 0.00386 -0.00044 -0.00178

F1 moved by -0.00735 0.00000 0.01307
B1 0.00271 0.00124 0.00279
B2 0.00806 0.00002 0.00131
B3 -0.00483 0.00111 -0.00805
B4 -0.00585 0.00194 -0.01160
B5 -0.13067 -0.02680 0.11988
B6 0.01039 0.00048 0.00039
F1 0.25254 0.05818 -0.20622
F2 -0.00839 -0.00023 -0.00517
F3 -0.00150 0.00031 0.02407
F4 -0.00018 -0.00094 0.00201
F5 -0.04082 -0.00753 -0.01873
F6 0.01585 0.00307 -0.00590
F7 -0.00627 0.00141 0.00289
F8 0.00263 0.00439 0.00380
F9 0.00138 -0.00034 -0.02034
F10 0.00574 -0.00227 0.00539
F11 -0.00024 -0.00034 -0.00069
F12 -0.01409 0.00332 0.00909
F13 -0.00288 -0.00237 -0.00276
F14 0.00186 -0.00289 0.00326
F15 0.00895 -0.00896 0.00557
F16 -0.00239 -0.00090 0.00367
F17 -0.00100 0.00195 -0.00408
F18 0.00473 0.00487 0.00267
F19 -0.05511 0.03196 0.06701
F20 -0.00324 0.00102 -0.00127
F21 -0.00410 0.00335 0.00099
F22 -0.00248 0.00061 -0.00001
F23 -0.02497 -0.05493 0.03470
F24 -0.00804 -0.00731 -0.00229
Ag1 -0.00381 0.00516 0.00197
Ag2 0.00117 -0.00214 0.00118
Pb1 0.01006 -0.00485 -0.01043
Pb2 -0.00522 -0.00160 0.00492

F2 moved by 0.00000 -0.01500 0.00000
B1 0.00854 0.00746 -0.00027
B2 0.00028 0.00205 0.00037
B3 -0.00106 0.00114 -0.00031
B4 -0.00651 0.00103 0.00033
B5 -0.00119 -0.00162 0.00031
B6 -0.03045 -0.07050 -0.01516
F1 0.00315 0.00338 -0.00248
F2 0.05301 0.11208 0.01348
F3 0.00170 0.00256 0.01632
F4 -0.00322 0.01150 -0.00567
F5 -0.00259 0.00007 -0.00177
F6 0.01648 0.00333 -0.00906
F7 -0.00099 -0.00337 0.00143
F8 -0.00041 0.00215 0.00078
F9 -0.00087 -0.00376 -0.01582
F10 0.00257 -0.00054 0.00046
F11 0.00292 -0.00098 0.00200
F12 -0.01793 0.00262 0.00913
F13 -0.00153 -0.00320 -0.00237
F14 -0.00163 -0.00137 0.00065
F15 0.01008 -0.01276 0.00430
F16 -0.00037 -0.00131 -0.00200
F17 -0.00010 0.00184 -0.00356
F18 -0.00030 -0.00120 0.00814
F19 -0.00021 0.00240 0.00385
F20 -0.05833 -0.03133 -0.01099
F21 -0.00433 0.00511 -0.00333
F22 0.03936 -0.00052 0.00563
F23 0.00068 -0.00204 0.00262
F24 -0.00813 -0.00945 -0.00610
Ag1 -0.00310 -0.00300 -0.00410
Ag2 0.00285 -0.01458 0.01261
Pb1 0.00278 0.00566 -0.00067
Pb2 -0.00114 -0.00287 0.00126

F2 moved by 0.00000 0.01500 0.00000
B1 0.00550 -0.00475 -0.00063
B2 0.00296 -0.00233 -0.00054
B3 -0.00124 -0.00002 -0.00143
B4 -0.00761 0.00173 0.00057
B5 -0.00207 0.00135 -0.00015
B6 0.03303 0.07229 0.01699
F1 0.00238 -0.00134 -0.00224
F2 -0.05860 -0.11258 -0.01648
F3 0.00121 -0.00210 0.01483
F4 0.00458 -0.01320 0.00959
F5 -0.00260 -0.00067 -0.00152
F6 0.01699 0.00311 -0.00933
F7 -0.00456 0.00546 0.00335
F8 -0.00034 0.00233 0.00131
F9 -0.00202 0.00422 -0.01532
F10 0.00324 -0.00052 0.00109
F11 0.00228 0.00037 0.00129
F12 -0.01550 0.00382 0.00926
F13 -0.00085 -0.00113 -0.00261
F14 -0.00156 -0.00124 0.00077
F15 0.00639 -0.00562 0.00775
F16 -0.00069 -0.00057 -0.00123
F17 -0.00036 0.00223 -0.00376
F18 0.00837 0.01120 -0.00199
F19 0.00068 0.00167 0.00347
F20 0.05759 0.03533 0.00871
F21 -0.00361 0.00477 -0.00299
F22 -0.03604 -0.00252 -0.00696
F23 0.00171 -0.00231 0.00237
F24 -0.00829 -0.00890 -0.00601
Ag1 0.00181 0.00287 0.00428
Ag2 -0.00117 0.01384 -0.01181
Pb1 -0.00150 -0.00764 -0.00243
Pb2 -0.00011 0.00084 0.00179

F2 moved by -0.01500 0.00000 0.00002
B1 0.01108 0.00239 -0.00703
B2 -0.00354 -0.00001 -0.00232
B3 0.00104 0.00072 0.00553
B4 -0.00163 0.00154 0.00847
B5 0.01006 0.00006 -0.00473
B6 -0.19841 -0.02541 -0.06855
F1 -0.00563 0.00164 -0.00074
F2 0.33575 0.05778 0.13053
F3 0.00241 0.00047 0.00807
F4 -0.00482 -0.00609 -0.04110
F5 -0.00602 -0.00056 -0.00091
F6 0.01599 0.00323 -0.00962
F7 0.00284 0.00043 0.00223
F8 -0.00098 0.00211 -0.00056
F9 -0.00369 -0.00055 -0.00993
F10 0.00066 -0.00021 -0.00198
F11 0.00412 -0.00039 0.00404
F12 -0.02231 0.00320 0.01002
F13 0.00020 -0.00214 -0.00236
F14 -0.00171 -0.00136 -0.00020
F15 0.00822 -0.00850 0.00941
F16 0.00005 -0.00101 -0.00524
F17 0.00046 0.00225 -0.00328
F18 0.00283 0.00136 0.00836
F19 -0.00325 0.00418 0.00615
F20 -0.04841 -0.05398 -0.00918
F21 -0.00619 0.00661 -0.00593
F22 -0.07950 0.03283 -0.01564
F23 -0.00316 -0.00292 0.00442
F24 -0.01054 -0.01110 -0.00957
Ag1 -0.00173 -0.00330 -0.00098
Ag2 -0.00127 0.00165 -0.00003
Pb1 0.01330 -0.00349 0.00262
Pb2 -0.00624 -0.00142 0.00004

F2 moved by 0.01500 0.00000 -0.00002
B1 0.00304 0.00037 0.00610
B2 0.00662 -0.00026 0.00219
B3 -0.00332 0.00040 -0.00723
B4 -0.01244 0.00122 -0.00744
B5 -0.01329 -0.00032 0.00483
B6 0.17920 0.02181 0.05786
F1 0.01113 0.00036 -0.00393
F2 -0.31705 -0.05396 -0.11882
F3 0.00049 -0.00004 0.02295
F4 0.00630 0.00419 0.04426
F5 0.00083 -0.00005 -0.00236
F6 0.01749 0.00321 -0.00880
F7 -0.00825 0.00162 0.00246
F8 0.00022 0.00238 0.00264
F9 0.00075 0.00104 -0.02116
F10 0.00513 -0.00088 0.00351
F11 0.00113 -0.00022 -0.00072
F12 -0.01119 0.00324 0.00837
F13 -0.00253 -0.00221 -0.00266
F14 -0.00148 -0.00125 0.00161
F15 0.00820 -0.00987 0.00270
F16 -0.00110 -0.00086 0.00199
F17 -0.00090 0.00184 -0.00406
F18 0.00509 0.00856 -0.00206
F19 0.00370 -0.00009 0.00119
F20 0.04827 0.05699 0.00682
F21 -0.00177 0.00330 -0.00043
F22 0.07994 -0.03419 0.01364
F23 0.00552 -0.00143 0.00059
F24 -0.00591 -0.00728 -0.00259
Ag1 0.00047 0.00333 0.00122
Ag2 0.00269 -0.00173 -0.00004
Pb1 -0.01193 0.00138 -0.00567
Pb2 0.00493 -0.00062 0.00303

F2 moved by 0.00735 0.00000 -0.01307
B1 0.00125 0.00016 -0.00553
B2 -0.00123 -0.00048 0.00337
B3 0.00121 0.00042 0.00060
B4 -0.00789 0.00086 0.00467
B5 -0.00161 0.00002 -0.00025
B6 0.05191 0.00469 -0.04760
F1 0.00118 0.00086 -0.00194
F2 -0.05504 -0.01491 0.07118
F3 0.00184 -0.00040 0.01135
F4 -0.03515 -0.00779 -0.03809
F5 -0.00293 -0.00034 -0.00319
F6 0.01865 0.00329 -0.01000
F7 -0.00050 0.00035 0.00061
F8 -0.00104 0.00285 0.00037
F9 -0.00175 0.00074 -0.01186
F10 0.00161 -0.00042 -0.00002
F11 0.00323 -0.00030 0.00136
F12 -0.01350 0.00333 0.00957
F13 0.00025 -0.00270 -0.00405
F14 -0.00218 -0.00196 0.00018
F15 0.01050 -0.01233 0.00480
F16 -0.00149 -0.00087 -0.00153
F17 0.00083 0.00344 -0.00540
F18 0.00870 0.01242 -0.00088
F19 0.00064 0.00178 0.00363
F20 0.01764 0.02134 0.01619
F21 -0.00444 0.00483 -0.00358
F22 0.02876 -0.01283 0.01710
F23 0.00151 -0.00213 0.00259
F24 -0.00843 -0.00893 -0.00625
Ag1 -0.00448 -0.00569 -0.00553
Ag2 -0.00082 0.01215 -0.00855
Pb1 -0.00194 -0.00037 -0.00409
Pb2 -0.00528 -0.00109 0.01079

F2 moved by -0.00735 0.00000 0.01307
B1 0.01276 0.00259 0.00455
B2 0.00444 0.00021 -0.00348
B3 -0.00350 0.00070 -0.00235
B4 -0.00622 0.00189 -0.00377
B5 -0.00164 -0.00029 0.00043
B6 -0.04815 -0.00338 0.04965
F1 0.00433 0.00118 -0.00277
F2 0.04754 0.01366 -0.07188
F3 0.00109 0.00086 0.01980
F4 0.03545 0.00582 0.04097
F5 -0.00227 -0.00027 -0.00012
F6 0.01483 0.00314 -0.00839
F7 -0.00498 0.00173 0.00411
F8 0.00028 0.00163 0.00172
F9 -0.00117 -0.00028 -0.01920
F10 0.00421 -0.00065 0.00158
F11 0.00198 -0.00031 0.00192
F12 -0.01992 0.00310 0.00883
F13 -0.00262 -0.00165 -0.00096
F14 -0.00101 -0.00066 0.00123
F15 0.00598 -0.00611 0.00727
F16 0.00042 -0.00101 -0.00169
F17 -0.00128 0.00065 -0.00194
F18 -0.00062 -0.00227 0.00706
F19 -0.00016 0.00229 0.00369
F20 -0.01653 -0.01668 -0.01855
F21 -0.00351 0.00505 -0.00274
F22 -0.02535 0.01022 -0.01883
F23 0.00087 -0.00221 0.00241
F24 -0.00800 -0.00942 -0.00585
Ag1 0.00314 0.00557 0.00546
Ag2 0.00243 -0.01250 0.00855
Pb1 0.00318 -0.00167 0.00095
Pb2 0.00399 -0.00095 -0.00764

F3 moved by 0.00000 -0.01500 0.00000
B1 0.00691 0.00191 -0.00065
B2 0.00090 0.00650 0.00056
B3 -0.00135 0.00231 -0.00062
B4 -0.00656 -0.06393 0.00844
B5 -0.00133 -0.00087 0.00008
B6 0.00133 -0.00076 0.00101
F1 0.00290 0.00355 -0.00237
F2 -0.00267 0.00180 -0.00139
F3 0.00544 0.10088 0.01370
F4 0.00064 -0.00056 0.00158
F5 -0.00258 -0.00014 -0.00166
F6 0.01540 0.01654 -0.00692
F7 -0.00146 -0.00338 0.00243
F8 -0.00074 0.00160 0.00058
F9 -0.00156 0.00027 -0.01536
F10 0.00373 -0.00452 0.00068
F11 0.00257 -0.00102 0.00136
F12 -0.01674 0.00285 0.00923
F13 -0.00690 -0.00898 -0.00400
F14 -0.00175 -0.00164 0.00074
F15 0.00831 -0.00927 0.00605
F16 -0.00051 -0.00158 -0.00167
F17 0.00224 -0.00102 -0.00296
F18 0.00396 0.00495 0.00316
F19 0.00020 0.00194 0.00405
F20 0.00013 0.00231 -0.00137
F21 0.01373 -0.01100 0.04436
F22 0.00126 -0.00113 -0.00099
F23 0.00099 -0.00202 0.00243
F24 -0.02556 -0.02206 -0.05438
Ag1 -0.00553 -0.00483 0.00512
Ag2 0.00429 -0.01197 -0.01189
Pb1 0.00074 0.00613 -0.00111
Pb2 -0.00044 -0.00285 0.00177

F3 moved by 0.00000 0.01500 0.00000
B1 0.00713 0.00084 -0.00028
B2 0.00235 -0.00676 -0.00071
B3 -0.00099 -0.00118 -0.00115
B4 -0.00760 0.06691 -0.00872
B5 -0.00188 0.00060 0.00014
B6 0.00103 0.00189 0.00077
F1 0.00262 -0.00150 -0.00238
F2 -0.00318 -0.00287 -0.00023
F3 -0.00357 -0.10014 0.01912
F4 0.00041 -0.00131 0.00163
F5 -0.00264 -0.00047 -0.00163
F6 0.01852 -0.01004 -0.01211
F7 -0.00407 0.00545 0.00226
F8 0.00001 0.00287 0.00151
F9 -0.00136 0.00019 -0.01572
F10 0.00215 0.00346 0.00095
F11 0.00261 0.00041 0.00190
F12 -0.01671 0.00359 0.00915
F13 0.00436 0.00450 -0.00102
F14 -0.00142 -0.00096 0.00067
F15 0.00815 -0.00909 0.00607
F16 -0.00056 -0.00030 -0.00154
F17 -0.00277 0.00512 -0.00435
F18 0.00402 0.00495 0.00318
F19 0.00025 0.00213 0.00325
F20 0.00060 0.00216 -0.00073
F21 -0.02138 0.02101 -0.05003
F22 0.00190 -0.00146 -0.00043
F23 0.00136 -0.00232 0.00255
F24 0.00937 0.00344 0.04276
Ag1 0.00432 0.00480 -0.00534
Ag2 -0.00268 0.01145 0.01108
Pb1 0.00065 -0.00817 -0.00190
Pb2 -0.00100 0.00081 0.00126

F3 moved by -0.01500 0.00000 0.00002
B1 0.00678 0.00145 -0.00315
B2 0.00117 0.00050 0.00660
B3 0.00297 0.00097 -0.00041
B4 -0.07426 0.00234 -0.02008
B5 0.00241 0.00043 -0.00089
B6 0.00110 0.00045 0.00093
F1 -0.00062 0.00173 -0.00090
F2 -0.00195 -0.00029 0.00018
F3 0.08646 0.00456 0.02923
F4 -0.00067 -0.00093 0.00271
F5 -0.00425 -0.00039 -0.00299
F6 0.00043 0.00154 0.04159
F7 0.00003 0.00067 0.00063
F8 -0.00242 0.00286 0.00049
F9 -0.00137 0.00033 -0.01410
F10 0.00068 -0.00110 -0.00080
F11 0.00119 -0.00049 -0.00120
F12 -0.01599 0.00320 0.00993
F13 -0.00459 -0.00863 -0.00510
F14 -0.00348 -0.00262 0.00067
F15 0.00808 -0.00994 0.00683
F16 -0.00115 -0.00097 -0.00192
F17 -0.00303 0.00489 -0.00482
F18 0.00382 0.00562 0.00395
F19 0.00026 0.00158 0.00397
F20 0.00015 0.00213 -0.00135
F21 -0.00020 0.02168 -0.03059
F22 0.00121 -0.00097 -0.00108
F23 0.00076 -0.00210 0.00294
F24 -0.00468 -0.02597 -0.03670
Ag1 -0.00778 -0.00820 0.00685
Ag2 -0.00101 0.00681 0.00536
Pb1 0.00009 -0.00069 0.00211
Pb2 0.00986 -0.00045 0.00111

F3 moved by 0.01500 0.00000 -0.00002
B1 0.00725 0.00130 0.00220
B2 0.00202 -0.00076 -0.00668
B3 -0.00524 0.00015 -0.00135
B4 0.05972 0.00051 0.01977
B5 -0.00561 -0.00070 0.00110
B6 0.00125 0.00067 0.00082
F1 0.00613 0.00030 -0.00385
F2 -0.00389 -0.00078 -0.00178
F3 -0.08205 -0.00446 0.00270
F4 0.00170 -0.00095 0.00053
F5 -0.00097 -0.00022 -0.00032
F6 0.03313 0.00487 -0.05917
F7 -0.00549 0.00140 0.00407
F8 0.00167 0.00163 0.00161
F9 -0.00155 0.00012 -0.01697
F10 0.00514 0.00005 0.00239
F11 0.00400 -0.00012 0.00445
F12 -0.01745 0.00324 0.00846
F13 0.00213 0.00410 0.00006
F14 0.00028 0.00001 0.00075
F15 0.00838 -0.00843 0.00530
F16 0.00007 -0.00090 -0.00130
F17 0.00249 -0.00073 -0.00251
F18 0.00416 0.00429 0.00240
F19 0.00020 0.00248 0.00333
F20 0.00058 0.00234 -0.00074
F21 -0.00817 -0.01172 0.02412
F22 0.00195 -0.00162 -0.00034
F23 0.00161 -0.00224 0.00204
F24 -0.01219 0.00754 0.02446
Ag1 0.00639 0.00831 -0.00705
Ag2 0.00225 -0.00676 -0.00531
Pb1 0.00127 -0.00135 -0.00510
Pb2 -0.01119 -0.00158 0.00191

F3 moved by 0.00735 0.00000 -0.01307
B1 0.00277 0.00132 0.00769
B2 0.01060 0.00014 -0.00645
B3 -0.00602 0.00041 -0.00789
B4 0.02059 0.00620 -0.15880
B5 -0.01007 -0.00049 0.00987
B6 0.01146 0.00049 0.00876
F1 0.01314 0.00026 -0.00673
F2 -0.00992 0.00000 -0.00919
F3 -0.02903 -0.00377 0.34115
F4 -0.00078 -0.00106 -0.00226
F5 -0.00093 -0.00019 -0.00109
F6 0.06730 0.00637 -0.08478
F7 -0.01098 0.00235 0.00419
F8 0.00227 0.00148 0.00315
F9 -0.00026 0.00002 -0.02057
F10 0.00891 -0.00002 0.00802
F11 0.00019 -0.00019 -0.00023
F12 -0.01388 0.00321 0.00703
F13 -0.00344 -0.00032 0.00132
F14 0.00028 0.00015 0.00171
F15 0.00931 -0.00841 0.00452
F16 -0.00134 -0.00107 0.00150
F17 -0.00046 -0.00066 -0.00061
F18 0.00508 0.00432 0.00159
F19 0.00202 0.00004 -0.00116
F20 -0.00322 0.00111 -0.00355
F21 -0.02873 0.03526 -0.03580
F22 -0.00202 0.00061 -0.00242
F23 0.00339 -0.00100 -0.00097
F24 -0.03562 -0.04098 -0.04623
Ag1 0.00460 0.00997 -0.00725
Ag2 0.00282 -0.01420 -0.00943
Pb1 0.00428 0.00003 0.00947
Pb2 -0.01232 -0.00139 -0.00455

F3 moved by -0.00735 0.00000 0.01307
B1 0.01126 0.00144 -0.00863
B2 -0.00740 -0.00042 0.00618
B3 0.00371 0.00071 0.00614
B4 -0.03201 -0.00447 0.18214
B5 0.00679 0.00021 -0.00969
B6 -0.00903 0.00064 -0.00699
F1 -0.00754 0.00174 0.00197
F2 0.00401 -0.00105 0.00751
F3 0.02945 0.00543 -0.33400
F4 0.00182 -0.00082 0.00547
F5 -0.00425 -0.00042 -0.00220
F6 -0.03566 -0.00009 0.06954
F7 0.00544 -0.00029 0.00056
F8 -0.00301 0.00300 -0.00105
F9 -0.00267 0.00043 -0.01047
F10 -0.00306 -0.00102 -0.00639
F11 0.00503 -0.00041 0.00355
F12 -0.01956 0.00323 0.01135
F13 0.00113 -0.00394 -0.00629
F14 -0.00346 -0.00276 -0.00030
F15 0.00714 -0.00995 0.00760
F16 0.00028 -0.00081 -0.00472
F17 0.00005 0.00472 -0.00672
F18 0.00289 0.00558 0.00474
F19 -0.00154 0.00401 0.00846
F20 0.00393 0.00335 0.00146
F21 0.02114 -0.02546 0.02920
F22 0.00517 -0.00320 0.00100
F23 -0.00100 -0.00332 0.00596
F24 0.01970 0.02282 0.03402
Ag1 -0.00545 -0.00935 0.00667
Ag2 -0.00128 0.01321 0.00866
Pb1 -0.00292 -0.00207 -0.01249
Pb2 0.01091 -0.00067 0.00777

F4 moved by 0.00000 -0.01500 0.00000
B1 0.00686 0.00689 -0.00094
B2 0.00151 0.00073 -0.00022
B3 -0.00098 0.00450 -0.00046
B4 -0.00695 -0.00166 0.00048
B5 -0.00199 -0.00103 -0.00002
B6 0.00165 -0.06203 -0.00232
F1 0.00271 0.00118 -0.00236
F2 -0.00821 0.01173 -0.01177
F3 0.00147 0.00060 0.01538
F4 -0.00189 0.07972 0.00474
F5 -0.00236 0.00006 -0.00172
F6 0.01662 0.00362 -0.00922
F7 -0.00273 0.00037 0.00238
F8 -0.00053 0.00044 0.00256
F9 -0.00143 -0.00041 -0.01534
F10 0.00296 -0.00090 0.00073
F11 0.00251 -0.00099 0.00173
F12 -0.01665 0.00240 0.00923
F13 -0.00139 -0.00187 -0.00210
F14 -0.00139 -0.00240 -0.00020
F15 0.01287 -0.01372 0.00662
F16 -0.00050 -0.00583 -0.00165
F17 -0.00001 0.00238 -0.00390
F18 0.00105 0.00133 0.00266
F19 0.00012 0.00216 0.00373
F20 -0.01541 -0.01457 0.04669
F21 -0.00674 0.00536 -0.00398
F22 0.02402 -0.00810 -0.03822
F23 0.00136 -0.00224 0.00254
F24 -0.00602 -0.00918 -0.00554
Ag1 -0.00058 0.00015 0.00024
Ag2 -0.00005 -0.00043 -0.00041
Pb1 0.00131 0.00574 -0.00138
Pb2 -0.00119 -0.00401 0.00206

F4 moved by 0.00000 0.01500 0.00000
B1 0.00717 -0.00413 -0.00009
B2 0.00163 -0.00099 0.00014
B3 -0.00127 -0.00338 -0.00117
B4 -0.00713 0.00441 0.00052
B5 -0.00118 0.00076 0.00018
B6 0.00093 0.06315 0.00184
F1 0.00273 0.00087 -0.00236
F2 0.00210 -0.01297 0.00964
F3 0.00146 -0.00015 0.01565
F4 0.00369 -0.08111 -0.00002
F5 -0.00286 -0.00067 -0.00160
F6 0.01688 0.00282 -0.00917
F7 -0.00270 0.00167 0.00231
F8 -0.00023 0.00408 -0.00055
F9 -0.00150 0.00087 -0.01568
F10 0.00281 -0.00016 0.00080
F11 0.00272 0.00038 0.00156
F12 -0.01678 0.00404 0.00917
F13 -0.00095 -0.00250 -0.00293
F14 -0.00178 -0.00024 0.00156
F15 0.00372 -0.00474 0.00554
F16 -0.00060 0.00395 -0.00164
F17 -0.00042 0.00172 -0.00345
F18 0.00702 0.00864 0.00372
F19 0.00033 0.00192 0.00361
F20 0.01588 0.01905 -0.04798
F21 -0.00125 0.00454 -0.00237
F22 -0.02108 0.00517 0.03716
F23 0.00099 -0.00211 0.00246
F24 -0.01046 -0.00918 -0.00659
Ag1 -0.00077 -0.00023 -0.00015
Ag2 0.00146 0.00031 0.00039
Pb1 0.00001 -0.00776 -0.00179
Pb2 -0.00057 0.00196 0.00129

F4 moved by -0.01500 0.00000 0.00002
B1 0.01140 0.00070 0.00197
B2 0.00091 -0.00052 -0.00698
B3 -0.00445 0.00047 0.00322
B4 0.00310 0.00066 0.00403
B5 -0.00226 -0.00026 -0.00420
B6 -0.06675 0.00072 0.00527
F1 0.00231 0.00105 -0.00177
F2 -0.00860 -0.00439 -0.04420
F3 0.00028 0.00035 0.01336
F4 0.11035 -0.00393 -0.04467
F5 -0.00016 -0.00038 0.00500
F6 0.00998 0.00315 -0.01040
F7 -0.00292 0.00140 0.00436
F8 0.00127 0.00121 0.00045
F9 -0.00208 0.00020 -0.01679
F10 0.00347 -0.00069 0.00000
F11 0.00355 -0.00016 0.00448
F12 -0.02068 0.00337 0.00897
F13 -0.00264 0.00082 0.00023
F14 0.00051 0.00042 0.00022
F15 0.00424 -0.00453 0.00462
F16 0.00065 -0.00099 -0.00402
F17 -0.00193 -0.00233 -0.00061
F18 0.00160 0.00227 0.00213
F19 -0.00072 0.00342 0.00551
F20 0.00560 -0.01594 0.02690
F21 -0.01134 0.00449 -0.00615
F22 -0.01056 0.02419 0.04375
F23 0.00047 -0.00299 0.00369
F24 -0.01384 -0.00862 -0.00829
Ag1 -0.00021 0.00040 0.00130
Ag2 0.00016 -0.00088 0.00070
Pb1 0.00721 -0.00259 -0.00172
Pb2 -0.01795 -0.00010 0.00964

F4 moved by 0.01500 0.00000 -0.00002
B1 0.00265 0.00208 -0.00301
B2 0.00223 0.00026 0.00698
B3 0.00222 0.00066 -0.00499
B4 -0.01720 0.00207 -0.00302
B5 -0.00086 -0.00001 0.00439
B6 0.06922 0.00034 -0.00469
F1 0.00310 0.00100 -0.00296
F2 0.00253 0.00339 0.04294
F3 0.00266 0.00011 0.01766
F4 -0.11068 0.00166 0.04952
F5 -0.00512 -0.00023 -0.00844
F6 0.02355 0.00329 -0.00797
F7 -0.00249 0.00064 0.00030
F8 -0.00206 0.00330 0.00163
F9 -0.00085 0.00025 -0.01423
F10 0.00232 -0.00037 0.00154
F11 0.00167 -0.00045 -0.00122
F12 -0.01276 0.00307 0.00945
F13 0.00033 -0.00523 -0.00529
F14 -0.00373 -0.00307 0.00119
F15 0.01234 -0.01400 0.00756
F16 -0.00172 -0.00089 0.00083
F17 0.00152 0.00649 -0.00678
F18 0.00643 0.00772 0.00426
F19 0.00117 0.00064 0.00180
F20 -0.00438 0.02061 -0.02921
F21 0.00318 0.00531 -0.00026
F22 0.01408 -0.02652 -0.04467
F23 0.00188 -0.00135 0.00130
F24 -0.00274 -0.00966 -0.00388
Ag1 -0.00116 -0.00049 -0.00120
Ag2 0.00126 0.00076 -0.00071
Pb1 -0.00598 0.00055 -0.00145
Pb2 0.01740 -0.00196 -0.00739

F4 moved by 0.00735 0.00000 -0.01307
B1 0.00252 0.00219 -0.00631
B2 -0.00071 0.00036 0.01454
B3 0.00668 -0.00016 -0.00398
B4 -0.01477 0.00096 0.00207
B5 -0.00013 -0.00025 0.00648
B6 0.05781 -0.00129 -0.21388
F1 0.00148 0.00124 -0.00383
F2 -0.03725 -0.00525 -0.04002
F3 0.00302 0.00015 0.01327
F4 -0.09322 0.00229 0.38708
F5 -0.00600 -0.00020 -0.01197
F6 0.02698 0.00356 -0.00671
F7 -0.00019 -0.00002 -0.00261
F8 -0.00260 0.00687 -0.00181
F9 -0.00144 0.00030 -0.01194
F10 -0.00054 -0.00012 -0.00052
F11 0.00232 -0.00039 -0.00282
F12 -0.01250 0.00304 0.01044
F13 0.00214 -0.00766 -0.00836
F14 -0.00361 -0.00493 -0.00039
F15 0.01102 -0.01361 0.01001
F16 -0.00322 -0.00091 0.00279
F17 0.00331 0.01029 -0.00998
F18 0.00597 0.00780 0.00639
F19 0.00150 0.00035 0.00156
F20 0.01739 0.04921 -0.05901
F21 -0.00188 0.00334 -0.00085
F22 0.04102 -0.04577 -0.06384
F23 0.00179 -0.00101 0.00093
F24 -0.00619 -0.00721 -0.00364
Ag1 0.00251 0.00126 0.00348
Ag2 0.00395 -0.00228 0.00478
Pb1 -0.01002 0.00099 -0.00931
Pb2 0.00286 -0.00314 -0.00201

F4 moved by -0.00735 0.00000 0.01307
B1 0.01160 0.00057 0.00533
B2 0.00385 -0.00061 -0.01454
B3 -0.00884 0.00128 0.00204
B4 0.00041 0.00181 -0.00115
B5 -0.00293 0.00000 -0.00626
B6 -0.05801 0.00265 0.24732
F1 0.00393 0.00080 -0.00089
F2 0.03180 0.00423 0.03817
F3 -0.00005 0.00031 0.01781
F4 0.09624 -0.00462 -0.41757
F5 0.00069 -0.00041 0.00854
F6 0.00674 0.00289 -0.01162
F7 -0.00519 0.00205 0.00728
F8 0.00178 -0.00225 0.00383
F9 -0.00150 0.00016 -0.01911
F10 0.00632 -0.00094 0.00210
F11 0.00287 -0.00021 0.00607
F12 -0.02099 0.00339 0.00797
F13 -0.00443 0.00321 0.00328
F14 0.00038 0.00221 0.00179
F15 0.00539 -0.00476 0.00218
F16 0.00216 -0.00097 -0.00593
F17 -0.00371 -0.00607 0.00258
F18 0.00196 0.00211 -0.00001
F19 -0.00105 0.00370 0.00574
F20 -0.01686 -0.04608 0.05835
F21 -0.00595 0.00656 -0.00546
F22 -0.03890 0.04467 0.06436
F23 0.00055 -0.00332 0.00406
F24 -0.01015 -0.01116 -0.00847
Ag1 -0.00389 -0.00135 -0.00339
Ag2 -0.00257 0.00215 -0.00479
Pb1 0.01130 -0.00305 0.00636
Pb2 -0.00297 0.00106 0.00405

F5 moved by 0.00000 -0.01500 0.00000
B1 0.00707 0.00212 -0.00072
B2 0.00204 0.00438 -0.00023
B3 -0.00029 0.00535 -0.00069
B4 -0.00694 0.00049 0.00063
B5 -0.00368 -0.06324 -0.00263
B6 0.00164 -0.00218 0.00105
F1 -0.01388 0.01278 -0.00354
F2 -0.00315 -0.00016 -0.00095
F3 0.00138 0.00039 0.01561
F4 0.00044 -0.00058 0.00171
F5 0.00335 0.07921 0.00171
F6 0.01647 0.00354 -0.00934
F7 -0.00272 0.00060 0.00230
F8 0.00145 -0.00116 -0.00149
F9 -0.00127 -0.00048 -0.01554
F10 0.00297 -0.00121 0.00081
F11 0.00267 -0.00550 0.00178
F12 -0.01690 0.00258 0.00926
F13 0.00042 -0.00445 -0.00142
F14 -0.00353 -0.00435 0.00298
F15 0.00808 -0.00866 0.00567
F16 -0.00069 -0.00162 -0.00159
F17 -0.00114 0.00054 -0.00447
F18 0.00414 0.00525 0.00349
F19 -0.01990 -0.00449 -0.03466
F20 0.00131 0.00257 -0.00203
F21 -0.00387 0.00494 -0.00343
F22 -0.00084 -0.00109 0.00201
F23 0.03432 -0.01744 0.03898
F24 -0.00825 -0.00919 -0.00605
Ag1 -0.00153 -0.00053 0.00055
Ag2 0.00095 0.00018 0.00005
Pb1 0.00062 0.00546 -0.00160
Pb2 -0.00074 -0.00405 0.00179

F5 moved by 0.00000 0.01500 0.00000
B1 0.00697 0.00064 -0.00030
B2 0.00105 -0.00464 0.00010
B3 -0.00193 -0.00423 -0.00103
B4 -0.00714 0.00226 0.00032
B5 0.00223 0.06304 0.00413
B6 0.00064 0.00330 0.00064
F1 0.01991 -0.01049 -0.00114
F2 -0.00264 -0.00091 -0.00058
F3 0.00156 0.00007 0.01544
F4 0.00060 -0.00130 0.00155
F5 -0.01021 -0.08038 -0.00515
F6 0.01701 0.00290 -0.00905
F7 -0.00268 0.00144 0.00240
F8 -0.00229 0.00570 0.00362
F9 -0.00165 0.00094 -0.01550
F10 0.00280 0.00014 0.00073
F11 0.00261 0.00489 0.00149
F12 -0.01657 0.00386 0.00915
F13 -0.00270 0.00005 -0.00355
F14 0.00028 0.00166 -0.00150
F15 0.00838 -0.00971 0.00648
F16 -0.00039 -0.00025 -0.00163
F17 0.00073 0.00358 -0.00283
F18 0.00384 0.00466 0.00287
F19 0.02018 0.00889 0.04163
F20 -0.00054 0.00191 -0.00006
F21 -0.00410 0.00495 -0.00291
F22 0.00404 -0.00153 -0.00344
F23 -0.03248 0.01306 -0.03459
F24 -0.00820 -0.00918 -0.00608
Ag1 0.00010 0.00046 -0.00047
Ag2 0.00038 -0.00029 -0.00010
Pb1 0.00080 -0.00752 -0.00149
Pb2 -0.00061 0.00200 0.00084

F5 moved by -0.01500 0.00000 0.00002
B1 0.01193 0.00112 0.00570
B2 0.00439 -0.00085 -0.00366
B3 -0.00436 -0.00005 -0.00245
B4 -0.00511 0.00116 0.00085
B5 -0.20724 -0.00326 -0.11333
B6 0.00665 -0.00018 0.00141
F1 -0.09043 -0.01251 -0.01020
F2 -0.00634 -0.00053 -0.00310
F3 -0.00017 0.00026 0.01654
F4 0.00300 -0.00069 -0.00082
F5 0.31765 0.00687 0.17179
F6 0.01367 0.00321 -0.01011
F7 -0.00586 0.00131 0.00385
F8 0.00106 0.00298 0.00323
F9 -0.00287 0.00024 -0.01911
F10 0.00442 -0.00086 0.00234
F11 0.00370 -0.00033 0.00402
F12 -0.01770 0.00328 0.00788
F13 -0.00450 0.00173 -0.00370
F14 0.00050 -0.00044 0.00182
F15 0.00648 -0.00566 0.00299
F16 0.00041 -0.00083 -0.00142
F17 -0.00154 0.00000 -0.00481
F18 0.00230 0.00211 0.00043
F19 -0.00044 -0.01640 -0.02744
F20 -0.00093 0.00372 0.00061
F21 -0.00417 0.00532 -0.00357
F22 -0.00162 -0.00410 0.00484
F23 -0.01575 0.02679 -0.03293
F24 -0.00837 -0.00948 -0.00626
Ag1 0.00482 -0.00353 -0.00103
Ag2 0.00713 0.00128 -0.00029
Pb1 -0.00732 0.00026 -0.00168
Pb2 -0.00338 -0.00197 0.01758

F5 moved by 0.01500 0.00000 -0.00002
B1 0.00215 0.00163 -0.00664
B2 -0.00114 0.00059 0.00358
B3 0.00199 0.00118 0.00076
B4 -0.00892 0.00160 0.00002
B5 0.18805 0.00251 0.09804
B6 -0.00437 0.00130 0.00036
F1 0.09223 0.01386 0.00513
F2 0.00052 -0.00054 0.00152
F3 0.00310 0.00020 0.01457
F4 -0.00194 -0.00119 0.00405
F5 -0.30422 -0.00672 -0.15860
F6 0.01971 0.00323 -0.00827
F7 0.00041 0.00074 0.00086
F8 -0.00180 0.00150 -0.00116
F9 -0.00005 0.00021 -0.01198
F10 0.00143 -0.00022 -0.00077
F11 0.00146 -0.00027 -0.00074
F12 -0.01577 0.00316 0.01052
F13 0.00220 -0.00621 -0.00124
F14 -0.00365 -0.00216 -0.00043
F15 0.00997 -0.01267 0.00911
F16 -0.00146 -0.00105 -0.00185
F17 0.00109 0.00413 -0.00247
F18 0.00566 0.00777 0.00589
F19 0.00135 0.02055 0.03487
F20 0.00171 0.00073 -0.00275
F21 -0.00381 0.00458 -0.00276
F22 0.00485 0.00156 -0.00640
F23 0.01825 -0.03077 0.03741
F24 -0.00809 -0.00888 -0.00586
Ag1 -0.00623 0.00339 0.00109
Ag2 -0.00571 -0.00134 0.00023
Pb1 0.00873 -0.00234 -0.00144
Pb2 0.00229 -0.00007 -0.01464

F5 moved by 0.00735 0.00000 -0.01307
B1 0.01378 0.00120 0.00255
B2 -0.00019 0.00018 -0.00531
B3 -0.00502 0.00143 0.00168
B4 -0.00289 0.00116 0.00171
B5 0.02418 -0.00096 -0.06432
B6 -0.00710 0.00234 0.00803
F1 0.04155 0.00683 0.01514
F2 -0.00057 -0.00065 -0.00080
F3 0.00111 0.00020 0.01494
F4 0.00514 -0.00112 -0.00412
F5 -0.01123 -0.00045 0.12239
F6 0.00954 0.00323 -0.01038
F7 -0.00239 0.00117 0.00328
F8 0.00205 -0.00112 -0.00072
F9 -0.00323 0.00046 -0.01703
F10 0.00423 -0.00068 0.00089
F11 0.00411 -0.00042 0.00398
F12 -0.01982 0.00300 0.00855
F13 -0.00154 -0.00122 -0.00077
F14 0.00059 0.00129 -0.00071
F15 0.00638 -0.00449 0.00263
F16 0.00148 -0.00106 -0.00476
F17 -0.00103 0.00011 -0.00153
F18 0.00222 0.00128 0.00044
F19 -0.03175 -0.02474 -0.03244
F20 0.00362 0.00216 -0.00321
F21 -0.00479 0.00612 -0.00460
F22 0.00970 -0.00002 -0.00815
F23 -0.02581 0.01548 -0.00640
F24 -0.00920 -0.01051 -0.00749
Ag1 -0.00112 0.00078 -0.00109
Ag2 -0.00079 -0.00038 -0.00053
Pb1 -0.00251 0.00108 0.00450
Pb2 0.00128 -0.00168 -0.01632

F5 moved by -0.00735 0.00000 0.01307
B1 0.00017 0.00157 -0.00362
B2 0.00339 -0.00045 0.00527
B3 0.00279 -0.00033 -0.00337
B4 -0.01126 0.00160 -0.00072
B5 -0.02678 0.00076 0.06512
B6 0.00938 -0.00119 -0.00639
F1 -0.03613 -0.00486 -0.02024
F2 -0.00521 -0.00042 -0.00071
F3 0.00184 0.00026 0.01610
F4 -0.00413 -0.00077 0.00741
F5 0.00557 0.00022 -0.12748
F6 0.02409 0.00321 -0.00800
F7 -0.00304 0.00087 0.00142
F8 -0.00289 0.00571 0.00285
F9 0.00032 0.00000 -0.01397
F10 0.00154 -0.00038 0.00064
F11 0.00106 -0.00019 -0.00071
F12 -0.01362 0.00343 0.00986
F13 -0.00081 -0.00316 -0.00427
F14 -0.00384 -0.00399 0.00216
F15 0.01010 -0.01397 0.00957
F16 -0.00256 -0.00081 0.00154
F17 0.00060 0.00403 -0.00584
F18 0.00578 0.00869 0.00597
F19 0.03155 0.02848 0.03969
F20 -0.00283 0.00227 0.00110
F21 -0.00316 0.00376 -0.00173
F22 -0.00630 -0.00244 0.00651
F23 0.02815 -0.02002 0.01194
F24 -0.00723 -0.00784 -0.00463
Ag1 -0.00033 -0.00084 0.00116
Ag2 0.00213 0.00027 0.00047
Pb1 0.00396 -0.00314 -0.00768
Pb2 -0.00233 -0.00034 0.02059

F6 moved by 0.00000 -0.01500 0.00000
B1 0.00692 0.00584 -0.00059
B2 0.00244 0.00435 -0.00106
B3 -0.00116 0.00144 -0.00117
B4 -0.00897 -0.06186 0.00055
B5 -0.00111 -0.00261 -0.00021
B6 0.00122 -0.00034 0.00044
F1 0.00255 0.00131 -0.00227
F2 -0.00289 -0.00042 -0.00067
F3 -0.00039 0.01349 0.01861
F4 0.00046 -0.00054 0.00197
F5 -0.00263 0.00002 -0.00166
F6 0.01865 0.08325 -0.01367
F7 -0.00277 0.00047 0.00243
F8 -0.00093 0.00275 0.00102
F9 -0.00145 -0.00014 -0.01548
F10 0.00291 -0.00113 0.00065
F11 0.00254 -0.00094 0.00184
F12 -0.01661 -0.00182 0.00932
F13 -0.00209 -0.00503 -0.00466
F14 -0.00129 -0.00104 0.00075
F15 0.00665 -0.01116 0.00668
F16 -0.00069 -0.00176 -0.00151
F17 0.00102 -0.00096 -0.00059
F18 0.00538 0.00312 0.00262
F19 0.00112 0.00201 0.00636
F20 0.00035 0.00216 -0.00091
F21 0.04421 -0.00682 -0.00688
F22 0.00141 -0.00121 -0.00089
F23 0.00086 -0.00173 0.00124
F24 -0.05560 -0.02235 -0.00315
Ag1 -0.00061 -0.00003 -0.00019
Ag2 0.00063 -0.00016 0.00020
Pb1 0.00072 0.00597 -0.00087
Pb2 -0.00085 -0.00412 0.00175

F6 moved by 0.00000 0.01500 0.00000
B1 0.00719 -0.00308 -0.00045
B2 0.00070 -0.00462 0.00098
B3 -0.00107 -0.00032 -0.00054
B4 -0.00706 0.06459 0.00116
B5 -0.00203 0.00236 0.00034
B6 0.00108 0.00146 0.00126
F1 0.00287 0.00074 -0.00243
F2 -0.00292 -0.00065 -0.00086
F3 0.00293 -0.01309 0.01307
F4 0.00059 -0.00134 0.00128
F5 -0.00260 -0.00063 -0.00166
F6 0.01556 -0.07679 -0.00623
F7 -0.00264 0.00157 0.00226
F8 0.00014 0.00174 0.00106
F9 -0.00149 0.00060 -0.01553
F10 0.00287 0.00007 0.00089
F11 0.00266 0.00033 0.00142
F12 -0.01688 0.00825 0.00914
F13 -0.00026 0.00064 -0.00042
F14 -0.00191 -0.00159 0.00065
F15 0.00974 -0.00724 0.00548
F16 -0.00039 -0.00012 -0.00174
F17 -0.00150 0.00513 -0.00686
F18 0.00254 0.00682 0.00375
F19 -0.00066 0.00207 0.00100
F20 0.00040 0.00232 -0.00116
F21 -0.05152 0.01688 0.00051
F22 0.00177 -0.00140 -0.00052
F23 0.00150 -0.00262 0.00378
F24 0.03984 0.00383 -0.00899
Ag1 -0.00076 -0.00005 0.00021
Ag2 0.00076 0.00004 -0.00030
Pb1 0.00059 -0.00801 -0.00218
Pb2 -0.00006 0.00208 0.00160

F6 moved by -0.01500 0.00000 0.00002
B1 -0.00068 0.00165 -0.00587
B2 -0.00110 -0.00075 0.00652
B3 0.01274 -0.00042 -0.00685
B4 -0.21522 0.00106 0.05265
B5 0.00347 0.00130 0.00658
B6 0.00583 0.00034 -0.00343
F1 0.00030 0.00100 -0.00273
F2 -0.00364 -0.00079 0.00102
F3 -0.01510 -0.00133 0.06542
F4 -0.00627 -0.00107 0.00949
F5 -0.00567 -0.00058 -0.01182
F6 0.39405 0.00465 -0.11473
F7 -0.00010 0.00048 0.00078
F8 -0.00774 0.00922 0.00082
F9 -0.00071 0.00025 -0.01186
F10 -0.00270 0.00068 0.00131
F11 0.00165 -0.00014 -0.00245
F12 -0.01109 0.00308 0.00925
F13 0.00094 -0.00385 -0.00511
F14 -0.00841 -0.00900 0.00091
F15 0.00723 -0.01401 0.00890
F16 -0.00450 -0.00100 0.00105
F17 0.00181 0.00613 -0.00793
F18 0.00320 0.00953 0.00589
F19 0.00125 0.00008 -0.00095
F20 -0.00127 0.00091 -0.00075
F21 -0.07147 0.05130 0.00267
F22 -0.00084 0.00049 -0.00086
F23 0.00156 -0.00091 0.00082
F24 -0.07449 -0.05668 -0.00236
Ag1 0.00183 0.00131 -0.00404
Ag2 0.00126 -0.00212 -0.00434
Pb1 -0.00007 0.00016 0.01195
Pb2 -0.00606 -0.00098 0.00006

F6 moved by 0.01500 0.00000 -0.00002
B1 0.01446 0.00112 0.00489
B2 0.00422 0.00047 -0.00668
B3 -0.01490 0.00153 0.00510
B4 0.22956 0.00194 -0.06475
B5 -0.00654 -0.00155 -0.00618
B6 -0.00352 0.00078 0.00502
F1 0.00513 0.00105 -0.00203
F2 -0.00215 -0.00028 -0.00253
F3 0.01759 0.00180 -0.03451
F4 0.00727 -0.00081 -0.00611
F5 0.00039 -0.00004 0.00828
F6 -0.39037 0.00154 0.11091
F7 -0.00532 0.00156 0.00394
F8 0.00687 -0.00462 0.00123
F9 -0.00218 0.00021 -0.01919
F10 0.00843 -0.00174 0.00020
F11 0.00359 -0.00047 0.00575
F12 -0.02229 0.00335 0.00910
F13 -0.00325 -0.00049 0.00012
F14 0.00514 0.00626 0.00049
F15 0.00920 -0.00449 0.00331
F16 0.00341 -0.00087 -0.00424
F17 -0.00220 -0.00202 0.00058
F18 0.00476 0.00051 0.00052
F19 -0.00086 0.00401 0.00816
F20 0.00202 0.00355 -0.00130
F21 0.06528 -0.04289 -0.00934
F22 0.00400 -0.00308 -0.00053
F23 0.00077 -0.00344 0.00410
F24 0.05979 0.03981 -0.01002
Ag1 -0.00319 -0.00140 0.00410
Ag2 0.00014 0.00200 0.00425
Pb1 0.00158 -0.00221 -0.01507
Pb2 0.00315 -0.00110 0.00243

F6 moved by 0.00735 0.00000 -0.01307
B1 0.00889 0.00132 0.00425
B2 0.00453 0.00066 -0.00203
B3 -0.00864 0.00087 0.00038
B4 0.18533 0.00140 -0.11796
B5 -0.00465 -0.00043 0.00440
B6 -0.00025 0.00052 0.00219
F1 0.00633 0.00104 -0.00411
F2 -0.00292 -0.00029 -0.00266
F3 0.05438 0.00334 -0.06298
F4 0.00281 -0.00090 -0.00039
F5 -0.00191 -0.00030 0.00165
F6 -0.28489 -0.00090 0.17691
F7 -0.00475 0.00140 0.00285
F8 0.00311 -0.00051 0.00120
F9 -0.00118 0.00018 -0.01914
F10 0.00636 -0.00107 0.00129
F11 0.00194 -0.00043 0.00237
F12 -0.01939 0.00321 0.00884
F13 -0.00339 -0.00278 -0.00206
F14 0.00167 0.00195 0.00066
F15 0.01061 -0.00618 0.00483
F16 0.00120 -0.00093 -0.00180
F17 -0.00244 0.00119 -0.00253
F18 0.00614 0.00198 0.00190
F19 -0.00246 0.00481 -0.00042
F20 0.00056 0.00253 -0.00129
F21 0.03057 -0.01909 0.00677
F22 0.00200 -0.00167 -0.00051
F23 0.00062 -0.00323 0.00007
F24 0.02324 0.01447 0.00509
Ag1 -0.00425 -0.00204 0.00498
Ag2 -0.00076 0.00273 0.00514
Pb1 0.00509 -0.00179 -0.00858
Pb2 -0.01347 -0.00105 -0.00930

F6 moved by -0.00735 0.00000 0.01307
B1 0.00509 0.00144 -0.00518
B2 -0.00133 -0.00093 0.00181
B3 0.00633 0.00027 -0.00209
B4 -0.17874 0.00152 0.11293
B5 0.00142 0.00017 -0.00431
B6 0.00260 0.00061 -0.00040
F1 -0.00086 0.00100 -0.00060
F2 -0.00293 -0.00078 0.00108
F3 -0.04932 -0.00272 0.09093
F4 -0.00172 -0.00098 0.00354
F5 -0.00328 -0.00031 -0.00493
F6 0.29558 0.00711 -0.18752
F7 -0.00073 0.00065 0.00188
F8 -0.00384 0.00496 0.00089
F9 -0.00174 0.00027 -0.01193
F10 -0.00053 0.00000 0.00029
F11 0.00329 -0.00018 0.00095
F12 -0.01403 0.00323 0.00952
F13 0.00104 -0.00157 -0.00293
F14 -0.00483 -0.00453 0.00075
F15 0.00578 -0.01227 0.00729
F16 -0.00226 -0.00095 -0.00145
F17 0.00199 0.00288 -0.00477
F18 0.00177 0.00800 0.00444
F19 0.00300 -0.00079 0.00785
F20 0.00018 0.00195 -0.00081
F21 -0.03852 0.02887 -0.01269
F22 0.00118 -0.00094 -0.00091
F23 0.00177 -0.00109 0.00500
F24 -0.03975 -0.03276 -0.01682
Ag1 0.00284 0.00190 -0.00491
Ag2 0.00216 -0.00278 -0.00518
Pb1 -0.00375 -0.00025 0.00554
Pb2 0.01215 -0.00100 0.01273

F8 moved by 0.00000 -0.01500 0.00000
B1 0.00581 0.00223 -0.00138
B2 0.00258 -0.00017 0.00262
B3 0.04572 -0.18498 -0.04353
B4 -0.01176 0.00331 0.00143
B5 -0.00062 0.00278 0.00569
B6 0.00254 0.00099 -0.00240
F1 0.00122 -0.00361 -0.00571
F2 -0.00303 -0.00062 -0.00014
F3 0.00209 -0.00040 0.01499
F4 -0.00052 -0.00277 0.00634
F5 -0.00185 -0.00376 -0.00522
F6 0.02375 0.00373 -0.00843
F7 -0.00162 0.00104 0.00156
F8 -0.10004 0.33263 0.08422
F9 -0.00135 0.00029 -0.01417
F10 0.05785 -0.03375 0.01014
F11 0.00109 0.00001 0.00087
F12 -0.01541 0.00313 0.00961
F13 -0.00016 -0.00527 -0.00470
F14 -0.02323 -0.09345 -0.00589
F15 0.00809 -0.01386 0.00898
F16 0.01763 -0.01791 -0.04588
F17 -0.00005 0.00332 -0.00430
F18 0.00381 0.00573 0.00339
F19 0.00070 0.00012 0.00207
F20 -0.00006 0.00078 -0.00077
F21 -0.00215 0.00253 -0.00345
F22 0.00124 -0.00049 -0.00060
F23 0.00141 -0.00120 0.00088
F24 -0.00764 -0.00787 -0.00556
Ag1 0.00149 -0.00406 -0.00075
Ag2 -0.00094 0.00184 -0.00242
Pb1 -0.00534 -0.00181 0.00348
Pb2 -0.00126 0.01153 -0.00100

F8 moved by 0.00000 0.01500 0.00000
B1 0.00823 0.00059 0.00036
B2 0.00066 -0.00002 -0.00270
B3 -0.05785 0.20988 0.05123
B4 -0.00241 -0.00058 -0.00042
B5 -0.00251 -0.00311 -0.00545
B6 -0.00024 0.00013 0.00405
F1 0.00415 0.00558 0.00085
F2 -0.00276 -0.00044 -0.00139
F3 0.00086 0.00087 0.01604
F4 0.00156 0.00086 -0.00296
F5 -0.00332 0.00310 0.00178
F6 0.00991 0.00272 -0.00994
F7 -0.00382 0.00099 0.00314
F8 0.10950 -0.35454 -0.09200
F9 -0.00157 0.00015 -0.01685
F10 -0.05313 0.03290 -0.00866
F11 0.00408 -0.00064 0.00243
F12 -0.01805 0.00330 0.00880
F13 -0.00217 0.00085 -0.00036
F14 0.02078 0.09412 0.00756
F15 0.00837 -0.00459 0.00323
F16 -0.01881 0.01571 0.04294
F17 -0.00044 0.00081 -0.00306
F18 0.00414 0.00419 0.00296
F19 -0.00025 0.00395 0.00525
F20 0.00081 0.00369 -0.00130
F21 -0.00580 0.00734 -0.00289
F22 0.00193 -0.00211 -0.00080
F23 0.00093 -0.00310 0.00413
F24 -0.00878 -0.01045 -0.00658
Ag1 -0.00292 0.00391 0.00078
Ag2 0.00233 -0.00192 0.00236
Pb1 0.00665 -0.00022 -0.00659
Pb2 -0.00006 -0.01394 0.00407

F8 moved by -0.01500 0.00000 0.00002
B1 0.01075 0.00137 0.00462
B2 0.00718 0.00147 -0.00580
B3 -0.08858 0.04929 0.01401
B4 0.00009 0.00209 -0.00240
B5 -0.00776 -0.00129 -0.00242
B6 0.00131 0.00041 0.00267
F1 0.00661 0.00013 -0.00359
F2 -0.00350 -0.00057 -0.00187
F3 -0.00057 -0.00015 0.01742
F4 0.00218 -0.00109 0.00004
F5 -0.00118 0.00154 0.00195
F6 0.00947 0.00269 -0.00932
F7 -0.00675 0.00125 0.00423
F8 0.12644 -0.10407 -0.02855
F9 -0.00168 0.00046 -0.01974
F10 -0.04600 0.05837 -0.00693
F11 0.00129 -0.00121 0.00458
F12 -0.01837 0.00324 0.00850
F13 -0.00357 -0.00058 -0.00037
F14 0.01193 -0.02110 -0.00049
F15 0.00729 -0.00522 0.00217
F16 0.00469 0.01466 0.02072
F17 -0.00532 0.00033 -0.00149
F18 0.00260 0.00357 0.00064
F19 0.00074 0.00267 0.00423
F20 0.00026 0.00268 -0.00102
F21 -0.00548 0.00587 -0.00210
F22 0.00158 -0.00157 -0.00060
F23 0.00235 -0.00260 0.00291
F24 -0.01069 -0.01029 -0.00468
Ag1 -0.00120 0.00268 0.00308
Ag2 0.00342 -0.00119 0.00287
Pb1 0.00345 -0.00132 -0.00667
Pb2 -0.00297 -0.00252 0.00339

F8 moved by 0.01500 0.00000 -0.00002
B1 0.00330 0.00139 -0.00562
B2 -0.00400 -0.00178 0.00576
B3 0.08643 -0.04566 -0.01481
B4 -0.01424 0.00067 0.00336
B5 0.00465 0.00103 0.00259
B6 0.00100 0.00072 -0.00093
F1 -0.00116 0.00191 -0.00111
F2 -0.00231 -0.00050 0.00032
F3 0.00351 0.00060 0.01365
F4 -0.00114 -0.00078 0.00319
F5 -0.00404 -0.00220 -0.00532
F6 0.02408 0.00376 -0.00907
F7 0.00133 0.00080 0.00045
F8 -0.12664 0.10537 0.03037
F9 -0.00124 0.00000 -0.01130
F10 0.05069 -0.05754 0.00829
F11 0.00393 0.00064 -0.00134
F12 -0.01508 0.00319 0.00991
F13 0.00124 -0.00379 -0.00468
F14 -0.01548 0.01771 0.00179
F15 0.00916 -0.01322 0.01002
F16 -0.00527 -0.01675 -0.02435
F17 0.00507 0.00379 -0.00588
F18 0.00539 0.00634 0.00574
F19 -0.00029 0.00140 0.00309
F20 0.00050 0.00180 -0.00108
F21 -0.00246 0.00401 -0.00423
F22 0.00160 -0.00104 -0.00082
F23 0.00000 -0.00174 0.00209
F24 -0.00576 -0.00806 -0.00742
Ag1 -0.00035 -0.00279 -0.00315
Ag2 -0.00203 0.00108 -0.00291
Pb1 -0.00220 -0.00073 0.00363
Pb2 0.00185 0.00039 -0.00023

F8 moved by 0.00735 0.00000 -0.01307
B1 0.00726 0.00233 0.00049
B2 -0.00252 -0.00189 0.00118
B3 0.05479 -0.06549 -0.08240
B4 -0.01149 0.00067 -0.00059
B5 -0.00062 0.00316 0.00548
B6 0.00188 0.00131 0.00395
F1 0.00135 -0.00154 -0.00420
F2 -0.00401 -0.00074 -0.00170
F3 0.00198 0.00001 0.01643
F4 -0.00080 0.00046 -0.00070
F5 -0.00137 -0.00351 -0.00419
F6 0.02013 0.00346 -0.00909
F7 -0.00104 0.00109 0.00149
F8 -0.08738 0.12732 0.11606
F9 -0.00163 0.00039 -0.01612
F10 0.01985 -0.02044 0.01784
F11 0.00477 0.00104 -0.00115
F12 -0.01570 0.00310 0.00944
F13 -0.00029 -0.00197 -0.00267
F14 -0.00806 0.00677 0.01336
F15 0.00790 -0.01108 0.00726
F16 0.02118 -0.04900 -0.05673
F17 0.00273 0.00268 -0.00392
F18 0.00300 0.00518 0.00311
F19 0.00085 -0.00007 0.00161
F20 0.00047 0.00180 -0.00236
F21 -0.00267 0.00416 -0.00305
F22 0.00190 -0.00118 -0.00159
F23 0.00174 -0.00215 -0.00030
F24 -0.00604 -0.00796 -0.00627
Ag1 0.00168 -0.00124 -0.00075
Ag2 0.00050 0.00042 -0.00093
Pb1 -0.00728 -0.00102 0.00711
Pb2 -0.00307 0.00392 -0.00611

F8 moved by -0.00735 0.00000 0.01307
B1 0.00684 0.00043 -0.00144
B2 0.00562 0.00158 -0.00136
B3 -0.05814 0.07157 0.08084
B4 -0.00258 0.00209 0.00158
B5 -0.00250 -0.00335 -0.00530
B6 0.00038 -0.00020 -0.00222
F1 0.00404 0.00352 -0.00053
F2 -0.00179 -0.00032 0.00015
F3 0.00095 0.00045 0.01463
F4 0.00187 -0.00239 0.00398
F5 -0.00379 0.00278 0.00081
F6 0.01332 0.00297 -0.00932
F7 -0.00437 0.00096 0.00323
F8 0.08776 -0.12860 -0.11533
F9 -0.00131 0.00007 -0.01495
F10 -0.01364 0.01921 -0.01652
F11 0.00055 -0.00159 0.00441
F12 -0.01779 0.00334 0.00896
F13 -0.00206 -0.00235 -0.00232
F14 0.00473 -0.01019 -0.01196
F15 0.00854 -0.00728 0.00486
F16 -0.02270 0.04888 0.05522
F17 -0.00313 0.00140 -0.00339
F18 0.00496 0.00471 0.00322
F19 -0.00040 0.00413 0.00571
F20 0.00030 0.00269 0.00028
F21 -0.00530 0.00574 -0.00331
F22 0.00130 -0.00143 0.00017
F23 0.00061 -0.00224 0.00525
F24 -0.01043 -0.01042 -0.00586
Ag1 -0.00301 0.00111 0.00080
Ag2 0.00088 -0.00050 0.00084
Pb1 0.00865 -0.00102 -0.01018
Pb2 0.00165 -0.00576 0.00905

F13 moved by 0.00000 -0.01500 0.00000
B1 0.00925 0.00068 0.00044
B2 -0.02211 -0.22533 -0.08030
B3 -0.00158 0.00119 -0.00051
B4 -0.00273 0.00466 0.00397
B5 -0.00371 0.00024 -0.00292
B6 -0.00003 0.00261 0.00449
F1 0.00309 0.00099 -0.00192
F2 -0.00287 -0.00157 -0.00134
F3 -0.00478 -0.00645 0.01404
F4 0.00350 -0.00063 -0.00285
F5 0.00131 -0.00254 0.00165
F6 0.01510 0.00040 -0.01080
F7 0.03126 -0.03459 -0.04046
F8 0.00120 -0.00078 0.00215
F9 -0.00153 0.00038 -0.01689
F10 0.00364 -0.00039 0.00115
F11 -0.02631 -0.01538 -0.03504
F12 -0.01799 0.00367 0.00969
F13 0.04060 0.37022 0.13718
F14 -0.00172 -0.00046 0.00087
F15 0.00799 -0.00843 0.00551
F16 0.00028 -0.00100 -0.00248
F17 -0.02116 -0.09269 0.01446
F18 0.00262 0.00200 0.00180
F19 0.00012 0.00284 0.00405
F20 0.00081 0.00317 -0.00083
F21 -0.00501 0.00603 -0.00436
F22 0.00228 -0.00322 -0.00210
F23 0.00123 -0.00367 0.00308
F24 -0.00922 -0.01143 -0.00743
Ag1 -0.00339 0.00163 -0.00062
Ag2 0.00142 -0.00441 -0.00259
Pb1 0.00199 -0.00217 0.00598
Pb2 -0.00354 0.01442 0.00298

F13 moved by 0.00000 0.01500 0.00000
B1 0.00472 0.00202 -0.00138
B2 0.02095 0.20023 0.06674
B3 -0.00068 -0.00015 -0.00119
B4 -0.01143 -0.00187 -0.00302
B5 0.00059 -0.00050 0.00310
B6 0.00233 -0.00146 -0.00288
F1 0.00233 0.00105 -0.00279
F2 -0.00293 0.00049 -0.00018
F3 0.00795 0.00704 0.01704
F4 -0.00253 -0.00126 0.00623
F5 -0.00665 0.00196 -0.00504
F6 0.01846 0.00608 -0.00752
F7 -0.03606 0.03625 0.04419
F8 -0.00201 0.00534 -0.00009
F9 -0.00139 0.00009 -0.01415
F10 0.00214 -0.00065 0.00039
F11 0.03135 0.01512 0.03812
F12 -0.01546 0.00279 0.00867
F13 -0.03852 -0.34697 -0.12815
F14 -0.00143 -0.00216 0.00051
F15 0.00850 -0.00998 0.00663
F16 -0.00135 -0.00087 -0.00076
F17 0.01996 0.09354 -0.02121
F18 0.00539 0.00797 0.00459
F19 0.00033 0.00122 0.00327
F20 -0.00006 0.00127 -0.00121
F21 -0.00295 0.00383 -0.00198
F22 0.00089 0.00062 0.00072
F23 0.00112 -0.00066 0.00192
F24 -0.00721 -0.00690 -0.00469
Ag1 0.00200 -0.00174 0.00069
Ag2 0.00001 0.00437 0.00250
Pb1 -0.00062 0.00011 -0.00912
Pb2 0.00229 -0.01622 0.00005

F13 moved by -0.01500 0.00000 0.00002
B1 0.00462 0.00102 -0.00385
B2 -0.07308 -0.02539 -0.00894
B3 0.00623 0.00230 -0.00118
B4 -0.00700 0.00284 0.00688
B5 0.00298 0.00051 0.00168
B6 -0.00093 0.00088 -0.00307
F1 0.00012 0.00079 -0.00188
F2 -0.00154 -0.00087 0.00163
F3 -0.00185 -0.00530 0.01105
F4 -0.00096 -0.00117 0.00457
F5 -0.00598 0.00128 -0.00398
F6 0.01883 0.00232 -0.01055
F7 -0.00689 0.03686 0.03033
F8 -0.00278 0.00324 0.00070
F9 -0.00188 0.00041 -0.01325
F10 -0.00143 -0.00003 -0.00129
F11 -0.01439 -0.03392 -0.03920
F12 -0.01634 0.00353 0.00876
F13 0.09395 0.03665 0.01584
F14 -0.00726 -0.00325 0.00211
F15 0.00874 -0.00990 0.00774
F16 -0.00124 -0.00113 -0.00130
F17 0.01236 -0.01317 -0.00311
F18 0.00494 0.00687 0.00516
F19 -0.00026 0.00192 0.00304
F20 0.00155 0.00199 0.00028
F21 -0.00470 0.00545 -0.00492
F22 0.00259 -0.00154 -0.00023
F23 -0.00002 -0.00223 0.00193
F24 -0.00888 -0.01060 -0.00787
Ag1 0.00257 -0.00043 -0.00046
Ag2 0.00302 0.00134 -0.00160
Pb1 0.00081 -0.00138 0.00459
Pb2 -0.00588 0.00008 0.00037

F13 moved by 0.01500 0.00000 -0.00002
B1 0.00944 0.00174 0.00290
B2 0.07715 0.02583 0.00926
B3 -0.00854 -0.00112 -0.00055
B4 -0.00707 -0.00011 -0.00597
B5 -0.00618 -0.00078 -0.00154
B6 0.00325 0.00025 0.00476
F1 0.00534 0.00126 -0.00284
F2 -0.00428 -0.00019 -0.00320
F3 0.00488 0.00596 0.02009
F4 0.00201 -0.00072 -0.00132
F5 0.00073 -0.00183 0.00064
F6 0.01464 0.00414 -0.00782
F7 0.00103 -0.03513 -0.02587
F8 0.00203 0.00123 0.00137
F9 -0.00104 0.00004 -0.01782
F10 0.00726 -0.00106 0.00286
F11 0.01962 0.03278 0.04183
F12 -0.01713 0.00290 0.00963
F13 -0.09709 -0.04195 -0.02037
F14 0.00392 0.00060 -0.00066
F15 0.00771 -0.00846 0.00439
F16 0.00018 -0.00076 -0.00193
F17 -0.01250 0.01794 -0.00437
F18 0.00303 0.00304 0.00119
F19 0.00072 0.00216 0.00430
F20 -0.00081 0.00248 -0.00235
F21 -0.00326 0.00445 -0.00141
F22 0.00059 -0.00106 -0.00117
F23 0.00237 -0.00211 0.00308
F24 -0.00756 -0.00774 -0.00424
Ag1 -0.00395 0.00032 0.00054
Ag2 -0.00146 -0.00140 0.00147
Pb1 0.00053 -0.00066 -0.00777
Pb2 0.00444 -0.00205 0.00289

F13 moved by 0.00735 0.00000 -0.01307
B1 0.00801 0.00043 0.00714
B2 0.03065 -0.05132 -0.08540
B3 -0.00745 -0.00038 -0.00023
B4 -0.00220 0.00275 -0.00357
B5 -0.00333 0.00000 -0.00077
B6 0.00064 -0.00059 0.00813
F1 0.00404 0.00108 -0.00232
F2 -0.00345 -0.00026 -0.00343
F3 0.00086 0.00169 0.02030
F4 0.00363 -0.00047 -0.00426
F5 -0.00202 -0.00014 0.00063
F6 0.01345 0.00184 -0.00937
F7 0.02293 -0.05582 -0.03095
F8 0.00266 -0.00012 0.00207
F9 -0.00087 0.00019 -0.01989
F10 0.00669 -0.00089 0.00282
F11 -0.01967 -0.01589 -0.00460
F12 -0.01834 0.00415 0.00616
F13 -0.03209 0.09529 0.11464
F14 0.00321 0.00091 0.00037
F15 0.00839 -0.00822 0.00285
F16 0.00084 -0.00088 -0.00275
F17 -0.00416 0.02712 0.00765
F18 0.00325 0.00282 0.00043
F19 0.00015 0.00228 0.00358
F20 0.00015 0.00377 -0.00427
F21 -0.00478 0.00520 -0.00301
F22 0.00133 -0.00171 -0.00227
F23 0.00126 -0.00265 0.00238
F24 -0.00890 -0.00976 -0.00575
Ag1 -0.00450 0.00075 -0.00032
Ag2 -0.00124 -0.00279 -0.00135
Pb1 0.00385 -0.00105 0.00375
Pb2 -0.00300 0.00268 0.00162

F13 moved by -0.00735 0.00000 0.01307
B1 0.00600 0.00236 -0.00816
B2 -0.02833 0.04903 0.08520
B3 0.00519 0.00151 -0.00149
B4 -0.01192 -0.00001 0.00456
B5 0.00013 -0.00028 0.00090
B6 0.00170 0.00170 -0.00648
F1 0.00142 0.00097 -0.00240
F2 -0.00237 -0.00080 0.00188
F3 0.00205 -0.00123 0.01078
F4 -0.00262 -0.00141 0.00756
F5 -0.00317 -0.00048 -0.00393
F6 0.02007 0.00464 -0.00901
F7 -0.02784 0.05613 0.03502
F8 -0.00345 0.00464 -0.00002
F9 -0.00205 0.00026 -0.01115
F10 -0.00090 -0.00017 -0.00127
F11 0.02497 0.01549 0.00851
F12 -0.01508 0.00225 0.01228
F13 0.02971 -0.09686 -0.11924
F14 -0.00648 -0.00355 0.00104
F15 0.00804 -0.01015 0.00936
F16 -0.00192 -0.00100 -0.00048
F17 0.00402 -0.02234 -0.01529
F18 0.00474 0.00711 0.00594
F19 0.00031 0.00180 0.00376
F20 0.00059 0.00070 0.00217
F21 -0.00319 0.00468 -0.00333
F22 0.00183 -0.00088 0.00088
F23 0.00110 -0.00169 0.00263
F24 -0.00755 -0.00859 -0.00638
Ag1 0.00310 -0.00084 0.00038
Ag2 0.00286 0.00272 0.00116
Pb1 -0.00251 -0.00099 -0.00697
Pb2 0.00155 -0.00477 0.00160

F14 moved by 0.00000 -0.01500 0.00000
B1 0.00940 0.00112 0.00176
B2 0.00159 -0.00124 -0.00520
B3 -0.10293 -0.17030 0.03902
B4 -0.00091 0.00278 -0.00118
B5 -0.00388 0.00297 -0.00386
B6 0.00003 0.00048 0.00347
F1 0.00590 -0.00293 0.00121
F2 -0.00296 -0.00060 -0.00155
F3 0.00016 -0.00011 0.01644
F4 0.00225 -0.00201 -0.00144
F5 -0.00174 -0.00327 0.00179
F6 0.00921 0.00349 -0.00976
F7 -0.00435 0.00126 0.00363
F8 -0.02032 -0.09325 -0.00020
F9 -0.00179 0.00040 -0.01788
F10 -0.03035 0.00076 -0.00478
F11 0.00541 -0.00007 0.00185
F12 -0.01851 0.00332 0.00862
F13 -0.00310 -0.00135 -0.00104
F14 0.18127 0.27619 -0.06635
F15 0.00725 -0.00745 0.00440
F16 -0.02583 -0.00732 0.03598
F17 -0.00168 -0.00382 0.00037
F18 0.00364 0.00068 0.00024
F19 -0.00005 0.00312 0.00477
F20 0.00064 0.00304 -0.00103
F21 -0.00526 0.00607 -0.00303
F22 0.00207 -0.00219 -0.00083
F23 0.00141 -0.00408 0.00311
F24 -0.01024 -0.01098 -0.00585
Ag1 0.00136 0.00211 0.00334
Ag2 0.00158 -0.00112 0.00117
Pb1 0.00587 -0.00219 -0.00617
Pb2 -0.00513 0.00651 -0.00103

F14 moved by 0.00000 0.01500 0.00000
B1 0.00464 0.00155 -0.00275
B2 0.00170 0.00092 0.00515
B3 0.08701 0.15945 -0.03519
B4 -0.01330 -0.00002 0.00220
B5 0.00079 -0.00322 0.00409
B6 0.00229 0.00066 -0.00184
F1 -0.00054 0.00501 -0.00604
F2 -0.00284 -0.00047 0.00002
F3 0.00279 0.00057 0.01459
F4 -0.00123 0.00015 0.00480
F5 -0.00347 0.00274 -0.00524
F6 0.02448 0.00293 -0.00861
F7 -0.00108 0.00079 0.00106
F8 0.01853 0.09433 0.00218
F9 -0.00113 0.00007 -0.01314
F10 0.03665 -0.00123 0.00645
F11 -0.00025 -0.00050 0.00145
F12 -0.01494 0.00312 0.00979
F13 0.00074 -0.00305 -0.00400
F14 -0.17066 -0.26528 0.06222
F15 0.00916 -0.01095 0.00770
F16 0.02478 0.00595 -0.03929
F17 0.00129 0.00807 -0.00782
F18 0.00435 0.00935 0.00619
F19 0.00050 0.00093 0.00255
F20 0.00011 0.00142 -0.00104
F21 -0.00267 0.00379 -0.00331
F22 0.00111 -0.00040 -0.00057
F23 0.00093 -0.00024 0.00189
F24 -0.00618 -0.00734 -0.00628
Ag1 -0.00274 -0.00226 -0.00331
Ag2 -0.00022 0.00105 -0.00126
Pb1 -0.00460 0.00015 0.00309
Pb2 0.00403 -0.00805 0.00426

F14 moved by -0.01500 0.00000 0.00002
B1 0.01171 -0.00002 0.00558
B2 0.00953 -0.00193 -0.00745
B3 -0.15846 -0.10196 0.03765
B4 0.00030 0.00121 -0.00120
B5 -0.00818 0.00075 -0.00228
B6 0.00069 0.00077 0.00153
F1 0.00518 0.00250 -0.00489
F2 -0.00302 -0.00057 -0.00152
F3 -0.00041 0.00006 0.01662
F4 0.00264 -0.00075 0.00051
F5 -0.00055 -0.00219 0.00203
F6 0.00998 0.00352 -0.00928
F7 -0.00726 0.00157 0.00447
F8 0.01352 -0.01933 0.00140
F9 -0.00183 0.00055 -0.01985
F10 -0.07828 -0.03901 -0.01328
F11 -0.00062 0.00211 0.00893
F12 -0.01915 0.00340 0.00831
F13 -0.00666 -0.00231 -0.00012
F14 0.24218 0.18111 -0.06390
F15 0.00523 -0.00806 0.00022
F16 -0.01264 -0.02363 0.03746
F17 -0.00374 -0.00087 0.00013
F18 0.00318 0.00178 -0.00037
F19 0.00055 0.00275 0.00444
F20 0.00037 0.00259 -0.00070
F21 -0.00597 0.00634 -0.00248
F22 0.00162 -0.00179 -0.00028
F23 0.00217 -0.00287 0.00279
F24 -0.01008 -0.01039 -0.00537
Ag1 0.00092 0.00294 0.00449
Ag2 0.00404 -0.00135 0.00302
Pb1 0.00576 -0.00168 -0.00909
Pb2 -0.00274 0.00476 0.00250

F14 moved by 0.01500 0.00000 -0.00002
B1 0.00232 0.00277 -0.00660
B2 -0.00636 0.00171 0.00744
B3 0.14828 0.09106 -0.03492
B4 -0.01443 0.00155 0.00215
B5 0.00511 -0.00099 0.00239
B6 0.00161 0.00036 0.00023
F1 0.00027 -0.00047 0.00021
F2 -0.00279 -0.00050 -0.00004
F3 0.00335 0.00039 0.01445
F4 -0.00160 -0.00114 0.00271
F5 -0.00471 0.00162 -0.00539
F6 0.02353 0.00290 -0.00912
F7 0.00182 0.00047 0.00022
F8 -0.01390 0.02464 0.00069
F9 -0.00108 -0.00009 -0.01118
F10 0.08116 0.03641 0.01434
F11 0.00585 -0.00278 -0.00581
F12 -0.01430 0.00304 0.01010
F13 0.00451 -0.00203 -0.00496
F14 -0.23577 -0.17090 0.06119
F15 0.01125 -0.01029 0.01203
F16 0.01201 0.02157 -0.04053
F17 0.00335 0.00496 -0.00752
F18 0.00480 0.00817 0.00677
F19 -0.00011 0.00133 0.00290
F20 0.00039 0.00190 -0.00139
F21 -0.00198 0.00355 -0.00386
F22 0.00157 -0.00083 -0.00114
F23 0.00017 -0.00148 0.00223
F24 -0.00635 -0.00797 -0.00675
Ag1 -0.00236 -0.00300 -0.00441
Ag2 -0.00268 0.00123 -0.00306
Pb1 -0.00446 -0.00037 0.00603
Pb2 0.00154 -0.00681 0.00062

F14 moved by 0.00735 0.00000 -0.01307
B1 0.00708 0.00026 -0.00072
B2 -0.00608 0.00228 0.00167
B3 0.10837 0.08450 -0.08947
B4 -0.01142 0.00128 -0.00020
B5 0.00067 -0.00251 0.00569
B6 0.00161 0.00044 0.00323
F1 -0.00032 0.00403 -0.00468
F2 -0.00363 -0.00057 -0.00138
F3 0.00235 0.00034 0.01598
F4 -0.00093 -0.00179 0.00083
F5 -0.00264 0.00264 -0.00439
F6 0.02022 0.00311 -0.00911
F7 0.00041 0.00049 0.00113
F8 -0.00796 0.00756 0.01294
F9 -0.00161 0.00031 -0.01530
F10 0.02938 0.01247 0.01819
F11 0.00923 -0.00396 -0.00667
F12 -0.01571 0.00329 0.00976
F13 0.00282 -0.00195 -0.00335
F14 -0.16981 -0.13894 0.13271
F15 0.00609 -0.00977 0.00512
F16 0.04325 0.04208 -0.06208
F17 0.00137 0.00204 -0.00421
F18 0.00374 0.00706 0.00462
F19 0.00075 0.00054 0.00167
F20 0.00048 0.00199 -0.00204
F21 -0.00256 0.00402 -0.00310
F22 0.00196 -0.00097 -0.00176
F23 0.00108 -0.00060 0.00102
F24 -0.00668 -0.00807 -0.00595
Ag1 -0.00050 -0.00145 -0.00165
Ag2 0.00020 0.00037 -0.00070
Pb1 -0.00753 0.00021 0.00859
Pb2 -0.00368 -0.01073 -0.00640

F14 moved by -0.00735 0.00000 0.01307
B1 0.00704 0.00247 -0.00023
B2 0.00914 -0.00248 -0.00189
B3 -0.11660 -0.09131 0.08821
B4 -0.00264 0.00149 0.00118
B5 -0.00375 0.00220 -0.00553
B6 0.00064 0.00070 -0.00149
F1 0.00569 -0.00194 -0.00003
F2 -0.00216 -0.00050 -0.00017
F3 0.00058 0.00012 0.01507
F4 0.00199 -0.00007 0.00241
F5 -0.00256 -0.00313 0.00102
F6 0.01322 0.00333 -0.00930
F7 -0.00581 0.00155 0.00359
F8 0.00743 -0.00228 -0.01092
F9 -0.00133 0.00015 -0.01577
F10 -0.02328 -0.01353 -0.01693
F11 -0.00372 0.00318 0.00971
F12 -0.01780 0.00315 0.00863
F13 -0.00507 -0.00240 -0.00166
F14 0.17314 0.14551 -0.13296
F15 0.01037 -0.00858 0.00701
F16 -0.04577 -0.04577 0.06101
F17 -0.00183 0.00199 -0.00308
F18 0.00422 0.00285 0.00171
F19 -0.00031 0.00355 0.00566
F20 0.00029 0.00250 -0.00005
F21 -0.00540 0.00589 -0.00326
F22 0.00124 -0.00166 0.00035
F23 0.00125 -0.00374 0.00398
F24 -0.00978 -0.01030 -0.00620
Ag1 -0.00090 0.00134 0.00168
Ag2 0.00117 -0.00047 0.00062
Pb1 0.00895 -0.00227 -0.01166
Pb2 0.00235 0.00847 0.00927

F15 moved by 0.00000 -0.01500 0.00000
B1 0.08834 -0.19444 0.05174
B2 0.00250 0.00012 -0.00327
B3 -0.00445 0.00129 0.00224
B4 -0.00351 0.00152 0.00006
B5 -0.00624 0.00130 -0.00421
B6 -0.00173 0.00326 0.00628
F1 0.00409 0.00092 -0.00183
F2 -0.00225 -0.00408 -0.00390
F3 0.00072 0.00014 0.01599
F4 0.00516 -0.00538 -0.00077
F5 0.00087 0.00021 0.00566
F6 0.01205 0.00128 -0.00840
F7 -0.00435 0.00120 0.00357
F8 0.00358 -0.00234 0.00111
F9 0.01542 -0.01228 0.03059
F10 0.00481 -0.00080 0.00157
F11 0.00291 -0.00031 0.00334
F12 0.03159 -0.00966 0.00924
F13 -0.00189 -0.00141 -0.00180
F14 -0.00046 0.00043 0.00069
F15 -0.14051 0.31871 -0.09808
F16 -0.00104 -0.00092 -0.00416
F17 -0.00347 -0.00397 -0.00153
F18 0.00598 -0.09545 0.00235
F19 0.00075 0.00322 0.00488
F20 0.00149 0.00351 -0.00182
F21 -0.00416 0.00587 -0.00344
F22 0.00280 -0.00312 -0.00130
F23 0.00260 -0.00442 0.00397
F24 -0.00863 -0.01052 -0.00646
Ag1 0.00007 0.00235 -0.00322
Ag2 0.00232 -0.00208 -0.00062
Pb1 -0.00664 -0.00171 -0.00426
Pb2 0.00131 0.00759 0.00578

F15 moved by 0.00000 0.01500 0.00000
B1 -0.06123 0.17857 -0.04451
B2 0.00065 -0.00044 0.00318
B3 0.00215 -0.00027 -0.00406
B4 -0.01062 0.00125 0.00093
B5 0.00319 -0.00156 0.00444
B6 0.00407 -0.00207 -0.00468
F1 0.00131 0.00112 -0.00289
F2 -0.00361 0.00306 0.00246
F3 0.00222 0.00032 0.01506
F4 -0.00430 0.00359 0.00406
F5 -0.00617 -0.00084 -0.00916
F6 0.02156 0.00519 -0.01004
F7 -0.00106 0.00086 0.00112
F8 -0.00442 0.00694 0.00097
F9 -0.01822 0.01321 -0.06153
F10 0.00099 -0.00025 -0.00002
F11 0.00230 -0.00029 -0.00006
F12 -0.06487 0.01651 0.00917
F13 -0.00045 -0.00296 -0.00320
F14 -0.00270 -0.00307 0.00080
F15 0.14361 -0.31652 0.10207
F16 0.00000 -0.00092 0.00096
F17 0.00309 0.00819 -0.00586
F18 0.00215 0.10171 0.00415
F19 -0.00032 0.00083 0.00242
F20 -0.00073 0.00092 -0.00025
F21 -0.00380 0.00401 -0.00290
F22 0.00037 0.00052 -0.00010
F23 -0.00027 0.00011 0.00101
F24 -0.00781 -0.00782 -0.00567
Ag1 -0.00146 -0.00248 0.00330
Ag2 -0.00095 0.00202 0.00061
Pb1 0.00803 -0.00035 0.00120
Pb2 -0.00271 -0.00910 -0.00298

F15 moved by -0.01500 0.00000 0.00002
B1 -0.10568 0.08076 -0.02909
B2 0.00137 -0.00085 0.00028
B3 0.00338 0.00293 0.00287
B4 -0.00487 0.00090 -0.00141
B5 0.00032 -0.00020 0.00403
B6 0.00482 -0.00269 -0.00448
F1 0.00263 0.00119 -0.00324
F2 -0.00288 0.00133 0.00184
F3 0.00131 0.00031 0.01668
F4 -0.00359 0.00373 0.00257
F5 -0.00435 -0.00045 -0.00475
F6 0.01576 0.00170 -0.00699
F7 -0.00240 0.00102 0.00234
F8 -0.00129 0.00208 0.00014
F9 0.00209 0.01766 -0.04517
F10 0.00058 -0.00062 -0.00079
F11 0.00247 -0.00028 0.00045
F12 -0.08281 0.05003 0.00752
F13 -0.00066 -0.00243 -0.00200
F14 -0.00461 -0.00227 -0.00350
F15 0.17597 -0.14715 0.05977
F16 -0.00616 -0.00320 -0.00252
F17 0.00143 0.00461 -0.00441
F18 0.01881 0.00350 0.00456
F19 -0.00046 0.00120 0.00229
F20 -0.00210 0.00169 0.00011
F21 -0.00496 0.00476 -0.00294
F22 -0.00027 0.00073 0.00004
F23 0.00051 -0.00117 0.00136
F24 -0.00953 -0.00878 -0.00575
Ag1 -0.00147 -0.00111 0.00142
Ag2 -0.00057 0.00071 -0.00085
Pb1 0.01287 -0.00068 0.00129
Pb2 -0.00564 -0.00896 0.00831

F15 moved by 0.01500 0.00000 -0.00002
B1 0.12138 -0.08456 0.03070
B2 0.00179 0.00058 -0.00046
B3 -0.00567 -0.00176 -0.00448
B4 -0.00915 0.00187 0.00239
B5 -0.00348 -0.00007 -0.00390
B6 -0.00254 0.00374 0.00610
F1 0.00280 0.00086 -0.00147
F2 -0.00289 -0.00236 -0.00335
F3 0.00161 0.00015 0.01437
F4 0.00450 -0.00542 0.00067
F5 -0.00087 -0.00015 0.00147
F6 0.01774 0.00479 -0.01142
F7 -0.00304 0.00102 0.00238
F8 0.00056 0.00236 0.00192
F9 -0.00542 -0.01715 0.01395
F10 0.00521 -0.00046 0.00231
F11 0.00276 -0.00033 0.00287
F12 0.05149 -0.04545 0.01079
F13 -0.00169 -0.00192 -0.00300
F14 0.00140 -0.00035 0.00479
F15 -0.16233 0.13642 -0.04995
F16 0.00493 0.00123 -0.00082
F17 -0.00188 -0.00052 -0.00291
F18 -0.01089 0.00724 0.00175
F19 0.00090 0.00289 0.00505
F20 0.00283 0.00283 -0.00215
F21 -0.00302 0.00515 -0.00341
F22 0.00345 -0.00333 -0.00142
F23 0.00183 -0.00318 0.00365
F24 -0.00692 -0.00960 -0.00640
Ag1 0.00006 0.00100 -0.00133
Ag2 0.00194 -0.00079 0.00079
Pb1 -0.01152 -0.00138 -0.00445
Pb2 0.00413 0.00665 -0.00503

F15 moved by 0.00735 0.00000 -0.01307
B1 0.04135 -0.00331 -0.05658
B2 -0.00102 0.00042 0.00608
B3 0.00336 0.00052 -0.00328
B4 -0.01012 0.00160 0.00259
B5 0.00232 -0.00018 0.00162
B6 -0.00365 0.00282 -0.00111
F1 0.00080 0.00080 -0.00253
F2 0.00001 -0.00290 -0.00161
F3 0.00220 0.00018 0.01380
F4 0.00122 -0.00270 0.00437
F5 -0.00444 -0.00058 -0.00511
F6 0.01968 0.00452 -0.01014
F7 0.00013 0.00081 0.00028
F8 -0.00336 0.00483 0.00074
F9 -0.02964 0.03373 -0.05599
F10 0.00098 -0.00046 -0.00038
F11 0.00250 -0.00034 0.00071
F12 0.01959 -0.02281 0.02302
F13 0.00004 -0.00254 -0.00522
F14 -0.00530 -0.00228 -0.00112
F15 -0.02661 -0.02771 0.08870
F16 0.00027 -0.00031 0.00014
F17 0.00162 0.00455 -0.00637
F18 -0.00205 0.01175 0.01758
F19 -0.00060 0.00197 0.00365
F20 0.00276 0.00208 -0.00112
F21 -0.00329 0.00477 -0.00324
F22 0.00310 -0.00248 -0.00060
F23 -0.00009 -0.00147 0.00248
F24 -0.00730 -0.00903 -0.00617
Ag1 -0.00104 -0.00163 0.00339
Ag2 -0.00106 0.00084 0.00481
Pb1 -0.00359 -0.00155 -0.00384
Pb2 0.00122 0.00609 -0.00955

F15 moved by -0.00735 0.00000 0.01307
B1 -0.02835 0.00743 0.05524
B2 0.00420 -0.00065 -0.00619
B3 -0.00562 0.00061 0.00155
B4 -0.00395 0.00116 -0.00163
B5 -0.00546 -0.00008 -0.00143
B6 0.00595 -0.00173 0.00280
F1 0.00464 0.00125 -0.00219
F2 -0.00584 0.00192 0.00011
F3 0.00073 0.00028 0.01727
F4 -0.00020 0.00085 -0.00110
F5 -0.00080 -0.00003 0.00178
F6 0.01385 0.00197 -0.00825
F7 -0.00556 0.00123 0.00443
F8 0.00257 -0.00032 0.00133
F9 0.02746 -0.03381 0.02527
F10 0.00481 -0.00061 0.00192
F11 0.00271 -0.00028 0.00257
F12 -0.05293 0.02907 -0.00425
F13 -0.00236 -0.00182 0.00014
F14 0.00205 -0.00034 0.00249
F15 0.04342 0.00743 -0.07671
F16 -0.00133 -0.00157 -0.00337
F17 -0.00204 -0.00044 -0.00097
F18 0.01005 -0.00104 -0.01125
F19 0.00104 0.00210 0.00367
F20 -0.00205 0.00241 -0.00094
F21 -0.00469 0.00512 -0.00310
F22 0.00007 -0.00011 -0.00081
F23 0.00243 -0.00287 0.00251
F24 -0.00915 -0.00932 -0.00596
Ag1 -0.00036 0.00152 -0.00331
Ag2 0.00243 -0.00093 -0.00488
Pb1 0.00503 -0.00049 0.00078
Pb2 -0.00275 -0.00790 0.01250

F17 moved by 0.00000 -0.01500 0.00000
B1 0.00171 0.00171 -0.00267
B2 -0.01592 -0.15122 0.08963
B3 0.00231 0.00005 -0.00163
B4 -0.01214 0.00369 0.00159
B5 0.00029 -0.00017 0.00252
B6 0.00259 0.00186 -0.00597
F1 0.00190 0.00091 -0.00271
F2 -0.00269 -0.00072 0.00096
F3 0.00432 -0.00285 0.01401
F4 -0.00393 -0.00060 0.00862
F5 -0.00472 -0.00184 -0.00511
F6 0.02087 0.00014 -0.00783
F7 -0.02289 0.00465 0.02636
F8 -0.00210 0.00351 0.00079
F9 -0.00101 0.00013 -0.01298
F10 0.00075 -0.00017 -0.00014
F11 0.02116 -0.00725 0.04262
F12 -0.01475 0.00317 0.00707
F13 -0.01633 -0.09361 0.01667
F14 -0.00456 -0.00733 -0.00093
F15 0.01083 -0.01535 0.01043
F16 -0.00193 -0.00082 -0.00047
F17 0.04213 0.25972 -0.18121
F18 0.00435 0.00655 0.00542
F19 0.00038 0.00108 0.00317
F20 -0.00026 0.00030 0.00103
F21 -0.00319 0.00329 -0.00285
F22 0.00087 -0.00019 0.00064
F23 0.00129 -0.00135 0.00230
F24 -0.00737 -0.00797 -0.00551
Ag1 0.00094 -0.00096 0.00036
Ag2 0.00459 0.00219 -0.00124
Pb1 -0.00051 -0.00181 -0.00868
Pb2 -0.00697 0.00127 0.00573

F17 moved by 0.00000 0.01500 0.00000
B1 0.01223 0.00115 0.00175
B2 0.02158 0.16180 -0.10368
B3 -0.00455 0.00114 -0.00009
B4 -0.00203 -0.00097 -0.00061
B5 -0.00341 -0.00012 -0.00232
B6 -0.00028 -0.00074 0.00753
F1 0.00352 0.00114 -0.00201
F2 -0.00310 -0.00034 -0.00248
F3 -0.00129 0.00329 0.01703
F4 0.00487 -0.00126 -0.00520
F5 -0.00058 0.00120 0.00172
F6 0.01273 0.00623 -0.01048
F7 0.01699 -0.00320 -0.02115
F8 0.00136 0.00100 0.00127
F9 -0.00191 0.00032 -0.01805
F10 0.00502 -0.00090 0.00168
F11 -0.01589 0.00613 -0.03928
F12 -0.01868 0.00323 0.01128
F13 0.01475 0.09262 -0.02264
F14 0.00128 0.00456 0.00230
F15 0.00569 -0.00318 0.00182
F16 0.00085 -0.00106 -0.00275
F17 -0.04502 -0.26782 0.18779
F18 0.00366 0.00340 0.00089
F19 0.00007 0.00298 0.00415
F20 0.00101 0.00414 -0.00307
F21 -0.00476 0.00659 -0.00349
F22 0.00229 -0.00238 -0.00202
F23 0.00105 -0.00297 0.00270
F24 -0.00907 -0.01036 -0.00661
Ag1 -0.00228 0.00083 -0.00030
Ag2 -0.00318 -0.00222 0.00119
Pb1 0.00187 -0.00023 0.00549
Pb2 0.00522 -0.00399 -0.00236

F17 moved by -0.01500 0.00000 0.00002
B1 0.00220 0.00165 -0.00330
B2 -0.06456 -0.01277 0.01244
B3 0.00636 -0.00077 -0.00207
B4 -0.00612 -0.00011 0.00555
B5 0.00092 -0.00007 0.00157
B6 0.00077 0.00046 -0.00316
F1 0.00122 0.00098 -0.00232
F2 -0.00222 -0.00040 0.00083
F3 -0.00127 0.00269 0.01367
F4 -0.00120 -0.00073 0.00471
F5 -0.00393 -0.00126 -0.00334
F6 0.01877 0.00447 -0.01061
F7 -0.02834 -0.02166 0.05214
F8 -0.00568 0.00243 0.00148
F9 -0.00143 0.00025 -0.01345
F10 -0.00059 -0.00008 -0.00073
F11 0.00187 0.01970 -0.03515
F12 -0.01567 0.00234 0.00667
F13 0.01111 -0.02305 -0.00018
F14 -0.00517 -0.00280 0.00053
F15 0.00989 -0.01248 0.00912
F16 -0.00149 -0.00083 -0.00068
F17 0.09171 0.04647 -0.03812
F18 0.00449 0.00534 0.00675
F19 -0.00007 0.00188 0.00299
F20 0.00089 0.00176 -0.00002
F21 -0.00459 0.00582 -0.00435
F22 0.00192 -0.00103 0.00010
F23 0.00069 -0.00207 0.00214
F24 -0.00890 -0.00971 -0.00738
Ag1 0.00333 -0.00065 -0.00056
Ag2 0.00379 0.00203 -0.00092
Pb1 0.00101 -0.00048 0.00196
Pb2 -0.00971 -0.00731 0.00366

F17 moved by 0.01500 0.00000 -0.00002
B1 0.01182 0.00109 0.00229
B2 0.06728 0.01164 -0.01149
B3 -0.00859 0.00184 0.00034
B4 -0.00796 0.00289 -0.00457
B5 -0.00410 -0.00019 -0.00142
B6 0.00154 0.00067 0.00481
F1 0.00423 0.00107 -0.00240
F2 -0.00359 -0.00067 -0.00237
F3 0.00426 -0.00232 0.01737
F4 0.00224 -0.00114 -0.00143
F5 -0.00130 0.00062 0.00001
F6 0.01475 0.00195 -0.00778
F7 0.02301 0.02408 -0.04850
F8 0.00472 0.00205 0.00060
F9 -0.00149 0.00020 -0.01758
F10 0.00637 -0.00097 0.00227
F11 0.00367 -0.02029 0.03838
F12 -0.01779 0.00411 0.01174
F13 -0.01376 0.01811 -0.00475
F14 0.00193 0.00018 0.00086
F15 0.00658 -0.00591 0.00305
F16 0.00041 -0.00104 -0.00254
F17 -0.09177 -0.04105 0.03063
F18 0.00348 0.00457 -0.00034
F19 0.00052 0.00219 0.00434
F20 -0.00014 0.00271 -0.00204
F21 -0.00337 0.00406 -0.00199
F22 0.00126 -0.00158 -0.00149
F23 0.00167 -0.00228 0.00287
F24 -0.00754 -0.00864 -0.00474
Ag1 -0.00471 0.00055 0.00064
Ag2 -0.00236 -0.00212 0.00085
Pb1 0.00033 -0.00157 -0.00517
Pb2 0.00843 0.00518 -0.00044

F17 moved by 0.00735 0.00000 -0.01307
B1 0.01073 0.00395 0.00960
B2 0.05067 0.10391 -0.15964
B3 -0.00940 0.00101 0.00004
B4 -0.00164 0.00045 -0.00442
B5 -0.00177 -0.00034 -0.00065
B6 -0.00096 0.00037 0.00863
F1 0.00337 0.00104 -0.00203
F2 -0.00291 -0.00051 -0.00310
F3 0.00179 -0.00039 0.01893
F4 0.00404 -0.00123 -0.00464
F5 -0.00296 -0.00055 0.00075
F6 0.01208 0.00531 -0.00947
F7 0.05354 0.03650 -0.06401
F8 0.00405 0.00160 0.00162
F9 -0.00119 -0.00013 -0.02118
F10 0.00676 -0.00092 0.00270
F11 -0.02436 0.02324 -0.03158
F12 -0.02117 0.00134 0.00410
F13 -0.00683 0.02306 0.00835
F14 0.00345 0.00296 0.00208
F15 0.00677 -0.00569 0.00153
F16 0.00154 -0.00104 -0.00325
F17 -0.07580 -0.18685 0.25441
F18 0.00538 0.00415 -0.00600
F19 -0.00021 0.00255 0.00340
F20 0.00061 0.00386 -0.00330
F21 -0.00480 0.00579 -0.00289
F22 0.00209 -0.00240 -0.00271
F23 0.00088 -0.00257 0.00229
F24 -0.00910 -0.00999 -0.00612
Ag1 -0.00520 0.00095 0.00008
Ag2 -0.00403 -0.00370 0.00037
Pb1 0.00438 -0.00076 0.00733
Pb2 0.00022 -0.00498 -0.00125

F17 moved by -0.00735 0.00000 0.01307
B1 0.00322 -0.00127 -0.01061
B2 -0.04672 -0.09138 0.14925
B3 0.00718 0.00012 -0.00175
B4 -0.01244 0.00228 0.00549
B5 -0.00145 0.00008 0.00076
B6 0.00330 0.00075 -0.00697
F1 0.00209 0.00101 -0.00269
F2 -0.00291 -0.00056 0.00156
F3 0.00109 0.00086 0.01212
F4 -0.00300 -0.00064 0.00791
F5 -0.00222 -0.00004 -0.00405
F6 0.02147 0.00109 -0.00893
F7 -0.05690 -0.03303 0.06626
F8 -0.00487 0.00287 0.00043
F9 -0.00171 0.00059 -0.00985
F10 -0.00098 -0.00015 -0.00115
F11 0.02916 -0.02361 0.03504
F12 -0.01218 0.00514 0.01436
F13 0.00423 -0.02817 -0.01297
F14 -0.00670 -0.00564 -0.00070
F15 0.00970 -0.01269 0.01065
F16 -0.00262 -0.00084 0.00002
F17 0.07343 0.17747 -0.25012
F18 0.00249 0.00576 0.01273
F19 0.00067 0.00154 0.00394
F20 0.00013 0.00062 0.00123
F21 -0.00317 0.00411 -0.00346
F22 0.00108 -0.00020 0.00132
F23 0.00149 -0.00179 0.00272
F24 -0.00736 -0.00837 -0.00603
Ag1 0.00381 -0.00102 -0.00005
Ag2 0.00543 0.00355 -0.00048
Pb1 -0.00303 -0.00128 -0.01048
Pb2 -0.00170 0.00284 0.00449

F18 moved by 0.00000 -0.01500 0.00000
B1 -0.07168 -0.19359 -0.04562
B2 0.00106 0.00031 0.00206
B3 0.00245 -0.00047 -0.00276
B4 -0.01059 0.00140 0.00090
B5 0.00221 0.00137 0.00377
B6 0.00502 0.00450 -0.00240
F1 0.00154 0.00045 -0.00292
F2 -0.00655 -0.00677 0.00573
F3 0.00213 0.00023 0.01518
F4 -0.00226 -0.00463 0.00339
F5 -0.00548 0.00000 -0.00758
F6 0.02131 0.00136 -0.01014
F7 -0.00129 0.00098 0.00132
F8 -0.00178 0.00303 0.00054
F9 -0.01812 -0.01594 -0.05964
F10 0.00124 -0.00037 -0.00003
F11 0.00224 -0.00031 0.00008
F12 -0.06374 -0.00885 0.01024
F13 0.00076 -0.00521 -0.00391
F14 -0.00483 -0.00570 0.00133
F15 0.00644 -0.10594 0.01233
F16 -0.00010 -0.00055 0.00049
F17 0.00015 0.00362 -0.00434
F18 0.14757 0.32642 0.08247
F19 -0.00066 0.00037 0.00220
F20 -0.00056 -0.00018 -0.00065
F21 -0.00351 0.00368 -0.00282
F22 0.00019 -0.00015 -0.00041
F23 0.00067 -0.00106 0.00191
F24 -0.00802 -0.00824 -0.00576
Ag1 -0.00168 -0.00250 0.00101
Ag2 -0.00153 0.00200 0.00221
Pb1 0.00785 -0.00234 0.00086
Pb2 -0.00045 0.01309 0.00096

F18 moved by 0.00000 0.01500 0.00000
B1 0.09990 0.21647 0.05245
B2 0.00210 -0.00047 -0.00219
B3 -0.00472 0.00165 0.00090
B4 -0.00355 0.00134 0.00009
B5 -0.00528 -0.00164 -0.00355
B6 -0.00268 -0.00340 0.00401
F1 0.00387 0.00160 -0.00180
F2 0.00064 0.00562 -0.00708
F3 0.00081 0.00023 0.01587
F4 0.00318 0.00268 -0.00009
F5 0.00019 -0.00060 0.00411
F6 0.01230 0.00505 -0.00830
F7 -0.00413 0.00104 0.00338
F8 0.00100 0.00149 0.00156
F9 0.01539 0.01606 0.02888
F10 0.00455 -0.00071 0.00159
F11 0.00298 -0.00031 0.00321
F12 0.03042 0.01485 0.00818
F13 -0.00307 0.00076 -0.00114
F14 0.00156 0.00296 0.00009
F15 0.01017 0.09122 -0.00025
F16 -0.00092 -0.00137 -0.00367
F17 -0.00061 0.00048 -0.00292
F18 -0.15411 -0.33892 -0.08428
F19 0.00110 0.00368 0.00511
F20 0.00131 0.00463 -0.00142
F21 -0.00444 0.00620 -0.00351
F22 0.00298 -0.00243 -0.00099
F23 0.00167 -0.00325 0.00307
F24 -0.00842 -0.01010 -0.00637
Ag1 0.00029 0.00237 -0.00090
Ag2 0.00290 -0.00206 -0.00226
Pb1 -0.00647 0.00030 -0.00392
Pb2 -0.00090 -0.01543 0.00214

F18 moved by -0.01500 0.00000 0.00002
B1 -0.11220 -0.08526 -0.02926
B2 0.00188 0.00071 -0.00029
B3 0.00282 -0.00115 0.00438
B4 -0.00503 0.00185 -0.00136
B5 0.00022 -0.00046 0.00388
B6 0.00528 0.00334 -0.00332
F1 0.00268 0.00094 -0.00323
F2 -0.00401 -0.00491 0.00398
F3 0.00129 0.00020 0.01669
F4 -0.00192 -0.00399 0.00257
F5 -0.00429 -0.00015 -0.00463
F6 0.01596 0.00462 -0.00713
F7 -0.00263 0.00106 0.00255
F8 -0.00178 0.00207 -0.00089
F9 0.00233 -0.01729 -0.04192
F10 0.00069 -0.00017 -0.00102
F11 0.00243 -0.00042 0.00062
F12 -0.08403 -0.04373 0.01027
F13 -0.00023 -0.00356 -0.00282
F14 -0.00239 -0.00164 -0.00004
F15 0.02305 -0.00770 0.00746
F16 -0.00791 0.00187 -0.00344
F17 0.00027 0.00238 -0.00170
F18 0.17829 0.15146 0.04451
F19 -0.00039 0.00127 0.00239
F20 -0.00113 0.00041 -0.00037
F21 -0.00522 0.00450 -0.00283
F22 -0.00041 -0.00002 -0.00019
F23 0.00045 -0.00115 0.00119
F24 -0.00920 -0.00901 -0.00581
Ag1 -0.00178 -0.00095 0.00071
Ag2 -0.00069 0.00085 0.00021
Pb1 0.01320 -0.00212 0.00096
Pb2 -0.00562 0.00619 0.00791

F18 moved by 0.01500 0.00000 -0.00002
B1 0.12803 0.09510 0.03075
B2 0.00129 -0.00095 0.00010
B3 -0.00512 0.00224 -0.00596
B4 -0.00898 0.00089 0.00234
B5 -0.00337 0.00019 -0.00375
B6 -0.00300 -0.00216 0.00495
F1 0.00276 0.00111 -0.00148
F2 -0.00175 0.00377 -0.00545
F3 0.00163 0.00026 0.01436
F4 0.00290 0.00199 0.00069
F5 -0.00093 -0.00046 0.00135
F6 0.01753 0.00178 -0.01127
F7 -0.00282 0.00098 0.00218
F8 0.00101 0.00241 0.00292
F9 -0.00565 0.01769 0.01071
F10 0.00510 -0.00089 0.00253
F11 0.00280 -0.00019 0.00270
F12 0.05275 0.05203 0.00793
F13 -0.00213 -0.00080 -0.00218
F14 -0.00077 -0.00094 0.00143
F15 -0.00665 -0.01153 0.00468
F16 0.00662 -0.00362 0.00008
F17 -0.00074 0.00169 -0.00561
F18 -0.17336 -0.14968 -0.04033
F19 0.00083 0.00283 0.00496
F20 0.00189 0.00406 -0.00169
F21 -0.00276 0.00542 -0.00353
F22 0.00359 -0.00261 -0.00120
F23 0.00189 -0.00320 0.00382
F24 -0.00727 -0.00936 -0.00633
Ag1 0.00037 0.00084 -0.00061
Ag2 0.00205 -0.00093 -0.00025
Pb1 -0.01185 0.00008 -0.00413
Pb2 0.00411 -0.00803 -0.00471

F18 moved by 0.00735 0.00000 -0.01307
B1 0.04345 0.00966 -0.05675
B2 -0.00122 -0.00274 0.00639
B3 0.00302 0.00094 -0.00249
B4 -0.00998 0.00115 0.00257
B5 0.00191 -0.00044 0.00102
B6 -0.00398 -0.00106 -0.00178
F1 0.00095 0.00081 -0.00243
F2 0.00213 0.00588 -0.00443
F3 0.00222 0.00024 0.01377
F4 0.00077 0.00005 0.00384
F5 -0.00418 -0.00011 -0.00430
F6 0.01948 0.00201 -0.01017
F7 0.00044 0.00105 -0.00011
F8 -0.00193 0.00251 0.00066
F9 -0.02699 -0.03207 -0.04844
F10 0.00158 -0.00056 -0.00013
F11 0.00233 -0.00002 0.00051
F12 0.02215 0.03002 0.02149
F13 0.00009 -0.00272 -0.00413
F14 -0.00432 -0.00374 0.00077
F15 0.00219 -0.01130 0.02052
F16 0.00047 -0.00158 0.00010
F17 0.00267 0.00387 -0.01243
F18 -0.04492 0.00474 0.08161
F19 -0.00051 0.00215 0.00400
F20 0.00204 0.00337 -0.00071
F21 -0.00308 0.00487 -0.00334
F22 0.00316 -0.00206 -0.00053
F23 0.00000 -0.00163 0.00245
F24 -0.00755 -0.00903 -0.00615
Ag1 -0.00052 -0.00151 0.00458
Ag2 -0.00092 0.00068 0.00298
Pb1 -0.00381 -0.00049 -0.00382
Pb2 0.00286 -0.00295 -0.00512

F18 moved by -0.00735 0.00000 0.01307
B1 -0.03068 -0.00853 0.05546
B2 0.00438 0.00240 -0.00649
B3 -0.00528 0.00017 0.00078
B4 -0.00409 0.00161 -0.00162
B5 -0.00506 0.00017 -0.00085
B6 0.00629 0.00221 0.00348
F1 0.00450 0.00123 -0.00229
F2 -0.00805 -0.00719 0.00303
F3 0.00071 0.00022 0.01730
F4 0.00026 -0.00196 -0.00058
F5 -0.00106 -0.00050 0.00097
F6 0.01404 0.00438 -0.00822
F7 -0.00586 0.00100 0.00480
F8 0.00116 0.00197 0.00140
F9 0.02469 0.03299 0.01758
F10 0.00422 -0.00051 0.00167
F11 0.00287 -0.00058 0.00276
F12 -0.05537 -0.02335 -0.00271
F13 -0.00243 -0.00163 -0.00088
F14 0.00111 0.00110 0.00064
F15 0.01427 -0.00785 -0.00832
F16 -0.00152 -0.00029 -0.00334
F17 -0.00299 0.00026 0.00474
F18 0.05335 0.00729 -0.07531
F19 0.00095 0.00193 0.00333
F20 -0.00130 0.00109 -0.00137
F21 -0.00489 0.00502 -0.00300
F22 0.00001 -0.00054 -0.00087
F23 0.00235 -0.00270 0.00255
F24 -0.00891 -0.00933 -0.00598
Ag1 -0.00089 0.00140 -0.00452
Ag2 0.00229 -0.00077 -0.00303
Pb1 0.00526 -0.00156 0.00076
Pb2 -0.00432 0.00084 0.00812

Ag1 moved by 0.00000 -0.01500 0.00000
B1 0.00738 0.00177 0.01317
B2 0.00689 -0.00179 -0.00335
B3 -0.01559 0.00178 -0.00994
B4 -0.00660 0.00117 0.01075
B5 0.01557 0.00169 -0.00939
B6 -0.00569 -0.00096 -0.00298
F1 0.01840 -0.01930 0.00012
F2 -0.00639 -0.00351 -0.00930
F3 -0.00698 -0.00467 0.02223
F4 0.00098 -0.00076 0.00336
F5 -0.00609 -0.00081 -0.00267
F6 0.01809 0.00323 -0.01069
F7 0.00477 -0.00047 0.00431
F8 0.00236 -0.00172 0.00125
F9 -0.00808 -0.01121 -0.00411
F10 0.00137 -0.01437 -0.01380
F11 0.00130 -0.00007 0.00129
F12 -0.01468 0.00312 0.00720
F13 -0.00154 -0.00048 -0.00180
F14 0.00137 0.00089 0.00076
F15 0.00716 -0.00676 0.00367
F16 0.00029 -0.00130 0.00138
F17 -0.00082 0.00115 -0.00287
F18 0.00309 0.00253 0.00101
F19 -0.00186 0.00424 0.00667
F20 0.00152 0.00412 -0.00092
F21 -0.00487 0.00697 -0.00450
F22 0.00288 -0.00239 -0.00046
F23 -0.00018 -0.00661 0.00490
F24 -0.00898 -0.01123 -0.00751
Ag1 -0.00573 0.07581 0.00229
Ag2 0.00068 -0.01804 -0.00020
Pb1 0.00082 -0.00105 -0.00265
Pb2 -0.00083 -0.00096 0.00277

Ag1 moved by 0.00000 0.01500 0.00000
B1 0.00670 0.00096 -0.01421
B2 -0.00370 0.00149 0.00318
B3 0.01341 -0.00077 0.00831
B4 -0.00748 0.00162 -0.00980
B5 -0.01855 -0.00184 0.00942
B6 0.00800 0.00211 0.00468
F1 -0.01164 0.02015 -0.00489
F2 0.00026 0.00236 0.00735
F3 0.00952 0.00496 0.00934
F4 0.00008 -0.00113 -0.00013
F5 0.00084 0.00018 -0.00063
F6 0.01538 0.00321 -0.00770
F7 -0.01059 0.00255 0.00042
F8 -0.00311 0.00626 0.00087
F9 0.00546 0.01221 -0.02793
F10 0.00480 0.01405 0.01642
F11 0.00391 -0.00053 0.00201
F12 -0.01880 0.00332 0.01120
F13 -0.00080 -0.00385 -0.00320
F14 -0.00457 -0.00348 0.00063
F15 0.00929 -0.01160 0.00848
F16 -0.00136 -0.00056 -0.00463
F17 0.00037 0.00294 -0.00446
F18 0.00488 0.00739 0.00535
F19 0.00228 -0.00017 0.00068
F20 -0.00076 0.00035 -0.00115
F21 -0.00309 0.00291 -0.00184
F22 0.00030 -0.00022 -0.00095
F23 0.00256 0.00217 0.00012
F24 -0.00748 -0.00713 -0.00462
Ag1 0.00341 -0.07576 -0.00233
Ag2 0.00046 0.01795 0.00011
Pb1 0.00053 -0.00102 -0.00045
Pb2 -0.00051 -0.00106 0.00034

Ag1 moved by -0.01500 0.00000 0.00002
B1 0.00908 0.00191 0.00576
B2 -0.01746 0.00392 0.00752
B3 -0.00169 -0.00828 -0.01093
B4 -0.00593 0.00044 0.01487
B5 -0.02101 0.01020 0.00583
B6 -0.00825 -0.00186 -0.00725
F1 -0.00589 0.01373 -0.00384
F2 -0.00411 -0.00312 -0.00595
F3 -0.00570 -0.00487 0.01752
F4 0.00100 -0.00084 0.00555
F5 0.00292 -0.00111 0.00101
F6 0.01923 0.00329 -0.01186
F7 -0.01089 0.00333 -0.00258
F8 -0.00069 0.00443 0.00357
F9 -0.00314 -0.00326 -0.01411
F10 0.00093 -0.00254 -0.00218
F11 0.00905 -0.00060 0.00360
F12 -0.01615 0.00328 0.00782
F13 0.00209 -0.00489 -0.00505
F14 0.00006 0.00074 0.00185
F15 0.00745 -0.00839 0.00522
F16 -0.00107 -0.00019 0.00181
F17 0.00382 0.00366 -0.00660
F18 0.00290 0.00395 0.00275
F19 0.00330 -0.00183 -0.00002
F20 0.00309 0.00386 0.00028
F21 -0.00536 0.00716 -0.00578
F22 0.00494 -0.00219 0.00064
F23 0.00355 -0.00290 0.00133
F24 -0.00949 -0.01081 -0.00877
Ag1 0.04559 -0.00414 0.00002
Ag2 0.00999 -0.00014 -0.00039
Pb1 -0.00497 -0.00139 -0.00031
Pb2 -0.00719 -0.00056 -0.00132

Ag1 moved by 0.01500 0.00000 -0.00002
B1 0.00498 0.00084 -0.00654
B2 0.02045 -0.00409 -0.00756
B3 -0.00081 0.00954 0.00924
B4 -0.00811 0.00231 -0.01396
B5 0.01796 -0.01076 -0.00574
B6 0.01064 0.00294 0.00892
F1 0.01181 -0.01246 -0.00096
F2 -0.00190 0.00179 0.00403
F3 0.00848 0.00499 0.01396
F4 0.00005 -0.00103 -0.00231
F5 -0.00814 0.00053 -0.00432
F6 0.01422 0.00315 -0.00652
F7 0.00446 -0.00074 0.00724
F8 0.00017 0.00002 -0.00134
F9 0.00013 0.00373 -0.01700
F10 0.00490 0.00144 0.00375
F11 -0.00380 -0.00003 -0.00028
F12 -0.01728 0.00315 0.01055
F13 -0.00443 0.00049 0.00000
F14 -0.00321 -0.00335 -0.00045
F15 0.00898 -0.00993 0.00687
F16 0.00002 -0.00170 -0.00503
F17 -0.00422 0.00044 -0.00078
F18 0.00505 0.00593 0.00355
F19 -0.00284 0.00595 0.00737
F20 -0.00235 0.00061 -0.00234
F21 -0.00261 0.00273 -0.00054
F22 -0.00176 -0.00040 -0.00202
F23 -0.00093 -0.00148 0.00351
F24 -0.00697 -0.00754 -0.00333
Ag1 -0.04664 0.00501 0.00009
Ag2 -0.00846 0.00008 0.00033
Pb1 0.00631 -0.00063 -0.00288
Pb2 0.00584 -0.00151 0.00450

Ag1 moved by 0.00735 0.00000 -0.01307
B1 0.00806 0.00462 -0.02016
B2 0.01110 -0.00231 -0.00132
B3 -0.01478 -0.00052 -0.00727
B4 -0.00312 0.00515 -0.01944
B5 0.01099 -0.01136 0.00267
B6 -0.00547 -0.00045 -0.00252
F1 0.00847 -0.00518 -0.00282
F2 -0.00342 -0.00304 -0.00438
F3 0.01071 0.00685 0.01142
F4 0.00139 -0.00082 0.00373
F5 -0.00624 0.00055 -0.00461
F6 0.01198 0.00301 -0.00495
F7 0.00096 0.00049 0.00358
F8 0.00257 0.00051 0.00061
F9 0.00406 0.01236 -0.02300
F10 0.00400 -0.00998 -0.00622
F11 -0.00078 -0.00023 0.00007
F12 -0.02075 0.00297 0.01293
F13 -0.00321 -0.00142 -0.00185
F14 0.00150 0.00060 0.00066
F15 0.00981 -0.01241 0.01051
F16 0.00035 -0.00096 0.00186
F17 -0.00271 0.00153 -0.00246
F18 0.00510 0.00627 0.00826
F19 -0.00205 0.00501 0.00545
F20 0.00155 0.00351 -0.00115
F21 -0.00312 0.00194 0.00121
F22 0.00257 -0.00191 -0.00054
F23 -0.00111 0.00040 0.00093
F24 -0.00833 -0.00785 -0.00032
Ag1 -0.02325 0.00402 0.03853
Ag2 -0.00410 0.00014 0.01029
Pb1 0.00607 -0.00089 -0.00783
Pb2 0.00122 -0.00059 -0.00184

Ag1 moved by -0.00735 0.00000 0.01307
B1 0.00598 -0.00176 0.01906
B2 -0.00787 0.00206 0.00108
B3 0.01246 0.00161 0.00544
B4 -0.01098 -0.00251 0.02060
B5 -0.01418 0.01088 -0.00233
B6 0.00789 0.00159 0.00429
F1 -0.00289 0.00712 -0.00185
F2 -0.00258 0.00185 0.00279
F3 -0.00835 -0.00710 0.02027
F4 -0.00034 -0.00106 -0.00052
F5 0.00103 -0.00114 0.00129
F6 0.02153 0.00344 -0.01346
F7 -0.00666 0.00171 0.00108
F8 -0.00329 0.00400 0.00151
F9 -0.00683 -0.01108 -0.00872
F10 0.00207 0.00932 0.00797
F11 0.00598 -0.00038 0.00323
F12 -0.01272 0.00346 0.00548
F13 0.00085 -0.00292 -0.00313
F14 -0.00465 -0.00319 0.00075
F15 0.00666 -0.00598 0.00165
F16 -0.00142 -0.00092 -0.00505
F17 0.00228 0.00253 -0.00485
F18 0.00289 0.00364 -0.00187
F19 0.00251 -0.00092 0.00185
F20 -0.00082 0.00095 -0.00093
F21 -0.00487 0.00801 -0.00759
F22 0.00057 -0.00068 -0.00088
F23 0.00375 -0.00472 0.00387
F24 -0.00814 -0.01052 -0.01187
Ag1 0.02193 -0.00445 -0.03843
Ag2 0.00554 -0.00025 -0.01040
Pb1 -0.00464 -0.00112 0.00476
Pb2 -0.00265 -0.00146 0.00491

Pb1 moved by 0.00000 -0.01500 0.00000
B1 0.00886 0.00556 -0.00010
B2 0.00016 0.00404 -0.00001
B3 -0.00070 0.00480 -0.00309
B4 -0.01011 -0.05452 -0.00218
B5 0.00387 -0.05080 -0.01507
B6 0.01293 -0.05218 -0.00070
F1 -0.00005 0.00731 0.00046
F2 -0.00539 0.00613 -0.00142
F3 0.00180 0.00738 0.01697
F4 -0.00109 0.00582 0.00311
F5 -0.00132 0.00618 0.00143
F6 0.01799 0.01020 -0.00939
F7 -0.00265 -0.00092 0.00170
F8 -0.00067 0.00140 0.00084
F9 -0.00205 -0.00159 -0.01539
F10 0.00328 -0.00239 0.00104
F11 0.00366 -0.00333 0.00304
F12 -0.01693 0.00012 0.00923
F13 -0.00151 -0.00327 -0.00272
F14 -0.00223 -0.00243 0.00173
F15 0.00854 -0.00981 0.00565
F16 -0.00144 -0.00393 0.00014
F17 0.00034 0.00122 -0.00303
F18 0.00285 0.00358 0.00318
F19 0.00614 0.00521 0.01186
F20 0.00201 0.01523 -0.00569
F21 -0.01110 0.01946 -0.00519
F22 -0.00393 0.00554 0.00724
F23 0.00002 0.01297 -0.00230
F24 -0.00044 -0.00124 -0.01009
Ag1 -0.00108 -0.00003 -0.00005
Ag2 0.00022 -0.00003 -0.00079
Pb1 -0.00973 0.06737 0.00871
Pb2 -0.00025 -0.00306 0.00089

Pb1 moved by 0.00000 0.01500 0.00000
B1 0.00559 -0.00282 -0.00107
B2 0.00264 -0.00431 -0.00034
B3 -0.00159 -0.00366 0.00180
B4 -0.00419 0.05728 0.00278
B5 -0.00725 0.05073 0.01565
B6 -0.01015 0.05311 0.00238
F1 0.00558 -0.00527 -0.00525
F2 -0.00052 -0.00718 -0.00017
F3 0.00114 -0.00692 0.01419
F4 0.00204 -0.00768 0.00023
F5 -0.00392 -0.00680 -0.00487
F6 0.01562 -0.00377 -0.00896
F7 -0.00269 0.00295 0.00301
F8 -0.00008 0.00299 0.00117
F9 -0.00093 0.00206 -0.01558
F10 0.00247 0.00133 0.00042
F11 0.00176 0.00272 0.00044
F12 -0.01681 0.00632 0.00925
F13 -0.00079 -0.00099 -0.00225
F14 -0.00092 -0.00010 -0.00039
F15 0.00784 -0.00846 0.00648
F16 0.00042 0.00204 -0.00364
F17 -0.00075 0.00279 -0.00424
F18 0.00505 0.00623 0.00318
F19 -0.00639 -0.00005 -0.00414
F20 -0.00088 -0.01024 0.00378
F21 0.00312 -0.00906 -0.00154
F22 0.00760 -0.00902 -0.00831
F23 0.00216 -0.01768 0.00744
F24 -0.01604 -0.01792 -0.00279
Ag1 -0.00031 -0.00001 0.00012
Ag2 0.00117 -0.00013 0.00074
Pb1 0.01110 -0.06950 -0.01175
Pb2 -0.00110 0.00101 0.00222

Pb1 moved by -0.01500 0.00000 0.00002
B1 -0.04786 0.00172 0.00694
B2 0.00265 -0.00020 -0.01622
B3 -0.00591 0.00068 0.04094
B4 0.00047 0.00197 -0.00812
B5 0.00395 -0.00156 0.02867
B6 -0.02460 -0.00534 0.00970
F1 0.00886 0.00247 -0.00967
F2 0.00975 0.00161 0.00339
F3 0.00085 0.00027 0.01925
F4 0.00713 -0.00030 -0.00690
F5 -0.01065 -0.00039 -0.00987
F6 0.01583 0.00328 -0.00457
F7 -0.00192 0.00160 0.00796
F8 0.00244 -0.00375 -0.00650
F9 0.00912 -0.00005 -0.02299
F10 -0.00266 -0.00002 -0.00769
F11 -0.00012 -0.00024 0.00229
F12 -0.02229 0.00364 -0.00859
F13 -0.00100 -0.00085 0.00125
F14 0.00351 0.00393 -0.00586
F15 0.02045 -0.01656 0.00801
F16 -0.01763 -0.00064 -0.00871
F17 0.00014 0.00082 0.00083
F18 0.01654 0.01215 0.00504
F19 -0.00893 0.00839 -0.00023
F20 -0.00179 0.00309 -0.00499
F21 -0.00891 0.00472 -0.00179
F22 -0.00040 0.00299 -0.00531
F23 -0.00412 0.00063 -0.00292
F24 -0.01316 -0.01119 -0.00653
Ag1 -0.00633 0.00008 0.00305
Ag2 -0.00583 0.00013 -0.00144
Pb1 0.09489 -0.01162 0.00028
Pb2 -0.01242 -0.00144 0.00131

Pb1 moved by 0.01500 0.00000 -0.00002
B1 0.06131 0.00105 -0.00789
B2 0.00003 -0.00003 0.01582
B3 0.00365 0.00045 -0.04302
B4 -0.01414 0.00085 0.00920
B5 -0.00702 0.00125 -0.02860
B6 0.02677 0.00658 -0.00791
F1 -0.00348 -0.00044 0.00500
F2 -0.01548 -0.00267 -0.00494
F3 0.00203 0.00019 0.01168
F4 -0.00604 -0.00159 0.01013
F5 0.00541 -0.00021 0.00661
F6 0.01749 0.00315 -0.01379
F7 -0.00340 0.00043 -0.00331
F8 -0.00321 0.00826 0.00863
F9 -0.01192 0.00051 -0.00819
F10 0.00853 -0.00106 0.00927
F11 0.00558 -0.00037 0.00129
F12 -0.01304 0.00285 0.02597
F13 -0.00128 -0.00344 -0.00618
F14 -0.00672 -0.00655 0.00732
F15 -0.00393 -0.00189 0.00418
F16 0.01776 -0.00126 0.00451
F17 -0.00054 0.00319 -0.00804
F18 -0.00851 -0.00217 0.00135
F19 0.00922 -0.00381 0.00777
F20 0.00305 0.00189 0.00312
F21 0.00084 0.00518 -0.00457
F22 0.00389 -0.00615 0.00400
F23 0.00621 -0.00520 0.00811
F24 -0.00337 -0.00719 -0.00562
Ag1 0.00494 -0.00021 -0.00292
Ag2 0.00720 -0.00020 0.00144
Pb1 -0.09290 0.00922 -0.00206
Pb2 0.01109 -0.00059 0.00164

Pb1 moved by 0.00735 0.00000 -0.01307
B1 0.02066 0.00168 0.00966
B2 -0.03219 0.00058 -0.02738
B3 0.01876 0.00066 -0.05194
B4 -0.03678 -0.00253 -0.01146
B5 0.00394 0.00190 -0.02684
B6 0.00371 0.00081 0.01318
F1 -0.00694 -0.00078 0.00642
F2 -0.00541 -0.00081 -0.00329
F3 0.00491 0.00055 0.02638
F4 -0.00280 -0.00108 -0.00218
F5 0.00123 -0.00030 0.00843
F6 0.02891 0.00376 -0.01191
F7 0.00746 0.00006 0.00221
F8 -0.00627 0.00961 0.01089
F9 -0.00697 0.00014 -0.01819
F10 0.00437 -0.00056 0.01349
F11 0.01810 -0.00075 -0.00839
F12 -0.01570 0.00296 0.00611
F13 0.00413 0.00375 0.00404
F14 -0.01071 -0.00795 0.01037
F15 0.00469 -0.00793 0.00422
F16 0.01644 -0.00144 0.00219
F17 0.00271 -0.00354 0.00478
F18 0.00000 0.00349 0.00122
F19 0.00632 -0.00414 0.00388
F20 0.00317 0.00417 -0.00576
F21 0.00387 0.00577 -0.00754
F22 0.00350 -0.00125 -0.00585
F23 0.00246 -0.00502 0.00473
F24 -0.00007 -0.01228 -0.01380
Ag1 0.00315 -0.00110 -0.00713
Ag2 0.00132 -0.00117 -0.00415
Pb1 -0.04495 0.01296 0.08250
Pb2 0.00499 -0.00023 -0.00892

Pb1 moved by -0.00735 0.00000 0.01307
B1 -0.00611 0.00108 -0.01094
B2 0.03569 -0.00086 0.02748
B3 -0.02076 0.00045 0.04968
B4 0.02270 0.00526 0.01250
B5 -0.00711 -0.00225 0.02683
B6 -0.00172 0.00029 -0.01119
F1 0.01235 0.00282 -0.01107
F2 -0.00027 -0.00024 0.00177
F3 -0.00199 -0.00009 0.00460
F4 0.00390 -0.00080 0.00527
F5 -0.00645 -0.00030 -0.01170
F6 0.00455 0.00268 -0.00652
F7 -0.01297 0.00200 0.00253
F8 0.00546 -0.00504 -0.00877
F9 0.00405 0.00031 -0.01273
F10 0.00147 -0.00052 -0.01178
F11 -0.01272 0.00014 0.01322
F12 -0.01814 0.00348 0.01236
F13 -0.00652 -0.00813 -0.00909
F14 0.00745 0.00526 -0.00894
F15 0.01164 -0.01037 0.00790
F16 -0.01576 -0.00047 -0.00658
F17 -0.00319 0.00764 -0.01217
F18 0.00785 0.00635 0.00512
F19 -0.00615 0.00888 0.00369
F20 -0.00234 0.00034 0.00365
F21 -0.01189 0.00452 0.00088
F22 -0.00022 -0.00137 0.00435
F23 -0.00041 0.00038 0.00054
F24 -0.01646 -0.00662 0.00125
Ag1 -0.00459 0.00096 0.00714
Ag2 0.00001 0.00110 0.00404
Pb1 0.04486 -0.01508 -0.08544
Pb2 -0.00622 -0.00181 0.01213
```

### The stretched cell

Its vectors, as rows in Å, are:

```
 0.0000  -6.1352   0.0000
-8.9111   0.0000   0.0056
 4.4307   0.0000  -7.9247
```

It returned this stress in GPa, positive in tension:

```
 0.3774   0.0000  -0.0022
 0.0000   0.3653   0.0000
-0.0022   0.0000   0.3854
```

So its pressure is -0.3791 GPa from the relaxed cell's 0.0030, at a volume +1.20% from it. The largest force left on an atom is 18.9 meV/Å. Its displaced cells returned these forces in eV/Å, with the shifts in Å:

```
at rest
B1 0.00698 0.00148 0.00055
B2 0.00191 -0.00023 0.00008
B3 -0.00113 0.00051 -0.00069
B4 -0.00698 0.00148 -0.00055
B5 -0.00191 -0.00023 -0.00008
B6 0.00113 0.00051 0.00069
F1 0.00303 0.00103 -0.00215
F2 -0.00286 -0.00044 -0.00075
F3 0.00031 -0.00012 0.01549
F4 0.00052 -0.00096 0.00171
F5 -0.00240 -0.00020 -0.00199
F6 0.01708 0.00329 -0.00739
F7 -0.00303 0.00103 0.00215
F8 -0.00047 0.00224 0.00099
F9 -0.00031 -0.00012 -0.01549
F10 0.00286 -0.00044 0.00075
F11 0.00240 -0.00020 0.00199
F12 -0.01708 0.00329 0.00739
F13 -0.00108 -0.00210 -0.00231
F14 -0.00138 -0.00141 0.00056
F15 0.00784 -0.00900 0.00663
F16 -0.00052 -0.00096 -0.00171
F17 -0.00005 0.00206 -0.00373
F18 0.00362 0.00492 0.00321
F19 0.00005 0.00206 0.00373
F20 0.00047 0.00224 -0.00099
F21 -0.00362 0.00492 -0.00321
F22 0.00138 -0.00141 -0.00056
F23 0.00108 -0.00210 0.00231
F24 -0.00784 -0.00900 -0.00663
Ag1 -0.00062 -0.00004 0.00008
Ag2 0.00062 -0.00004 -0.00008
Pb1 0.00068 -0.00102 -0.00167
Pb2 -0.00068 -0.00102 0.00167

B1 moved by 0.00000 -0.01500 0.00000
B1 0.02771 0.55682 0.01170
B2 0.00241 0.00555 -0.00082
B3 -0.00071 0.00638 -0.00262
B4 -0.00714 -0.00024 -0.00063
B5 -0.00175 -0.00856 -0.00048
B6 0.00031 -0.00939 -0.00061
F1 0.00315 0.00240 -0.00201
F2 -0.00194 0.00518 -0.00170
F3 0.00040 0.00036 0.01549
F4 0.00003 0.00463 0.00227
F5 -0.00259 0.00049 -0.00225
F6 0.01742 0.00777 -0.00731
F7 -0.00370 0.00004 0.00250
F8 -0.00044 0.00293 0.00210
F9 -0.00099 -0.06620 -0.02542
F10 0.00270 -0.00077 0.00129
F11 0.00255 -0.00108 0.00228
F12 -0.01687 -0.05978 0.00729
F13 -0.00142 -0.00270 -0.00376
F14 -0.00284 -0.00155 -0.00149
F15 0.08044 -0.18380 0.04874
F16 -0.00009 -0.00370 -0.00080
F17 0.00023 0.00207 -0.00057
F18 -0.08956 -0.20828 -0.04162
F19 0.00145 0.00428 0.00543
F20 -0.00011 0.00413 -0.00066
F21 -0.00404 0.00495 -0.00319
F22 0.00159 -0.00004 -0.00040
F23 -0.00035 0.00093 -0.00003
F24 -0.00738 -0.00883 -0.00652
Ag1 -0.00005 0.00080 0.00358
Ag2 0.00149 -0.00042 -0.00328
Pb1 0.00115 0.00275 -0.00109
Pb2 -0.00105 -0.05713 0.00458

B1 moved by 0.00000 0.01500 0.00000
B1 0.01576 -0.55151 0.00840
B2 0.00143 -0.00601 0.00098
B3 -0.00158 -0.00535 0.00120
B4 -0.00662 0.00320 -0.00053
B5 -0.00203 0.00808 0.00042
B6 0.00180 0.01040 0.00195
F1 0.00293 -0.00033 -0.00232
F2 -0.00369 -0.00604 0.00014
F3 0.00020 -0.00060 0.01553
F4 0.00098 -0.00655 0.00119
F5 -0.00223 -0.00090 -0.00177
F6 0.01664 -0.00118 -0.00736
F7 -0.00239 0.00201 0.00181
F8 -0.00051 0.00154 -0.00013
F9 0.00000 0.06568 -0.00821
F10 0.00303 -0.00011 0.00025
F11 0.00224 0.00067 0.00171
F12 -0.02040 0.06644 0.00839
F13 -0.00073 -0.00150 -0.00086
F14 0.00008 -0.00129 0.00261
F15 -0.07690 0.18412 -0.04452
F16 -0.00092 0.00179 -0.00262
F17 -0.00031 0.00205 -0.00689
F18 0.08328 0.19765 0.03995
F19 -0.00140 -0.00014 0.00201
F20 0.00110 0.00039 -0.00132
F21 -0.00324 0.00493 -0.00323
F22 0.00121 -0.00282 -0.00072
F23 0.00248 -0.00514 0.00461
F24 -0.00834 -0.00922 -0.00674
Ag1 -0.00118 -0.00080 -0.00340
Ag2 -0.00022 0.00025 0.00311
Pb1 0.00000 -0.00480 -0.00233
Pb2 -0.00046 0.05509 -0.00129

B1 moved by -0.01500 0.00000 0.00001
B1 0.54493 0.00811 0.01326
B2 -0.00051 0.00079 -0.00140
B3 -0.01332 0.00000 -0.00574
B4 -0.00471 0.00174 0.00790
B5 -0.00321 0.00057 -0.01593
B6 -0.01427 0.00070 0.00925
F1 0.00016 0.00040 0.00141
F2 0.00103 0.00102 -0.00475
F3 0.00022 -0.00022 0.01023
F4 0.00494 -0.00105 -0.00121
F5 0.00235 -0.00025 0.00839
F6 0.00937 0.00315 -0.00964
F7 -0.00199 0.00072 0.00149
F8 0.00317 0.00094 0.00311
F9 -0.06567 -0.00010 -0.01694
F10 0.00793 -0.00095 0.00249
F11 0.00451 -0.00027 0.00795
F12 -0.22915 0.00596 0.07689
F13 -0.00339 0.00013 -0.00208
F14 0.00318 0.00087 0.00296
F15 -0.10243 0.06473 -0.02171
F16 0.00916 -0.00104 -0.00495
F17 -0.00456 -0.00278 -0.00194
F18 -0.11342 -0.07999 -0.02261
F19 0.00087 0.00705 0.01047
F20 0.00766 0.00695 -0.00207
F21 -0.00168 0.00846 -0.00566
F22 0.00874 -0.00747 -0.00151
F23 0.00105 -0.00674 0.00826
F24 -0.00568 -0.01280 -0.00918
Ag1 0.00125 -0.00030 0.00281
Ag2 0.00126 -0.00020 0.00478
Pb1 -0.05362 -0.00005 -0.01699
Pb2 0.00584 0.00190 -0.02734

B1 moved by 0.01500 0.00000 -0.00001
B1 -0.55938 -0.00377 0.00709
B2 0.00435 -0.00126 0.00159
B3 0.01106 0.00102 0.00412
B4 -0.00926 0.00122 -0.00909
B5 -0.00066 -0.00104 0.01592
B6 0.01662 0.00035 -0.00789
F1 0.00596 0.00167 -0.00574
F2 -0.00680 -0.00191 0.00322
F3 0.00040 -0.00001 0.02080
F4 -0.00396 -0.00087 0.00467
F5 -0.00717 -0.00016 -0.01246
F6 0.02484 0.00344 -0.00511
F7 -0.00410 0.00133 0.00281
F8 -0.00414 0.00358 -0.00110
F9 0.06521 -0.00032 -0.01675
F10 -0.00219 0.00007 -0.00090
F11 0.00026 -0.00014 -0.00400
F12 0.22552 0.00006 -0.07390
F13 0.00125 -0.00435 -0.00254
F14 -0.00598 -0.00375 -0.00181
F15 0.11688 -0.07749 0.03248
F16 -0.01015 -0.00087 0.00168
F17 0.00451 0.00694 -0.00553
F18 0.11925 0.08394 0.02677
F19 -0.00077 -0.00299 -0.00308
F20 -0.00673 -0.00252 0.00008
F21 -0.00557 0.00137 -0.00074
F22 -0.00601 0.00466 0.00039
F23 0.00113 0.00259 -0.00370
F24 -0.01000 -0.00519 -0.00406
Ag1 -0.00245 0.00029 -0.00273
Ag2 0.00006 0.00008 -0.00500
Pb1 0.05521 -0.00201 0.01366
Pb2 -0.00717 -0.00396 0.03088

B1 moved by 0.00732 0.00000 -0.01309
B1 -0.27114 -0.00073 0.41888
B2 0.01277 0.00050 -0.01777
B3 -0.00926 -0.00025 -0.00839
B4 -0.00067 0.00139 -0.01358
B5 -0.01391 0.00063 0.00554
B6 0.01313 0.00051 0.00799
F1 0.01111 0.00243 -0.00364
F2 -0.01085 -0.00101 -0.00711
F3 -0.00203 -0.00027 0.02511
F4 0.00080 -0.00131 -0.00198
F5 0.00068 -0.00036 -0.00077
F6 0.01564 0.00320 -0.00423
F7 -0.01439 0.00127 0.00871
F8 0.00230 0.00190 0.00329
F9 0.02260 -0.00945 -0.18203
F10 0.00748 -0.00003 0.00803
F11 0.00156 -0.00032 0.00079
F12 0.14794 0.00121 -0.11180
F13 -0.00305 -0.00231 0.00356
F14 0.00174 -0.00048 0.00212
F15 0.03345 0.00182 -0.05392
F16 -0.00213 -0.00086 0.00299
F17 -0.00054 0.00221 0.00439
F18 0.03540 0.00295 -0.05575
F19 0.00381 -0.00141 -0.00185
F20 -0.00554 -0.00076 -0.00300
F21 -0.00616 0.00295 -0.00089
F22 -0.00373 0.00286 -0.00172
F23 0.00657 -0.00256 -0.00150
F24 -0.01052 -0.00684 -0.00435
Ag1 0.00316 0.01213 -0.01829
Ag2 0.01193 -0.00845 -0.01570
Pb1 0.03321 -0.00096 0.01828
Pb2 -0.01136 0.00041 -0.00140

B1 moved by -0.00732 0.00000 0.01309
B1 0.26145 0.00210 -0.44023
B2 -0.00902 -0.00092 0.01776
B3 0.00708 0.00127 0.00710
B4 -0.01326 0.00157 0.01254
B5 0.01012 -0.00109 -0.00570
B6 -0.01087 0.00053 -0.00674
F1 -0.00506 -0.00037 -0.00065
F2 0.00516 0.00013 0.00566
F3 0.00265 0.00004 0.00583
F4 0.00019 -0.00060 0.00544
F5 -0.00548 -0.00005 -0.00325
F6 0.01857 0.00338 -0.01057
F7 0.00833 0.00078 -0.00440
F8 -0.00326 0.00258 -0.00133
F9 -0.02200 0.01071 0.17517
F10 -0.00181 -0.00084 -0.00653
F11 0.00327 -0.00009 0.00326
F12 -0.16308 0.00507 0.12186
F13 0.00092 -0.00193 -0.00813
F14 -0.00451 -0.00236 -0.00103
F15 -0.01616 -0.02214 0.06857
F16 0.00106 -0.00105 -0.00644
F17 0.00050 0.00198 -0.01177
F18 -0.02629 0.00960 0.06332
F19 -0.00373 0.00553 0.00932
F20 0.00650 0.00523 0.00105
F21 -0.00110 0.00690 -0.00555
F22 0.00649 -0.00570 0.00062
F23 -0.00443 -0.00162 0.00612
F24 -0.00518 -0.01117 -0.00893
Ag1 -0.00437 -0.01226 0.01856
Ag2 -0.01068 0.00841 0.01561
Pb1 -0.03189 -0.00110 -0.02167
Pb2 0.00989 -0.00251 0.00509

B2 moved by 0.00000 -0.01500 0.00000
B1 0.00800 0.00725 0.00195
B2 0.01719 0.52917 -0.03468
B3 -0.00168 0.00617 -0.00083
B4 -0.00778 -0.00684 -0.00194
B5 -0.00127 -0.00210 0.00049
B6 0.00139 -0.00855 0.00065
F1 0.00313 0.00159 -0.00226
F2 -0.00275 0.00164 -0.00109
F3 0.00095 0.00581 0.01613
F4 0.00011 -0.00013 0.00213
F5 -0.00309 0.00417 -0.00207
F6 0.01670 0.00791 -0.00662
F7 0.02169 -0.07545 -0.01634
F8 0.00113 0.00226 -0.00009
F9 -0.00080 -0.00087 -0.01536
F10 0.00265 -0.00184 0.00045
F11 0.00607 -0.06355 0.00539
F12 -0.01840 0.00119 0.00683
F13 -0.02312 -0.20014 -0.06629
F14 -0.00304 -0.00248 0.00216
F15 0.00707 -0.00892 0.00707
F16 -0.00037 -0.00180 -0.00160
F17 -0.01561 -0.15769 0.10572
F18 0.00451 0.00542 0.00080
F19 -0.00003 0.00207 0.00394
F20 0.00157 0.00502 -0.00392
F21 -0.00325 0.00625 -0.00268
F22 0.00054 0.00159 0.00163
F23 0.00047 -0.00171 0.00181
F24 -0.00770 -0.00759 -0.00648
Ag1 0.00320 -0.00167 -0.00020
Ag2 -0.00959 0.00195 0.00653
Pb1 0.00067 0.00284 -0.00091
Pb2 0.00146 -0.05097 -0.00031

B2 moved by 0.00000 0.01500 0.00000
B1 0.00596 -0.00431 -0.00082
B2 -0.01666 -0.54554 0.00521
B3 -0.00057 -0.00514 -0.00055
B4 -0.00616 0.00980 0.00095
B5 -0.00272 0.00164 -0.00079
B6 0.00091 0.00958 0.00065
F1 0.00298 0.00047 -0.00205
F2 -0.00298 -0.00253 -0.00041
F3 -0.00037 -0.00603 0.01482
F4 0.00092 -0.00179 0.00132
F5 -0.00155 -0.00459 -0.00185
F6 0.01749 -0.00132 -0.00815
F7 -0.02824 0.07821 0.02134
F8 -0.00208 0.00220 0.00206
F9 0.00019 0.00065 -0.01565
F10 0.00308 0.00096 0.00107
F11 0.00122 0.06320 0.00077
F12 -0.01579 0.00540 0.00794
F13 0.02476 0.22137 0.07495
F14 0.00028 -0.00034 -0.00105
F15 0.00862 -0.00907 0.00619
F16 -0.00065 -0.00011 -0.00184
F17 0.01291 0.15144 -0.10004
F18 0.00273 0.00442 0.00563
F19 0.00014 0.00209 0.00355
F20 -0.00064 -0.00053 0.00199
F21 -0.00401 0.00362 -0.00377
F22 0.00222 -0.00444 -0.00270
F23 0.00171 -0.00254 0.00283
F24 -0.00799 -0.01045 -0.00680
Ag1 -0.00448 0.00165 0.00036
Ag2 0.01087 -0.00214 -0.00672
Pb1 0.00071 -0.00489 -0.00224
Pb2 -0.00279 0.04902 0.00383

B2 moved by -0.01500 0.00000 0.00001
B1 0.00457 0.00196 0.01163
B2 0.52158 0.01924 0.04017
B3 -0.02288 -0.00143 -0.00085
B4 -0.00831 0.00133 -0.01501
B5 -0.01559 -0.00096 0.00049
B6 0.01158 0.00136 0.00837
F1 0.01206 0.00164 -0.00464
F2 -0.00808 -0.00159 -0.00702
F3 -0.00008 -0.00087 0.02568
F4 -0.00009 -0.00103 -0.00134
F5 0.00063 0.00028 -0.00224
F6 0.01434 0.00415 -0.00559
F7 -0.15411 0.03641 0.06401
F8 0.00507 0.00300 -0.00046
F9 0.00363 -0.00040 -0.02353
F10 0.01464 -0.00083 0.00753
F11 -0.19802 0.00247 -0.08912
F12 -0.01204 0.00290 0.00664
F13 -0.07641 -0.02283 -0.01029
F14 0.00656 -0.00119 -0.00340
F15 0.00749 -0.00794 0.00342
F16 -0.00102 -0.00060 -0.00021
F17 -0.06659 -0.01742 0.01590
F18 0.00389 0.00428 0.00005
F19 0.00259 0.00024 0.00492
F20 -0.00563 0.00102 -0.00323
F21 -0.00189 0.00118 0.00186
F22 -0.00512 0.00092 -0.00175
F23 0.00569 -0.00001 0.00289
F24 -0.00599 -0.00435 -0.00116
Ag1 -0.01947 0.00531 0.00071
Ag2 -0.01877 -0.01728 0.00327
Pb1 0.00143 -0.00220 -0.03878
Pb2 0.00435 -0.00678 0.01110

B2 moved by 0.01500 0.00000 -0.00001
B1 0.00941 0.00098 -0.01065
B2 -0.52038 -0.01418 -0.00929
B3 0.02052 0.00239 -0.00036
B4 -0.00575 0.00161 0.01397
B5 0.01180 0.00049 -0.00070
B6 -0.00934 -0.00035 -0.00702
F1 -0.00602 0.00042 0.00036
F2 0.00239 0.00070 0.00553
F3 0.00074 0.00064 0.00526
F4 0.00110 -0.00088 0.00480
F5 -0.00546 -0.00069 -0.00176
F6 0.01987 0.00244 -0.00917
F7 0.16571 -0.03978 -0.07183
F8 -0.00600 0.00153 0.00238
F9 -0.00424 0.00018 -0.00740
F10 -0.00893 -0.00004 -0.00603
F11 0.18731 -0.00253 0.07801
F12 -0.02212 0.00369 0.00818
F13 0.07355 0.01650 0.00439
F14 -0.00926 -0.00170 0.00441
F15 0.00819 -0.01007 0.00987
F16 0.00003 -0.00131 -0.00330
F17 0.06726 0.02301 -0.02539
F18 0.00335 0.00557 0.00641
F19 -0.00252 0.00390 0.00257
F20 0.00659 0.00345 0.00126
F21 -0.00535 0.00866 -0.00830
F22 0.00788 -0.00375 0.00065
F23 -0.00354 -0.00419 0.00175
F24 -0.00968 -0.01366 -0.01212
Ag1 0.01822 -0.00539 -0.00060
Ag2 0.02014 0.01736 -0.00352
Pb1 -0.00010 0.00016 0.03548
Pb2 -0.00536 0.00482 -0.00781

B2 moved by 0.00732 0.00000 -0.01309
B1 0.00685 0.00046 -0.02332
B2 -0.24105 -0.01705 0.46473
B3 0.01943 0.00174 -0.00323
B4 -0.02028 0.00193 0.00435
B5 0.00533 -0.00044 0.00481
B6 0.00419 0.00106 -0.01599
F1 -0.00142 0.00079 -0.00234
F2 -0.00228 0.00043 0.00450
F3 0.00573 0.00071 0.00749
F4 -0.00520 -0.00109 0.01438
F5 -0.00699 -0.00058 -0.00902
F6 0.02456 0.00207 -0.00679
F7 0.13380 -0.04104 -0.13004
F8 -0.00828 0.00432 0.00026
F9 -0.00319 0.00010 -0.00232
F10 -0.00706 -0.00041 -0.00529
F11 0.00447 0.00109 -0.07740
F12 -0.01389 0.00372 0.01465
F13 0.02870 -0.05469 -0.08815
F14 -0.01158 -0.00590 0.00079
F15 0.00853 -0.01249 0.01469
F16 -0.00398 -0.00104 0.00190
F17 0.04416 0.08821 -0.15642
F18 0.00346 0.00714 0.01108
F19 0.00013 0.00083 0.00312
F20 0.00114 -0.00201 0.00433
F21 -0.00109 0.00352 -0.00280
F22 0.00235 0.00098 0.00449
F23 0.00028 -0.00049 0.00195
F24 -0.00525 -0.00745 -0.00575
Ag1 0.01499 -0.00530 0.00190
Ag2 0.01495 0.01646 0.00354
Pb1 -0.01324 -0.00046 -0.01834
Pb2 0.02172 0.01486 -0.01574

B2 moved by -0.00732 0.00000 0.01309
B1 0.00713 0.00250 0.02455
B2 0.22395 0.03443 -0.46542
B3 -0.02182 -0.00075 0.00185
B4 0.00627 0.00101 -0.00547
B5 -0.00908 -0.00002 -0.00494
B6 -0.00187 0.00000 0.01731
F1 0.00745 0.00127 -0.00195
F2 -0.00346 -0.00132 -0.00604
F3 -0.00509 -0.00093 0.02349
F4 0.00620 -0.00083 -0.01089
F5 0.00216 0.00017 0.00504
F6 0.00962 0.00452 -0.00795
F7 -0.12013 0.03729 0.12330
F8 0.00737 0.00018 0.00172
F9 0.00257 -0.00032 -0.02871
F10 0.01282 -0.00046 0.00683
F11 0.00181 -0.00173 0.08294
F12 -0.02030 0.00286 0.00008
F13 -0.03011 0.05114 0.08322
F14 0.00889 0.00303 0.00032
F15 0.00716 -0.00555 -0.00145
F16 0.00298 -0.00088 -0.00533
F17 -0.04544 -0.09663 0.15949
F18 0.00378 0.00273 -0.00469
F19 -0.00005 0.00329 0.00431
F20 -0.00019 0.00643 -0.00628
F21 -0.00615 0.00632 -0.00361
F22 0.00043 -0.00379 -0.00557
F23 0.00186 -0.00372 0.00265
F24 -0.01043 -0.01055 -0.00750
Ag1 -0.01624 0.00523 -0.00172
Ag2 -0.01363 -0.01647 -0.00363
Pb1 0.01446 -0.00157 0.01511
Pb2 -0.02292 -0.01687 0.01895

B3 moved by 0.00000 -0.01500 0.00000
B1 0.00647 0.00734 -0.00061
B2 0.00003 0.00543 0.00043
B3 0.01279 0.53760 0.00663
B4 -0.00721 -0.00842 -0.00063
B5 -0.00273 -0.00929 -0.00120
B6 0.00087 -0.00107 0.00180
F1 0.00272 0.00715 -0.00291
F2 -0.00272 0.00011 -0.00087
F3 0.00074 0.00159 0.01552
F4 0.00043 0.00280 0.00074
F5 -0.00296 0.00456 -0.00128
F6 0.01607 0.00413 -0.00759
F7 -0.00310 0.00034 0.00210
F8 0.05394 -0.20627 -0.05398
F9 -0.00021 -0.00133 -0.01533
F10 0.02454 -0.07129 0.00866
F11 0.00311 -0.00266 0.00069
F12 -0.01688 0.00239 0.00753
F13 0.00047 -0.00143 -0.00234
F14 -0.08889 -0.16121 0.04383
F15 0.01017 -0.00827 0.00791
F16 -0.00043 -0.06382 -0.00227
F17 -0.00141 0.00150 -0.00391
F18 0.00195 0.00396 0.00270
F19 0.00013 0.00336 0.00404
F20 0.00066 0.00271 -0.00171
F21 -0.00632 0.00869 -0.00283
F22 0.00122 -0.00152 -0.00055
F23 0.00079 -0.00021 0.00338
F24 -0.00488 -0.00646 -0.00741
Ag1 -0.00862 0.00132 -0.00560
Ag2 0.00293 -0.00146 0.00224
Pb1 0.00099 0.00290 -0.00163
Pb2 0.00536 -0.05319 0.00447

B3 moved by 0.00000 0.01500 0.00000
B1 0.00749 -0.00439 0.00170
B2 0.00384 -0.00588 -0.00028
B3 -0.04132 -0.52383 0.00921
B4 -0.00686 0.01138 -0.00046
B5 -0.00101 0.00884 0.00097
B6 0.00136 0.00209 -0.00023
F1 0.00334 -0.00512 -0.00133
F2 -0.00301 -0.00099 -0.00068
F3 -0.00010 -0.00183 0.01549
F4 0.00058 -0.00471 0.00255
F5 -0.00183 -0.00497 -0.00272
F6 0.01814 0.00245 -0.00720
F7 -0.00300 0.00171 0.00221
F8 -0.04460 0.18667 0.04707
F9 -0.00041 0.00109 -0.01567
F10 -0.01696 0.06971 -0.00657
F11 0.00167 0.00225 0.00332
F12 -0.01731 0.00420 0.00724
F13 -0.00262 -0.00277 -0.00228
F14 0.09936 0.17061 -0.04810
F15 0.00551 -0.00971 0.00535
F16 -0.00002 0.06177 -0.00443
F17 0.00131 0.00262 -0.00355
F18 0.00530 0.00587 0.00373
F19 -0.00006 0.00079 0.00344
F20 0.00030 0.00182 -0.00029
F21 -0.00088 0.00117 -0.00360
F22 0.00156 -0.00135 -0.00059
F23 0.00136 -0.00402 0.00126
F24 -0.01076 -0.01156 -0.00587
Ag1 0.00736 -0.00130 0.00576
Ag2 -0.00167 0.00130 -0.00237
Pb1 0.00053 -0.00495 -0.00184
Pb2 -0.00657 0.05106 -0.00123

B3 moved by -0.01500 0.00000 0.00001
B1 -0.00519 0.00191 -0.01558
B2 -0.01973 -0.00077 0.01153
B3 0.52389 0.02065 -0.00902
B4 -0.02247 0.00222 0.00454
B5 0.00855 -0.00046 0.00928
B6 0.00105 0.00075 -0.00819
F1 -0.00651 0.00091 -0.00326
F2 -0.00058 -0.00037 0.00327
F3 0.00422 -0.00021 0.01186
F4 -0.00275 -0.00085 0.00900
F5 -0.00555 0.00052 -0.00853
F6 0.03097 0.00321 -0.00804
F7 0.00924 0.00063 -0.00158
F8 -0.08978 0.05518 0.01684
F9 -0.00052 -0.00029 -0.00376
F10 -0.19325 0.02997 -0.05384
F11 0.00770 -0.00062 -0.00387
F12 -0.01232 0.00320 0.00840
F13 0.00616 -0.00271 -0.00542
F14 -0.14720 -0.08899 0.03979
F15 0.01256 -0.01254 0.01442
F16 -0.06897 -0.00115 0.02757
F17 0.00741 0.00559 -0.00908
F18 0.00760 0.00850 0.01015
F19 -0.00036 0.00063 0.00101
F20 0.00056 0.00083 -0.00001
F21 0.00038 0.00116 -0.00674
F22 0.00091 -0.00029 -0.00016
F23 -0.00102 -0.00089 0.00046
F24 -0.00442 -0.00649 -0.01003
Ag1 -0.00097 -0.01409 -0.01594
Ag2 -0.00874 0.00687 -0.01282
Pb1 -0.00387 -0.00058 0.01742
Pb2 -0.02703 -0.01146 -0.00967

B3 moved by 0.01500 0.00000 -0.00001
B1 0.01920 0.00104 0.01677
B2 0.02366 0.00033 -0.01148
B3 -0.51186 -0.03355 0.02765
B4 0.00842 0.00073 -0.00567
B5 -0.01237 0.00002 -0.00939
B6 0.00119 0.00027 0.00949
F1 0.01257 0.00114 -0.00106
F2 -0.00510 -0.00052 -0.00475
F3 -0.00360 -0.00002 0.01916
F4 0.00380 -0.00107 -0.00553
F5 0.00078 -0.00093 0.00452
F6 0.00327 0.00337 -0.00673
F7 -0.01536 0.00141 0.00591
F8 0.08846 -0.05222 -0.01562
F9 -0.00010 0.00005 -0.02727
F10 0.17717 -0.02660 0.04300
F11 -0.00294 0.00021 0.00790
F12 -0.02188 0.00339 0.00635
F13 -0.00834 -0.00151 0.00082
F14 0.15181 0.09729 -0.04280
F15 0.00310 -0.00549 -0.00120
F16 0.06838 -0.00062 -0.03356
F17 -0.00754 -0.00143 0.00165
F18 -0.00037 0.00137 -0.00376
F19 0.00046 0.00348 0.00644
F20 0.00038 0.00366 -0.00194
F21 -0.00760 0.00863 0.00029
F22 0.00184 -0.00254 -0.00094
F23 0.00319 -0.00331 0.00414
F24 -0.01125 -0.01147 -0.00327
Ag1 -0.00023 0.01396 0.01604
Ag2 0.00999 -0.00698 0.01263
Pb1 0.00541 -0.00147 -0.02071
Pb2 0.02545 0.00937 0.01293

B3 moved by 0.00732 0.00000 -0.01309
B1 0.00861 -0.00040 -0.00171
B2 0.01239 -0.00008 -0.00814
B3 -0.27241 -0.01525 0.47172
B4 0.00798 0.00222 0.00844
B5 -0.00032 -0.00012 -0.01749
B6 -0.00651 -0.00049 -0.00264
F1 0.00366 -0.00034 0.00326
F2 0.00171 0.00000 0.00201
F3 -0.00101 0.00024 0.01007
F4 0.00571 -0.00075 -0.00263
F5 -0.00218 -0.00044 0.00299
F6 0.00502 0.00313 -0.00890
F7 -0.00683 0.00144 0.00537
F8 0.05636 -0.06576 -0.08091
F9 -0.00024 -0.00013 -0.01352
F10 0.03950 -0.00169 -0.05518
F11 0.00044 -0.00014 0.01225
F12 -0.02323 0.00361 0.00630
F13 -0.00478 -0.00154 -0.00035
F14 0.10473 0.07966 -0.09115
F15 0.00845 -0.00461 0.00215
F16 0.03813 -0.00014 -0.22714
F17 -0.00466 -0.00029 -0.00081
F18 0.00570 0.00159 0.00054
F19 -0.00323 0.00851 0.01088
F20 0.00206 0.00573 0.00245
F21 -0.00948 0.00995 -0.00623
F22 0.00234 -0.00429 0.00196
F23 -0.00134 -0.00585 0.00855
F24 -0.01425 -0.01512 -0.00948
Ag1 -0.00873 -0.00088 -0.00347
Ag2 -0.00179 0.00003 -0.00112
Pb1 0.03838 -0.00309 -0.04143
Pb2 0.01983 0.00526 0.02336

B3 moved by -0.00732 0.00000 0.01309
B1 0.00532 0.00335 0.00280
B2 -0.00835 -0.00038 0.00841
B3 0.26451 0.01365 -0.50643
B4 -0.02206 0.00072 -0.00967
B5 -0.00353 -0.00035 0.01742
B6 0.00885 0.00152 0.00405
F1 0.00247 0.00238 -0.00761
F2 -0.00746 -0.00089 -0.00354
F3 0.00163 -0.00047 0.02099
F4 -0.00471 -0.00117 0.00607
F5 -0.00260 0.00003 -0.00703
F6 0.02925 0.00346 -0.00586
F7 0.00068 0.00062 -0.00107
F8 -0.05614 0.06609 0.08283
F9 -0.00036 -0.00010 -0.01748
F10 -0.03145 0.00045 0.05806
F11 0.00420 -0.00027 -0.00831
F12 -0.01091 0.00297 0.00848
F13 0.00260 -0.00270 -0.00430
F14 -0.10201 -0.07531 0.09171
F15 0.00722 -0.01342 0.01114
F16 -0.04232 -0.00183 0.25588
F17 0.00455 0.00446 -0.00669
F18 0.00154 0.00828 0.00591
F19 0.00334 -0.00441 -0.00345
F20 -0.00114 -0.00126 -0.00443
F21 0.00228 -0.00017 -0.00014
F22 0.00039 0.00147 -0.00308
F23 0.00352 0.00169 -0.00395
F24 -0.00137 -0.00280 -0.00373
Ag1 0.00749 0.00084 0.00375
Ag2 0.00308 -0.00016 0.00104
Pb1 -0.03715 0.00105 0.03831
Pb2 -0.02136 -0.00734 -0.02009

F1 moved by 0.00000 -0.01500 0.00000
B1 0.00634 0.00284 0.00184
B2 0.00254 0.00033 0.00015
B3 -0.00127 0.00666 -0.00234
B4 -0.00667 0.00049 -0.00070
B5 -0.03962 -0.07738 0.02327
B6 0.00156 -0.00017 0.00044
F1 0.05433 0.11985 -0.04085
F2 -0.00226 0.00187 -0.00063
F3 0.00091 0.00230 0.01513
F4 0.00053 -0.00082 0.00196
F5 -0.01560 0.01134 -0.00302
F6 0.01707 0.00353 -0.00739
F7 -0.00362 0.00100 0.00229
F8 -0.00112 -0.00165 -0.00187
F9 0.00004 -0.00430 -0.01669
F10 0.00343 -0.00460 0.00161
F11 0.00209 -0.00061 0.00164
F12 -0.01651 0.00271 0.00731
F13 -0.00133 -0.00215 -0.00238
F14 -0.00014 -0.00494 0.00443
F15 0.00801 -0.00911 0.00651
F16 -0.00091 -0.00156 -0.00072
F17 -0.00010 0.00195 -0.00374
F18 0.00357 0.00438 0.00292
F19 0.02305 0.00638 -0.02248
F20 0.00026 0.00224 -0.00118
F21 -0.00363 0.00485 -0.00324
F22 0.00084 -0.00117 -0.00027
F23 -0.03555 -0.03754 0.04493
F24 -0.00786 -0.00880 -0.00629
Ag1 0.01153 -0.01890 0.00039
Ag2 -0.00089 -0.00141 -0.00045
Pb1 0.00221 0.00518 -0.00301
Pb2 -0.00123 -0.00281 0.00245

F1 moved by 0.00000 0.01500 0.00000
B1 0.00761 0.00011 -0.00066
B2 0.00132 -0.00079 0.00001
B3 -0.00104 -0.00560 0.00090
B4 -0.00728 0.00247 -0.00048
B5 0.03634 0.07627 -0.02374
B6 0.00078 0.00120 0.00094
F1 -0.04778 -0.11899 0.03771
F2 -0.00352 -0.00276 -0.00093
F3 -0.00032 -0.00254 0.01594
F4 0.00051 -0.00110 0.00147
F5 0.01012 -0.01202 -0.00106
F6 0.01707 0.00305 -0.00737
F7 -0.00245 0.00105 0.00202
F8 0.00023 0.00615 0.00391
F9 -0.00067 0.00404 -0.01442
F10 0.00230 0.00368 -0.00002
F11 0.00269 0.00020 0.00234
F12 -0.01764 0.00388 0.00746
F13 -0.00084 -0.00205 -0.00224
F14 -0.00255 0.00208 -0.00322
F15 0.00767 -0.00887 0.00672
F16 -0.00013 -0.00036 -0.00267
F17 0.00001 0.00217 -0.00373
F18 0.00367 0.00544 0.00347
F19 -0.02321 -0.00182 0.03015
F20 0.00066 0.00224 -0.00079
F21 -0.00362 0.00499 -0.00315
F22 0.00189 -0.00166 -0.00083
F23 0.03871 0.03398 -0.04157
F24 -0.00782 -0.00919 -0.00694
Ag1 -0.01386 0.01989 -0.00016
Ag2 0.00212 0.00139 0.00030
Pb1 -0.00083 -0.00731 -0.00039
Pb2 -0.00013 0.00075 0.00101

F1 moved by -0.01500 0.00000 0.00001
B1 0.00407 0.00158 0.00820
B2 0.01098 -0.00016 0.00006
B3 -0.01073 0.00019 -0.00533
B4 -0.00594 0.00214 -0.01305
B5 -0.15311 -0.02261 0.04993
B6 0.01348 0.00056 0.00330
F1 0.29319 0.04912 -0.12493
F2 -0.01151 -0.00009 -0.00749
F3 -0.00299 0.00002 0.02584
F4 0.00005 -0.00097 -0.00005
F5 -0.09130 -0.01649 -0.01092
F6 0.01467 0.00313 -0.00476
F7 -0.00805 0.00164 0.00351
F8 0.00323 0.00082 0.00159
F9 0.00225 -0.00127 -0.02345
F10 0.00844 -0.00194 0.00647
F11 -0.00085 -0.00018 0.00047
F12 -0.01428 0.00331 0.00665
F13 -0.00372 -0.00171 -0.00229
F14 0.00118 0.00148 -0.00119
F15 0.00775 -0.00759 0.00440
F16 -0.00074 -0.00094 0.00114
F17 -0.00157 0.00125 -0.00385
F18 0.00362 0.00373 0.00109
F19 -0.02751 0.02219 0.05258
F20 -0.00363 0.00100 -0.00138
F21 -0.00347 0.00341 0.00054
F22 -0.00319 0.00033 0.00031
F23 -0.00450 -0.03708 0.02962
F24 -0.00744 -0.00724 -0.00308
Ag1 -0.00937 0.01456 0.00166
Ag2 -0.00617 -0.00732 0.00018
Pb1 0.00703 -0.00379 -0.00940
Pb2 0.00014 -0.00108 0.01363

F1 moved by 0.01500 0.00000 -0.00001
B1 0.00987 0.00137 -0.00708
B2 -0.00709 -0.00030 0.00011
B3 0.00834 0.00081 0.00399
B4 -0.00804 0.00082 0.01182
B5 0.16673 0.02754 -0.06231
B6 -0.01112 0.00047 -0.00185
F1 -0.30619 -0.05326 0.13335
F2 0.00568 -0.00076 0.00587
F3 0.00356 -0.00022 0.00530
F4 0.00097 -0.00094 0.00345
F5 0.09001 0.01683 0.00712
F6 0.01947 0.00346 -0.00999
F7 0.00197 0.00046 0.00080
F8 -0.00415 0.00361 0.00036
F9 -0.00282 0.00100 -0.00760
F10 -0.00264 0.00102 -0.00490
F11 0.00560 -0.00023 0.00348
F12 -0.01987 0.00328 0.00813
F13 0.00154 -0.00251 -0.00233
F14 -0.00395 -0.00428 0.00226
F15 0.00794 -0.01041 0.00885
F16 -0.00028 -0.00097 -0.00457
F17 0.00147 0.00287 -0.00360
F18 0.00363 0.00611 0.00532
F19 0.02752 -0.01825 -0.04585
F20 0.00454 0.00346 -0.00062
F21 -0.00376 0.00641 -0.00693
F22 0.00591 -0.00314 -0.00144
F23 0.00608 0.03275 -0.02492
F24 -0.00824 -0.01073 -0.01014
Ag1 0.00767 -0.01380 -0.00146
Ag2 0.00663 0.00672 -0.00032
Pb1 -0.00560 0.00176 0.00600
Pb2 -0.00138 -0.00095 -0.01029

F1 moved by 0.00732 0.00000 -0.01309
B1 0.01153 0.00156 -0.00297
B2 -0.00468 -0.00036 -0.00132
B3 0.00254 -0.00002 0.00649
B4 -0.00805 0.00085 0.01173
B5 0.14512 0.03137 -0.12620
B6 -0.00816 0.00053 0.00081
F1 -0.26669 -0.06127 0.20614
F2 0.00275 -0.00073 0.00378
F3 0.00321 -0.00017 0.00671
F4 0.00127 -0.00094 0.00147
F5 0.03327 0.00659 0.01627
F6 0.01799 0.00346 -0.01047
F7 0.00059 0.00063 0.00158
F8 -0.00324 0.00054 -0.00153
F9 -0.00292 0.00040 -0.01055
F10 -0.00008 0.00091 -0.00379
F11 0.00529 -0.00018 0.00440
F12 -0.01991 0.00323 0.00743
F13 0.00062 -0.00193 -0.00206
F14 -0.00456 -0.00004 -0.00191
F15 0.00713 -0.00923 0.00712
F16 0.00129 -0.00099 -0.00698
F17 0.00075 0.00218 -0.00334
F18 0.00288 0.00504 0.00377
F19 0.05850 -0.02852 -0.06004
F20 0.00412 0.00355 -0.00073
F21 -0.00360 0.00657 -0.00738
F22 0.00539 -0.00334 -0.00114
F23 0.02869 0.05200 -0.02918
F24 -0.00813 -0.01096 -0.01046
Ag1 0.00240 -0.00491 -0.00193
Ag2 -0.00016 0.00194 -0.00127
Pb1 -0.00865 0.00275 0.00714
Pb2 0.00350 -0.00050 -0.00158

F1 moved by -0.00732 0.00000 0.01309
B1 0.00246 0.00139 0.00399
B2 0.00851 -0.00011 0.00148
B3 -0.00485 0.00105 -0.00785
B4 -0.00587 0.00209 -0.01287
B5 -0.12941 -0.02611 0.11563
B6 0.01037 0.00048 0.00054
F1 0.25104 0.05734 -0.19796
F2 -0.00843 -0.00014 -0.00529
F3 -0.00265 -0.00004 0.02433
F4 -0.00022 -0.00097 0.00197
F5 -0.03837 -0.00700 -0.01987
F6 0.01615 0.00313 -0.00430
F7 -0.00666 0.00144 0.00272
F8 0.00234 0.00396 0.00351
F9 0.00230 -0.00064 -0.02039
F10 0.00582 -0.00184 0.00533
F11 -0.00050 -0.00023 -0.00041
F12 -0.01429 0.00335 0.00736
F13 -0.00279 -0.00227 -0.00256
F14 0.00184 -0.00280 0.00301
F15 0.00856 -0.00877 0.00614
F16 -0.00230 -0.00092 0.00355
F17 -0.00084 0.00194 -0.00412
F18 0.00437 0.00480 0.00266
F19 -0.05627 0.03151 0.06530
F20 -0.00316 0.00094 -0.00123
F21 -0.00365 0.00327 0.00096
F22 -0.00262 0.00050 0.00004
F23 -0.02600 -0.05492 0.03341
F24 -0.00756 -0.00704 -0.00279
Ag1 -0.00372 0.00492 0.00208
Ag2 0.00130 -0.00207 0.00115
Pb1 0.00996 -0.00471 -0.01049
Pb2 -0.00486 -0.00154 0.00498

F2 moved by 0.00000 -0.01500 0.00000
B1 0.00844 0.00706 0.00076
B2 0.00081 0.00185 0.00043
B3 -0.00106 0.00106 -0.00015
B4 -0.00649 0.00115 -0.00076
B5 -0.00157 -0.00163 0.00012
B6 -0.02686 -0.06967 -0.01376
F1 0.00341 0.00334 -0.00230
F2 0.04736 0.10775 0.01156
F3 0.00054 0.00200 0.01632
F4 -0.00264 0.01164 -0.00453
F5 -0.00236 0.00014 -0.00210
F6 0.01684 0.00340 -0.00727
F7 -0.00161 -0.00310 0.00144
F8 -0.00050 0.00214 0.00075
F9 0.00025 -0.00410 -0.01582
F10 0.00254 -0.00045 0.00047
F11 0.00266 -0.00087 0.00231
F12 -0.01819 0.00277 0.00730
F13 -0.00145 -0.00307 -0.00216
F14 -0.00141 -0.00148 0.00051
F15 0.00930 -0.01192 0.00531
F16 -0.00037 -0.00130 -0.00208
F17 0.00005 0.00183 -0.00360
F18 -0.00002 -0.00028 0.00744
F19 -0.00038 0.00241 0.00391
F20 -0.05774 -0.02957 -0.01163
F21 -0.00394 0.00506 -0.00336
F22 0.04016 -0.00173 0.00623
F23 0.00061 -0.00197 0.00242
F24 -0.00774 -0.00926 -0.00659
Ag1 -0.00276 -0.00300 -0.00373
Ag2 0.00247 -0.01317 0.01208
Pb1 0.00269 0.00566 -0.00089
Pb2 -0.00104 -0.00272 0.00139

F2 moved by 0.00000 0.01500 0.00000
B1 0.00551 -0.00415 0.00042
B2 0.00310 -0.00232 -0.00029
B3 -0.00121 -0.00004 -0.00126
B4 -0.00752 0.00181 -0.00040
B5 -0.00235 0.00117 -0.00025
B6 0.02955 0.07132 0.01533
F1 0.00274 -0.00129 -0.00201
F2 -0.05296 -0.10814 -0.01459
F3 0.00007 -0.00224 0.01475
F4 0.00397 -0.01340 0.00864
F5 -0.00240 -0.00054 -0.00187
F6 0.01733 0.00318 -0.00751
F7 -0.00457 0.00518 0.00293
F8 -0.00044 0.00233 0.00124
F9 -0.00083 0.00387 -0.01525
F10 0.00318 -0.00043 0.00105
F11 0.00211 0.00046 0.00166
F12 -0.01593 0.00382 0.00747
F13 -0.00073 -0.00111 -0.00243
F14 -0.00135 -0.00135 0.00062
F15 0.00639 -0.00609 0.00788
F16 -0.00067 -0.00061 -0.00133
F17 -0.00015 0.00227 -0.00385
F18 0.00735 0.01020 -0.00119
F19 0.00049 0.00170 0.00353
F20 0.05725 0.03365 0.00945
F21 -0.00329 0.00477 -0.00304
F22 -0.03733 -0.00153 -0.00728
F23 0.00158 -0.00223 0.00218
F24 -0.00792 -0.00874 -0.00665
Ag1 0.00162 0.00290 0.00402
Ag2 -0.00096 0.01252 -0.01142
Pb1 -0.00141 -0.00765 -0.00246
Pb2 -0.00022 0.00069 0.00191

F2 moved by -0.01500 0.00000 0.00001
B1 0.01092 0.00236 -0.00642
B2 -0.00336 -0.00012 -0.00218
B3 0.00114 0.00065 0.00583
B4 -0.00192 0.00165 0.00763
B5 0.00983 -0.00001 -0.00489
B6 -0.19462 -0.02241 -0.06848
F1 -0.00552 0.00163 -0.00054
F2 0.33057 0.05196 0.13117
F3 0.00121 0.00008 0.00796
F4 -0.00415 -0.00541 -0.04045
F5 -0.00578 -0.00044 -0.00143
F6 0.01636 0.00329 -0.00784
F7 0.00252 0.00047 0.00186
F8 -0.00106 0.00213 -0.00060
F9 -0.00242 -0.00081 -0.00963
F10 0.00057 -0.00013 -0.00206
F11 0.00391 -0.00028 0.00448
F12 -0.02263 0.00327 0.00819
F13 0.00033 -0.00209 -0.00218
F14 -0.00153 -0.00149 -0.00040
F15 0.00800 -0.00878 0.00975
F16 0.00003 -0.00103 -0.00542
F17 0.00067 0.00229 -0.00337
F18 0.00274 0.00202 0.00799
F19 -0.00347 0.00425 0.00627
F20 -0.04990 -0.05345 -0.01042
F21 -0.00575 0.00662 -0.00601
F22 -0.07816 0.03391 -0.01592
F23 -0.00317 -0.00293 0.00421
F24 -0.01019 -0.01103 -0.01016
Ag1 -0.00130 -0.00280 -0.00037
Ag2 -0.00122 0.00120 0.00042
Pb1 0.01346 -0.00321 0.00242
Pb2 -0.00611 -0.00136 0.00061

F2 moved by 0.01500 0.00000 -0.00001
B1 0.00310 0.00061 0.00755
B2 0.00711 -0.00035 0.00233
B3 -0.00339 0.00037 -0.00720
B4 -0.01205 0.00131 -0.00866
B5 -0.01372 -0.00044 0.00470
B6 0.17581 0.01925 0.05739
F1 0.01166 0.00038 -0.00373
F2 -0.31224 -0.04850 -0.11932
F3 -0.00060 -0.00034 0.02298
F4 0.00562 0.00347 0.04382
F5 0.00102 0.00003 -0.00252
F6 0.01781 0.00329 -0.00696
F7 -0.00855 0.00160 0.00243
F8 0.00011 0.00235 0.00259
F9 0.00178 0.00061 -0.02139
F10 0.00513 -0.00077 0.00355
F11 0.00090 -0.00013 -0.00048
F12 -0.01157 0.00332 0.00658
F13 -0.00247 -0.00211 -0.00244
F14 -0.00123 -0.00134 0.00152
F15 0.00766 -0.00922 0.00349
F16 -0.00106 -0.00088 0.00198
F17 -0.00075 0.00183 -0.00409
F18 0.00446 0.00784 -0.00161
F19 0.00357 -0.00012 0.00120
F20 0.04987 0.05644 0.00812
F21 -0.00150 0.00323 -0.00043
F22 0.07826 -0.03545 0.01419
F23 0.00534 -0.00127 0.00041
F24 -0.00550 -0.00699 -0.00312
Ag1 0.00019 0.00283 0.00070
Ag2 0.00251 -0.00127 -0.00060
Pb1 -0.01208 0.00111 -0.00572
Pb2 0.00479 -0.00069 0.00271

F2 moved by 0.00732 0.00000 -0.01309
B1 0.00156 0.00024 -0.00438
B2 -0.00098 -0.00059 0.00340
B3 0.00127 0.00036 0.00085
B4 -0.00799 0.00094 0.00355
B5 -0.00179 -0.00007 -0.00047
B6 0.04999 0.00407 -0.04865
F1 0.00143 0.00085 -0.00166
F2 -0.05122 -0.01356 0.07165
F3 0.00072 -0.00077 0.01141
F4 -0.03500 -0.00706 -0.03912
F5 -0.00274 -0.00024 -0.00344
F6 0.01900 0.00337 -0.00815
F7 -0.00080 0.00061 0.00051
F8 -0.00114 0.00286 0.00031
F9 -0.00068 0.00041 -0.01167
F10 0.00153 -0.00034 -0.00009
F11 0.00302 -0.00020 0.00173
F12 -0.01403 0.00342 0.00783
F13 0.00037 -0.00259 -0.00382
F14 -0.00198 -0.00206 0.00003
F15 0.00983 -0.01155 0.00562
F16 -0.00145 -0.00090 -0.00168
F17 0.00101 0.00343 -0.00545
F18 0.00779 0.01144 -0.00027
F19 0.00042 0.00183 0.00373
F20 0.01712 0.02026 0.01646
F21 -0.00400 0.00482 -0.00360
F22 0.02708 -0.01299 0.01730
F23 0.00136 -0.00207 0.00242
F24 -0.00801 -0.00876 -0.00683
Ag1 -0.00399 -0.00539 -0.00512
Ag2 -0.00068 0.01176 -0.00892
Pb1 -0.00180 -0.00045 -0.00411
Pb2 -0.00521 -0.00109 0.01066

F2 moved by -0.00732 0.00000 0.01309
B1 0.01235 0.00270 0.00547
B2 0.00486 0.00012 -0.00322
B3 -0.00353 0.00066 -0.00226
B4 -0.00602 0.00201 -0.00471
B5 -0.00212 -0.00040 0.00036
B6 -0.04629 -0.00288 0.05042
F1 0.00470 0.00120 -0.00266
F2 0.04383 0.01256 -0.07239
F3 -0.00009 0.00055 0.01966
F4 0.03527 0.00506 0.04214
F5 -0.00203 -0.00017 -0.00055
F6 0.01517 0.00322 -0.00662
F7 -0.00531 0.00147 0.00381
F8 0.00019 0.00162 0.00167
F9 0.00007 -0.00065 -0.01932
F10 0.00419 -0.00054 0.00162
F11 0.00176 -0.00021 0.00222
F12 -0.02008 0.00317 0.00695
F13 -0.00255 -0.00161 -0.00079
F14 -0.00078 -0.00077 0.00109
F15 0.00588 -0.00651 0.00759
F16 0.00040 -0.00102 -0.00172
F17 -0.00111 0.00069 -0.00202
F18 -0.00044 -0.00139 0.00654
F19 -0.00030 0.00228 0.00371
F20 -0.01580 -0.01558 -0.01870
F21 -0.00322 0.00500 -0.00279
F22 -0.02405 0.01013 -0.01871
F23 0.00083 -0.00212 0.00218
F24 -0.00765 -0.00921 -0.00639
Ag1 0.00278 0.00527 0.00516
Ag2 0.00214 -0.01213 0.00884
Pb1 0.00304 -0.00159 0.00072
Pb2 0.00391 -0.00095 -0.00728

F3 moved by 0.00000 -0.01500 0.00000
B1 0.00686 0.00196 0.00033
B2 0.00120 0.00569 0.00059
B3 -0.00125 0.00222 -0.00036
B4 -0.00711 -0.06431 0.01033
B5 -0.00165 -0.00099 -0.00012
B6 0.00133 -0.00070 0.00083
F1 0.00319 0.00345 -0.00218
F2 -0.00267 0.00168 -0.00143
F3 0.00391 0.09837 0.00833
F4 0.00060 -0.00063 0.00167
F5 -0.00237 -0.00004 -0.00200
F6 0.01484 0.01650 -0.00410
F7 -0.00194 -0.00313 0.00218
F8 -0.00078 0.00162 0.00056
F9 -0.00040 -0.00011 -0.01529
F10 0.00361 -0.00443 0.00059
F11 0.00242 -0.00083 0.00180
F12 -0.01711 0.00292 0.00742
F13 -0.00555 -0.00731 -0.00350
F14 -0.00155 -0.00176 0.00058
F15 0.00791 -0.00909 0.00665
F16 -0.00047 -0.00159 -0.00182
F17 0.00178 -0.00030 -0.00310
F18 0.00360 0.00493 0.00321
F19 0.00001 0.00203 0.00416
F20 0.00030 0.00229 -0.00124
F21 0.01228 -0.01247 0.04561
F22 0.00107 -0.00129 -0.00082
F23 0.00089 -0.00195 0.00223
F24 -0.02232 -0.02036 -0.05435
Ag1 -0.00440 -0.00422 0.00460
Ag2 0.00338 -0.01168 -0.01181
Pb1 0.00077 0.00617 -0.00151
Pb2 -0.00040 -0.00266 0.00195

F3 moved by 0.00000 0.01500 0.00000
B1 0.00707 0.00099 0.00080
B2 0.00271 -0.00615 -0.00045
B3 -0.00106 -0.00119 -0.00107
B4 -0.00691 0.06756 -0.01258
B5 -0.00223 0.00052 0.00004
B6 0.00100 0.00173 0.00061
F1 0.00296 -0.00139 -0.00216
F2 -0.00309 -0.00256 -0.00015
F3 -0.00436 -0.09837 0.02427
F4 0.00043 -0.00129 0.00173
F5 -0.00241 -0.00037 -0.00198
F6 0.01981 -0.00983 -0.01128
F7 -0.00421 0.00521 0.00211
F8 -0.00014 0.00285 0.00143
F9 -0.00022 -0.00013 -0.01572
F10 0.00218 0.00354 0.00100
F11 0.00234 0.00042 0.00214
F12 -0.01704 0.00366 0.00735
F13 0.00324 0.00304 -0.00112
F14 -0.00119 -0.00105 0.00055
F15 0.00778 -0.00890 0.00660
F16 -0.00057 -0.00032 -0.00158
F17 -0.00193 0.00442 -0.00435
F18 0.00366 0.00490 0.00320
F19 0.00009 0.00208 0.00326
F20 0.00062 0.00218 -0.00076
F21 -0.01922 0.02239 -0.05128
F22 0.00166 -0.00153 -0.00031
F23 0.00128 -0.00225 0.00236
F24 0.00683 0.00207 0.04154
Ag1 0.00330 0.00418 -0.00468
Ag2 -0.00196 0.01118 0.01090
Pb1 0.00062 -0.00820 -0.00175
Pb2 -0.00105 0.00061 0.00133

F3 moved by -0.01500 0.00000 0.00001
B1 0.00687 0.00157 -0.00217
B2 0.00151 0.00043 0.00607
B3 0.00279 0.00093 -0.00004
B4 -0.07254 0.00203 -0.01207
B5 0.00200 0.00026 -0.00114
B6 0.00095 0.00042 0.00066
F1 -0.00021 0.00164 -0.00065
F2 -0.00196 -0.00021 0.00020
F3 0.08040 0.00386 0.01468
F4 -0.00051 -0.00095 0.00270
F5 -0.00395 -0.00028 -0.00326
F6 -0.00393 0.00053 0.04477
F7 -0.00051 0.00068 0.00057
F8 -0.00242 0.00282 0.00048
F9 -0.00029 -0.00003 -0.01399
F10 0.00076 -0.00097 -0.00083
F11 0.00114 -0.00040 -0.00054
F12 -0.01641 0.00328 0.00811
F13 -0.00375 -0.00716 -0.00461
F14 -0.00319 -0.00266 0.00049
F15 0.00763 -0.00975 0.00737
F16 -0.00106 -0.00099 -0.00211
F17 -0.00216 0.00416 -0.00486
F18 0.00341 0.00556 0.00396
F19 0.00000 0.00175 0.00413
F20 0.00031 0.00216 -0.00125
F21 0.00234 0.02025 -0.02790
F22 0.00109 -0.00116 -0.00086
F23 0.00064 -0.00207 0.00275
F24 -0.00178 -0.02307 -0.03387
Ag1 -0.00619 -0.00670 0.00586
Ag2 -0.00064 0.00541 0.00415
Pb1 0.00011 -0.00075 0.00142
Pb2 0.00953 -0.00062 0.00183

F3 moved by 0.01500 0.00000 -0.00001
B1 0.00705 0.00138 0.00329
B2 0.00234 -0.00089 -0.00587
B3 -0.00504 0.00009 -0.00139
B4 0.05836 0.00105 0.00957
B5 -0.00588 -0.00073 0.00107
B6 0.00138 0.00061 0.00076
F1 0.00636 0.00041 -0.00370
F2 -0.00379 -0.00068 -0.00176
F3 -0.07846 -0.00443 0.01726
F4 0.00153 -0.00097 0.00072
F5 -0.00084 -0.00013 -0.00072
F6 0.03805 0.00601 -0.05855
F7 -0.00558 0.00140 0.00373
F8 0.00148 0.00167 0.00152
F9 -0.00033 -0.00021 -0.01701
F10 0.00497 0.00010 0.00238
F11 0.00362 -0.00002 0.00448
F12 -0.01772 0.00331 0.00666
F13 0.00149 0.00283 -0.00003
F14 0.00043 -0.00017 0.00063
F15 0.00806 -0.00826 0.00589
F16 0.00001 -0.00093 -0.00129
F17 0.00200 0.00001 -0.00260
F18 0.00384 0.00428 0.00246
F19 0.00011 0.00235 0.00329
F20 0.00061 0.00231 -0.00074
F21 -0.00998 -0.01027 0.02125
F22 0.00164 -0.00166 -0.00027
F23 0.00154 -0.00212 0.00184
F24 -0.01431 0.00493 0.02037
Ag1 0.00491 0.00674 -0.00588
Ag2 0.00176 -0.00532 -0.00417
Pb1 0.00126 -0.00129 -0.00464
Pb2 -0.01088 -0.00143 0.00145

F3 moved by 0.00732 0.00000 -0.01309
B1 0.00240 0.00142 0.00896
B2 0.01103 0.00001 -0.00592
B3 -0.00623 0.00032 -0.00828
B4 0.02542 0.00803 -0.16196
B5 -0.01092 -0.00061 0.00975
B6 0.01156 0.00042 0.00846
F1 0.01368 0.00035 -0.00672
F2 -0.00991 0.00013 -0.00908
F3 -0.03988 -0.00826 0.34554
F4 -0.00081 -0.00105 -0.00201
F5 -0.00062 -0.00009 -0.00145
F6 0.07181 0.00794 -0.07940
F7 -0.01123 0.00220 0.00400
F8 0.00215 0.00145 0.00309
F9 0.00099 -0.00036 -0.02085
F10 0.00904 0.00008 0.00827
F11 -0.00011 -0.00010 -0.00009
F12 -0.01400 0.00325 0.00521
F13 -0.00357 -0.00064 0.00123
F14 0.00055 0.00002 0.00164
F15 0.00895 -0.00816 0.00513
F16 -0.00142 -0.00104 0.00169
F17 -0.00063 -0.00029 -0.00079
F18 0.00474 0.00428 0.00162
F19 0.00205 -0.00012 -0.00119
F20 -0.00309 0.00099 -0.00338
F21 -0.02704 0.03747 -0.03844
F22 -0.00233 0.00056 -0.00228
F23 0.00347 -0.00083 -0.00119
F24 -0.03358 -0.04185 -0.05190
Ag1 0.00325 0.00860 -0.00625
Ag2 0.00207 -0.01310 -0.00868
Pb1 0.00441 0.00018 0.00984
Pb2 -0.01222 -0.00121 -0.00454

F3 moved by -0.00732 0.00000 0.01309
B1 0.01152 0.00154 -0.00783
B2 -0.00718 -0.00049 0.00595
B3 0.00397 0.00070 0.00687
B4 -0.03793 -0.00657 0.18475
B5 0.00698 0.00013 -0.00986
B6 -0.00918 0.00061 -0.00703
F1 -0.00745 0.00167 0.00236
F2 0.00410 -0.00101 0.00745
F3 0.03935 0.00977 -0.34010
F4 0.00183 -0.00086 0.00540
F5 -0.00414 -0.00031 -0.00252
F6 -0.03964 -0.00158 0.06757
F7 0.00507 -0.00013 0.00035
F8 -0.00308 0.00304 -0.00110
F9 -0.00162 0.00010 -0.01011
F10 -0.00329 -0.00094 -0.00668
F11 0.00491 -0.00031 0.00409
F12 -0.02013 0.00333 0.00955
F13 0.00145 -0.00348 -0.00580
F14 -0.00329 -0.00285 -0.00053
F15 0.00673 -0.00985 0.00812
F16 0.00038 -0.00087 -0.00510
F17 0.00057 0.00440 -0.00666
F18 0.00251 0.00557 0.00479
F19 -0.00193 0.00422 0.00862
F20 0.00400 0.00347 0.00139
F21 0.02020 -0.02781 0.03186
F22 0.00505 -0.00337 0.00116
F23 -0.00128 -0.00335 0.00579
F24 0.01849 0.02418 0.03879
Ag1 -0.00403 -0.00804 0.00578
Ag2 -0.00072 0.01217 0.00781
Pb1 -0.00304 -0.00223 -0.01311
Pb2 0.01082 -0.00085 0.00799

F4 moved by 0.00000 -0.01500 0.00000
B1 0.00688 0.00707 0.00006
B2 0.00182 0.00060 -0.00009
B3 -0.00100 0.00426 -0.00035
B4 -0.00691 -0.00127 -0.00060
B5 -0.00227 -0.00108 -0.00018
B6 0.00155 -0.06226 -0.00120
F1 0.00302 0.00117 -0.00215
F2 -0.00746 0.01200 -0.01048
F3 0.00033 0.00021 0.01538
F4 -0.00134 0.07939 0.00283
F5 -0.00218 0.00012 -0.00204
F6 0.01699 0.00367 -0.00741
F7 -0.00304 0.00043 0.00217
F8 -0.00057 0.00060 0.00235
F9 -0.00028 -0.00075 -0.01535
F10 0.00291 -0.00079 0.00071
F11 0.00229 -0.00089 0.00208
F12 -0.01706 0.00246 0.00744
F13 -0.00128 -0.00182 -0.00194
F14 -0.00125 -0.00244 -0.00028
F15 0.01223 -0.01341 0.00713
F16 -0.00050 -0.00549 -0.00175
F17 0.00015 0.00236 -0.00393
F18 0.00039 0.00104 0.00268
F19 -0.00008 0.00218 0.00378
F20 -0.01638 -0.01463 0.04637
F21 -0.00578 0.00532 -0.00383
F22 0.02384 -0.00823 -0.03799
F23 0.00125 -0.00216 0.00234
F24 -0.00601 -0.00893 -0.00620
Ag1 -0.00052 0.00012 0.00028
Ag2 -0.00005 -0.00040 -0.00044
Pb1 0.00133 0.00563 -0.00147
Pb2 -0.00102 -0.00409 0.00206

F4 moved by 0.00000 0.01500 0.00000
B1 0.00705 -0.00411 0.00097
B2 0.00198 -0.00106 0.00030
B3 -0.00122 -0.00324 -0.00096
B4 -0.00707 0.00422 -0.00047
B5 -0.00156 0.00061 0.00004
B6 0.00103 0.06332 0.00042
F1 0.00304 0.00089 -0.00216
F2 0.00144 -0.01304 0.00838
F3 0.00030 -0.00045 0.01558
F4 0.00308 -0.08089 0.00206
F5 -0.00261 -0.00053 -0.00196
F6 0.01721 0.00292 -0.00737
F7 -0.00301 0.00162 0.00211
F8 -0.00037 0.00390 -0.00044
F9 -0.00034 0.00052 -0.01559
F10 0.00277 -0.00009 0.00077
F11 0.00250 0.00048 0.00188
F12 -0.01707 0.00413 0.00735
F13 -0.00087 -0.00239 -0.00270
F14 -0.00150 -0.00041 0.00136
F15 0.00359 -0.00468 0.00615
F16 -0.00059 0.00357 -0.00172
F17 -0.00023 0.00178 -0.00355
F18 0.00696 0.00888 0.00377
F19 0.00017 0.00194 0.00367
F20 0.01702 0.01912 -0.04756
F21 -0.00149 0.00452 -0.00258
F22 -0.02132 0.00509 0.03721
F23 0.00091 -0.00203 0.00227
F24 -0.00969 -0.00907 -0.00706
Ag1 -0.00069 -0.00019 -0.00008
Ag2 0.00132 0.00028 0.00031
Pb1 -0.00001 -0.00766 -0.00195
Pb2 -0.00073 0.00203 0.00154

F4 moved by -0.01500 0.00000 0.00001
B1 0.01142 0.00101 0.00335
B2 0.00131 -0.00064 -0.00673
B3 -0.00438 0.00044 0.00342
B4 0.00266 0.00106 0.00305
B5 -0.00242 -0.00037 -0.00433
B6 -0.06744 0.00069 0.00803
F1 0.00257 0.00104 -0.00156
F2 -0.00788 -0.00371 -0.04358
F3 -0.00070 -0.00003 0.01340
F4 0.10700 -0.00336 -0.04772
F5 -0.00007 -0.00028 0.00432
F6 0.01060 0.00324 -0.00853
F7 -0.00325 0.00142 0.00406
F8 0.00119 0.00117 0.00038
F9 -0.00085 -0.00017 -0.01681
F10 0.00339 -0.00059 -0.00001
F11 0.00329 -0.00007 0.00483
F12 -0.02115 0.00341 0.00709
F13 -0.00250 0.00077 0.00033
F14 0.00068 0.00026 0.00006
F15 0.00404 -0.00453 0.00524
F16 0.00065 -0.00100 -0.00419
F17 -0.00167 -0.00202 -0.00078
F18 0.00092 0.00183 0.00208
F19 -0.00093 0.00342 0.00557
F20 0.00473 -0.01676 0.02787
F21 -0.00965 0.00481 -0.00576
F22 -0.01058 0.02380 0.04335
F23 0.00036 -0.00290 0.00349
F24 -0.01293 -0.00877 -0.00872
Ag1 -0.00016 0.00040 0.00130
Ag2 0.00012 -0.00086 0.00068
Pb1 0.00731 -0.00246 -0.00169
Pb2 -0.01570 -0.00024 0.00850

F4 moved by 0.01500 0.00000 -0.00001
B1 0.00252 0.00196 -0.00233
B2 0.00249 0.00017 0.00702
B3 0.00218 0.00059 -0.00486
B4 -0.01666 0.00188 -0.00410
B5 -0.00136 -0.00010 0.00424
B6 0.06993 0.00028 -0.00768
F1 0.00348 0.00102 -0.00276
F2 0.00189 0.00289 0.04233
F3 0.00134 -0.00020 0.01755
F4 -0.10733 0.00106 0.05252
F5 -0.00477 -0.00013 -0.00843
F6 0.02362 0.00335 -0.00623
F7 -0.00279 0.00063 0.00020
F8 -0.00216 0.00334 0.00160
F9 0.00022 -0.00007 -0.01414
F10 0.00230 -0.00029 0.00151
F11 0.00150 -0.00034 -0.00089
F12 -0.01298 0.00317 0.00771
F13 0.00037 -0.00503 -0.00500
F14 -0.00347 -0.00313 0.00106
F15 0.01176 -0.01363 0.00806
F16 -0.00170 -0.00092 0.00081
F17 0.00161 0.00622 -0.00674
F18 0.00641 0.00811 0.00438
F19 0.00103 0.00069 0.00187
F20 -0.00332 0.02141 -0.03003
F21 0.00226 0.00496 -0.00071
F22 0.01366 -0.02635 -0.04399
F23 0.00180 -0.00128 0.00111
F24 -0.00286 -0.00916 -0.00456
Ag1 -0.00105 -0.00047 -0.00110
Ag2 0.00115 0.00075 -0.00079
Pb1 -0.00607 0.00042 -0.00172
Pb2 0.01501 -0.00182 -0.00592

F4 moved by 0.00732 0.00000 -0.01309
B1 0.00227 0.00218 -0.00598
B2 -0.00048 0.00033 0.01463
B3 0.00688 -0.00025 -0.00363
B4 -0.01473 0.00089 0.00078
B5 -0.00025 -0.00027 0.00643
B6 0.05973 -0.00049 -0.21374
F1 0.00171 0.00124 -0.00356
F2 -0.03709 -0.00456 -0.04111
F3 0.00169 -0.00019 0.01329
F4 -0.09404 0.00035 0.38542
F5 -0.00586 -0.00012 -0.01214
F6 0.02718 0.00354 -0.00508
F7 -0.00040 -0.00002 -0.00268
F8 -0.00281 0.00671 -0.00165
F9 -0.00041 0.00001 -0.01164
F10 -0.00065 -0.00004 -0.00065
F11 0.00210 -0.00029 -0.00259
F12 -0.01263 0.00315 0.00868
F13 0.00226 -0.00753 -0.00810
F14 -0.00354 -0.00498 -0.00052
F15 0.01081 -0.01362 0.01065
F16 -0.00327 -0.00092 0.00268
F17 0.00346 0.01004 -0.00998
F18 0.00592 0.00813 0.00661
F19 0.00132 0.00038 0.00158
F20 0.01909 0.04954 -0.05849
F21 -0.00170 0.00325 -0.00105
F22 0.04057 -0.04557 -0.06294
F23 0.00164 -0.00094 0.00072
F24 -0.00575 -0.00694 -0.00416
Ag1 0.00257 0.00133 0.00348
Ag2 0.00372 -0.00229 0.00480
Pb1 -0.01015 0.00075 -0.00947
Pb2 0.00084 -0.00283 -0.00057

F4 moved by -0.00732 0.00000 0.01309
B1 0.01175 0.00078 0.00707
B2 0.00427 -0.00078 -0.01435
B3 -0.00900 0.00127 0.00202
B4 0.00048 0.00208 -0.00193
B5 -0.00347 -0.00019 -0.00649
B6 -0.06037 0.00159 0.24710
F1 0.00432 0.00082 -0.00076
F2 0.03175 0.00372 0.03935
F3 -0.00103 -0.00005 0.01771
F4 0.09759 -0.00249 -0.41600
F5 0.00098 -0.00029 0.00803
F6 0.00723 0.00305 -0.00963
F7 -0.00560 0.00206 0.00694
F8 0.00181 -0.00210 0.00358
F9 -0.00022 -0.00025 -0.01934
F10 0.00634 -0.00084 0.00218
F11 0.00267 -0.00012 0.00652
F12 -0.02156 0.00344 0.00611
F13 -0.00436 0.00323 0.00340
F14 0.00073 0.00205 0.00162
F15 0.00484 -0.00440 0.00266
F16 0.00223 -0.00099 -0.00600
F17 -0.00350 -0.00578 0.00245
F18 0.00130 0.00172 -0.00015
F19 -0.00123 0.00371 0.00585
F20 -0.01842 -0.04644 0.05792
F21 -0.00542 0.00658 -0.00534
F22 -0.03887 0.04423 0.06371
F23 0.00050 -0.00323 0.00387
F24 -0.00983 -0.01106 -0.00908
Ag1 -0.00380 -0.00141 -0.00329
Ag2 -0.00249 0.00217 -0.00492
Pb1 0.01144 -0.00282 0.00628
Pb2 -0.00105 0.00075 0.00287

F5 moved by 0.00000 -0.01500 0.00000
B1 0.00692 0.00217 0.00032
B2 0.00236 0.00415 -0.00008
B3 -0.00037 0.00528 -0.00055
B4 -0.00692 0.00061 -0.00038
B5 -0.00357 -0.06358 -0.00239
B6 0.00154 -0.00194 0.00084
F1 -0.01332 0.01283 -0.00366
F2 -0.00308 -0.00010 -0.00092
F3 0.00025 0.00004 0.01558
F4 0.00044 -0.00063 0.00179
F5 0.00214 0.07892 0.00123
F6 0.01686 0.00357 -0.00753
F7 -0.00304 0.00062 0.00210
F8 0.00133 -0.00109 -0.00149
F9 -0.00012 -0.00074 -0.01549
F10 0.00292 -0.00110 0.00078
F11 0.00245 -0.00516 0.00210
F12 -0.01720 0.00264 0.00749
F13 0.00041 -0.00423 -0.00132
F14 -0.00326 -0.00441 0.00276
F15 0.00772 -0.00855 0.00629
F16 -0.00067 -0.00164 -0.00168
F17 -0.00093 0.00064 -0.00445
F18 0.00379 0.00524 0.00352
F19 -0.01906 -0.00401 -0.03466
F20 0.00123 0.00255 -0.00181
F21 -0.00350 0.00490 -0.00347
F22 -0.00052 -0.00112 0.00148
F23 0.03363 -0.01772 0.03953
F24 -0.00788 -0.00898 -0.00658
Ag1 -0.00146 -0.00054 0.00058
Ag2 0.00089 0.00018 -0.00001
Pb1 0.00074 0.00533 -0.00180
Pb2 -0.00071 -0.00411 0.00190

F5 moved by 0.00000 0.01500 0.00000
B1 0.00702 0.00078 0.00072
B2 0.00139 -0.00461 0.00023
B3 -0.00182 -0.00425 -0.00083
B4 -0.00706 0.00235 -0.00072
B5 0.00142 0.06316 0.00363
B6 0.00070 0.00296 0.00051
F1 0.01999 -0.01053 -0.00060
F2 -0.00261 -0.00078 -0.00057
F3 0.00039 -0.00028 0.01540
F4 0.00058 -0.00128 0.00167
F5 -0.00854 -0.07988 -0.00541
F6 0.01732 0.00302 -0.00725
F7 -0.00299 0.00144 0.00219
F8 -0.00235 0.00563 0.00353
F9 -0.00050 0.00051 -0.01547
F10 0.00276 0.00022 0.00071
F11 0.00240 0.00475 0.00186
F12 -0.01696 0.00395 0.00730
F13 -0.00251 0.00000 -0.00326
F14 0.00044 0.00150 -0.00157
F15 0.00798 -0.00947 0.00699
F16 -0.00039 -0.00027 -0.00172
F17 0.00087 0.00351 -0.00298
F18 0.00347 0.00462 0.00291
F19 0.01900 0.00846 0.04177
F20 -0.00028 0.00193 -0.00018
F21 -0.00375 0.00494 -0.00295
F22 0.00328 -0.00172 -0.00261
F23 -0.03197 0.01350 -0.03554
F24 -0.00780 -0.00902 -0.00667
Ag1 0.00018 0.00048 -0.00040
Ag2 0.00030 -0.00028 -0.00014
Pb1 0.00068 -0.00740 -0.00154
Pb2 -0.00064 0.00206 0.00100

F5 moved by -0.01500 0.00000 0.00001
B1 0.01175 0.00129 0.00675
B2 0.00500 -0.00100 -0.00343
B3 -0.00433 -0.00004 -0.00221
B4 -0.00484 0.00132 -0.00038
B5 -0.20212 -0.00286 -0.11401
B6 0.00645 -0.00021 0.00153
F1 -0.08943 -0.01218 -0.01202
F2 -0.00626 -0.00042 -0.00307
F3 -0.00124 -0.00010 0.01667
F4 0.00286 -0.00074 -0.00089
F5 0.30790 0.00549 0.17409
F6 0.01390 0.00328 -0.00819
F7 -0.00626 0.00133 0.00366
F8 0.00097 0.00286 0.00308
F9 -0.00155 -0.00016 -0.01908
F10 0.00438 -0.00072 0.00233
F11 0.00335 -0.00023 0.00433
F12 -0.01815 0.00340 0.00606
F13 -0.00434 0.00163 -0.00340
F14 0.00069 -0.00056 0.00164
F15 0.00612 -0.00552 0.00356
F16 0.00038 -0.00085 -0.00154
F17 -0.00135 0.00009 -0.00475
F18 0.00197 0.00206 0.00043
F19 0.00071 -0.01542 -0.02630
F20 -0.00059 0.00357 0.00039
F21 -0.00384 0.00526 -0.00360
F22 -0.00124 -0.00363 0.00383
F23 -0.01426 0.02641 -0.03276
F24 -0.00799 -0.00929 -0.00686
Ag1 0.00485 -0.00362 -0.00097
Ag2 0.00693 0.00133 -0.00049
Pb1 -0.00709 0.00009 -0.00183
Pb2 -0.00332 -0.00190 0.01743

F5 moved by 0.01500 0.00000 -0.00001
B1 0.00223 0.00166 -0.00563
B2 -0.00109 0.00054 0.00364
B3 0.00199 0.00108 0.00085
B4 -0.00909 0.00164 -0.00080
B5 0.18325 0.00199 0.09859
B6 -0.00420 0.00123 -0.00009
F1 0.09189 0.01356 0.00727
F2 0.00054 -0.00046 0.00154
F3 0.00186 -0.00014 0.01437
F4 -0.00183 -0.00118 0.00430
F5 -0.29508 -0.00522 -0.16179
F6 0.02019 0.00330 -0.00657
F7 0.00018 0.00073 0.00064
F8 -0.00190 0.00161 -0.00111
F9 0.00094 -0.00008 -0.01194
F10 0.00137 -0.00018 -0.00080
F11 0.00139 -0.00018 -0.00037
F12 -0.01602 0.00320 0.00872
F13 0.00223 -0.00595 -0.00116
F14 -0.00342 -0.00226 -0.00055
F15 0.00956 -0.01245 0.00967
F16 -0.00141 -0.00106 -0.00190
F17 0.00126 0.00407 -0.00266
F18 0.00528 0.00776 0.00597
F19 -0.00015 0.01963 0.03391
F20 0.00155 0.00088 -0.00242
F21 -0.00342 0.00458 -0.00280
F22 0.00404 0.00086 -0.00507
F23 0.01660 -0.03028 0.03689
F24 -0.00770 -0.00871 -0.00638
Ag1 -0.00611 0.00349 0.00113
Ag2 -0.00566 -0.00138 0.00032
Pb1 0.00850 -0.00218 -0.00154
Pb2 0.00221 -0.00014 -0.01424

F5 moved by 0.00732 0.00000 -0.01309
B1 0.01370 0.00136 0.00380
B2 0.00023 0.00004 -0.00529
B3 -0.00524 0.00140 0.00189
B4 -0.00284 0.00131 0.00104
B5 0.01940 -0.00104 -0.06885
B6 -0.00661 0.00203 0.00765
F1 0.03944 0.00641 0.01604
F2 -0.00071 -0.00055 -0.00079
F3 -0.00003 -0.00014 0.01483
F4 0.00490 -0.00110 -0.00396
F5 -0.00300 0.00030 0.12394
F6 0.01013 0.00333 -0.00853
F7 -0.00277 0.00119 0.00308
F8 0.00204 -0.00119 -0.00081
F9 -0.00189 0.00005 -0.01703
F10 0.00427 -0.00059 0.00094
F11 0.00395 -0.00030 0.00444
F12 -0.02024 0.00310 0.00664
F13 -0.00150 -0.00109 -0.00058
F14 0.00085 0.00121 -0.00088
F15 0.00594 -0.00445 0.00326
F16 0.00152 -0.00109 -0.00495
F17 -0.00089 0.00011 -0.00161
F18 0.00183 0.00127 0.00042
F19 -0.03153 -0.02522 -0.03421
F20 0.00343 0.00237 -0.00292
F21 -0.00442 0.00608 -0.00472
F22 0.00819 -0.00090 -0.00643
F23 -0.02634 0.01647 -0.00778
F24 -0.00882 -0.01034 -0.00816
Ag1 -0.00094 0.00074 -0.00107
Ag2 -0.00073 -0.00033 -0.00058
Pb1 -0.00283 0.00112 0.00438
Pb2 0.00151 -0.00158 -0.01322

F5 moved by -0.00732 0.00000 0.01309
B1 0.00015 0.00160 -0.00281
B2 0.00362 -0.00052 0.00555
B3 0.00306 -0.00040 -0.00325
B4 -0.01121 0.00165 -0.00211
B5 -0.02297 0.00063 0.06927
B6 0.00885 -0.00098 -0.00636
F1 -0.03328 -0.00442 -0.02071
F2 -0.00498 -0.00034 -0.00068
F3 0.00068 -0.00010 0.01613
F4 -0.00392 -0.00082 0.00745
F5 -0.00183 -0.00029 -0.12950
F6 0.02419 0.00326 -0.00624
F7 -0.00329 0.00087 0.00121
F8 -0.00307 0.00578 0.00284
F9 0.00128 -0.00029 -0.01389
F10 0.00141 -0.00029 0.00054
F11 0.00080 -0.00011 -0.00049
F12 -0.01388 0.00348 0.00816
F13 -0.00065 -0.00314 -0.00407
F14 -0.00368 -0.00413 0.00203
F15 0.00977 -0.01364 0.01007
F16 -0.00259 -0.00082 0.00154
F17 0.00082 0.00406 -0.00588
F18 0.00545 0.00865 0.00606
F19 0.03094 0.02895 0.04151
F20 -0.00247 0.00207 0.00092
F21 -0.00281 0.00374 -0.00169
F22 -0.00527 -0.00182 0.00514
F23 0.02845 -0.02084 0.01291
F24 -0.00685 -0.00764 -0.00509
Ag1 -0.00036 -0.00079 0.00125
Ag2 0.00192 0.00024 0.00041
Pb1 0.00428 -0.00318 -0.00780
Pb2 -0.00259 -0.00045 0.01758

F6 moved by 0.00000 -0.01500 0.00000
B1 0.00686 0.00596 0.00033
B2 0.00275 0.00438 -0.00081
B3 -0.00118 0.00135 -0.00092
B4 -0.01090 -0.06167 0.00034
B5 -0.00150 -0.00234 -0.00035
B6 0.00123 -0.00039 0.00037
F1 0.00286 0.00127 -0.00206
F2 -0.00286 -0.00033 -0.00066
F3 -0.00262 0.01301 0.01971
F4 0.00045 -0.00058 0.00197
F5 -0.00241 0.00007 -0.00197
F6 0.02244 0.08278 -0.01206
F7 -0.00304 0.00044 0.00221
F8 -0.00094 0.00267 0.00097
F9 -0.00030 -0.00049 -0.01541
F10 0.00287 -0.00097 0.00063
F11 0.00229 -0.00086 0.00214
F12 -0.01696 -0.00124 0.00749
F13 -0.00210 -0.00522 -0.00478
F14 -0.00109 -0.00114 0.00059
F15 0.00614 -0.01107 0.00735
F16 -0.00065 -0.00180 -0.00161
F17 0.00111 -0.00091 -0.00082
F18 0.00494 0.00311 0.00264
F19 0.00068 0.00217 0.00568
F20 0.00046 0.00219 -0.00087
F21 0.04441 -0.00657 -0.00493
F22 0.00119 -0.00133 -0.00077
F23 0.00084 -0.00172 0.00142
F24 -0.05522 -0.02232 -0.00675
Ag1 -0.00051 0.00002 -0.00014
Ag2 0.00052 -0.00021 0.00011
Pb1 0.00063 0.00586 -0.00111
Pb2 -0.00040 -0.00413 0.00209

F6 moved by 0.00000 0.01500 0.00000
B1 0.00714 -0.00300 0.00069
B2 0.00105 -0.00485 0.00103
B3 -0.00102 -0.00033 -0.00046
B4 -0.00503 0.06454 -0.00080
B5 -0.00229 0.00188 0.00020
B6 0.00104 0.00142 0.00099
F1 0.00319 0.00079 -0.00224
F2 -0.00286 -0.00055 -0.00083
F3 0.00285 -0.01332 0.01187
F4 0.00057 -0.00133 0.00147
F5 -0.00239 -0.00048 -0.00204
F6 0.01252 -0.07606 -0.00412
F7 -0.00300 0.00161 0.00209
F8 -0.00003 0.00183 0.00101
F9 -0.00033 0.00025 -0.01553
F10 0.00282 0.00009 0.00088
F11 0.00249 0.00045 0.00181
F12 -0.01721 0.00782 0.00736
F13 -0.00007 0.00097 0.00009
F14 -0.00169 -0.00170 0.00052
F15 0.00948 -0.00697 0.00593
F16 -0.00041 -0.00012 -0.00181
F17 -0.00124 0.00511 -0.00674
F18 0.00226 0.00676 0.00380
F19 -0.00058 0.00195 0.00179
F20 0.00048 0.00229 -0.00111
F21 -0.05102 0.01658 -0.00148
F22 0.00156 -0.00150 -0.00035
F23 0.00133 -0.00248 0.00320
F24 0.04022 0.00417 -0.00648
Ag1 -0.00071 -0.00009 0.00026
Ag2 0.00072 0.00010 -0.00032
Pb1 0.00068 -0.00790 -0.00218
Pb2 -0.00053 0.00209 0.00150

F6 moved by -0.01500 0.00000 0.00001
B1 -0.00089 0.00187 -0.00546
B2 -0.00087 -0.00064 0.00708
B3 0.01278 -0.00053 -0.00684
B4 -0.21925 -0.00002 0.04486
B5 0.00318 0.00108 0.00654
B6 0.00591 0.00030 -0.00376
F1 0.00062 0.00103 -0.00246
F2 -0.00357 -0.00069 0.00105
F3 -0.02084 -0.00259 0.06746
F4 -0.00601 -0.00107 0.00957
F5 -0.00558 -0.00044 -0.01192
F6 0.40135 0.00797 -0.10136
F7 -0.00023 0.00046 0.00050
F8 -0.00783 0.00927 0.00085
F9 0.00036 -0.00008 -0.01161
F10 -0.00271 0.00070 0.00111
F11 0.00134 -0.00008 -0.00224
F12 -0.01120 0.00316 0.00760
F13 0.00101 -0.00413 -0.00524
F14 -0.00823 -0.00891 0.00083
F15 0.00680 -0.01415 0.00971
F16 -0.00462 -0.00096 0.00114
F17 0.00196 0.00616 -0.00803
F18 0.00298 0.00945 0.00609
F19 0.00106 -0.00006 -0.00049
F20 -0.00127 0.00087 -0.00071
F21 -0.07146 0.05104 -0.00072
F22 -0.00112 0.00038 -0.00068
F23 0.00141 -0.00080 0.00061
F24 -0.07411 -0.05687 -0.00800
Ag1 0.00175 0.00139 -0.00401
Ag2 0.00102 -0.00227 -0.00452
Pb1 0.00007 0.00019 0.01199
Pb2 -0.00382 -0.00106 0.00106

F6 moved by 0.01500 0.00000 -0.00001
B1 0.01458 0.00109 0.00654
B2 0.00465 0.00015 -0.00695
B3 -0.01491 0.00154 0.00543
B4 0.23545 0.00354 -0.05784
B5 -0.00691 -0.00153 -0.00643
B6 -0.00364 0.00073 0.00501
F1 0.00543 0.00103 -0.00189
F2 -0.00212 -0.00020 -0.00253
F3 0.02114 0.00238 -0.03681
F4 0.00699 -0.00085 -0.00602
F5 0.00073 0.00002 0.00771
F6 -0.39892 -0.00198 0.09978
F7 -0.00582 0.00159 0.00381
F8 0.00678 -0.00467 0.00111
F9 -0.00095 -0.00015 -0.01937
F10 0.00835 -0.00157 0.00036
F11 0.00347 -0.00032 0.00623
F12 -0.02288 0.00342 0.00714
F13 -0.00312 -0.00006 0.00064
F14 0.00540 0.00595 0.00028
F15 0.00887 -0.00400 0.00362
F16 0.00355 -0.00095 -0.00452
F17 -0.00199 -0.00201 0.00057
F18 0.00427 0.00052 0.00039
F19 -0.00101 0.00418 0.00783
F20 0.00220 0.00359 -0.00124
F21 0.06600 -0.04267 -0.00591
F22 0.00386 -0.00319 -0.00042
F23 0.00073 -0.00339 0.00393
F24 0.06017 0.04036 -0.00533
Ag1 -0.00296 -0.00147 0.00417
Ag2 0.00023 0.00217 0.00432
Pb1 0.00144 -0.00225 -0.01536
Pb2 0.00095 -0.00101 0.00173

F6 moved by 0.00732 0.00000 -0.01309
B1 0.00874 0.00131 0.00555
B2 0.00484 0.00062 -0.00193
B3 -0.00847 0.00085 0.00047
B4 0.17902 0.00299 -0.10778
B5 -0.00507 -0.00039 0.00365
B6 -0.00028 0.00049 0.00227
F1 0.00650 0.00102 -0.00382
F2 -0.00291 -0.00022 -0.00262
F3 0.05677 0.00434 -0.05970
F4 0.00270 -0.00092 -0.00042
F5 -0.00155 -0.00021 0.00126
F6 -0.27620 -0.00281 0.15812
F7 -0.00506 0.00138 0.00265
F8 0.00297 -0.00053 0.00117
F9 0.00000 -0.00016 -0.01920
F10 0.00627 -0.00092 0.00142
F11 0.00176 -0.00035 0.00266
F12 -0.01971 0.00330 0.00689
F13 -0.00334 -0.00289 -0.00202
F14 0.00185 0.00174 0.00053
F15 0.01021 -0.00589 0.00533
F16 0.00120 -0.00100 -0.00196
F17 -0.00219 0.00115 -0.00250
F18 0.00564 0.00209 0.00188
F19 -0.00209 0.00420 0.00060
F20 0.00071 0.00255 -0.00125
F21 0.02842 -0.01753 0.00855
F22 0.00185 -0.00179 -0.00044
F23 0.00070 -0.00300 0.00057
F24 0.01953 0.01238 0.00690
Ag1 -0.00386 -0.00199 0.00496
Ag2 -0.00062 0.00275 0.00509
Pb1 0.00472 -0.00174 -0.00820
Pb2 -0.01304 -0.00082 -0.00866

F6 moved by -0.00732 0.00000 0.01309
B1 0.00514 0.00165 -0.00443
B2 -0.00098 -0.00110 0.00201
B3 0.00619 0.00018 -0.00185
B4 -0.17396 0.00030 0.10244
B5 0.00119 -0.00008 -0.00384
B6 0.00260 0.00054 -0.00083
F1 -0.00040 0.00104 -0.00049
F2 -0.00284 -0.00067 0.00109
F3 -0.05385 -0.00436 0.08774
F4 -0.00164 -0.00099 0.00376
F5 -0.00322 -0.00020 -0.00523
F6 0.28934 0.00897 -0.16694
F7 -0.00105 0.00069 0.00168
F8 -0.00390 0.00499 0.00082
F9 -0.00062 -0.00007 -0.01178
F10 -0.00053 0.00004 0.00012
F11 0.00304 -0.00006 0.00134
F12 -0.01441 0.00329 0.00786
F13 0.00117 -0.00131 -0.00257
F14 -0.00459 -0.00454 0.00060
F15 0.00541 -0.01220 0.00792
F16 -0.00225 -0.00092 -0.00147
F17 0.00210 0.00296 -0.00493
F18 0.00155 0.00783 0.00454
F19 0.00225 -0.00013 0.00693
F20 0.00022 0.00193 -0.00074
F21 -0.03574 0.02731 -0.01456
F22 0.00090 -0.00104 -0.00069
F23 0.00149 -0.00118 0.00408
F24 -0.03544 -0.03041 -0.01979
Ag1 0.00260 0.00186 -0.00478
Ag2 0.00188 -0.00279 -0.00525
Pb1 -0.00338 -0.00029 0.00493
Pb2 0.01173 -0.00124 0.01233

F8 moved by 0.00000 -0.01500 0.00000
B1 0.00565 0.00220 -0.00061
B2 0.00268 -0.00016 0.00288
B3 0.04760 -0.18419 -0.04181
B4 -0.01177 0.00333 0.00026
B5 -0.00067 0.00251 0.00549
B6 0.00255 0.00095 -0.00256
F1 0.00160 -0.00290 -0.00495
F2 -0.00296 -0.00053 -0.00010
F3 0.00090 -0.00073 0.01489
F4 -0.00058 -0.00262 0.00621
F5 -0.00175 -0.00359 -0.00571
F6 0.02415 0.00372 -0.00664
F7 -0.00180 0.00102 0.00134
F8 -0.10380 0.32913 0.08111
F9 -0.00023 -0.00007 -0.01401
F10 0.05729 -0.03198 0.01090
F11 0.00103 0.00009 0.00106
F12 -0.01571 0.00324 0.00780
F13 0.00001 -0.00517 -0.00452
F14 -0.02147 -0.09382 -0.00531
F15 0.00783 -0.01368 0.00955
F16 0.01847 -0.01799 -0.04588
F17 0.00020 0.00338 -0.00442
F18 0.00354 0.00576 0.00355
F19 0.00047 0.00021 0.00216
F20 0.00001 0.00082 -0.00074
F21 -0.00178 0.00255 -0.00341
F22 0.00101 -0.00062 -0.00044
F23 0.00127 -0.00111 0.00078
F24 -0.00713 -0.00773 -0.00615
Ag1 0.00141 -0.00392 -0.00075
Ag2 -0.00107 0.00183 -0.00242
Pb1 -0.00517 -0.00181 0.00342
Pb2 -0.00178 0.01183 -0.00097

F8 moved by 0.00000 0.01500 0.00000
B1 0.00829 0.00082 0.00166
B2 0.00121 -0.00023 -0.00268
B3 -0.06013 0.20875 0.04950
B4 -0.00230 -0.00040 -0.00131
B5 -0.00311 -0.00304 -0.00554
B6 -0.00028 0.00006 0.00388
F1 0.00440 0.00490 0.00053
F2 -0.00274 -0.00035 -0.00139
F3 -0.00026 0.00050 0.01607
F4 0.00159 0.00068 -0.00266
F5 -0.00300 0.00313 0.00159
F6 0.01020 0.00288 -0.00812
F7 -0.00426 0.00102 0.00295
F8 0.11352 -0.35079 -0.08860
F9 -0.00038 -0.00019 -0.01693
F10 -0.05260 0.03124 -0.00947
F11 0.00372 -0.00053 0.00292
F12 -0.01844 0.00334 0.00699
F13 -0.00215 0.00090 -0.00014
F14 0.01938 0.09431 0.00666
F15 0.00787 -0.00442 0.00377
F16 -0.01964 0.01576 0.04275
F17 -0.00034 0.00078 -0.00306
F18 0.00369 0.00410 0.00287
F19 -0.00038 0.00390 0.00528
F20 0.00093 0.00364 -0.00123
F21 -0.00544 0.00726 -0.00301
F22 0.00174 -0.00220 -0.00066
F23 0.00088 -0.00304 0.00384
F24 -0.00852 -0.01024 -0.00711
Ag1 -0.00270 0.00378 0.00088
Ag2 0.00230 -0.00190 0.00226
Pb1 0.00648 -0.00023 -0.00676
Pb2 0.00044 -0.01423 0.00429

F8 moved by -0.01500 0.00000 0.00001
B1 0.01063 0.00152 0.00576
B2 0.00745 0.00135 -0.00574
B3 -0.09025 0.05107 0.01449
B4 0.00017 0.00209 -0.00343
B5 -0.00800 -0.00134 -0.00272
B6 0.00122 0.00033 0.00258
F1 0.00673 0.00035 -0.00328
F2 -0.00345 -0.00047 -0.00185
F3 -0.00163 -0.00044 0.01740
F4 0.00218 -0.00105 0.00000
F5 -0.00096 0.00161 0.00170
F6 0.00982 0.00284 -0.00753
F7 -0.00711 0.00123 0.00402
F8 0.12853 -0.10808 -0.02947
F9 -0.00046 0.00004 -0.01963
F10 -0.04763 0.05801 -0.00841
F11 0.00132 -0.00095 0.00474
F12 -0.01880 0.00330 0.00671
F13 -0.00347 -0.00050 -0.00015
F14 0.01283 -0.01950 -0.00044
F15 0.00682 -0.00502 0.00274
F16 0.00375 0.01568 0.02189
F17 -0.00509 0.00030 -0.00148
F18 0.00223 0.00354 0.00065
F19 0.00054 0.00271 0.00436
F20 0.00039 0.00270 -0.00097
F21 -0.00512 0.00583 -0.00220
F22 0.00139 -0.00169 -0.00047
F23 0.00218 -0.00254 0.00276
F24 -0.01004 -0.00999 -0.00546
Ag1 -0.00047 0.00266 0.00374
Ag2 0.00336 -0.00122 0.00283
Pb1 0.00355 -0.00126 -0.00678
Pb2 -0.00261 -0.00310 0.00363

F8 moved by 0.01500 0.00000 -0.00001
B1 0.00331 0.00145 -0.00469
B2 -0.00362 -0.00186 0.00600
B3 0.08799 -0.04717 -0.01485
B4 -0.01422 0.00087 0.00232
B5 0.00423 0.00087 0.00260
B6 0.00105 0.00070 -0.00118
F1 -0.00065 0.00170 -0.00101
F2 -0.00228 -0.00041 0.00033
F3 0.00227 0.00021 0.01360
F4 -0.00117 -0.00085 0.00341
F5 -0.00383 -0.00208 -0.00575
F6 0.02443 0.00375 -0.00724
F7 0.00106 0.00083 0.00025
F8 -0.12877 0.10901 0.03105
F9 -0.00016 -0.00028 -0.01133
F10 0.05215 -0.05699 0.00968
F11 0.00346 0.00056 -0.00083
F12 -0.01534 0.00328 0.00809
F13 0.00133 -0.00373 -0.00450
F14 -0.01593 0.01584 0.00146
F15 0.00886 -0.01306 0.01057
F16 -0.00430 -0.01778 -0.02566
F17 0.00519 0.00386 -0.00602
F18 0.00504 0.00631 0.00581
F19 -0.00045 0.00140 0.00309
F20 0.00055 0.00178 -0.00102
F21 -0.00210 0.00399 -0.00421
F22 0.00136 -0.00114 -0.00065
F23 -0.00002 -0.00164 0.00185
F24 -0.00564 -0.00799 -0.00778
Ag1 -0.00090 -0.00275 -0.00368
Ag2 -0.00212 0.00112 -0.00297
Pb1 -0.00228 -0.00078 0.00350
Pb2 0.00148 0.00098 -0.00023

F8 moved by 0.00732 0.00000 -0.01309
B1 0.00705 0.00244 0.00134
B2 -0.00206 -0.00197 0.00150
B3 0.05591 -0.06496 -0.08176
B4 -0.01143 0.00090 -0.00168
B5 -0.00086 0.00292 0.00545
B6 0.00192 0.00121 0.00370
F1 0.00175 -0.00119 -0.00383
F2 -0.00396 -0.00064 -0.00168
F3 0.00081 -0.00034 0.01640
F4 -0.00083 0.00029 -0.00035
F5 -0.00124 -0.00336 -0.00465
F6 0.02053 0.00350 -0.00722
F7 -0.00136 0.00111 0.00130
F8 -0.08897 0.12627 0.11389
F9 -0.00047 0.00001 -0.01598
F10 0.01933 -0.01938 0.01812
F11 0.00418 0.00090 -0.00061
F12 -0.01601 0.00319 0.00760
F13 -0.00020 -0.00193 -0.00252
F14 -0.00809 0.00631 0.01324
F15 0.00762 -0.01094 0.00788
F16 0.02250 -0.04923 -0.05653
F17 0.00291 0.00275 -0.00405
F18 0.00272 0.00517 0.00321
F19 0.00066 0.00000 0.00166
F20 0.00053 0.00181 -0.00225
F21 -0.00227 0.00406 -0.00304
F22 0.00164 -0.00128 -0.00143
F23 0.00162 -0.00196 -0.00033
F24 -0.00586 -0.00785 -0.00672
Ag1 0.00181 -0.00113 -0.00066
Ag2 0.00038 0.00041 -0.00098
Pb1 -0.00711 -0.00108 0.00698
Pb2 -0.00316 0.00400 -0.00600

F8 moved by -0.00732 0.00000 0.01309
B1 0.00694 0.00052 -0.00023
B2 0.00582 0.00147 -0.00139
B3 -0.05931 0.07091 0.08047
B4 -0.00254 0.00207 0.00061
B5 -0.00292 -0.00332 -0.00556
B6 0.00031 -0.00020 -0.00229
F1 0.00428 0.00319 -0.00049
F2 -0.00175 -0.00024 0.00017
F3 -0.00019 0.00010 0.01458
F4 0.00187 -0.00224 0.00381
F5 -0.00349 0.00282 0.00059
F6 0.01363 0.00309 -0.00758
F7 -0.00468 0.00096 0.00301
F8 0.08929 -0.12752 -0.11323
F9 -0.00017 -0.00025 -0.01501
F10 -0.01320 0.01832 -0.01682
F11 0.00069 -0.00127 0.00457
F12 -0.01817 0.00340 0.00718
F13 -0.00196 -0.00224 -0.00207
F14 0.00520 -0.00995 -0.01212
F15 0.00806 -0.00706 0.00537
F16 -0.02406 0.04909 0.05483
F17 -0.00295 0.00137 -0.00339
F18 0.00452 0.00466 0.00319
F19 -0.00058 0.00411 0.00579
F20 0.00042 0.00269 0.00028
F21 -0.00498 0.00578 -0.00339
F22 0.00113 -0.00156 0.00030
F23 0.00054 -0.00227 0.00490
F24 -0.00984 -0.01016 -0.00654
Ag1 -0.00300 0.00102 0.00080
Ag2 0.00085 -0.00049 0.00079
Pb1 0.00849 -0.00097 -0.01030
Pb2 0.00174 -0.00585 0.00919

F13 moved by 0.00000 -0.01500 0.00000
B1 0.00918 0.00085 0.00159
B2 -0.01989 -0.22342 -0.07848
B3 -0.00171 0.00115 -0.00035
B4 -0.00236 0.00453 0.00259
B5 -0.00398 0.00019 -0.00308
B6 -0.00007 0.00243 0.00428
F1 0.00342 0.00098 -0.00174
F2 -0.00284 -0.00142 -0.00130
F3 -0.00460 -0.00525 0.01434
F4 0.00337 -0.00068 -0.00277
F5 0.00134 -0.00230 0.00126
F6 0.01509 0.00022 -0.00939
F7 0.03219 -0.03493 -0.04007
F8 0.00112 -0.00076 0.00206
F9 -0.00033 0.00004 -0.01695
F10 0.00367 -0.00030 0.00119
F11 -0.02606 -0.01564 -0.03537
F12 -0.01836 0.00368 0.00770
F13 0.03642 0.36671 0.13606
F14 -0.00143 -0.00057 0.00073
F15 0.00762 -0.00817 0.00600
F16 0.00029 -0.00102 -0.00257
F17 -0.02092 -0.09183 0.01440
F18 0.00224 0.00197 0.00180
F19 -0.00006 0.00284 0.00411
F20 0.00092 0.00319 -0.00090
F21 -0.00466 0.00604 -0.00437
F22 0.00210 -0.00329 -0.00194
F23 0.00111 -0.00358 0.00288
F24 -0.00886 -0.01117 -0.00793
Ag1 -0.00336 0.00157 -0.00045
Ag2 0.00141 -0.00446 -0.00260
Pb1 0.00201 -0.00211 0.00577
Pb2 -0.00399 0.01452 0.00347

F13 moved by 0.00000 0.01500 0.00000
B1 0.00470 0.00205 -0.00048
B2 0.01970 0.19810 0.06533
B3 -0.00051 -0.00020 -0.00101
B4 -0.01170 -0.00154 -0.00370
B5 0.00020 -0.00064 0.00297
B6 0.00234 -0.00138 -0.00301
F1 0.00262 0.00107 -0.00258
F2 -0.00286 0.00053 -0.00018
F3 0.00540 0.00510 0.01666
F4 -0.00242 -0.00125 0.00633
F5 -0.00624 0.00192 -0.00533
F6 0.01916 0.00641 -0.00531
F7 -0.03759 0.03659 0.04341
F8 -0.00212 0.00532 -0.00010
F9 -0.00028 -0.00026 -0.01402
F10 0.00201 -0.00056 0.00031
F11 0.03068 0.01557 0.03911
F12 -0.01578 0.00292 0.00705
F13 -0.03446 -0.34326 -0.12675
F14 -0.00130 -0.00227 0.00036
F15 0.00809 -0.00987 0.00726
F16 -0.00134 -0.00089 -0.00085
F17 0.02008 0.09276 -0.02127
F18 0.00505 0.00794 0.00466
F19 0.00015 0.00127 0.00334
F20 0.00002 0.00126 -0.00105
F21 -0.00258 0.00376 -0.00205
F22 0.00065 0.00048 0.00084
F23 0.00104 -0.00061 0.00172
F24 -0.00681 -0.00681 -0.00532
Ag1 0.00212 -0.00166 0.00062
Ag2 -0.00013 0.00442 0.00240
Pb1 -0.00064 0.00005 -0.00915
Pb2 0.00274 -0.01632 -0.00020

F13 moved by -0.01500 0.00000 0.00001
B1 0.00466 0.00114 -0.00302
B2 -0.07264 -0.02366 -0.00784
B3 0.00611 0.00208 -0.00087
B4 -0.00703 0.00288 0.00570
B5 0.00269 0.00039 0.00160
B6 -0.00096 0.00080 -0.00328
F1 0.00042 0.00079 -0.00167
F2 -0.00146 -0.00079 0.00169
F3 -0.00227 -0.00443 0.01119
F4 -0.00092 -0.00117 0.00471
F5 -0.00570 0.00128 -0.00433
F6 0.01915 0.00229 -0.00881
F7 -0.00853 0.03800 0.03040
F8 -0.00287 0.00332 0.00065
F9 -0.00076 0.00008 -0.01302
F10 -0.00139 0.00003 -0.00132
F11 -0.01301 -0.03322 -0.03833
F12 -0.01674 0.00354 0.00713
F13 0.09181 0.03270 0.01438
F14 -0.00643 -0.00323 0.00180
F15 0.00837 -0.00977 0.00841
F16 -0.00124 -0.00113 -0.00145
F17 0.01240 -0.01346 -0.00307
F18 0.00458 0.00686 0.00524
F19 -0.00045 0.00195 0.00311
F20 0.00157 0.00204 0.00026
F21 -0.00430 0.00546 -0.00492
F22 0.00236 -0.00166 -0.00006
F23 -0.00010 -0.00213 0.00174
F24 -0.00844 -0.01037 -0.00838
Ag1 0.00262 -0.00045 -0.00045
Ag2 0.00334 0.00143 -0.00180
Pb1 0.00085 -0.00137 0.00424
Pb2 -0.00570 -0.00021 0.00037

F13 moved by 0.01500 0.00000 -0.00001
B1 0.00930 0.00182 0.00413
B2 0.07732 0.02395 0.00847
B3 -0.00839 -0.00101 -0.00052
B4 -0.00695 0.00006 -0.00685
B5 -0.00654 -0.00086 -0.00175
B6 0.00325 0.00023 0.00465
F1 0.00567 0.00127 -0.00265
F2 -0.00426 -0.00008 -0.00322
F3 0.00297 0.00435 0.01987
F4 0.00195 -0.00075 -0.00128
F5 0.00088 -0.00163 0.00031
F6 0.01502 0.00432 -0.00595
F7 0.00206 -0.03630 -0.02638
F8 0.00194 0.00115 0.00132
F9 0.00014 -0.00032 -0.01797
F10 0.00712 -0.00094 0.00284
F11 0.01786 0.03233 0.04169
F12 -0.01743 0.00305 0.00765
F13 -0.09478 -0.03784 -0.01856
F14 0.00354 0.00037 -0.00066
F15 0.00731 -0.00823 0.00484
F16 0.00020 -0.00079 -0.00196
F17 -0.01218 0.01826 -0.00452
F18 0.00267 0.00299 0.00118
F19 0.00054 0.00217 0.00435
F20 -0.00064 0.00243 -0.00223
F21 -0.00294 0.00438 -0.00147
F22 0.00040 -0.00116 -0.00104
F23 0.00226 -0.00206 0.00288
F24 -0.00723 -0.00760 -0.00485
Ag1 -0.00385 0.00036 0.00063
Ag2 -0.00194 -0.00147 0.00158
Pb1 0.00049 -0.00068 -0.00767
Pb2 0.00426 -0.00178 0.00314

F13 moved by 0.00732 0.00000 -0.01309
B1 0.00829 0.00040 0.00823
B2 0.03161 -0.05106 -0.08525
B3 -0.00738 -0.00026 -0.00016
B4 -0.00177 0.00281 -0.00450
B5 -0.00369 -0.00009 -0.00097
B6 0.00058 -0.00055 0.00795
F1 0.00434 0.00108 -0.00214
F2 -0.00343 -0.00015 -0.00341
F3 -0.00041 0.00099 0.02002
F4 0.00352 -0.00053 -0.00417
F5 -0.00176 -0.00008 0.00034
F6 0.01354 0.00169 -0.00784
F7 0.02362 -0.05570 -0.02998
F8 0.00258 -0.00018 0.00197
F9 0.00031 -0.00016 -0.01996
F10 0.00659 -0.00078 0.00282
F11 -0.02045 -0.01687 -0.00553
F12 -0.01868 0.00394 0.00497
F13 -0.03216 0.09658 0.11467
F14 0.00296 0.00070 0.00029
F15 0.00800 -0.00786 0.00312
F16 0.00086 -0.00091 -0.00283
F17 -0.00383 0.02726 0.00756
F18 0.00281 0.00277 0.00042
F19 -0.00003 0.00230 0.00366
F20 0.00032 0.00367 -0.00400
F21 -0.00447 0.00522 -0.00308
F22 0.00119 -0.00184 -0.00213
F23 0.00117 -0.00259 0.00220
F24 -0.00861 -0.00963 -0.00639
Ag1 -0.00439 0.00073 -0.00016
Ag2 -0.00167 -0.00282 -0.00124
Pb1 0.00368 -0.00103 0.00365
Pb2 -0.00324 0.00295 0.00186

F13 moved by -0.00732 0.00000 0.01309
B1 0.00561 0.00259 -0.00718
B2 -0.02862 0.04848 0.08531
B3 0.00515 0.00129 -0.00123
B4 -0.01225 0.00014 0.00342
B5 -0.00017 -0.00038 0.00081
B6 0.00172 0.00157 -0.00663
F1 0.00174 0.00097 -0.00218
F2 -0.00229 -0.00073 0.00190
F3 0.00102 -0.00122 0.01098
F4 -0.00252 -0.00139 0.00765
F5 -0.00301 -0.00034 -0.00432
F6 0.02068 0.00495 -0.00691
F7 -0.02913 0.05605 0.03370
F8 -0.00356 0.00470 -0.00002
F9 -0.00092 -0.00008 -0.01100
F10 -0.00089 -0.00010 -0.00131
F11 0.02528 0.01664 0.01010
F12 -0.01544 0.00262 0.00984
F13 0.02999 -0.09790 -0.11889
F14 -0.00579 -0.00354 0.00083
F15 0.00766 -0.01014 0.01022
F16 -0.00191 -0.00100 -0.00058
F17 0.00404 -0.02245 -0.01533
F18 0.00446 0.00710 0.00602
F19 0.00013 0.00182 0.00381
F20 0.00060 0.00081 0.00200
F21 -0.00277 0.00461 -0.00333
F22 0.00154 -0.00097 0.00103
F23 0.00101 -0.00161 0.00242
F24 -0.00706 -0.00835 -0.00686
Ag1 0.00314 -0.00082 0.00032
Ag2 0.00313 0.00275 0.00095
Pb1 -0.00234 -0.00101 -0.00711
Pb2 0.00179 -0.00504 0.00159

F14 moved by 0.00000 -0.01500 0.00000
B1 0.00929 0.00131 0.00291
B2 0.00222 -0.00133 -0.00485
B3 -0.10113 -0.17161 0.03891
B4 -0.00099 0.00287 -0.00204
B5 -0.00422 0.00279 -0.00407
B6 0.00002 0.00044 0.00332
F1 0.00589 -0.00247 0.00099
F2 -0.00293 -0.00051 -0.00152
F3 -0.00092 -0.00047 0.01643
F4 0.00219 -0.00197 -0.00131
F5 -0.00154 -0.00312 0.00147
F6 0.00976 0.00357 -0.00794
F7 -0.00476 0.00128 0.00337
F8 -0.01863 -0.09354 0.00039
F9 -0.00056 0.00001 -0.01786
F10 -0.03160 -0.00024 -0.00533
F11 0.00461 0.00011 0.00271
F12 -0.01886 0.00338 0.00683
F13 -0.00289 -0.00127 -0.00090
F14 0.17869 0.27621 -0.06709
F15 0.00690 -0.00725 0.00502
F16 -0.02557 -0.00736 0.03567
F17 -0.00146 -0.00344 0.00013
F18 0.00323 0.00075 0.00025
F19 -0.00022 0.00309 0.00484
F20 0.00074 0.00302 -0.00099
F21 -0.00487 0.00603 -0.00312
F22 0.00186 -0.00228 -0.00069
F23 0.00133 -0.00397 0.00294
F24 -0.00976 -0.01072 -0.00649
Ag1 0.00126 0.00210 0.00340
Ag2 0.00149 -0.00113 0.00112
Pb1 0.00571 -0.00214 -0.00638
Pb2 -0.00427 0.00788 -0.00012

F14 moved by 0.00000 0.01500 0.00000
B1 0.00466 0.00156 -0.00183
B2 0.00172 0.00081 0.00510
B3 0.08521 0.16023 -0.03467
B4 -0.01312 0.00009 0.00099
B5 0.00046 -0.00324 0.00400
B6 0.00227 0.00061 -0.00202
F1 0.00011 0.00455 -0.00540
F2 -0.00278 -0.00038 0.00003
F3 0.00157 0.00024 0.01453
F4 -0.00119 0.00007 0.00485
F5 -0.00324 0.00278 -0.00559
F6 0.02462 0.00301 -0.00682
F7 -0.00129 0.00079 0.00091
F8 0.01673 0.09460 0.00152
F9 -0.00006 -0.00023 -0.01308
F10 0.03774 -0.00005 0.00695
F11 0.00012 -0.00048 0.00127
F12 -0.01528 0.00321 0.00796
F13 0.00072 -0.00297 -0.00374
F14 -0.16759 -0.26497 0.06259
F15 0.00874 -0.01079 0.00821
F16 0.02454 0.00596 -0.03916
F17 0.00141 0.00772 -0.00770
F18 0.00403 0.00923 0.00625
F19 0.00031 0.00100 0.00260
F20 0.00020 0.00144 -0.00097
F21 -0.00234 0.00377 -0.00330
F22 0.00089 -0.00053 -0.00042
F23 0.00082 -0.00020 0.00166
F24 -0.00589 -0.00724 -0.00676
Ag1 -0.00250 -0.00224 -0.00327
Ag2 -0.00027 0.00107 -0.00131
Pb1 -0.00442 0.00009 0.00306
Pb2 0.00311 -0.00949 0.00356

F14 moved by -0.01500 0.00000 0.00001
B1 0.01155 0.00002 0.00667
B2 0.00982 -0.00187 -0.00717
B3 -0.15435 -0.09943 0.03637
B4 0.00036 0.00129 -0.00229
B5 -0.00836 0.00062 -0.00263
B6 0.00067 0.00069 0.00157
F1 0.00560 0.00223 -0.00437
F2 -0.00301 -0.00048 -0.00153
F3 -0.00149 -0.00030 0.01669
F4 0.00258 -0.00083 0.00042
F5 -0.00036 -0.00204 0.00173
F6 0.01029 0.00359 -0.00750
F7 -0.00758 0.00155 0.00418
F8 0.01408 -0.01774 0.00140
F9 -0.00058 0.00018 -0.01985
F10 -0.07677 -0.03998 -0.01394
F11 -0.00024 0.00167 0.00816
F12 -0.01956 0.00348 0.00654
F13 -0.00598 -0.00216 -0.00011
F14 0.23462 0.17795 -0.06121
F15 0.00468 -0.00768 0.00080
F16 -0.01243 -0.02365 0.03713
F17 -0.00346 -0.00082 0.00000
F18 0.00278 0.00179 -0.00032
F19 0.00036 0.00276 0.00455
F20 0.00049 0.00260 -0.00070
F21 -0.00560 0.00628 -0.00253
F22 0.00144 -0.00190 -0.00019
F23 0.00205 -0.00283 0.00266
F24 -0.00961 -0.01010 -0.00601
Ag1 0.00087 0.00288 0.00463
Ag2 0.00393 -0.00136 0.00295
Pb1 0.00560 -0.00164 -0.00904
Pb2 -0.00240 0.00525 0.00294

F14 moved by 0.01500 0.00000 -0.00001
B1 0.00238 0.00294 -0.00562
B2 -0.00600 0.00145 0.00744
B3 0.14468 0.08878 -0.03349
B4 -0.01439 0.00167 0.00117
B5 0.00463 -0.00106 0.00245
B6 0.00160 0.00034 -0.00015
F1 0.00048 -0.00018 0.00009
F2 -0.00271 -0.00041 0.00001
F3 0.00213 0.00006 0.01431
F4 -0.00157 -0.00109 0.00298
F5 -0.00447 0.00167 -0.00576
F6 0.02392 0.00299 -0.00727
F7 0.00152 0.00050 0.00010
F8 -0.01467 0.02308 0.00058
F9 -0.00003 -0.00041 -0.01110
F10 0.07965 0.03754 0.01494
F11 0.00504 -0.00213 -0.00432
F12 -0.01458 0.00311 0.00825
F13 0.00399 -0.00203 -0.00457
F14 -0.22828 -0.16831 0.05837
F15 0.01104 -0.01031 0.01257
F16 0.01181 0.02156 -0.04039
F17 0.00342 0.00496 -0.00751
F18 0.00448 0.00811 0.00679
F19 -0.00028 0.00136 0.00292
F20 0.00046 0.00188 -0.00129
F21 -0.00162 0.00355 -0.00388
F22 0.00132 -0.00093 -0.00094
F23 0.00010 -0.00137 0.00196
F24 -0.00605 -0.00789 -0.00724
Ag1 -0.00216 -0.00293 -0.00445
Ag2 -0.00272 0.00125 -0.00310
Pb1 -0.00430 -0.00041 0.00574
Pb2 0.00121 -0.00731 0.00042

F14 moved by 0.00732 0.00000 -0.01309
B1 0.00685 0.00039 0.00030
B2 -0.00541 0.00201 0.00193
B3 0.10497 0.08260 -0.08881
B4 -0.01141 0.00144 -0.00133
B5 0.00025 -0.00255 0.00562
B6 0.00168 0.00042 0.00300
F1 0.00024 0.00380 -0.00436
F2 -0.00362 -0.00047 -0.00138
F3 0.00114 -0.00002 0.01596
F4 -0.00094 -0.00173 0.00102
F5 -0.00243 0.00265 -0.00477
F6 0.02063 0.00318 -0.00724
F7 -0.00003 0.00052 0.00099
F8 -0.00820 0.00738 0.01298
F9 -0.00044 -0.00004 -0.01522
F10 0.02805 0.01259 0.01833
F11 0.00768 -0.00298 -0.00476
F12 -0.01600 0.00339 0.00787
F13 0.00247 -0.00191 -0.00306
F14 -0.16328 -0.13797 0.12920
F15 0.00588 -0.00956 0.00592
F16 0.04276 0.04200 -0.06158
F17 0.00152 0.00214 -0.00433
F18 0.00346 0.00702 0.00470
F19 0.00059 0.00059 0.00171
F20 0.00055 0.00197 -0.00196
F21 -0.00216 0.00394 -0.00311
F22 0.00168 -0.00107 -0.00158
F23 0.00102 -0.00053 0.00080
F24 -0.00631 -0.00791 -0.00647
Ag1 -0.00036 -0.00140 -0.00160
Ag2 0.00018 0.00037 -0.00077
Pb1 -0.00735 0.00014 0.00836
Pb2 -0.00366 -0.01040 -0.00634

F14 moved by -0.00732 0.00000 0.01309
B1 0.00716 0.00254 0.00082
B2 0.00913 -0.00242 -0.00185
B3 -0.11288 -0.08933 0.08785
B4 -0.00255 0.00153 0.00025
B5 -0.00400 0.00205 -0.00574
B6 0.00054 0.00062 -0.00159
F1 0.00576 -0.00170 0.00006
F2 -0.00209 -0.00041 -0.00013
F3 -0.00051 -0.00022 0.01502
F4 0.00197 -0.00017 0.00240
F5 -0.00234 -0.00294 0.00072
F6 0.01351 0.00341 -0.00755
F7 -0.00600 0.00153 0.00332
F8 0.00747 -0.00210 -0.01106
F9 -0.00019 -0.00019 -0.01577
F10 -0.02201 -0.01344 -0.01709
F11 -0.00266 0.00244 0.00856
F12 -0.01820 0.00320 0.00691
F13 -0.00454 -0.00229 -0.00155
F14 0.16678 0.14405 -0.12976
F15 0.00981 -0.00842 0.00733
F16 -0.04525 -0.04571 0.06029
F17 -0.00161 0.00192 -0.00309
F18 0.00378 0.00283 0.00171
F19 -0.00051 0.00355 0.00575
F20 0.00041 0.00252 -0.00002
F21 -0.00508 0.00590 -0.00333
F22 0.00109 -0.00178 0.00046
F23 0.00112 -0.00367 0.00381
F24 -0.00938 -0.01011 -0.00681
Ag1 -0.00089 0.00130 0.00172
Ag2 0.00104 -0.00045 0.00059
Pb1 0.00877 -0.00220 -0.01168
Pb2 0.00233 0.00814 0.00946

F15 moved by 0.00000 -0.01500 0.00000
B1 0.08448 -0.19158 0.05876
B2 0.00297 -0.00019 -0.00328
B3 -0.00466 0.00118 0.00233
B4 -0.00321 0.00168 -0.00089
B5 -0.00652 0.00120 -0.00441
B6 -0.00133 0.00310 0.00630
F1 0.00443 0.00090 -0.00163
F2 -0.00266 -0.00334 -0.00347
F3 -0.00043 -0.00021 0.01604
F4 0.00497 -0.00528 -0.00099
F5 0.00103 0.00025 0.00511
F6 0.01208 0.00126 -0.00663
F7 -0.00476 0.00123 0.00341
F8 0.00350 -0.00233 0.00101
F9 0.01376 -0.01108 0.03020
F10 0.00487 -0.00069 0.00163
F11 0.00269 -0.00018 0.00369
F12 0.03162 -0.00974 0.01006
F13 -0.00184 -0.00126 -0.00143
F14 -0.00005 0.00034 0.00068
F15 -0.13352 0.31349 -0.10774
F16 -0.00070 -0.00087 -0.00416
F17 -0.00320 -0.00374 -0.00162
F18 0.00496 -0.09563 0.00447
F19 0.00057 0.00317 0.00496
F20 0.00147 0.00347 -0.00175
F21 -0.00385 0.00584 -0.00351
F22 0.00247 -0.00315 -0.00119
F23 0.00246 -0.00426 0.00380
F24 -0.00827 -0.01036 -0.00711
Ag1 0.00003 0.00229 -0.00326
Ag2 0.00211 -0.00183 -0.00094
Pb1 -0.00659 -0.00178 -0.00424
Pb2 0.00112 0.00813 0.00582

F15 moved by 0.00000 0.01500 0.00000
B1 -0.05814 0.17636 -0.04852
B2 0.00084 -0.00034 0.00348
B3 0.00239 -0.00026 -0.00382
B4 -0.01082 0.00129 -0.00019
B5 0.00280 -0.00166 0.00435
B6 0.00364 -0.00201 -0.00503
F1 0.00161 0.00115 -0.00269
F2 -0.00309 0.00249 0.00206
F3 0.00106 -0.00002 0.01493
F4 -0.00412 0.00345 0.00448
F5 -0.00590 -0.00067 -0.00929
F6 0.02223 0.00536 -0.00819
F7 -0.00127 0.00083 0.00087
F8 -0.00454 0.00693 0.00097
F9 -0.01430 0.01134 -0.06114
F10 0.00083 -0.00018 -0.00012
F11 0.00210 -0.00022 0.00027
F12 -0.06559 0.01674 0.00475
F13 -0.00030 -0.00296 -0.00318
F14 -0.00268 -0.00321 0.00051
F15 0.13656 -0.31138 0.11188
F16 -0.00031 -0.00101 0.00078
F17 0.00318 0.00800 -0.00589
F18 0.00241 0.10184 0.00220
F19 -0.00049 0.00092 0.00246
F20 -0.00053 0.00096 -0.00022
F21 -0.00338 0.00398 -0.00290
F22 0.00027 0.00034 0.00009
F23 -0.00032 0.00010 0.00079
F24 -0.00741 -0.00762 -0.00614
Ag1 -0.00127 -0.00241 0.00345
Ag2 -0.00089 0.00177 0.00082
Pb1 0.00798 -0.00027 0.00093
Pb2 -0.00254 -0.00965 -0.00277

F15 moved by -0.01500 0.00000 0.00001
B1 -0.10207 0.07699 -0.03101
B2 0.00156 -0.00101 0.00064
B3 0.00360 0.00287 0.00271
B4 -0.00480 0.00101 -0.00239
B5 -0.00006 -0.00038 0.00391
B6 0.00454 -0.00246 -0.00483
F1 0.00294 0.00120 -0.00302
F2 -0.00266 0.00103 0.00162
F3 0.00009 -0.00005 0.01664
F4 -0.00341 0.00345 0.00298
F5 -0.00412 -0.00033 -0.00513
F6 0.01606 0.00165 -0.00523
F7 -0.00263 0.00105 0.00206
F8 -0.00148 0.00220 0.00016
F9 0.00576 0.01449 -0.04193
F10 0.00050 -0.00054 -0.00078
F11 0.00226 -0.00017 0.00080
F12 -0.08315 0.05011 0.00138
F13 -0.00055 -0.00233 -0.00181
F14 -0.00457 -0.00234 -0.00353
F15 0.16810 -0.14035 0.06457
F16 -0.00563 -0.00284 -0.00224
F17 0.00162 0.00463 -0.00458
F18 0.01851 0.00345 0.00478
F19 -0.00057 0.00123 0.00234
F20 -0.00174 0.00156 0.00007
F21 -0.00458 0.00474 -0.00296
F22 -0.00041 0.00052 0.00021
F23 0.00047 -0.00107 0.00109
F24 -0.00913 -0.00858 -0.00630
Ag1 -0.00125 -0.00101 0.00146
Ag2 -0.00042 0.00059 -0.00069
Pb1 0.01268 -0.00055 0.00105
Pb2 -0.00548 -0.00876 0.00794

F15 moved by 0.01500 0.00000 -0.00001
B1 0.11726 -0.07997 0.03476
B2 0.00226 0.00054 -0.00052
B3 -0.00585 -0.00179 -0.00399
B4 -0.00912 0.00196 0.00131
B5 -0.00375 -0.00009 -0.00407
B6 -0.00229 0.00342 0.00611
F1 0.00312 0.00086 -0.00128
F2 -0.00301 -0.00188 -0.00309
F3 0.00052 -0.00018 0.01433
F4 0.00431 -0.00519 0.00046
F5 -0.00068 -0.00007 0.00117
F6 0.01813 0.00499 -0.00957
F7 -0.00343 0.00101 0.00226
F8 0.00056 0.00224 0.00180
F9 -0.00678 -0.01460 0.01065
F10 0.00519 -0.00035 0.00226
F11 0.00254 -0.00025 0.00320
F12 0.05114 -0.04537 0.01349
F13 -0.00161 -0.00186 -0.00280
F14 0.00178 -0.00050 0.00453
F15 -0.15491 0.12930 -0.05375
F16 0.00445 0.00084 -0.00127
F17 -0.00172 -0.00050 -0.00287
F18 -0.01130 0.00723 0.00158
F19 0.00065 0.00290 0.00513
F20 0.00266 0.00295 -0.00202
F21 -0.00268 0.00511 -0.00346
F22 0.00316 -0.00334 -0.00131
F23 0.00168 -0.00313 0.00354
F24 -0.00656 -0.00944 -0.00697
Ag1 -0.00001 0.00090 -0.00126
Ag2 0.00163 -0.00067 0.00053
Pb1 -0.01133 -0.00151 -0.00446
Pb2 0.00398 0.00643 -0.00442

F15 moved by 0.00732 0.00000 -0.01309
B1 0.03642 0.00436 -0.05816
B2 -0.00073 0.00055 0.00631
B3 0.00340 0.00050 -0.00302
B4 -0.01028 0.00162 0.00139
B5 0.00198 -0.00030 0.00155
B6 -0.00349 0.00260 -0.00118
F1 0.00114 0.00086 -0.00233
F2 -0.00022 -0.00224 -0.00135
F3 0.00106 -0.00013 0.01380
F4 0.00116 -0.00262 0.00442
F5 -0.00423 -0.00045 -0.00537
F6 0.02028 0.00475 -0.00826
F7 -0.00014 0.00074 0.00009
F8 -0.00341 0.00479 0.00074
F9 -0.02668 0.03430 -0.06096
F10 0.00092 -0.00042 -0.00045
F11 0.00225 -0.00026 0.00091
F12 0.01448 -0.01990 0.02321
F13 0.00023 -0.00254 -0.00527
F14 -0.00500 -0.00236 -0.00107
F15 -0.01918 -0.03975 0.09315
F16 0.00012 -0.00044 -0.00003
F17 0.00177 0.00435 -0.00641
F18 -0.00235 0.01349 0.01749
F19 -0.00075 0.00198 0.00366
F20 0.00254 0.00217 -0.00102
F21 -0.00292 0.00472 -0.00324
F22 0.00278 -0.00247 -0.00046
F23 -0.00017 -0.00146 0.00227
F24 -0.00692 -0.00878 -0.00666
Ag1 -0.00101 -0.00179 0.00366
Ag2 -0.00112 0.00084 0.00452
Pb1 -0.00309 -0.00154 -0.00360
Pb2 0.00114 0.00486 -0.00835

F15 moved by -0.00732 0.00000 0.01309
B1 -0.02330 -0.00019 0.05867
B2 0.00455 -0.00098 -0.00611
B3 -0.00562 0.00053 0.00161
B4 -0.00370 0.00134 -0.00250
B5 -0.00578 -0.00017 -0.00165
B6 0.00575 -0.00161 0.00254
F1 0.00493 0.00120 -0.00199
F2 -0.00551 0.00142 -0.00013
F3 -0.00043 -0.00010 0.01720
F4 -0.00015 0.00074 -0.00097
F5 -0.00058 0.00003 0.00134
F6 0.01395 0.00189 -0.00652
F7 -0.00591 0.00131 0.00421
F8 0.00243 -0.00028 0.00124
F9 0.02685 -0.03518 0.03055
F10 0.00478 -0.00046 0.00195
F11 0.00253 -0.00015 0.00305
F12 -0.04872 0.02644 -0.00808
F13 -0.00236 -0.00167 0.00057
F14 0.00218 -0.00048 0.00215
F15 0.03510 0.02007 -0.08003
F16 -0.00116 -0.00148 -0.00338
F17 -0.00183 -0.00020 -0.00107
F18 0.00964 -0.00283 -0.01111
F19 0.00083 0.00213 0.00378
F20 -0.00163 0.00232 -0.00094
F21 -0.00433 0.00512 -0.00317
F22 -0.00004 -0.00035 -0.00066
F23 0.00232 -0.00273 0.00232
F24 -0.00877 -0.00921 -0.00659
Ag1 -0.00024 0.00170 -0.00347
Ag2 0.00234 -0.00092 -0.00469
Pb1 0.00455 -0.00051 0.00029
Pb2 -0.00266 -0.00675 0.01159

F17 moved by 0.00000 -0.01500 0.00000
B1 0.00206 0.00153 -0.00202
B2 -0.01693 -0.14950 0.08783
B3 0.00241 -0.00001 -0.00145
B4 -0.01206 0.00367 0.00063
B5 -0.00006 -0.00026 0.00238
B6 0.00256 0.00180 -0.00599
F1 0.00221 0.00092 -0.00248
F2 -0.00262 -0.00066 0.00096
F3 0.00243 -0.00248 0.01396
F4 -0.00365 -0.00066 0.00856
F5 -0.00442 -0.00165 -0.00541
F6 0.02123 0.00025 -0.00610
F7 -0.02347 0.00483 0.02548
F8 -0.00224 0.00356 0.00077
F9 -0.00001 -0.00015 -0.01282
F10 0.00065 -0.00009 -0.00022
F11 0.01998 -0.00670 0.04286
F12 -0.01495 0.00339 0.00607
F13 -0.01655 -0.09274 0.01685
F14 -0.00432 -0.00707 -0.00095
F15 0.01045 -0.01495 0.01072
F16 -0.00189 -0.00084 -0.00056
F17 0.04439 0.25374 -0.17834
F18 0.00396 0.00651 0.00560
F19 0.00020 0.00114 0.00323
F20 -0.00019 0.00038 0.00102
F21 -0.00283 0.00333 -0.00291
F22 0.00067 -0.00035 0.00076
F23 0.00119 -0.00130 0.00209
F24 -0.00700 -0.00786 -0.00608
Ag1 0.00102 -0.00089 0.00034
Ag2 0.00450 0.00215 -0.00124
Pb1 -0.00061 -0.00179 -0.00866
Pb2 -0.00612 0.00276 0.00509

F17 moved by 0.00000 0.01500 0.00000
B1 0.01178 0.00152 0.00315
B2 0.02348 0.15965 -0.10135
B3 -0.00462 0.00110 0.00007
B4 -0.00202 -0.00075 -0.00171
B5 -0.00372 -0.00023 -0.00248
B6 -0.00028 -0.00077 0.00722
F1 0.00384 0.00114 -0.00184
F2 -0.00308 -0.00022 -0.00244
F3 -0.00172 0.00224 0.01701
F4 0.00457 -0.00124 -0.00496
F5 -0.00045 0.00122 0.00134
F6 0.01306 0.00627 -0.00860
F7 0.01693 -0.00337 -0.02067
F8 0.00131 0.00095 0.00119
F9 -0.00061 -0.00010 -0.01813
F10 0.00502 -0.00080 0.00171
F11 -0.01513 0.00578 -0.03882
F12 -0.01918 0.00317 0.00867
F13 0.01517 0.09185 -0.02242
F14 0.00147 0.00409 0.00203
F15 0.00531 -0.00321 0.00264
F16 0.00083 -0.00108 -0.00285
F17 -0.04719 -0.26163 0.18458
F18 0.00332 0.00339 0.00079
F19 -0.00011 0.00296 0.00422
F20 0.00112 0.00406 -0.00296
F21 -0.00440 0.00648 -0.00350
F22 0.00207 -0.00244 -0.00185
F23 0.00097 -0.00287 0.00252
F24 -0.00867 -0.01011 -0.00717
Ag1 -0.00222 0.00077 -0.00018
Ag2 -0.00323 -0.00217 0.00109
Pb1 0.00197 -0.00025 0.00523
Pb2 0.00442 -0.00541 -0.00151

F17 moved by -0.01500 0.00000 0.00001
B1 0.00242 0.00174 -0.00261
B2 -0.06527 -0.01488 0.01459
B3 0.00638 -0.00088 -0.00179
B4 -0.00618 0.00006 0.00423
B5 0.00064 -0.00015 0.00147
B6 0.00073 0.00042 -0.00334
F1 0.00151 0.00097 -0.00210
F2 -0.00215 -0.00034 0.00087
F3 -0.00174 0.00170 0.01364
F4 -0.00113 -0.00077 0.00481
F5 -0.00371 -0.00112 -0.00372
F6 0.01908 0.00446 -0.00874
F7 -0.03046 -0.02192 0.05198
F8 -0.00571 0.00251 0.00148
F9 -0.00037 -0.00007 -0.01323
F10 -0.00068 0.00000 -0.00081
F11 0.00299 0.01879 -0.03353
F12 -0.01604 0.00267 0.00550
F13 0.01106 -0.02290 0.00009
F14 -0.00484 -0.00285 0.00042
F15 0.00952 -0.01221 0.00965
F16 -0.00151 -0.00083 -0.00079
F17 0.09201 0.04848 -0.04126
F18 0.00416 0.00531 0.00665
F19 -0.00024 0.00190 0.00307
F20 0.00096 0.00181 0.00001
F21 -0.00418 0.00574 -0.00432
F22 0.00169 -0.00115 0.00026
F23 0.00059 -0.00199 0.00194
F24 -0.00845 -0.00953 -0.00786
Ag1 0.00330 -0.00068 -0.00051
Ag2 0.00376 0.00214 -0.00092
Pb1 0.00101 -0.00053 0.00159
Pb2 -0.00917 -0.00592 0.00330

F17 moved by 0.01500 0.00000 -0.00001
B1 0.01150 0.00120 0.00366
B2 0.06859 0.01369 -0.01349
B3 -0.00858 0.00185 0.00039
B4 -0.00781 0.00291 -0.00532
B5 -0.00447 -0.00032 -0.00160
B6 0.00155 0.00061 0.00466
F1 0.00456 0.00109 -0.00222
F2 -0.00357 -0.00054 -0.00236
F3 0.00241 -0.00201 0.01734
F4 0.00215 -0.00114 -0.00134
F5 -0.00109 0.00068 -0.00030
F6 0.01513 0.00211 -0.00603
F7 0.02457 0.02438 -0.04880
F8 0.00457 0.00197 0.00051
F9 -0.00025 -0.00016 -0.01773
F10 0.00636 -0.00087 0.00231
F11 0.00214 -0.01922 0.03750
F12 -0.01811 0.00392 0.00930
F13 -0.01352 0.01811 -0.00463
F14 0.00204 0.00002 0.00068
F15 0.00618 -0.00583 0.00364
F16 0.00045 -0.00108 -0.00261
F17 -0.09172 -0.04322 0.03380
F18 0.00309 0.00454 -0.00017
F19 0.00034 0.00222 0.00439
F20 -0.00003 0.00266 -0.00197
F21 -0.00306 0.00409 -0.00209
F22 0.00105 -0.00167 -0.00136
F23 0.00158 -0.00220 0.00267
F24 -0.00723 -0.00847 -0.00538
Ag1 -0.00453 0.00059 0.00069
Ag2 -0.00249 -0.00222 0.00075
Pb1 0.00033 -0.00153 -0.00505
Pb2 0.00788 0.00383 0.00016

F17 moved by 0.00732 0.00000 -0.01309
B1 0.01071 0.00407 0.01101
B2 0.05303 0.10300 -0.15991
B3 -0.00943 0.00103 0.00017
B4 -0.00148 0.00067 -0.00511
B5 -0.00216 -0.00044 -0.00086
B6 -0.00101 0.00030 0.00846
F1 0.00368 0.00105 -0.00186
F2 -0.00290 -0.00038 -0.00308
F3 0.00033 -0.00047 0.01877
F4 0.00391 -0.00121 -0.00453
F5 -0.00265 -0.00039 0.00047
F6 0.01240 0.00529 -0.00762
F7 0.05438 0.03600 -0.06227
F8 0.00398 0.00151 0.00152
F9 0.00009 -0.00053 -0.02128
F10 0.00678 -0.00082 0.00276
F11 -0.02434 0.02401 -0.03318
F12 -0.02117 0.00192 0.00315
F13 -0.00657 0.02309 0.00853
F14 0.00354 0.00267 0.00182
F15 0.00629 -0.00559 0.00210
F16 0.00156 -0.00106 -0.00338
F17 -0.07860 -0.18550 0.25317
F18 0.00488 0.00418 -0.00572
F19 -0.00038 0.00257 0.00350
F20 0.00078 0.00380 -0.00322
F21 -0.00450 0.00579 -0.00303
F22 0.00192 -0.00252 -0.00257
F23 0.00079 -0.00249 0.00211
F24 -0.00876 -0.00983 -0.00677
Ag1 -0.00503 0.00094 0.00020
Ag2 -0.00410 -0.00376 0.00025
Pb1 0.00429 -0.00070 0.00724
Pb2 -0.00026 -0.00618 -0.00083

F17 moved by -0.00732 0.00000 0.01309
B1 0.00314 -0.00118 -0.00996
B2 -0.04811 -0.09051 0.14956
B3 0.00724 0.00001 -0.00154
B4 -0.01250 0.00226 0.00411
B5 -0.00172 -0.00002 0.00068
B6 0.00332 0.00073 -0.00713
F1 0.00241 0.00101 -0.00246
F2 -0.00283 -0.00051 0.00158
F3 0.00026 0.00025 0.01220
F4 -0.00289 -0.00070 0.00799
F5 -0.00210 0.00000 -0.00445
F6 0.02184 0.00127 -0.00717
F7 -0.05834 -0.03255 0.06422
F8 -0.00499 0.00296 0.00044
F9 -0.00069 0.00030 -0.00968
F10 -0.00109 -0.00007 -0.00125
F11 0.02868 -0.02413 0.03725
F12 -0.01290 0.00470 0.01168
F13 0.00415 -0.02804 -0.01276
F14 -0.00637 -0.00556 -0.00073
F15 0.00942 -0.01243 0.01121
F16 -0.00262 -0.00085 -0.00003
F17 0.07627 0.17595 -0.24873
F18 0.00228 0.00567 0.01251
F19 0.00048 0.00155 0.00397
F20 0.00015 0.00067 0.00125
F21 -0.00275 0.00405 -0.00340
F22 0.00081 -0.00030 0.00147
F23 0.00139 -0.00171 0.00251
F24 -0.00692 -0.00817 -0.00650
Ag1 0.00379 -0.00100 -0.00007
Ag2 0.00535 0.00362 -0.00047
Pb1 -0.00294 -0.00134 -0.01064
Pb2 -0.00121 0.00406 0.00433

F18 moved by 0.00000 -0.01500 0.00000
B1 -0.06830 -0.19136 -0.04519
B2 0.00127 0.00032 0.00225
B3 0.00245 -0.00042 -0.00260
B4 -0.01056 0.00148 -0.00026
B5 0.00188 0.00108 0.00366
B6 0.00488 0.00426 -0.00308
F1 0.00183 0.00049 -0.00269
F2 -0.00581 -0.00571 0.00506
F3 0.00096 -0.00010 0.01510
F4 -0.00270 -0.00492 0.00367
F5 -0.00528 0.00011 -0.00790
F6 0.02162 0.00146 -0.00820
F7 -0.00153 0.00095 0.00110
F8 -0.00187 0.00310 0.00052
F9 -0.01550 -0.01770 -0.06125
F10 0.00115 -0.00030 -0.00009
F11 0.00205 -0.00023 0.00045
F12 -0.06386 -0.00850 0.00690
F13 0.00088 -0.00513 -0.00373
F14 -0.00458 -0.00571 0.00120
F15 0.00604 -0.10593 0.01486
F16 -0.00042 -0.00058 0.00027
F17 0.00033 0.00363 -0.00433
F18 0.14248 0.32434 0.08468
F19 -0.00078 0.00047 0.00226
F20 -0.00046 -0.00013 -0.00052
F21 -0.00316 0.00368 -0.00282
F22 0.00001 -0.00027 -0.00019
F23 0.00053 -0.00094 0.00164
F24 -0.00765 -0.00806 -0.00629
Ag1 -0.00151 -0.00253 0.00126
Ag2 -0.00149 0.00192 0.00214
Pb1 0.00779 -0.00218 0.00066
Pb2 -0.00066 0.01341 0.00149

F18 moved by 0.00000 0.01500 0.00000
B1 0.09606 0.21458 0.05434
B2 0.00255 -0.00068 -0.00209
B3 -0.00468 0.00149 0.00108
B4 -0.00348 0.00146 -0.00082
B5 -0.00561 -0.00156 -0.00373
B6 -0.00258 -0.00326 0.00434
F1 0.00421 0.00156 -0.00162
F2 0.00001 0.00477 -0.00639
F3 -0.00032 -0.00013 0.01587
F4 0.00358 0.00292 -0.00018
F5 0.00042 -0.00051 0.00375
F6 0.01269 0.00510 -0.00662
F7 -0.00453 0.00109 0.00319
F8 0.00090 0.00143 0.00148
F9 0.01508 0.01716 0.03064
F10 0.00454 -0.00059 0.00160
F11 0.00274 -0.00019 0.00352
F12 0.02982 0.01465 0.00790
F13 -0.00299 0.00084 -0.00093
F14 0.00174 0.00276 -0.00007
F15 0.00981 0.09155 -0.00174
F16 -0.00058 -0.00137 -0.00364
F17 -0.00043 0.00051 -0.00305
F18 -0.14936 -0.33708 -0.08663
F19 0.00086 0.00362 0.00517
F20 0.00139 0.00458 -0.00145
F21 -0.00407 0.00614 -0.00359
F22 0.00274 -0.00253 -0.00091
F23 0.00161 -0.00322 0.00295
F24 -0.00802 -0.00992 -0.00696
Ag1 0.00028 0.00241 -0.00104
Ag2 0.00272 -0.00198 -0.00229
Pb1 -0.00640 0.00014 -0.00396
Pb2 -0.00069 -0.01577 0.00187

F18 moved by -0.01500 0.00000 0.00001
B1 -0.10863 -0.08141 -0.02797
B2 0.00218 0.00067 0.00002
B3 0.00285 -0.00118 0.00398
B4 -0.00501 0.00187 -0.00235
B5 -0.00018 -0.00061 0.00378
B6 0.00512 0.00326 -0.00386
F1 0.00302 0.00098 -0.00301
F2 -0.00369 -0.00416 0.00352
F3 0.00009 -0.00015 0.01665
F4 -0.00227 -0.00431 0.00283
F5 -0.00405 -0.00004 -0.00498
F6 0.01644 0.00461 -0.00541
F7 -0.00289 0.00103 0.00228
F8 -0.00189 0.00216 -0.00086
F9 0.00565 -0.01591 -0.03921
F10 0.00072 -0.00011 -0.00090
F11 0.00219 -0.00033 0.00096
F12 -0.08471 -0.04351 0.00568
F13 -0.00013 -0.00351 -0.00272
F14 -0.00221 -0.00179 -0.00011
F15 0.02273 -0.00816 0.00810
F16 -0.00656 0.00124 -0.00296
F17 0.00048 0.00237 -0.00193
F18 0.17088 0.14683 0.04486
F19 -0.00053 0.00128 0.00242
F20 -0.00104 0.00040 -0.00027
F21 -0.00481 0.00448 -0.00286
F22 -0.00061 -0.00015 0.00001
F23 0.00040 -0.00106 0.00096
F24 -0.00880 -0.00877 -0.00636
Ag1 -0.00162 -0.00087 0.00076
Ag2 -0.00059 0.00076 0.00016
Pb1 0.01304 -0.00198 0.00084
Pb2 -0.00560 0.00608 0.00793

F18 moved by 0.01500 0.00000 -0.00001
B1 0.12406 0.09101 0.03144
B2 0.00164 -0.00111 0.00009
B3 -0.00511 0.00217 -0.00524
B4 -0.00890 0.00107 0.00127
B5 -0.00363 0.00014 -0.00394
B6 -0.00287 -0.00218 0.00515
F1 0.00304 0.00108 -0.00130
F2 -0.00198 0.00322 -0.00495
F3 0.00052 -0.00009 0.01433
F4 0.00321 0.00226 0.00061
F5 -0.00074 -0.00036 0.00102
F6 0.01773 0.00194 -0.00938
F7 -0.00318 0.00102 0.00204
F8 0.00093 0.00231 0.00278
F9 -0.00666 0.01553 0.00797
F10 0.00497 -0.00077 0.00237
F11 0.00261 -0.00008 0.00304
F12 0.05277 0.05195 0.00903
F13 -0.00203 -0.00070 -0.00190
F14 -0.00052 -0.00100 0.00121
F15 -0.00709 -0.01071 0.00518
F16 0.00534 -0.00306 -0.00056
F17 -0.00059 0.00174 -0.00551
F18 -0.16647 -0.14456 -0.04057
F19 0.00060 0.00286 0.00505
F20 0.00199 0.00407 -0.00169
F21 -0.00245 0.00538 -0.00357
F22 0.00336 -0.00269 -0.00111
F23 0.00175 -0.00314 0.00366
F24 -0.00690 -0.00924 -0.00691
Ag1 0.00036 0.00077 -0.00056
Ag2 0.00181 -0.00084 -0.00031
Pb1 -0.01168 -0.00006 -0.00424
Pb2 0.00409 -0.00792 -0.00448

F18 moved by 0.00732 0.00000 -0.01309
B1 0.04160 0.00726 -0.05673
B2 -0.00099 -0.00281 0.00644
B3 0.00301 0.00088 -0.00223
B4 -0.01008 0.00126 0.00145
B5 0.00169 -0.00053 0.00095
B6 -0.00388 -0.00114 -0.00188
F1 0.00119 0.00081 -0.00222
F2 0.00170 0.00502 -0.00382
F3 0.00107 -0.00010 0.01371
F4 0.00084 0.00016 0.00400
F5 -0.00402 -0.00001 -0.00472
F6 0.01991 0.00212 -0.00830
F7 0.00017 0.00107 -0.00026
F8 -0.00204 0.00258 0.00062
F9 -0.02448 -0.03443 -0.05097
F10 0.00145 -0.00046 -0.00022
F11 0.00214 0.00009 0.00077
F12 0.01877 0.02816 0.02122
F13 0.00023 -0.00267 -0.00391
F14 -0.00408 -0.00385 0.00064
F15 0.00197 -0.00904 0.02105
F16 0.00018 -0.00146 -0.00022
F17 0.00272 0.00403 -0.01223
F18 -0.04113 0.00948 0.08254
F19 -0.00066 0.00218 0.00401
F20 0.00208 0.00330 -0.00067
F21 -0.00273 0.00480 -0.00335
F22 0.00293 -0.00211 -0.00039
F23 -0.00010 -0.00159 0.00224
F24 -0.00716 -0.00885 -0.00667
Ag1 -0.00042 -0.00154 0.00467
Ag2 -0.00099 0.00066 0.00301
Pb1 -0.00360 -0.00056 -0.00371
Pb2 0.00270 -0.00274 -0.00483

F18 moved by -0.00732 0.00000 0.01309
B1 -0.02883 -0.00589 0.05743
B2 0.00481 0.00228 -0.00625
B3 -0.00524 0.00014 0.00085
B4 -0.00389 0.00169 -0.00256
B5 -0.00550 0.00005 -0.00106
B6 0.00616 0.00219 0.00325
F1 0.00488 0.00125 -0.00210
F2 -0.00750 -0.00611 0.00244
F3 -0.00045 -0.00014 0.01728
F4 0.00017 -0.00210 -0.00055
F5 -0.00079 -0.00039 0.00071
F6 0.01431 0.00443 -0.00648
F7 -0.00621 0.00100 0.00455
F8 0.00109 0.00190 0.00134
F9 0.02449 0.03476 0.02030
F10 0.00425 -0.00042 0.00172
F11 0.00264 -0.00049 0.00318
F12 -0.05283 -0.02142 -0.00605
F13 -0.00238 -0.00154 -0.00070
F14 0.00130 0.00100 0.00048
F15 0.01371 -0.00976 -0.00769
F16 -0.00122 -0.00045 -0.00320
F17 -0.00270 0.00014 0.00443
F18 0.04886 0.00239 -0.07624
F19 0.00074 0.00193 0.00344
F20 -0.00115 0.00116 -0.00131
F21 -0.00451 0.00503 -0.00307
F22 -0.00019 -0.00072 -0.00072
F23 0.00225 -0.00260 0.00236
F24 -0.00853 -0.00915 -0.00658
Ag1 -0.00084 0.00144 -0.00451
Ag2 0.00221 -0.00074 -0.00317
Pb1 0.00505 -0.00149 0.00040
Pb2 -0.00416 0.00064 0.00808

Ag1 moved by 0.00000 -0.01500 0.00000
B1 0.00670 0.00227 0.01432
B2 0.00727 -0.00190 -0.00298
B3 -0.01511 0.00177 -0.00948
B4 -0.00685 0.00116 0.00918
B5 0.01549 0.00187 -0.00931
B6 -0.00579 -0.00085 -0.00330
F1 0.01788 -0.01896 0.00011
F2 -0.00583 -0.00344 -0.00863
F3 -0.00657 -0.00440 0.02150
F4 0.00096 -0.00080 0.00353
F5 -0.00597 -0.00073 -0.00310
F6 0.01851 0.00334 -0.00880
F7 0.00380 -0.00035 0.00379
F8 0.00223 -0.00158 0.00129
F9 -0.00554 -0.01128 -0.00450
F10 0.00178 -0.01296 -0.01313
F11 0.00104 0.00003 0.00156
F12 -0.01487 0.00314 0.00546
F13 -0.00148 -0.00048 -0.00164
F14 0.00152 0.00076 0.00063
F15 0.00688 -0.00665 0.00409
F16 0.00029 -0.00129 0.00129
F17 -0.00068 0.00123 -0.00297
F18 0.00280 0.00246 0.00105
F19 -0.00215 0.00422 0.00675
F20 0.00164 0.00410 -0.00085
F21 -0.00442 0.00686 -0.00446
F22 0.00268 -0.00252 -0.00030
F23 -0.00035 -0.00658 0.00470
F24 -0.00847 -0.01081 -0.00799
Ag1 -0.00776 0.07184 0.00230
Ag2 0.00029 -0.01742 -0.00019
Pb1 0.00084 -0.00108 -0.00281
Pb2 -0.00074 -0.00098 0.00290

Ag1 moved by 0.00000 0.01500 0.00000
B1 0.00727 0.00066 -0.01330
B2 -0.00342 0.00141 0.00310
B3 0.01295 -0.00085 0.00818
B4 -0.00713 0.00182 -0.01029
B5 -0.01913 -0.00222 0.00905
B6 0.00807 0.00190 0.00467
F1 -0.01051 0.01983 -0.00448
F2 -0.00020 0.00245 0.00673
F3 0.00687 0.00400 0.00997
F4 0.00008 -0.00112 -0.00011
F5 0.00115 0.00030 -0.00087
F6 0.01565 0.00324 -0.00598
F7 -0.01023 0.00244 0.00054
F8 -0.00317 0.00612 0.00073
F9 0.00517 0.01157 -0.02745
F10 0.00427 0.01273 0.01566
F11 0.00374 -0.00043 0.00242
F12 -0.01930 0.00345 0.00933
F13 -0.00067 -0.00371 -0.00296
F14 -0.00429 -0.00358 0.00047
F15 0.00880 -0.01135 0.00917
F16 -0.00133 -0.00061 -0.00472
F17 0.00059 0.00289 -0.00449
F18 0.00445 0.00740 0.00538
F19 0.00221 -0.00010 0.00073
F20 -0.00070 0.00037 -0.00112
F21 -0.00282 0.00296 -0.00195
F22 0.00007 -0.00031 -0.00082
F23 0.00254 0.00230 -0.00007
F24 -0.00722 -0.00720 -0.00526
Ag1 0.00562 -0.07168 -0.00218
Ag2 0.00071 0.01734 0.00001
Pb1 0.00051 -0.00100 -0.00053
Pb2 -0.00061 -0.00104 0.00045

Ag1 moved by -0.01500 0.00000 0.00001
B1 0.00882 0.00204 0.00600
B2 -0.01702 0.00365 0.00748
B3 -0.00159 -0.00741 -0.01018
B4 -0.00637 0.00062 0.01272
B5 -0.02131 0.00986 0.00540
B6 -0.00818 -0.00181 -0.00736
F1 -0.00525 0.01334 -0.00345
F2 -0.00370 -0.00275 -0.00522
F3 -0.00529 -0.00411 0.01674
F4 0.00096 -0.00087 0.00561
F5 0.00308 -0.00101 0.00073
F6 0.01942 0.00339 -0.00977
F7 -0.00989 0.00279 -0.00227
F8 -0.00016 0.00428 0.00392
F9 -0.00155 -0.00280 -0.01458
F10 0.00100 -0.00216 -0.00189
F11 0.00871 -0.00050 0.00400
F12 -0.01667 0.00339 0.00616
F13 0.00216 -0.00487 -0.00483
F14 0.00015 0.00046 0.00171
F15 0.00721 -0.00833 0.00582
F16 -0.00102 -0.00028 0.00157
F17 0.00389 0.00369 -0.00662
F18 0.00263 0.00401 0.00287
F19 0.00317 -0.00179 0.00007
F20 0.00320 0.00392 0.00028
F21 -0.00483 0.00702 -0.00571
F22 0.00470 -0.00228 0.00082
F23 0.00384 -0.00288 0.00096
F24 -0.00887 -0.01050 -0.00917
Ag1 0.04088 -0.00628 -0.00002
Ag2 0.00967 0.00019 -0.00023
Pb1 -0.00498 -0.00145 -0.00045
Pb2 -0.00683 -0.00058 -0.00113

Ag1 moved by 0.01500 0.00000 -0.00001
B1 0.00512 0.00091 -0.00472
B2 0.02066 -0.00403 -0.00722
B3 -0.00087 0.00856 0.00881
B4 -0.00758 0.00234 -0.01388
B5 0.01760 -0.01061 -0.00559
B6 0.01054 0.00279 0.00869
F1 0.01180 -0.01204 -0.00094
F2 -0.00220 0.00163 0.00337
F3 0.00582 0.00360 0.01460
F4 0.00007 -0.00104 -0.00218
F5 -0.00788 0.00063 -0.00472
F6 0.01472 0.00320 -0.00499
F7 0.00291 -0.00023 0.00655
F8 -0.00060 0.00017 -0.00183
F9 0.00086 0.00255 -0.01644
F10 0.00474 0.00125 0.00341
F11 -0.00389 0.00008 -0.00001
F12 -0.01746 0.00319 0.00859
F13 -0.00431 0.00062 0.00018
F14 -0.00287 -0.00329 -0.00060
F15 0.00846 -0.00964 0.00740
F16 0.00000 -0.00165 -0.00497
F17 -0.00394 0.00044 -0.00089
F18 0.00461 0.00581 0.00350
F19 -0.00307 0.00594 0.00741
F20 -0.00228 0.00055 -0.00225
F21 -0.00242 0.00281 -0.00069
F22 -0.00194 -0.00052 -0.00191
F23 -0.00144 -0.00134 0.00351
F24 -0.00682 -0.00750 -0.00405
Ag1 -0.04184 0.00712 0.00025
Ag2 -0.00829 -0.00024 0.00006
Pb1 0.00632 -0.00058 -0.00298
Pb2 0.00547 -0.00149 0.00455

Ag1 moved by 0.00732 0.00000 -0.01309
B1 0.00847 0.00430 -0.01921
B2 0.01170 -0.00234 -0.00143
B3 -0.01493 -0.00056 -0.00752
B4 -0.00303 0.00463 -0.02021
B5 0.01053 -0.01111 0.00258
B6 -0.00535 -0.00037 -0.00266
F1 0.00862 -0.00497 -0.00276
F2 -0.00305 -0.00281 -0.00408
F3 0.00789 0.00549 0.01213
F4 0.00135 -0.00084 0.00377
F5 -0.00598 0.00063 -0.00500
F6 0.01238 0.00308 -0.00336
F7 0.00017 0.00070 0.00320
F8 0.00268 0.00053 0.00069
F9 0.00395 0.01149 -0.02249
F10 0.00434 -0.00964 -0.00646
F11 -0.00104 -0.00012 0.00032
F12 -0.02114 0.00305 0.01100
F13 -0.00313 -0.00122 -0.00158
F14 0.00186 0.00060 0.00056
F15 0.00934 -0.01226 0.01125
F16 0.00037 -0.00097 0.00193
F17 -0.00247 0.00148 -0.00248
F18 0.00470 0.00637 0.00829
F19 -0.00220 0.00497 0.00546
F20 0.00165 0.00345 -0.00108
F21 -0.00284 0.00198 0.00121
F22 0.00238 -0.00204 -0.00043
F23 -0.00155 0.00047 0.00091
F24 -0.00788 -0.00750 -0.00111
Ag1 -0.02086 0.00496 0.03760
Ag2 -0.00386 -0.00006 0.01041
Pb1 0.00597 -0.00075 -0.00770
Pb2 0.00095 -0.00062 -0.00175

Ag1 moved by -0.00732 0.00000 0.01309
B1 0.00547 -0.00124 0.02017
B2 -0.00783 0.00189 0.00148
B3 0.01264 0.00156 0.00603
B4 -0.01096 -0.00178 0.01930
B5 -0.01439 0.01044 -0.00254
B6 0.00773 0.00141 0.00410
F1 -0.00241 0.00692 -0.00150
F2 -0.00285 0.00181 0.00253
F3 -0.00777 -0.00638 0.01947
F4 -0.00032 -0.00107 -0.00037
F5 0.00120 -0.00103 0.00100
F6 0.02182 0.00352 -0.01144
F7 -0.00651 0.00151 0.00106
F8 -0.00359 0.00396 0.00134
F9 -0.00447 -0.01094 -0.00915
F10 0.00165 0.00919 0.00822
F11 0.00581 -0.00029 0.00366
F12 -0.01304 0.00352 0.00379
F13 0.00097 -0.00297 -0.00301
F14 -0.00459 -0.00340 0.00057
F15 0.00636 -0.00577 0.00202
F16 -0.00142 -0.00095 -0.00531
F17 0.00240 0.00262 -0.00496
F18 0.00257 0.00348 -0.00184
F19 0.00230 -0.00084 0.00197
F20 -0.00074 0.00100 -0.00091
F21 -0.00443 0.00790 -0.00766
F22 0.00034 -0.00078 -0.00069
F23 0.00398 -0.00464 0.00352
F24 -0.00782 -0.01051 -0.01221
Ag1 0.01968 -0.00544 -0.03747
Ag2 0.00515 -0.00003 -0.01063
Pb1 -0.00455 -0.00127 0.00438
Pb2 -0.00239 -0.00143 0.00507

Pb1 moved by 0.00000 -0.01500 0.00000
B1 0.00815 0.00524 0.00108
B2 0.00056 0.00363 -0.00006
B3 -0.00069 0.00445 -0.00260
B4 -0.01003 -0.05464 -0.00404
B5 0.00377 -0.05013 -0.01480
B6 0.01178 -0.05170 -0.00072
F1 0.00031 0.00727 0.00053
F2 -0.00507 0.00622 -0.00133
F3 0.00059 0.00707 0.01708
F4 -0.00098 0.00569 0.00300
F5 -0.00127 0.00615 0.00104
F6 0.01837 0.01017 -0.00751
F7 -0.00292 -0.00076 0.00159
F8 -0.00071 0.00141 0.00075
F9 -0.00074 -0.00175 -0.01546
F10 0.00316 -0.00214 0.00098
F11 0.00337 -0.00329 0.00323
F12 -0.01719 0.00019 0.00720
F13 -0.00139 -0.00313 -0.00248
F14 -0.00197 -0.00249 0.00152
F15 0.00828 -0.00971 0.00631
F16 -0.00129 -0.00402 -0.00023
F17 0.00047 0.00126 -0.00305
F18 0.00263 0.00372 0.00321
F19 0.00462 0.00665 0.01249
F20 0.00269 0.01552 -0.00541
F21 -0.01063 0.01976 -0.00537
F22 -0.00467 0.00688 0.00671
F23 0.00020 0.01314 -0.00265
F24 -0.00027 -0.00051 -0.00940
Ag1 -0.00106 -0.00006 0.00014
Ag2 0.00016 -0.00004 -0.00080
Pb1 -0.00792 0.06289 0.00809
Pb2 -0.00032 -0.00293 0.00097

Pb1 moved by 0.00000 0.01500 0.00000
B1 0.00619 -0.00231 -0.00017
B2 0.00292 -0.00409 -0.00001
B3 -0.00157 -0.00340 0.00164
B4 -0.00417 0.05758 0.00258
B5 -0.00781 0.04986 0.01508
B6 -0.00905 0.05255 0.00207
F1 0.00586 -0.00522 -0.00491
F2 -0.00075 -0.00709 -0.00022
F3 0.00004 -0.00731 0.01401
F4 0.00190 -0.00759 0.00052
F5 -0.00355 -0.00658 -0.00516
F6 0.01593 -0.00358 -0.00722
F7 -0.00305 0.00280 0.00271
F8 -0.00022 0.00298 0.00115
F9 0.00007 0.00152 -0.01543
F10 0.00249 0.00126 0.00045
F11 0.00162 0.00288 0.00095
F12 -0.01724 0.00641 0.00765
F13 -0.00071 -0.00098 -0.00209
F14 -0.00075 -0.00027 -0.00047
F15 0.00733 -0.00820 0.00695
F16 0.00030 0.00209 -0.00345
F17 -0.00053 0.00279 -0.00435
F18 0.00454 0.00604 0.00321
F19 -0.00516 -0.00152 -0.00469
F20 -0.00138 -0.01054 0.00359
F21 0.00337 -0.00941 -0.00143
F22 0.00788 -0.01049 -0.00753
F23 0.00179 -0.01769 0.00739
F24 -0.01546 -0.01829 -0.00458
Ag1 -0.00019 0.00003 0.00003
Ag2 0.00108 -0.00010 0.00064
Pb1 0.00931 -0.06501 -0.01131
Pb2 -0.00103 0.00088 0.00238

Pb1 moved by -0.01500 0.00000 0.00001
B1 -0.04773 0.00206 0.00741
B2 0.00246 -0.00024 -0.01547
B3 -0.00574 0.00074 0.03985
B4 -0.00027 0.00180 -0.00901
B5 0.00300 -0.00239 0.02820
B6 -0.02515 -0.00540 0.00964
F1 0.00932 0.00255 -0.00927
F2 0.00994 0.00161 0.00361
F3 -0.00028 -0.00005 0.01937
F4 0.00722 -0.00029 -0.00691
F5 -0.01021 -0.00017 -0.01042
F6 0.01631 0.00327 -0.00311
F7 -0.00222 0.00157 0.00734
F8 0.00244 -0.00358 -0.00631
F9 0.00995 -0.00044 -0.02304
F10 -0.00257 -0.00004 -0.00751
F11 -0.00027 -0.00017 0.00294
F12 -0.02038 0.00324 -0.00861
F13 -0.00087 -0.00075 0.00128
F14 0.00356 0.00365 -0.00589
F15 0.01988 -0.01633 0.00899
F16 -0.01536 -0.00082 -0.00966
F17 0.00032 0.00075 0.00066
F18 0.01601 0.01206 0.00519
F19 -0.00857 0.00756 -0.00039
F20 -0.00133 0.00359 -0.00484
F21 -0.00852 0.00491 -0.00199
F22 -0.00027 0.00200 -0.00495
F23 -0.00404 0.00116 -0.00328
F24 -0.01261 -0.01084 -0.00710
Ag1 -0.00627 0.00010 0.00299
Ag2 -0.00554 0.00004 -0.00157
Pb1 0.08985 -0.00979 0.00036
Pb2 -0.01207 -0.00137 0.00151

Pb1 moved by 0.01500 0.00000 -0.00001
B1 0.06107 0.00091 -0.00631
B2 0.00090 -0.00020 0.01537
B3 0.00351 0.00029 -0.04156
B4 -0.01331 0.00120 0.00805
B5 -0.00673 0.00187 -0.02841
B6 0.02730 0.00653 -0.00819
F1 -0.00331 -0.00050 0.00500
F2 -0.01559 -0.00249 -0.00512
F3 0.00086 -0.00019 0.01149
F4 -0.00616 -0.00163 0.01033
F5 0.00540 -0.00023 0.00647
F6 0.01770 0.00331 -0.01163
F7 -0.00373 0.00047 -0.00309
F8 -0.00339 0.00808 0.00833
F9 -0.01045 0.00021 -0.00806
F10 0.00834 -0.00086 0.00905
F11 0.00528 -0.00024 0.00131
F12 -0.01559 0.00337 0.02244
F13 -0.00123 -0.00339 -0.00582
F14 -0.00634 -0.00649 0.00705
F15 -0.00412 -0.00176 0.00432
F16 0.01537 -0.00111 0.00535
F17 -0.00037 0.00331 -0.00800
F18 -0.00870 -0.00214 0.00127
F19 0.00849 -0.00297 0.00806
F20 0.00277 0.00137 0.00307
F21 0.00118 0.00494 -0.00445
F22 0.00334 -0.00537 0.00393
F23 0.00593 -0.00556 0.00806
F24 -0.00315 -0.00719 -0.00618
Ag1 0.00502 -0.00023 -0.00276
Ag2 0.00676 -0.00010 0.00147
Pb1 -0.08779 0.00743 -0.00252
Pb2 0.01073 -0.00067 0.00168

Pb1 moved by 0.00732 0.00000 -0.01309
B1 0.02041 0.00173 0.00956
B2 -0.03073 0.00035 -0.02713
B3 0.01788 0.00049 -0.05141
B4 -0.03557 -0.00124 -0.01380
B5 0.00395 0.00257 -0.02669
B6 0.00393 0.00093 0.01269
F1 -0.00678 -0.00086 0.00641
F2 -0.00547 -0.00075 -0.00330
F3 0.00324 -0.00004 0.02648
F4 -0.00271 -0.00108 -0.00202
F5 0.00129 -0.00033 0.00817
F6 0.02934 0.00377 -0.00937
F7 0.00699 0.00014 0.00218
F8 -0.00640 0.00957 0.01071
F9 -0.00514 -0.00023 -0.01794
F10 0.00463 -0.00042 0.01333
F11 0.01763 -0.00061 -0.00539
F12 -0.01639 0.00307 0.00433
F13 0.00402 0.00375 0.00423
F14 -0.01028 -0.00804 0.01015
F15 0.00433 -0.00767 0.00488
F16 0.01409 -0.00127 0.00319
F17 0.00268 -0.00337 0.00469
F18 -0.00025 0.00344 0.00143
F19 0.00544 -0.00308 0.00410
F20 0.00319 0.00401 -0.00572
F21 0.00413 0.00528 -0.00739
F22 0.00340 -0.00162 -0.00572
F23 0.00216 -0.00548 0.00466
F24 -0.00019 -0.01211 -0.01355
Ag1 0.00321 -0.00113 -0.00677
Ag2 0.00111 -0.00113 -0.00416
Pb1 -0.04201 0.01160 0.07789
Pb2 0.00486 -0.00024 -0.00873

Pb1 moved by -0.00732 0.00000 0.01309
B1 -0.00596 0.00122 -0.00873
B2 0.03487 -0.00083 0.02751
B3 -0.01987 0.00052 0.04947
B4 0.02160 0.00418 0.01277
B5 -0.00778 -0.00312 0.02640
B6 -0.00197 0.00008 -0.01104
F1 0.01282 0.00291 -0.01067
F2 -0.00011 -0.00012 0.00182
F3 -0.00262 -0.00019 0.00442
F4 0.00379 -0.00084 0.00530
F5 -0.00608 -0.00007 -0.01212
F6 0.00481 0.00282 -0.00544
F7 -0.01314 0.00193 0.00216
F8 0.00541 -0.00500 -0.00869
F9 0.00450 -0.00001 -0.01291
F10 0.00113 -0.00047 -0.01166
F11 -0.01269 0.00021 0.01076
F12 -0.01813 0.00352 0.01051
F13 -0.00622 -0.00798 -0.00888
F14 0.00744 0.00514 -0.00900
F15 0.01124 -0.01026 0.00836
F16 -0.01351 -0.00067 -0.00774
F17 -0.00280 0.00751 -0.01220
F18 0.00738 0.00634 0.00498
F19 -0.00562 0.00782 0.00360
F20 -0.00217 0.00051 0.00372
F21 -0.01143 0.00494 0.00065
F22 -0.00056 -0.00123 0.00452
F23 -0.00030 0.00100 0.00021
F24 -0.01559 -0.00641 -0.00009
Ag1 -0.00450 0.00101 0.00688
Ag2 0.00008 0.00107 0.00394
Pb1 0.04206 -0.01373 -0.08098
Pb2 -0.00610 -0.00181 0.01218
```

### The modes' shifts

Each relaxed mode's eigenvector was applied to the two cells' dynamical matrices, which gives its frequency in each to first order and keeps the modes paired. The bulk modulus from the two cells is 0.7301/0.02400 = 30.4 GPa. For the highest mode the slope is (1127.82 − 1126.38)/0.7301 = 1.98 cm⁻¹ per GPa, and its Grüneisen parameter, the modulus times the slope over the frequency, is 30.4 × 1.98/1127.5 = 0.05. An error bar is half the difference between the slopes from squeezing and from stretching, so it holds both the noise and the curvature.

| cm⁻¹ | Symmetry | Squeezed | Stretched | Slope (cm⁻¹ per GPa) | Grüneisen parameter | Kinetic energy and motion |
| --- | --- | --- | --- | --- | --- | --- |
| 16.08 | A | 16.88 | 19.19 | -3.17 ± 5.23 | -6.00 | Ag 57%, F 41% |
| 33.04 | B | 34.36 | 33.76 | 0.82 ± 2.84 | 0.76 | F 57%, Ag 39% |
| 43.12 | A | 43.91 | 43.20 | 0.98 ± 1.24 | 0.69 | F 46%, Ag 40% |
| 45.34 | B | 46.48 | 44.75 | 2.38 ± 0.84 | 1.60 | Pb 68%, F 27% |
| 50.35 | A | 52.86 | 50.29 | 3.52 ± 3.49 | 2.13 | F 42%, Ag 32%, Pb 24% |
| 52.89 | B | 53.27 | 54.02 | -1.03 ± 2.06 | -0.59 | F 38%, Ag 38%, Pb 22% |
| 54.25 | A | 54.87 | 54.06 | 1.11 ± 0.63 | 0.62 | F 60%, Pb 22% |
| 59.51 | B | 61.08 | 58.65 | 3.33 ± 1.09 | 1.70 | F 37%, Ag 36%, Pb 24% |
| 64.01 | A | 65.97 | 62.42 | 4.86 ± 0.69 | 2.31 | Ag 42%, Pb 39%, F 19% |
| 68.42 | A | 69.76 | 67.45 | 3.16 ± 0.65 | 1.41 | Pb 50%, F 41% |
| 68.74 | B | 72.04 | 66.45 | 7.65 ± 1.69 | 3.39 | F 82%; turns BF₄ groups |
| 74.53 | B | 77.30 | 73.04 | 5.83 ± 1.98 | 2.38 | F 89%; turns BF₄ groups |
| 75.47 | A | 77.27 | 74.06 | 4.39 ± 0.72 | 1.77 | F 56%, Pb 32% |
| 82.57 | B | 84.03 | 81.90 | 2.91 ± 1.21 | 1.07 | F 78% |
| 83.46 | B | 85.42 | 82.09 | 4.56 ± 0.97 | 1.66 | F 82%; shifts BF₄ groups |
| 84.37 | A | 86.71 | 82.95 | 5.15 ± 1.47 | 1.86 | F 76%, Ag 16% |
| 91.86 | A | 94.15 | 90.22 | 5.38 ± 1.10 | 1.78 | F 81% |
| 93.35 | B | 94.74 | 92.37 | 3.25 ± 0.67 | 1.06 | F 88%; turns BF₄ groups |
| 94.97 | A | 97.74 | 92.81 | 6.75 ± 1.11 | 2.16 | F 79% |
| 96.58 | B | 98.89 | 94.83 | 5.56 ± 1.00 | 1.75 | F 73%, Pb 19% |
| 99.84 | A | 101.63 | 98.94 | 3.68 ± 1.36 | 1.12 | F 89% |
| 101.83 | A | 104.49 | 99.68 | 6.59 ± 0.97 | 1.97 | F 89%; turns BF₄ groups |
| 103.29 | B | 105.88 | 101.19 | 6.43 ± 0.93 | 1.89 | F 65%, Pb 24% |
| 104.33 | A | 108.24 | 100.90 | 10.05 ± 1.05 | 2.93 | F 86% |
| 110.44 | B | 112.82 | 108.45 | 5.99 ± 0.78 | 1.65 | F 82% |
| 111.57 | A | 114.03 | 109.85 | 5.72 ± 1.24 | 1.56 | F 91% |
| 112.18 | B | 115.16 | 109.63 | 7.57 ± 0.89 | 2.05 | F 79% |
| 113.63 | A | 115.58 | 111.99 | 4.91 ± 0.61 | 1.32 | F 93% |
| 116.88 | B | 119.87 | 114.77 | 6.99 ± 1.48 | 1.82 | F 85% |
| 119.10 | A | 121.99 | 116.42 | 7.62 ± 0.58 | 1.95 | F 86% |
| 119.24 | B | 122.57 | 116.30 | 8.59 ± 0.87 | 2.19 | F 82%; shifts BF₄ groups |
| 130.47 | B | 133.49 | 127.66 | 7.98 ± 0.60 | 1.86 | F 81%; shifts BF₄ groups |
| 134.68 | B | 138.25 | 131.65 | 9.04 ± 1.10 | 2.04 | F 86% |
| 136.53 | A | 140.18 | 133.29 | 9.44 ± 0.96 | 2.10 | F 82%; shifts BF₄ groups |
| 142.01 | A | 145.57 | 138.91 | 9.12 ± 0.99 | 1.95 | F 76% |
| 148.09 | A | 152.51 | 144.54 | 10.91 ± 1.62 | 2.24 | F 82% |
| 148.33 | B | 154.39 | 143.28 | 15.21 ± 1.98 | 3.12 | F 85% |
| 153.78 | B | 157.18 | 150.75 | 8.81 ± 0.85 | 1.74 | F 85% |
| 156.00 | A | 159.61 | 152.70 | 9.47 ± 0.79 | 1.85 | F 82% |
| 161.83 | B | 166.57 | 157.91 | 11.86 ± 1.59 | 2.23 | F 84% |
| 166.24 | A | 169.49 | 163.37 | 8.38 ± 0.83 | 1.53 | F 87%; shifts BF₄ groups |
| 169.79 | B | 173.20 | 166.63 | 9.00 ± 0.69 | 1.61 | F 82% |
| 172.30 | A | 177.13 | 167.98 | 12.53 ± 1.19 | 2.21 | F 85%; turns BF₄ groups |
| 175.91 | A | 181.44 | 171.10 | 14.16 ± 1.52 | 2.45 | F 90%; turns BF₄ groups |
| 197.39 | B | 201.79 | 193.25 | 11.68 ± 0.81 | 1.80 | F 74%, Ag 21% |
| 340.33 | A | 340.86 | 339.87 | 1.36 ± 0.15 | 0.12 | F 100%; bends BF₄ groups |
| 342.79 | B | 343.98 | 341.76 | 3.03 ± 0.33 | 0.27 | F 100%; bends BF₄ groups |
| 345.00 | A | 345.86 | 344.23 | 2.23 ± 0.21 | 0.20 | F 100%; bends BF₄ groups |
| 346.27 | B | 347.97 | 344.85 | 4.27 ± 0.53 | 0.38 | F 100%; bends BF₄ groups |
| 347.81 | A | 349.45 | 346.41 | 4.18 ± 0.51 | 0.37 | F 100%; bends BF₄ groups |
| 350.31 | B | 352.07 | 348.76 | 4.54 ± 0.47 | 0.39 | F 100%; bends BF₄ groups |
| 355.87 | A | 357.80 | 354.07 | 5.10 ± 0.36 | 0.44 | F 100%; bends BF₄ groups |
| 360.78 | B | 362.39 | 359.19 | 4.39 ± 0.20 | 0.37 | F 100%; bends BF₄ groups |
| 363.54 | A | 365.36 | 361.86 | 4.78 ± 0.39 | 0.40 | F 100%; bends BF₄ groups |
| 363.82 | B | 365.09 | 362.62 | 3.38 ± 0.22 | 0.28 | F 99%; bends BF₄ groups |
| 367.62 | A | 369.57 | 365.77 | 5.20 ± 0.36 | 0.43 | F 100%; bends BF₄ groups |
| 373.51 | B | 375.67 | 371.46 | 5.77 ± 0.39 | 0.47 | F 100%; bends BF₄ groups |
| 507.44 | A | 508.17 | 506.61 | 2.14 ± 0.08 | 0.13 | F 93%; bends BF₄ groups |
| 508.44 | A | 509.11 | 507.66 | 1.99 ± 0.08 | 0.12 | F 92%; bends BF₄ groups |
| 510.06 | B | 510.76 | 509.25 | 2.06 ± 0.08 | 0.12 | F 92%; bends BF₄ groups |
| 511.73 | A | 511.97 | 511.06 | 1.25 ± 0.55 | 0.07 | F 92%; bends BF₄ groups |
| 511.76 | B | 512.29 | 511.07 | 1.66 ± 0.15 | 0.10 | F 92%; bends BF₄ groups |
| 512.28 | A | 513.06 | 511.41 | 2.26 ± 0.04 | 0.13 | F 92%; bends BF₄ groups |
| 513.80 | B | 514.44 | 512.95 | 2.04 ± 0.22 | 0.12 | F 93%; bends BF₄ groups |
| 516.46 | B | 517.34 | 515.48 | 2.56 ± 0.03 | 0.15 | F 92%; bends BF₄ groups |
| 518.07 | A | 518.89 | 517.16 | 2.36 ± 0.04 | 0.14 | F 92%; bends BF₄ groups |
| 518.40 | B | 519.02 | 517.49 | 2.10 ± 0.32 | 0.12 | F 92%; bends BF₄ groups |
| 518.60 | A | 519.41 | 517.71 | 2.32 ± 0.02 | 0.14 | F 93%; bends BF₄ groups |
| 522.62 | B | 523.65 | 521.51 | 2.94 ± 0.01 | 0.17 | F 92%; bends BF₄ groups |
| 523.76 | A | 524.91 | 522.53 | 3.27 ± 0.02 | 0.19 | F 92%; bends BF₄ groups |
| 523.77 | B | 524.63 | 522.86 | 2.43 ± 0.02 | 0.14 | F 93%; bends BF₄ groups |
| 526.61 | A | 527.65 | 525.38 | 3.11 ± 0.14 | 0.18 | F 93%; bends BF₄ groups |
| 528.35 | B | 529.51 | 527.07 | 3.34 ± 0.05 | 0.19 | F 93%; bends BF₄ groups |
| 529.18 | A | 530.21 | 527.92 | 3.14 ± 0.19 | 0.18 | F 93%; bends BF₄ groups |
| 531.80 | B | 533.01 | 530.35 | 3.64 ± 0.18 | 0.21 | F 91%; bends BF₄ groups |
| 773.04 | A | 774.29 | 771.43 | 3.91 ± 0.35 | 0.15 | F 99%; stretches B–F symmetrically |
| 773.71 | B | 775.00 | 772.13 | 3.93 ± 0.25 | 0.15 | F 99%; stretches B–F symmetrically |
| 774.48 | A | 775.18 | 772.83 | 3.22 ± 1.18 | 0.13 | F 99%; stretches B–F symmetrically |
| 774.97 | B | 776.15 | 773.35 | 3.83 ± 0.46 | 0.15 | F 99%; stretches B–F symmetrically |
| 778.12 | B | 778.10 | 776.31 | 2.46 ± 2.40 | 0.10 | F 99%; stretches B–F symmetrically |
| 781.86 | A | 782.28 | 780.20 | 2.84 ± 1.60 | 0.11 | F 100%; stretches B–F symmetrically |
| 975.60 | A | 976.88 | 972.66 | 5.78 ± 2.06 | 0.18 | B 81%, F 19%; stretches B–F out of phase |
| 976.31 | B | 977.04 | 973.60 | 4.71 ± 2.53 | 0.15 | B 81%, F 19%; stretches B–F out of phase |
| 978.61 | A | 980.46 | 975.96 | 6.15 ± 0.86 | 0.19 | B 81%, F 19%; stretches B–F out of phase |
| 981.05 | B | 982.50 | 978.93 | 4.89 ± 0.75 | 0.15 | B 81%, F 19%; stretches B–F out of phase |
| 995.31 | B | 997.02 | 992.55 | 6.13 ± 1.21 | 0.19 | B 81%, F 19%; stretches B–F out of phase |
| 1019.15 | A | 1019.33 | 1018.17 | 1.60 ± 1.05 | 0.05 | B 80%, F 20%; stretches B–F out of phase |
| 1036.37 | B | 1037.33 | 1034.72 | 3.58 ± 0.82 | 0.11 | B 80%, F 20%; stretches B–F out of phase |
| 1041.27 | A | 1042.52 | 1039.38 | 4.29 ± 0.71 | 0.13 | B 81%, F 19%; stretches B–F out of phase |
| 1043.25 | B | 1044.40 | 1040.70 | 5.07 ± 1.71 | 0.15 | B 80%, F 20%; stretches B–F out of phase |
| 1051.57 | A | 1052.93 | 1048.80 | 5.65 ± 1.72 | 0.16 | B 80%, F 20%; stretches B–F out of phase |
| 1057.25 | B | 1058.94 | 1055.04 | 5.34 ± 0.51 | 0.15 | B 81%, F 19%; stretches B–F out of phase |
| 1060.41 | B | 1062.52 | 1057.56 | 6.79 ± 0.75 | 0.19 | B 80%, F 20%; stretches B–F out of phase |
| 1064.09 | A | 1065.92 | 1061.31 | 6.31 ± 1.08 | 0.18 | B 80%, F 20%; stretches B–F out of phase |
| 1077.75 | A | 1079.71 | 1074.80 | 6.73 ± 1.09 | 0.19 | B 81%, F 19%; stretches B–F out of phase |
| 1081.97 | A | 1083.44 | 1080.22 | 4.41 ± 0.23 | 0.12 | B 81%, F 19%; stretches B–F out of phase |
| 1084.17 | B | 1086.73 | 1081.01 | 7.84 ± 0.52 | 0.22 | B 81%, F 19%; stretches B–F out of phase |
| 1100.20 | A | 1101.12 | 1098.35 | 3.78 ± 1.14 | 0.10 | B 80%, F 20%; stretches B–F out of phase |
| 1127.49 | B | 1127.82 | 1126.38 | 1.98 ± 1.00 | 0.05 | B 78%, F 22%; stretches B–F out of phase |

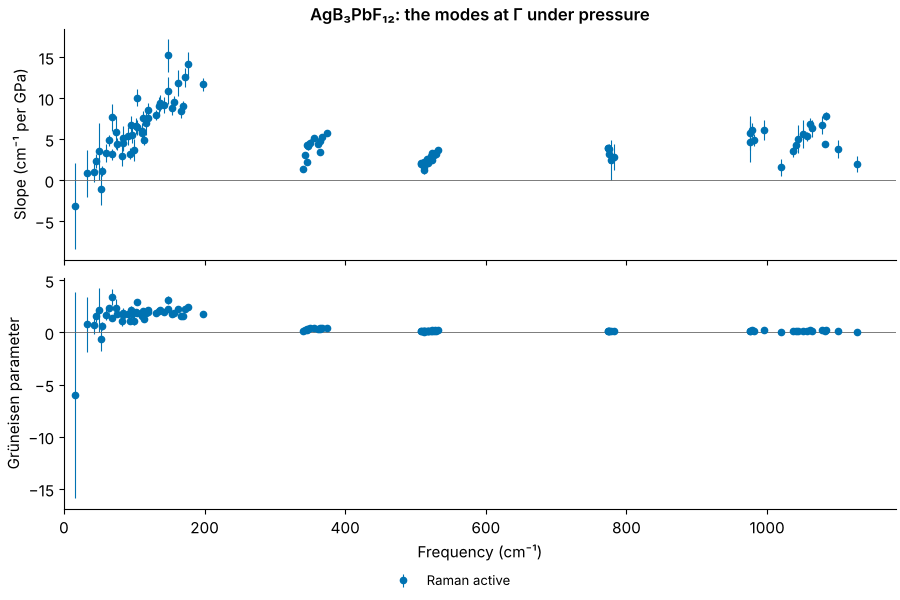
The slope with pressure (top) and the Grüneisen parameter (bottom) of each mode at Γ of polymorph S1 of AgB3PbF12. An error bar is half the difference between the slopes from squeezing and from stretching.

The error bars are numerical, and rounded up. They leave out the functional's own error, which is usually the larger, and all effects of temperature.


```
Our DFT code, r²SCAN+rVV10, the forces in the squeezed cell: 34 atoms (P2_1 at rest), 4×3×3 k-points, 500 eV, 3 s (median of 103 runs) on one NVIDIA GB200 GPU
Our DFT code, r²SCAN+rVV10, the forces in the stretched cell: 34 atoms (P2_1 at rest), 4×3×3 k-points, 500 eV, 3 s (median of 103 runs) on one NVIDIA GB200 GPU
```

## Thermal expansion and heat capacity of polymorph S1

The phonons here are calculated in the learned interatomic potential that was used for the structure search.

A harmonic crystal doesn't expand. A real one does because its frequencies change with strain, so that straining it can lower the phonons' free energy at the cost of some elastic energy. Two routes are taken. The first expands to first order about the static structure, which gives every direction. The second finds the least of the free energy over several volumes, which also gives the bulk modulus against temperature, but it keeps the static shape of the cell at each volume. Neither includes the change of frequency that the phonons' own amplitudes bring.

### Polymorph S1

The structure (P2_1, 34 atoms) was taken from DFT and relaxed again in the learned potential, since phonons need a structure at rest in the forces that are used. Its volume went from 12.585 to 12.992 Å³ per atom, a change of 3.2%, and the furthest that an atom moved within the cell was 0.126 Å. The conventional cell is then a = 9.013, b = 6.189 and c = 9.107 Å, with α = 90.0°, β = 119.6° and γ = 90.0°.

The force constants come from moving each of the 34 atoms of the primitive cell by ±0.02 Å along three axes, in a supercell of 3400 atoms. On a mesh of 10×8×8 wave vectors, which avoids Γ, the frequencies reach 36.54 THz and average 12.51 THz. As interpolated, the lowest is imaginary, at 0.09i THz, and the 0.02% of the modes that are imaginary or under 0.1 THz are left out of every sum.

The softest interpolated modes were calculated again in supercells that hold their wave vectors, which are given in the conventional cell's reciprocal axes.

| q | Atoms in the supercell | Lowest mode as interpolated (THz) | Calculated directly (THz) |
| --- | --- | --- | --- |
| (−2/9, 0, 1/9) | 306 | 0.23i | 0.22 |
| (−1/4, 0, 1/8) | 272 | 0.23i | 0.23 |

The mesh's modes are spread as follows, per atom of the crystal. Each mode is divided among the elements by their shares of its kinetic energy.

| Frequency (THz) | All | B | F | Ag | Pb |
| --- | --- | --- | --- | --- | --- |
| 0.00 to 1.22 | 0.1374 | 0.0039 | 0.0461 | 0.0609 | 0.0265 |
| 1.22 to 2.44 | 0.3934 | 0.0135 | 0.2269 | 0.0575 | 0.0955 |
| 2.44 to 3.65 | 0.4730 | 0.0225 | 0.3988 | 0.0182 | 0.0335 |
| 3.65 to 4.87 | 0.2974 | 0.0154 | 0.2430 | 0.0212 | 0.0179 |
| 4.87 to 6.09 | 0.1102 | 0.0058 | 0.0837 | 0.0181 | 0.0027 |
| 9.74 to 10.96 | 0.2479 | 0.0003 | 0.2474 | 0.0001 | 0.0001 |
| 10.96 to 12.18 | 0.1051 | 0.0002 | 0.1047 | 0.0001 | 0.0000 |
| 14.62 to 15.84 | 0.2903 | 0.0224 | 0.2677 | 0.0001 | 0.0001 |
| 15.84 to 17.05 | 0.2392 | 0.0175 | 0.2215 | 0.0001 | 0.0001 |
| 23.14 to 24.36 | 0.1765 | 0.0011 | 0.1754 | 0.0000 | 0.0000 |
| 29.23 to 30.45 | 0.0847 | 0.0687 | 0.0159 | 0.0000 | 0.0000 |
| 30.45 to 31.67 | 0.0746 | 0.0605 | 0.0141 | 0.0000 | 0.0000 |
| 31.67 to 32.89 | 0.1930 | 0.1555 | 0.0374 | 0.0000 | 0.0001 |
| 32.89 to 34.11 | 0.1168 | 0.0945 | 0.0222 | 0.0000 | 0.0001 |
| 34.11 to 35.32 | 0.0176 | 0.0139 | 0.0037 | 0.0000 | 0.0000 |
| 35.32 to 36.54 | 0.0427 | 0.0336 | 0.0091 | 0.0000 | 0.0000 |

#### Heat capacity and entropy

With x = hν/kT, a mode adds k·x²eˣ/(eˣ − 1)² to the heat capacity, k[x/(eˣ − 1) − ln(1 − e⁻ˣ)] to the entropy, and hν/2 + kT ln(1 − e⁻ˣ) to the free energy. These are averaged over the mesh, and given per atom. The mean square frequency is 280.38 THz², which corresponds to a Debye temperature of (h/k)·√(5⟨ν²⟩/3) = 1037 K.

| T (K) | Free energy (meV) | Energy (meV) | Entropy (k) | Cv (k) | Cv (J/(g K)) |
| --- | --- | --- | --- | --- | --- |
| 0 | 77.64 | 77.64 | 0.0000 | 0.0000 | 0.0000 |
| 30 | 77.44 | 78.04 | 0.2314 | 0.4345 | 0.1067 |
| 40 | 77.18 | 78.50 | 0.3841 | 0.6316 | 0.1551 |
| 50 | 76.78 | 79.12 | 0.5431 | 0.7935 | 0.1949 |
| 75 | 75.19 | 81.15 | 0.9221 | 1.0702 | 0.2628 |
| 100 | 72.84 | 83.67 | 1.2564 | 1.2541 | 0.3080 |
| 125 | 69.81 | 86.53 | 1.5527 | 1.4043 | 0.3449 |
| 150 | 66.17 | 89.70 | 1.8208 | 1.5376 | 0.3777 |
| 200 | 57.28 | 96.84 | 2.2957 | 1.7681 | 0.4343 |
| 250 | 46.47 | 104.89 | 2.7115 | 1.9598 | 0.4814 |
| 300 | 33.97 | 113.69 | 3.0834 | 2.1200 | 0.5207 |
| 350 | 19.95 | 123.12 | 3.4206 | 2.2534 | 0.5535 |
| 400 | 4.54 | 133.07 | 3.7289 | 2.3639 | 0.5806 |
| 450 | −12.15 | 143.46 | 4.0128 | 2.4550 | 0.6030 |
| 500 | −30.01 | 154.20 | 4.2754 | 2.5301 | 0.6214 |
| 600 | −68.93 | 176.53 | 4.7474 | 2.6437 | 0.6493 |
| 700 | −111.67 | 199.67 | 5.1612 | 2.7229 | 0.6688 |
| 800 | −157.75 | 223.39 | 5.5287 | 2.7794 | 0.6827 |
| 900 | −206.84 | 247.53 | 5.8586 | 2.8208 | 0.6928 |
| 1000 | −258.64 | 271.97 | 6.1575 | 2.8518 | 0.7004 |

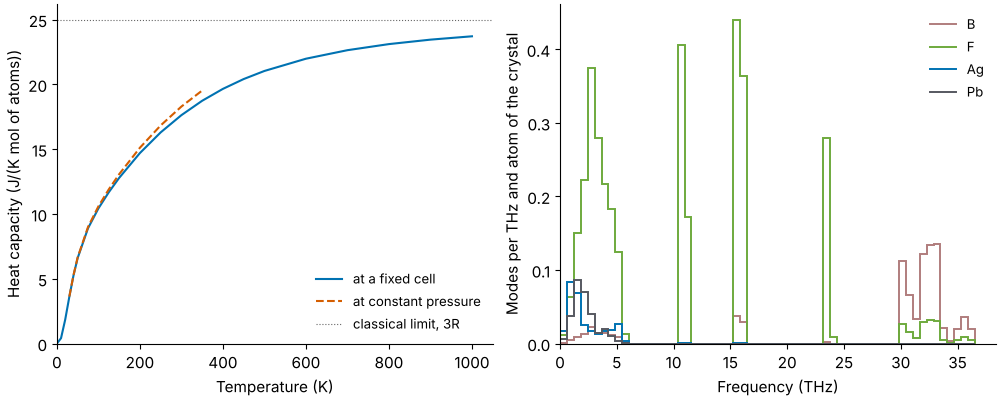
The lattice's heat capacity in S1 (left), and the density of the phonons from which it comes, divided among the elements by their shares of each mode's kinetic energy (right). The curve at constant pressure ends before the strain from warming passes 1.7% in the mean or 3% in one direction.

#### Stiffness

The cell was strained by ±0.6% in each of the six Voigt directions, with shears as engineering strains, and its atoms were relaxed each time. x, y and z are the Cartesian axes in which the conventional cell's unit vectors are a = (1.000, 0.000, 0.000), b = (0.000, 1.000, 0.000), c = (−0.493, 0.000, 0.870). Stresses are in GPa, and positive in tension.

| Strain | xx | yy | zz | yz | xz | xy | Energy (meV/atom) | Largest shift (Å) |
| --- | --- | --- | --- | --- | --- | --- | --- | --- |
| +xx | 0.168 | 0.101 | 0.097 | 0.000 | 0.000 | 0.000 | 0.042 | 0.026 |
| −xx | −0.182 | −0.110 | −0.105 | 0.000 | 0.000 | 0.000 | 0.048 | 0.025 |
| +yy | 0.101 | 0.304 | 0.132 | 0.000 | 0.001 | 0.000 | 0.075 | 0.025 |
| −yy | −0.110 | −0.310 | −0.142 | 0.000 | −0.001 | 0.000 | 0.079 | 0.025 |
| +zz | 0.097 | 0.135 | 0.192 | 0.000 | −0.001 | 0.000 | 0.050 | 0.034 |
| −zz | −0.105 | −0.140 | −0.196 | 0.000 | 0.001 | 0.000 | 0.051 | 0.034 |
| +yz | −0.001 | −0.001 | −0.001 | 0.099 | 0.000 | 0.001 | 0.028 | 0.012 |
| −yz | −0.001 | −0.001 | −0.001 | −0.099 | 0.000 | −0.001 | 0.028 | 0.012 |
| +xz | −0.006 | 0.001 | 0.003 | 0.000 | 0.035 | 0.000 | 0.009 | 0.039 |
| −xz | −0.006 | −0.001 | 0.005 | 0.000 | −0.032 | 0.000 | 0.008 | 0.041 |
| +xy | −0.001 | −0.001 | −0.001 | 0.001 | 0.000 | 0.098 | 0.028 | 0.012 |
| −xy | −0.001 | −0.001 | −0.001 | −0.001 | 0.000 | −0.098 | 0.028 | 0.012 |

Each column of the stiffness is the difference between two such stresses over 0.012. So C₁₁ = (0.168 − (−0.182))/0.012 = 29.2 GPa. Making the matrix symmetric and giving it the relaxed structure's symmetry changes no entry by more than 0.1 GPa.

| C (GPa) | xx | yy | zz | yz | xz | xy |
| --- | --- | --- | --- | --- | --- | --- |
| xx | 29.2 | 17.6 | 16.9 | 0.0 | 0.0 | 0.0 |
| yy | 17.6 | 51.2 | 22.8 | 0.0 | 0.2 | 0.0 |
| zz | 16.9 | 22.8 | 32.3 | 0.0 | −0.2 | 0.0 |
| yz | 0.0 | 0.0 | 0.0 | 16.6 | 0.0 | 0.1 |
| xz | 0.0 | 0.2 | −0.2 | 0.0 | 5.6 | 0.0 |
| xy | 0.0 | 0.0 | 0.0 | 0.1 | 0.0 | 16.3 |

Its least eigenvalue is 5.6 GPa, so it resists every strain. Its inverse is the compliance S, and one over the sum of S's upper left nine entries is the static bulk modulus under even pressure, 23.3 GPa.

#### Grüneisen parameters

The force constants were calculated again in each of the twelve strained cells. A mode with eigenvector e and angular frequency ω then has γᵢ = −⟨e|∂D/∂εᵢ|e⟩/(2ω²) = −∂ln ω/∂εᵢ, where D is the dynamical matrix, and its volume parameter is the mean of γ along x, y and z. The optical modes at Γ are these. Each tensor is given the relaxed structure's symmetry, since a supercell can have less. Modes within 0.005 THz share their mean. No separate long-range electric term is added to the phonons, so the splitting of longitudinal from transverse optical modes is missing at Γ and rough near it.

| Mode | THz | Mostly | γ xx | γ yy | γ zz | γ volume |
| --- | --- | --- | --- | --- | --- | --- |
| 4 | 0.40 | Ag 70% | 36.35 | 1.71 | −32.26 | 1.93 |
| 5 | 0.80 | Ag 74% | 14.89 | 13.83 | 0.58 | 9.77 |
| 6 | 1.34 | Pb 71% | 0.73 | 1.06 | 2.35 | 1.38 |
| 7 | 1.48 | F 68% | −1.13 | −1.46 | 0.03 | −0.85 |
| 8 | 1.59 | F 57% | −0.65 | −1.13 | 0.65 | −0.38 |
| 9 | 1.65 | F 61% | 1.18 | 0.48 | −0.19 | 0.49 |
| 10 | 1.65 | F 39% | 1.18 | 0.48 | −0.19 | 0.49 |
| 11 | 1.71 | Ag 44% | 1.72 | 2.07 | −0.32 | 1.16 |
| 12 | 1.85 | Ag 40% | 0.59 | 1.25 | 2.73 | 1.52 |
| 13 | 1.92 | F 90% | 1.59 | 0.08 | 3.35 | 1.67 |
| 14 | 2.02 | F 90% | 4.11 | 1.62 | 3.15 | 2.96 |
| 15 | 2.03 | F 57% | 1.61 | 0.81 | 1.98 | 1.46 |
| 16 | 2.09 | F 68% | 2.06 | 1.35 | 2.12 | 1.84 |
| 17 | 2.40 | F 65% | 1.07 | 1.29 | 1.33 | 1.23 |
| 18 | 2.43 | F 81% | −0.56 | 1.24 | 1.65 | 0.78 |
| 19 | 2.49 | F 78% | 0.72 | 0.88 | 0.57 | 0.72 |
| 20 | 2.59 | F 73% | 2.35 | 2.26 | 1.31 | 1.97 |
| 21 | 2.68 | F 80% | 1.02 | 1.38 | 2.06 | 1.49 |
| 22 | 2.69 | F 83% | 1.68 | 1.48 | 1.33 | 1.50 |
| 23 | 2.76 | F 69% | 0.53 | 1.19 | 1.78 | 1.17 |
| 24 | 2.85 | F 87% | 1.46 | 1.76 | 3.24 | 2.16 |
| 25 | 2.91 | F 89% | 1.30 | 1.39 | 1.23 | 1.31 |
| 26 | 2.92 | F 62% | 1.44 | 2.00 | 1.54 | 1.66 |
| 27 | 2.96 | F 87% | 0.92 | 0.99 | 1.98 | 1.30 |
| 28 | 3.16 | F 85% | 1.21 | 2.19 | 2.43 | 1.94 |
| 29 | 3.18 | F 81% | 1.25 | 1.28 | 1.90 | 1.48 |
| 30 | 3.27 | F 84% | 0.81 | 1.78 | 1.95 | 1.51 |
| 31 | 3.28 | F 95% | 0.59 | 1.49 | 0.62 | 0.90 |
| 32 | 3.30 | F 90% | 1.53 | 1.40 | 0.91 | 1.28 |
| 33 | 3.36 | F 76% | 0.94 | 1.85 | 2.02 | 1.60 |
| 34 | 3.36 | F 92% | 1.03 | 1.77 | 0.84 | 1.21 |
| 35 | 3.65 | F 81% | 1.22 | 1.75 | 2.18 | 1.72 |
| 36 | 3.80 | F 86% | 1.57 | 1.23 | 2.24 | 1.68 |
| 37 | 3.90 | F 82% | 0.15 | 1.11 | 2.70 | 1.32 |
| 38 | 4.01 | F 81% | 1.69 | 0.70 | 2.59 | 1.66 |
| 39 | 4.01 | F 79% | 1.69 | 0.70 | 2.59 | 1.66 |
| 40 | 4.10 | F 82% | 2.53 | 0.67 | 1.34 | 1.51 |
| 41 | 4.36 | F 90% | 2.25 | 1.30 | 2.12 | 1.89 |
| 42 | 4.37 | F 85% | 2.25 | 1.30 | 2.12 | 1.89 |
| 43 | 4.48 | F 78% | 1.87 | 2.46 | 2.19 | 2.17 |
| 44 | 4.65 | F 87% | 2.20 | 2.44 | 2.10 | 2.25 |
| 45 | 4.80 | F 87% | 1.41 | 2.10 | 1.63 | 1.71 |
| 46 | 4.89 | F 87% | 1.39 | 1.47 | 1.16 | 1.34 |
| 47 | 4.99 | F 77% | 2.25 | 1.47 | 0.91 | 1.54 |
| 48 | 5.59 | F 69% | 2.17 | 1.62 | 1.52 | 1.77 |
| 49 | 10.45 | F 100% | 0.12 | 0.02 | 0.27 | 0.14 |
| 50 | 10.45 | F 100% | 0.12 | 0.02 | 0.27 | 0.14 |
| 51 | 10.47 | F 100% | 0.27 | 0.18 | 0.35 | 0.27 |
| 52 | 10.53 | F 100% | 0.20 | 0.06 | 0.26 | 0.17 |
| 53 | 10.56 | F 100% | 0.16 | 0.15 | 0.44 | 0.25 |
| 54 | 10.61 | F 100% | 0.26 | 0.14 | 0.31 | 0.24 |
| 55 | 10.79 | F 100% | 0.15 | 0.13 | 0.27 | 0.19 |
| 56 | 10.93 | F 100% | 0.37 | 0.40 | 0.30 | 0.35 |
| 57 | 10.94 | F 100% | 0.21 | 0.25 | 0.19 | 0.22 |
| 58 | 10.99 | F 100% | 0.57 | 0.50 | 0.14 | 0.40 |
| 59 | 11.00 | F 100% | 0.31 | 0.37 | 0.17 | 0.29 |
| 60 | 11.21 | F 100% | 0.44 | 0.42 | 0.27 | 0.38 |
| 61 | 15.51 | F 93% | −0.03 | 0.13 | 0.19 | 0.10 |
| 62 | 15.54 | F 93% | 0.09 | 0.14 | 0.11 | 0.11 |
| 63 | 15.58 | F 92% | 0.01 | 0.14 | 0.18 | 0.11 |
| 64 | 15.62 | F 92% | 0.12 | 0.18 | 0.10 | 0.13 |
| 65 | 15.66 | F 92% | 0.08 | 0.09 | 0.12 | 0.10 |
| 66 | 15.68 | F 92% | 0.02 | 0.07 | 0.06 | 0.05 |
| 67 | 15.77 | F 93% | −0.03 | 0.05 | 0.09 | 0.04 |
| 68 | 15.80 | F 92% | 0.04 | 0.13 | 0.11 | 0.09 |
| 69 | 15.82 | F 92% | 0.09 | 0.23 | 0.10 | 0.14 |
| 70 | 15.83 | F 92% | 0.08 | 0.17 | 0.12 | 0.13 |
| 71 | 15.85 | F 92% | 0.05 | 0.16 | 0.13 | 0.11 |
| 72 | 15.92 | F 92% | 0.13 | 0.25 | 0.11 | 0.16 |
| 73 | 15.93 | F 93% | 0.11 | 0.16 | 0.13 | 0.14 |
| 74 | 15.98 | F 93% | 0.05 | 0.13 | 0.15 | 0.11 |
| 75 | 16.00 | F 93% | 0.25 | 0.18 | 0.05 | 0.16 |
| 76 | 16.06 | F 93% | 0.22 | 0.21 | 0.08 | 0.17 |
| 77 | 16.15 | F 93% | 0.10 | 0.08 | 0.12 | 0.10 |
| 78 | 16.16 | F 91% | 0.23 | 0.16 | 0.11 | 0.17 |
| 79 | 23.51 | F 99% | 0.06 | 0.16 | 0.12 | 0.12 |
| 80 | 23.54 | F 99% | 0.05 | 0.17 | 0.13 | 0.12 |
| 81 | 23.55 | F 99% | 0.10 | 0.19 | 0.08 | 0.12 |
| 82 | 23.57 | F 99% | 0.08 | 0.16 | 0.11 | 0.12 |
| 83 | 23.66 | F 99% | 0.14 | 0.19 | 0.08 | 0.14 |
| 84 | 23.79 | F 100% | 0.08 | 0.17 | 0.06 | 0.11 |
| 85 | 30.06 | B 81% | 0.26 | 0.34 | 0.12 | 0.24 |
| 86 | 30.11 | B 81% | 0.27 | 0.38 | 0.12 | 0.26 |
| 87 | 30.14 | B 81% | 0.13 | 0.35 | 0.18 | 0.22 |
| 88 | 30.20 | B 81% | 0.32 | 0.33 | −0.03 | 0.21 |
| 89 | 30.68 | B 81% | 0.25 | 0.33 | 0.19 | 0.26 |
| 90 | 31.79 | B 81% | −0.16 | 0.01 | 0.09 | −0.02 |
| 91 | 32.23 | B 80% | −0.09 | −0.10 | 0.13 | −0.02 |
| 92 | 32.29 | B 81% | −0.05 | 0.09 | 0.15 | 0.06 |
| 93 | 32.39 | B 81% | −0.11 | −0.24 | 0.15 | −0.07 |
| 94 | 32.59 | B 81% | 0.10 | 0.21 | 0.10 | 0.14 |
| 95 | 32.60 | B 80% | 0.03 | 0.05 | 0.16 | 0.08 |
| 96 | 32.60 | B 80% | 0.03 | 0.05 | 0.16 | 0.08 |
| 97 | 32.79 | B 80% | 0.16 | −0.05 | 0.09 | 0.07 |
| 98 | 33.14 | B 81% | 0.03 | 0.36 | 0.20 | 0.20 |
| 99 | 33.25 | B 81% | 0.19 | 0.38 | 0.04 | 0.20 |
| 100 | 33.53 | B 82% | 0.12 | −0.28 | 0.17 | 0.00 |
| 101 | 33.76 | B 80% | 0.24 | 0.41 | 0.00 | 0.22 |
| 102 | 34.75 | B 78% | −0.01 | 0.22 | −0.01 | 0.07 |

Over the whole mesh, with the branches numbered by frequency at each wave vector:

| Branch | Range (THz) | Mean γ | Its standard deviation | Heat capacity at 300 K (k) | Mostly |
| --- | --- | --- | --- | --- | --- |
| 1 | 0.09i to 0.99 | 1.02 | 1.74 | 0.980 | Ag 54% |
| 2 | 0.22 to 1.08 | 2.28 | 1.32 | 0.999 | Ag 44% |
| 3 | 0.34 to 1.20 | 1.69 | 1.44 | 0.998 | Ag 42% |
| 4 | 0.41 to 1.25 | 2.25 | 1.77 | 0.998 | Ag 45% |
| 5 | 0.79 to 1.44 | 1.33 | 1.52 | 0.997 | Ag 36% |
| 6 | 1.14 to 1.45 | 0.78 | 0.59 | 0.996 | F 39% |
| 7 | 1.22 to 1.55 | 0.87 | 0.46 | 0.996 | Pb 37% |
| 8 | 1.31 to 1.64 | 0.50 | 0.65 | 0.995 | F 45% |
| 9 | 1.50 to 1.73 | 0.33 | 0.73 | 0.994 | F 52% |
| 10 | 1.61 to 1.76 | 0.50 | 0.59 | 0.994 | F 55% |
| 11 | 1.68 to 1.86 | 0.69 | 0.37 | 0.993 | F 60% |
| 12 | 1.78 to 1.95 | 0.95 | 0.35 | 0.993 | F 60% |
| 13 | 1.84 to 2.01 | 1.29 | 0.39 | 0.992 | F 62% |
| 14 | 1.88 to 2.07 | 1.46 | 0.48 | 0.992 | F 61% |
| 15 | 1.99 to 2.16 | 1.43 | 0.47 | 0.991 | F 69% |
| 16 | 2.02 to 2.21 | 1.56 | 0.42 | 0.990 | F 66% |
| 17 | 2.23 to 2.41 | 1.27 | 0.35 | 0.989 | F 75% |
| 18 | 2.28 to 2.48 | 1.40 | 0.32 | 0.988 | F 76% |
| 19 | 2.41 to 2.56 | 1.70 | 0.29 | 0.987 | F 77% |
| 20 | 2.46 to 2.63 | 1.63 | 0.28 | 0.986 | F 79% |
| 21 | 2.53 to 2.71 | 1.51 | 0.21 | 0.986 | F 81% |
| 22 | 2.58 to 2.74 | 1.55 | 0.22 | 0.985 | F 82% |
| 23 | 2.64 to 2.82 | 1.63 | 0.22 | 0.984 | F 83% |
| 24 | 2.70 to 2.90 | 1.60 | 0.25 | 0.984 | F 85% |
| 25 | 2.78 to 2.93 | 1.69 | 0.21 | 0.983 | F 83% |
| 26 | 2.82 to 2.99 | 1.64 | 0.23 | 0.982 | F 84% |
| 27 | 2.88 to 3.09 | 1.70 | 0.31 | 0.981 | F 85% |
| 28 | 2.91 to 3.18 | 1.49 | 0.25 | 0.980 | F 87% |
| 29 | 3.01 to 3.23 | 1.40 | 0.23 | 0.980 | F 88% |
| 30 | 3.04 to 3.30 | 1.34 | 0.21 | 0.979 | F 88% |
| 31 | 3.13 to 3.35 | 1.36 | 0.18 | 0.978 | F 87% |
| 32 | 3.15 to 3.45 | 1.30 | 0.21 | 0.977 | F 87% |
| 33 | 3.30 to 3.50 | 1.39 | 0.24 | 0.976 | F 86% |
| 34 | 3.38 to 3.66 | 1.45 | 0.19 | 0.974 | F 84% |
| 35 | 3.63 to 3.82 | 1.31 | 0.14 | 0.971 | F 80% |
| 36 | 3.67 to 3.91 | 1.28 | 0.13 | 0.970 | F 78% |
| 37 | 3.87 to 4.03 | 1.57 | 0.13 | 0.967 | F 82% |
| 38 | 3.95 to 4.18 | 1.55 | 0.15 | 0.966 | F 82% |
| 39 | 4.03 to 4.28 | 1.68 | 0.14 | 0.964 | F 83% |
| 40 | 4.10 to 4.37 | 1.68 | 0.13 | 0.963 | F 83% |
| 41 | 4.29 to 4.48 | 1.88 | 0.14 | 0.960 | F 85% |
| 42 | 4.33 to 4.59 | 1.79 | 0.15 | 0.958 | F 83% |
| 43 | 4.49 to 4.77 | 1.78 | 0.13 | 0.956 | F 79% |
| 44 | 4.54 to 4.88 | 1.78 | 0.17 | 0.954 | F 80% |
| 45 | 4.81 to 5.07 | 1.75 | 0.18 | 0.950 | F 82% |
| 46 | 4.92 to 5.24 | 1.69 | 0.17 | 0.947 | F 76% |
| 47 | 5.07 to 5.55 | 1.52 | 0.11 | 0.942 | F 78% |
| 48 | 5.33 to 5.80 | 1.59 | 0.15 | 0.939 | F 70% |
| 49 | 10.43 to 10.46 | 0.14 | 0.03 | 0.797 | F 100% |
| 50 | 10.45 to 10.48 | 0.15 | 0.03 | 0.796 | F 100% |
| 51 | 10.47 to 10.51 | 0.20 | 0.02 | 0.795 | F 100% |
| 52 | 10.48 to 10.54 | 0.20 | 0.01 | 0.794 | F 100% |
| 53 | 10.54 to 10.57 | 0.23 | 0.03 | 0.793 | F 100% |
| 54 | 10.54 to 10.61 | 0.26 | 0.02 | 0.792 | F 100% |
| 55 | 10.76 to 10.91 | 0.20 | 0.01 | 0.783 | F 100% |
| 56 | 10.90 to 10.95 | 0.28 | 0.05 | 0.780 | F 100% |
| 57 | 10.92 to 11.04 | 0.33 | 0.03 | 0.778 | F 100% |
| 58 | 10.97 to 11.05 | 0.33 | 0.02 | 0.777 | F 100% |
| 59 | 11.01 to 11.14 | 0.38 | 0.02 | 0.774 | F 100% |
| 60 | 11.13 to 11.20 | 0.39 | 0.01 | 0.772 | F 100% |
| 61 | 15.50 to 15.59 | 0.12 | 0.01 | 0.612 | F 93% |
| 62 | 15.54 to 15.60 | 0.12 | 0.01 | 0.611 | F 92% |
| 63 | 15.58 to 15.64 | 0.12 | 0.01 | 0.609 | F 92% |
| 64 | 15.61 to 15.67 | 0.11 | 0.02 | 0.608 | F 92% |
| 65 | 15.64 to 15.70 | 0.11 | 0.01 | 0.607 | F 92% |
| 66 | 15.65 to 15.73 | 0.10 | 0.03 | 0.606 | F 92% |
| 67 | 15.71 to 15.77 | 0.07 | 0.02 | 0.605 | F 92% |
| 68 | 15.74 to 15.80 | 0.07 | 0.02 | 0.604 | F 92% |
| 69 | 15.78 to 15.82 | 0.11 | 0.01 | 0.602 | F 92% |
| 70 | 15.79 to 15.85 | 0.11 | 0.01 | 0.602 | F 92% |
| 71 | 15.85 to 15.90 | 0.11 | 0.01 | 0.600 | F 92% |
| 72 | 15.87 to 15.92 | 0.11 | 0.02 | 0.599 | F 92% |
| 73 | 15.91 to 15.98 | 0.13 | 0.01 | 0.597 | F 93% |
| 74 | 15.94 to 15.98 | 0.13 | 0.01 | 0.597 | F 93% |
| 75 | 15.99 to 16.06 | 0.18 | 0.01 | 0.594 | F 93% |
| 76 | 16.03 to 16.08 | 0.17 | 0.01 | 0.593 | F 93% |
| 77 | 16.08 to 16.18 | 0.13 | 0.01 | 0.590 | F 92% |
| 78 | 16.10 to 16.19 | 0.15 | 0.01 | 0.589 | F 92% |
| 79 | 23.51 to 23.57 | 0.12 | 0.00 | 0.344 | F 99% |
| 80 | 23.54 to 23.58 | 0.11 | 0.00 | 0.344 | F 99% |
| 81 | 23.55 to 23.61 | 0.12 | 0.00 | 0.343 | F 99% |
| 82 | 23.57 to 23.64 | 0.11 | 0.00 | 0.342 | F 99% |
| 83 | 23.64 to 23.70 | 0.13 | 0.00 | 0.340 | F 99% |
| 84 | 23.67 to 23.78 | 0.12 | 0.01 | 0.339 | F 100% |
| 85 | 30.01 to 30.11 | 0.23 | 0.02 | 0.192 | B 81% |
| 86 | 30.03 to 30.20 | 0.22 | 0.02 | 0.191 | B 81% |
| 87 | 30.09 to 30.58 | 0.22 | 0.02 | 0.186 | B 81% |
| 88 | 30.10 to 30.82 | 0.21 | 0.03 | 0.183 | B 81% |
| 89 | 30.69 to 31.47 | 0.22 | 0.03 | 0.174 | B 81% |
| 90 | 31.22 to 31.82 | 0.02 | 0.05 | 0.164 | B 80% |
| 91 | 31.93 to 32.24 | 0.05 | 0.03 | 0.158 | B 81% |
| 92 | 31.97 to 32.43 | 0.04 | 0.03 | 0.156 | B 81% |
| 93 | 32.13 to 32.54 | 0.07 | 0.04 | 0.154 | B 81% |
| 94 | 32.18 to 32.69 | 0.09 | 0.02 | 0.152 | B 81% |
| 95 | 32.33 to 32.78 | 0.09 | 0.03 | 0.150 | B 81% |
| 96 | 32.38 to 32.95 | 0.09 | 0.03 | 0.148 | B 81% |
| 97 | 32.87 to 33.18 | 0.10 | 0.03 | 0.144 | B 81% |
| 98 | 32.95 to 33.25 | 0.11 | 0.03 | 0.142 | B 81% |
| 99 | 33.16 to 33.49 | 0.13 | 0.04 | 0.140 | B 81% |
| 100 | 33.27 to 34.20 | 0.19 | 0.04 | 0.134 | B 80% |
| 101 | 33.77 to 36.04 | 0.07 | 0.03 | 0.111 | B 79% |
| 102 | 34.80 to 36.54 | 0.07 | 0.03 | 0.109 | B 79% |

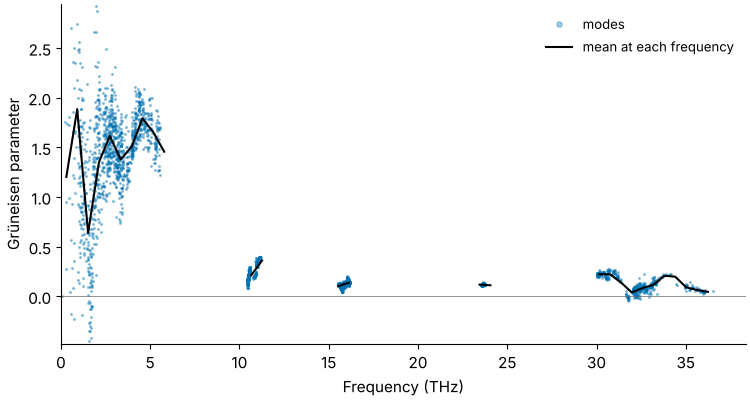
The volume Grüneisen parameters of 2,500 modes of S1 picked at random from the mesh, of which 35 lie outside the plot. A positive one softens as the crystal swells. Modes with a negative one hold 2.0% of the heat capacity at 300 K.

#### Expansion to first order

Warming at a fixed cell builds up a thermal pressure, positive in compression, whose slope with temperature is Σ c·γᵢ/V over the modes, where c is a mode's heat capacity. Letting the cell yield turns that into α = S·Σ c·γ/V. At 300 K, Cv = 2.1200 k per atom and V = 12.992 Å³ per atom, so Cv/V = 2.2529 MPa/K.

| Direction | γ, weighted by heat capacity | Thermal pressure's slope (MPa/K) | α (10⁻⁶/K) |
| --- | --- | --- | --- |
| xx | 1.267 | 2.855 | 91.88 |
| yy | 0.914 | 2.058 | 7.54 |
| zz | 0.798 | 1.797 | 2.42 |
| yz | 0.000 | 0.000 | 0.00 |
| xz | 0.026 | 0.058 | 10.59 |
| xy | 0.000 | 0.000 | 0.00 |

The first three add up to a volume coefficient of 101.8×10⁻⁶/K, and the shears are engineering strains. The tensor's principal values are 2.1, 7.5, 92.2×10⁻⁶/K. Zero-point motion alone swells the static cell by 1.15% in volume. The heat capacity at constant pressure adds T·V·α·C·α, which is 0.0798 k per atom at 300 K.

| T (K) | γ = αBV/Cv | α along a (10⁻⁶/K) | along b | along c | α volume | Volume over the static one (%) | Cp (J/(K mol of atoms)) |
| --- | --- | --- | --- | --- | --- | --- | --- |
| 30 | 1.553 | 59.59 | 6.49 | −15.79 | 30.79 | 1.185 | 3.631 |
| 40 | 1.516 | 65.87 | 6.49 | −9.35 | 43.68 | 1.223 | 5.282 |
| 50 | 1.507 | 70.73 | 6.46 | −3.70 | 54.57 | 1.272 | 6.645 |
| 75 | 1.490 | 78.74 | 6.44 | 5.71 | 72.75 | 1.434 | 8.998 |
| 100 | 1.445 | 83.23 | 6.49 | 10.74 | 82.70 | 1.629 | 10.587 |
| 125 | 1.383 | 85.95 | 6.57 | 13.67 | 88.64 | 1.844 | 11.897 |
| 150 | 1.319 | 87.73 | 6.69 | 15.53 | 92.52 | 2.071 | 13.069 |
| 200 | 1.205 | 89.88 | 6.97 | 17.71 | 97.24 | 2.546 | 15.111 |
| 250 | 1.118 | 91.10 | 7.27 | 18.91 | 100.00 | 3.040 | 16.832 |
| 300 | 1.053 | 91.87 | 7.54 | 19.66 | 101.84 | 3.545 | 18.291 |
| 350 | 1.003 | 92.41 | 7.79 | 20.17 | 103.15 | 4.057 | 19.527 |

Under 30 K the mesh is too coarse for the few modes that count. By 400 K the strain from warming has passed 1.7% in the mean or 3% in one direction, and a theory of first order gives no value.

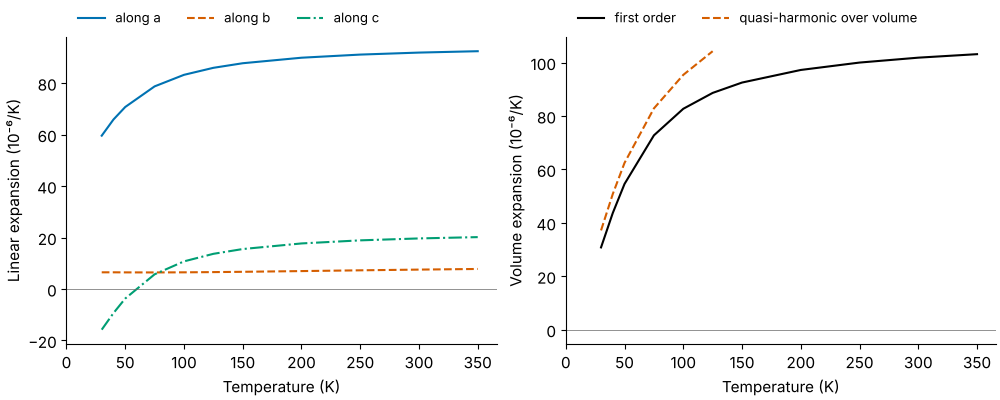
The coefficients of thermal expansion of S1, along the conventional cell's axes to first order (left) and of its volume (right). The first-order curves end before the strain from warming passes 1.7% in the mean or 3% in one direction. The quasi-harmonic curve ends where its least free energy leaves the volumes in the fit, or at 1,000 K.

#### The quasi-harmonic approximation over volume

At each of these volumes the cell's shape and the atoms were relaxed in the static potential, and the phonons were calculated again. Energies are in meV per atom, the static one being measured from the static minimum.

| Change (%) | Volume (Å³/atom) | Static energy | Static pressure (GPa) | Lowest mode (THz) | Mean (THz) | Phonons' free energy at 0 K | 300 K | 600 K | 900 K | In the fit |
| --- | --- | --- | --- | --- | --- | --- | --- | --- | --- | --- |
| −3.5 | 12.538 | 1.29 | 0.953 | 0.02 | 12.648 | 78.46 | 36.34 | −64.51 | −200.31 | yes |
| −2.0 | 12.732 | 0.40 | 0.511 | 0.06i | 12.588 | 78.09 | 35.32 | −66.41 | −203.12 | yes |
| −1.0 | 12.862 | 0.10 | 0.244 | 0.10i | 12.551 | 77.86 | 34.64 | −67.67 | −204.97 | yes |
| 0.0 | 12.992 | 0.00 | 0.000 | 0.08i | 12.515 | 77.64 | 33.98 | −68.91 | −206.80 | yes |
| 1.0 | 13.122 | 0.09 | −0.222 | 0.16i | 12.480 | 77.42 | 33.31 | −70.19 | −208.69 | yes |
| 2.0 | 13.252 | 0.35 | −0.422 | 0.20i | 12.448 | 77.22 | 32.64 | −71.45 | −210.55 | yes |
| 3.5 | 13.447 | 1.03 | −0.679 | 0.31i | 12.401 | 76.93 | 31.81 | −72.93 | −212.68 | no |
| 5.0 | 13.642 | 1.98 | −0.892 | 0.37i | 12.357 | 76.66 | 31.46 | −73.31 | −213.02 | no |
| 7.0 | 13.902 | 3.69 | −1.205 | 0.16i | 12.299 | 76.30 | 29.76 | −76.89 | −218.62 | no |
| 9.5 | 14.227 | 6.49 | −1.553 | 0.08 | 12.227 | 75.85 | 28.53 | −79.21 | −222.06 | no |

Modes that are imaginary or under 0.1 THz are left out of the sums, and take their entropy with them. So the fit uses the longest run of volumes round the static one in which a real lowest mode keeps a third of its frequency, the share that is left out changes by under 0.05%, the cell relaxed, and the results lie on smooth curves.

The static energy is fitted by a third-order Birch–Murnaghan curve, which gives the calculated pressures within 0.01 GPa, and the phonons' free energy by a parabola, which misses it at 300 K by at most 0.007 meV per atom. Their sum F is least at the equilibrium volume. There B = V·∂²F/∂V², α = (∂s/∂V)/B with s the entropy, and Cp = Cv + T·V·B·α².

| T (K) | Volume (Å³/atom) | B (GPa) | α volume (10⁻⁶/K) | The same to first order | Cp (J/(K mol of atoms)) |
| --- | --- | --- | --- | --- | --- |
| 0 | 13.1426 | 22.4 | 0.0 | 0.0 | 0.000 |
| 50 | 13.1625 | 21.8 | 62.5 | 54.6 | 6.743 |
| 75 | 13.1868 | 21.3 | 82.8 | 72.7 | 9.087 |
| 100 | 13.2163 | 20.9 | 95.4 | 82.7 | 10.667 |
| 125 | 13.2493 | 20.3 | 104.3 | 88.6 | 11.975 |

By 150 K the least free energy has left the volumes in the fit, and no value is given.

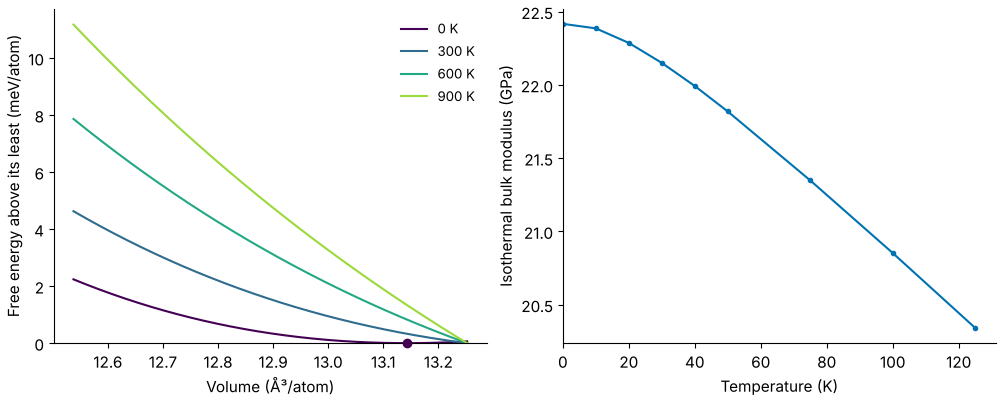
The fitted quasi-harmonic free energy of S1 against volume, each curve measured from its own lowest value, with a dot on each minimum that lies inside the range (left). The bulk modulus is the curvature at the minimum (right).

#### Error bars

The first-order calculation was repeated with a supercell of 1564 atoms, a mesh of 6×6×6 and strains of ±1.0%. Its lowest mode is 0.11i THz. At 300 K the two runs give the following.

| Run | α along a (10⁻⁶/K) | along b | along c | α volume | γ = αBV/Cv | Static B (GPa) | Cp (J/(K mol of atoms)) | Entropy (J/(K mol of atoms)) |
| --- | --- | --- | --- | --- | --- | --- | --- | --- |
| Main | 91.87 | 7.54 | 19.66 | 101.84 | 1.05 | 23.29 | 18.29 | 25.64 |
| Repeated | 88.79 | 8.78 | 8.52 | 100.84 | 1.04 | 23.27 | 18.28 | 25.65 |

The route over volume ends at 125 K, so the two theories' difference there is carried to 300 K in proportion to the temperature.

The potential was tested against r²SCAN+rVV10 in a cell of 34 atoms of S1, at rest and with every atom moved at random by about 0.06 Å along each axis, one way and then the opposite way. The part of the forces that changes sign is harmonic, and the part that keeps its sign is anharmonic.

| Part | DFT's rms force (eV/Å) | The potential's over DFT's, by least squares | Rms miss |
| --- | --- | --- | --- |
| Harmonic | 1.3028 | 1.04 | 5% |
| Anharmonic | 0.3535 | 1.04 | 5% |

Scaling each set of constants to match DFT gives a further row. The expansion goes as the cubic constants over the square of the harmonic ones, γ as their plain ratio, B as the harmonic ones, and the entropy as −1.5R times their logarithm.

| Value | Source | Arithmetic | Change |
| --- | --- | --- | --- |
| Volume expansion, first order (10⁻⁶/K) | supercell, mesh and strain | 100.84 − 101.84 | −1.00 |
| Volume expansion, first order (10⁻⁶/K) | the two theories | (104.26 − 88.64) × 300/125 | 37.49 |
| Volume expansion, first order (10⁻⁶/K) | the potential against DFT | 101.84 × (1.04²/1.04 − 1) | 4.07 |
| Grüneisen parameter, αBV/Cv | supercell, mesh and strain | 1.04 − 1.05 | −0.01 |
| Grüneisen parameter, αBV/Cv | the two theories | 37.49 × 0.0103, which is BV/Cv in 10⁶ K | 0.39 |
| Grüneisen parameter, αBV/Cv | the potential against DFT | 1.05 × (1.04/1.04 − 1) | 0.00 |
| Cp (J/(K mol of atoms)) | supercell, mesh and strain | 18.28 − 18.29 | −0.01 |
| Cp (J/(K mol of atoms)) | the expansion's bar | 2 × 37.72/101.84 × 0.66, which is Cp − Cv | 0.49 |
| Vibrational entropy (J/(K mol of atoms)) | supercell, mesh and strain | 25.65 − 25.64 | 0.01 |
| Vibrational entropy (J/(K mol of atoms)) | the potential against DFT | 1.5R × ln 1.04 | 0.49 |
| Static bulk modulus (GPa) | supercell, mesh and strain | 23.27 − 23.29 | −0.02 |
| Static bulk modulus (GPa) | the potential against DFT | 23.29 × (1/1.04 − 1) | −0.90 |

A value's bar is the root of the sum of the squares of its changes, and at least one in the last place that is printed.

### The polymorph's values

| At 300 K | Value | Error bar | The bar covers |
| --- | --- | --- | --- |
| Volume expansion, first order (10⁻⁶/K) | 101.8 | ±37.7 | supercell, mesh and strain; the two theories; the potential against DFT |
| Grüneisen parameter, αBV/Cv | 1.05 | ±0.39 | supercell, mesh and strain; the two theories; the potential against DFT |
| Cp (J/(K mol of atoms)) | 18.29 | ±0.49 | supercell, mesh and strain; the expansion's bar |
| Vibrational entropy (J/(K mol of atoms)) | 25.64 | ±0.49 | supercell, mesh and strain; the potential against DFT |
| Static bulk modulus (GPa) | 23.3 | ±0.9 | supercell, mesh and strain; the potential against DFT |
| Cp (J/(g K)) | 0.540 | ±0.014 | supercell, mesh and strain; the expansion's bar |
| Debye temperature of the hot limit, from the mean square frequency (K) | 1037 | not calculated | nothing |

The linear expansion of S1 at 300 K, to first order and in 10⁻⁶/K, is:

| Run | Along a | Along b | Along c | Least principal value | Middle | Greatest |
| --- | --- | --- | --- | --- | --- | --- |
| Main | 91.9 | 7.5 | 19.7 | 2.1 | 7.5 | 92.2 |
| Repeated with other settings | 88.8 | 8.8 | 8.5 | −0.4 | 8.8 | 92.5 |

As a test, six supercells were drawn from the harmonic phonons' own distribution of displacements, with zero-point motion. This is the rms force that the harmonic constants miss in them, as a share of the whole, at the first of 100, 300 and 600 K where it passes 40%. The test's supercell is smaller than the phonons', and has harmonic constants of its own. A large share need not shift an element's mean frequency much.

| T (K) | All atoms of S1 | B | F | Ag | Pb |
| --- | --- | --- | --- | --- | --- |
| 300 | 48% | 31% | 56% | 59% | 37% |

No bar covers anharmonicity beyond the quasi-harmonic level or the functional's error. The test against DFT enters only as overall ratios of the forces in a fixed cell, and strains nothing, so the potential's error can be far over these bars, most of all in the bulk modulus. With the force constants interpolated between the supercell's own wave vectors, S1 has imaginary modes down to 0.23i THz, which are left out of any sum that meets them. At q = (−1/4, 0, 1/8) in the conventional cell's reciprocal axes, interpolation gives 0.23i THz, and a supercell that holds that wave vector gives 0.23 THz. So that mode is an artefact of the interpolation. In S1 48% of the rms force at 300 K isn't harmonic, so its values at that temperature and above are rough. No separate long-range electric term is added to the phonons, so the splitting of longitudinal from transverse optical modes is missing at Γ and rough near it. Values above room temperature assume that the phase survives.

## Optical properties of AgB3PbF12 in polymorph S1

It is one ordered structure, in space group P21.

#### Set-up

The cell has 34 atoms, and these vectors in Å, which fix the axes x, y and z and all fractional coordinates: a₁ = (0.0000, -6.1414, 0.0000); a₂ = (-8.8838, 0.0000, -0.0087); a₃ = (4.4199, 0.0000, -7.8385). The ground state is that of r²SCAN+rVV10 in VASP, at 600 eV on a 4×3×3 mesh, with 256 valence electrons.

```
       N       E                     dE             d eps       ncg     rms          rms(c)
DAV:   1    -0.355965343277E+03   -0.35597E+03   -0.65428E+00  6960   0.185E+01    0.187E+00
DAV:   2    -0.355935295123E+03    0.30048E-01   -0.41037E-01  7845   0.439E+00    0.109E+00
DAV:   3    -0.355931589323E+03    0.37058E-02   -0.12837E-01  7995   0.212E+00    0.496E-01
DAV:   4    -0.355929415390E+03    0.21739E-02   -0.12100E-02  8010   0.811E-01    0.267E-01
DAV:   5    -0.355929229674E+03    0.18572E-03   -0.34354E-03  7935   0.412E-01    0.520E-02
DAV:   6    -0.355929227242E+03    0.24315E-05   -0.32562E-04  8640   0.132E-01    0.372E-02
DAV:   7    -0.355929226519E+03    0.72283E-06   -0.20471E-04  8655   0.108E-01    0.202E-02
DAV:   8    -0.355929229590E+03   -0.30710E-05   -0.51849E-05  6360   0.650E-02
   1 F= -.35592923E+03 E0= -.35592923E+03  d E =-.165144E-14
```

Its density was then held while many empty bands were found on other meshes. ε₂ is the sum of the squared dipoles of all the vertical transitions at each energy, integrated by tetrahedra, and ε₁ follows from it by the Kramers–Kronig relation. This treats electrons and holes as independent, so it has no excitons, no local fields and no transitions that need a phonon. These are the optical run's main settings.

```
ENCUT = 600
NBANDS = 259
ISMEAR = -5
SIGMA = 0.03
METAGGA = R2SCAN
LUSE_VDW = True
BPARAM = 11.95
CPARAM = 0.0093
ICHARG = 11
LOPTICS = True
OMEGAMAX = 120
NEDOS = 12001
CSHIFT = 1e-06
```

#### Convergence

On the 4×3×3 mesh VASP's real part begins with the static tensor:

```
  frequency dependent      REAL DIELECTRIC FUNCTION (independent particle, no local field effects) density-density
     E(ev)        X           Y           Z          XY          YZ          ZX
    0.000000    2.120873    2.138004    2.115838    0.000000    0.000000   -0.000166
```

On the 5×4×4 mesh VASP's real part begins with the static tensor:

```
  frequency dependent      REAL DIELECTRIC FUNCTION (independent particle, no local field effects) density-density
     E(ev)        X           Y           Z          XY          YZ          ZX
    0.000000    2.116709    2.135268    2.112228    0.000000    0.000000   -0.000388
```

| Mesh | Distinct points | Bands | Complete to (eV) | Least direct gap (eV) | ε₁(0) along x | Along y | Along z | Mean |
| --- | --- | --- | --- | --- | --- | --- | --- | --- |
| 4×3×3 | 15 | 264 | 28.26 | 4.395 | 2.121 | 2.138 | 2.116 | 2.125 |
| 5×4×4 | 30 | 260 | 27.7 | 4.394 | 2.117 | 2.135 | 2.112 | 2.121 |

A run is complete up to its top band's lowest level, measured from the valence top. VASP rounds the number of bands up to suit its processors, so two meshes can have unlike numbers. The finer mesh is the one used from here on. As a check, the static limit was also summed directly from the dipoles at the mesh's points, as ε = 1 + (8π e²/V) Σ w r²/ΔE, where r² is the squared dipole as a mean over x, y and z, with e² = 14.400 eV Å, V = 427.90 Å³ and w each point's weight with its spins. That gives 2.119, against 2.121 from VASP. Up to 25 eV, where both runs are complete, this sum is 2.019 on the coarser mesh and 2.019 on the finer. The table shows how this sum and the oscillator strengths build up with the transitions' energy.

| Up to (eV) | ε₁(0) so far | Electrons' worth of strength |
| --- | --- | --- |
| 5 | 1.001 | 0.01 |
| 6 | 1.007 | 0.06 |
| 7 | 1.026 | 0.31 |
| 8 | 1.106 | 1.82 |
| 9 | 1.272 | 5.45 |
| 10 | 1.375 | 8.32 |
| 11 | 1.432 | 10.24 |
| 12 | 1.475 | 12.00 |
| 14 | 1.558 | 16.37 |
| 16 | 1.641 | 22.19 |
| 18 | 1.742 | 31.26 |
| 20 | 1.840 | 42.27 |
| 22 | 1.932 | 54.95 |
| 24 | 1.999 | 65.71 |
| 26 | 2.035 | 72.65 |
| 28 | 2.060 | 78.46 |
| 30 | 2.080 | 83.46 |
| all | 2.119 | 100.61 |

A complete set of bands would give about the cell's 256 electrons, so 155 are missing, all in transitions above 27.7 eV. One electron's strength at the energy ΔE adds (4π e² ħ²/mV)/ΔE² = 3.22 eV²/ΔE² to the static permittivity. So the permittivity here is too low, by at most 155 × 3.22/27.7² = 0.65, and by less as far as those transitions lie higher.

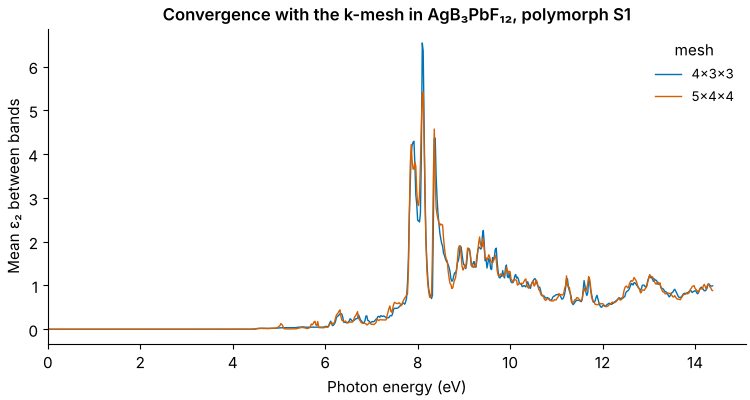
The mean ε₂ of transitions between bands on each k-mesh, as calculated, with no shift and no further smoothing.

#### The gap

The band edges were sought on the finer mesh and in a further run at the held density, at Γ and at the band edges' own points. These are VASP's levels in eV round the gap, where the edges and the least direct gap lie.

```
 k-point     1 :       0.0000    0.5000    0.5000
  band No.  band energies     occupation
    127      -0.4165      2.00000
    128      -0.3126      2.00000
    129       4.0820      0.00000
    130       5.7196      0.00000
```

So r²SCAN+rVV10 has the valence top at (0, 0.5, 0.5) and the conduction bottom at (0, 0.5, 0.5), and its gap is 4.0820 − (-0.3126) = 4.395 eV. The least direct gap is 4.395 eV, at (0, 0.5, 0.5).

A semilocal functional tends to make gaps too narrow, so the levels were calculated again in the hybrid HSE06. A gap needs fewer k-points than a spectrum does. It was run at 500 eV on a 2×2×2 mesh, with the band edges' own points added at no weight where the mesh lacks them. r²SCAN was run first with the same settings and no rVV10, to give the starting orbitals and a gap to compare with.

```
 k-point     7 :       0.0000    0.5000    0.5000
  band No.  band energies     occupation
    127      -0.4153      2.00000
    128      -0.3124      2.00000
    129       4.1404      0.00000
    130       5.7736      0.00000
```

Its gap is 4.1404 − (-0.3124) = 4.453 eV, and its least direct gap among these few points 4.453 eV. The hybrid then took these settings and cycles.

```
ENCUT = 500
NBANDS = 140
GGA = PE
LHFCALC = True
HFSCREEN = 0.20787
PRECFOCK = Fast
```

```
       N       E                     dE             d eps       ncg     rms          rms(c)
DAV:   1    -0.223383910255E+03   -0.22338E+03   -0.68848E+00  3260   0.199E+01    0.217E+00
DAV:   2    -0.223351736025E+03    0.32174E-01   -0.27632E-01  3920   0.348E+00    0.162E+00
DAV:   3    -0.223303121737E+03    0.48614E-01   -0.63192E-02  3500   0.211E+00    0.106E+00
DAV:   4    -0.223284703816E+03    0.18418E-01   -0.27242E-02  3340   0.127E+00    0.675E-01
DAV:   5    -0.223278050445E+03    0.66534E-02   -0.97905E-03  3280   0.731E-01    0.438E-01
DAV:   6    -0.223275486083E+03    0.25644E-02   -0.32499E-03  2360   0.432E-01    0.294E-01
DAV:   7    -0.223274446510E+03    0.10396E-02   -0.14104E-03  1680   0.279E-01    0.201E-01
DAV:   8    -0.223274031559E+03    0.41495E-03   -0.85774E-04  2000   0.209E-01    0.140E-01
DAV:   9    -0.223273860095E+03    0.17146E-03   -0.41068E-04  1260   0.169E-01
   1 F= -.22327386E+03 E0= -.22327386E+03  d E =-.462066E-52
```

These are its levels at every point that was run.

```
 k-point     1 :       0.0000    0.0000    0.0000
  band No.  band energies     occupation
    127      -1.5773      2.00000
    128      -1.5021      2.00000
    129       4.6275      0.00000
    130       6.0867      0.00000
 k-point     2 :       0.5000    0.0000    0.0000
  band No.  band energies     occupation
    127      -1.5344      2.00000
    128      -1.5344      2.00000
    129       5.4149      0.00000
    130       5.4149      0.00000
 k-point     3 :       0.0000    0.5000    0.0000
  band No.  band energies     occupation
    127      -1.5801      2.00000
    128      -1.5043      2.00000
    129       4.6141      0.00000
    130       5.9752      0.00000
 k-point     4 :       0.5000    0.5000    0.0000
  band No.  band energies     occupation
    127      -1.5341      2.00000
    128      -1.5341      2.00000
    129       5.5568      0.00000
    130       5.5568      0.00000
 k-point     5 :       0.0000    0.0000    0.5000
  band No.  band energies     occupation
    127      -1.5803      2.00000
    128      -1.5056      2.00000
    129       4.6157      0.00000
    130       5.9549      0.00000
 k-point     6 :       0.5000    0.0000    0.5000
  band No.  band energies     occupation
    127      -1.5347      2.00000
    128      -1.5347      2.00000
    129       5.5449      0.00000
    130       5.5450      0.00000
 k-point     7 :       0.0000    0.5000    0.5000
  band No.  band energies     occupation
    127      -1.5822      2.00000
    128      -1.5000      2.00000
    129       4.6065      0.00000
    130       6.0585      0.00000
 k-point     8 :       0.5000    0.5000    0.5000
  band No.  band energies     occupation
    127      -1.5357      2.00000
    128      -1.5357      2.00000
    129       5.5448      0.00000
    130       5.5448      0.00000
 k-point     9 :       0.0000   -0.3333    0.3333
  band No.  band energies     occupation
    127      -1.5810      2.00000
    128      -1.5006      2.00000
    129       4.6112      0.00000
    130       6.0532      0.00000
```

The valence top lies at (0, 0.5, 0.5) and the conduction bottom at (0, 0.5, 0.5), so the gap is 4.6065 − (-1.5000) = 6.106 eV. Among these points the least direct gap is 6.106 eV, at (0, 0.5, 0.5). At the same settings the hybrid thus changes the gap by +1.654 eV. Those settings, with no rVV10, a lower cutoff and fewer points, take the gap from r²SCAN+rVV10's 4.395 to 4.453 eV, which no error bar here covers. Against the gap of the spectrum's own bands, HSE06's lies 6.1065 − 4.3946 = 1.7119 eV higher. Moving all their empty levels up by that puts their least direct gap at 4.395 + 1.712 = 6.11 eV.

For an error bar both were run again on a 2×1×1 mesh. First r²SCAN, then HSE06:

```
 k-point     3 :       0.0000   -0.3333    0.3333
  band No.  band energies     occupation
    127      -0.4139      2.00000
    128      -0.3124      2.00000
    129       4.1413      0.00000
    130       5.7587      0.00000
```

```
 k-point     3 :       0.0000   -0.3333    0.3333
  band No.  band energies     occupation
    127      -1.5817      2.00000
    128      -1.5016      2.00000
    129       4.6103      0.00000
    130       6.0488      0.00000
```

Here the gaps are 4.1413 − (-0.3124) = 4.454 eV and 4.6103 − (-1.5016) = 6.112 eV, so the hybrid's change is +1.658 eV. HSE06's gaps on the two meshes differ by |6.1065 − 6.1119| = 0.0054 eV.

Heavy atoms' orbitals make up part of the band edges, so r²SCAN was also run with spinors and spin–orbit coupling, self-consistently on a 2×2×2 mesh with the band edges' own points added. Without the coupling it gave edges that are already printed above. These are the edges with it, where each level holds one electron.

```
 k-point     1 :       0.0000    0.0000    0.0000
  band No.  band energies     occupation
    253      -0.2578      1.00000
    254      -0.2578      1.00000
    255      -0.2300      1.00000
    256      -0.2300      1.00000
    257       4.1390      0.00000
    258       4.1390      0.00000
    259       4.6100      0.00000
    260       4.6100      0.00000
 k-point     7 :       0.0000    0.5000    0.5000
  band No.  band energies     occupation
    253      -0.2582      1.00000
    254      -0.2582      1.00000
    255      -0.2306      1.00000
    256      -0.2306      1.00000
    257       4.0817      0.00000
    258       4.0817      0.00000
    259       4.5956      0.00000
    260       4.5956      0.00000
```

The gap goes from 4.1404 − (-0.3124) = 4.453 eV to 4.0817 − (-0.2300) = 4.312 eV, a change of -0.141 eV. Added to HSE06's gap, that gives 5.97 eV. The spectrum below leaves the coupling out.

#### Which transitions are allowed

A transition's oscillator strength along an axis is f = ΔE |r|² / (ħ²/2m), with r the dipole between its two states, read from VASP's file WAVEDER. It is added up over degenerate levels, for one spin. ħ²/2m is 3.810 eV Å². Here and below, physical constants are CODATA's. V1 is the highest filled band and C1 the lowest empty one. Here a transition counts as allowed if f reaches 0.05 along some axis, as forbidden if it stays under 0.001, and as weak in between. These are the lowest at the points of the further run, among those from at most the 11 highest filled bands to at most the 7 lowest empty ones, with r²SCAN+rVV10's own energies.

At (0, 0.5, 0.5):

| ΔE (eV) | From | To | r² along x, y, z (Å²) | f along x | f along y | f along z | Kind |
| --- | --- | --- | --- | --- | --- | --- | --- |
| 4.395 | V1 (Ag d 87% and F p 12%) | C1 (Ag s 45%, F p 29% and F s 15%) | 0.0000, 0.0000, 0.0000 | 0.0001 | 0.0000 | 0.0001 | forbidden |
| 4.498 | V2 (Ag d 88% and F p 11%) | C1 (Ag s 45%, F p 29% and F s 15%) | 0.0000, 0.0019, 0.0000 | 0.0000 | 0.0022 | 0.0000 | weak |
| 4.508 | V3 (Ag d 87% and F p 11%) | C1 (Ag s 45%, F p 29% and F s 15%) | 0.0000, 0.0001, 0.0000 | 0.0000 | 0.0001 | 0.0000 | forbidden |
| 4.517 | V4 (Ag d 91%) | C1 (Ag s 45%, F p 29% and F s 15%) | 0.0001, 0.0000, 0.0000 | 0.0001 | 0.0000 | 0.0000 | forbidden |
| 4.644 | V5 (Ag d 93%) | C1 (Ag s 45%, F p 29% and F s 15%) | 0.0005, 0.0000, 0.0003 | 0.0006 | 0.0000 | 0.0004 | forbidden |
| 4.905 | V6 (Ag d 97%) | C1 (Ag s 45%, F p 29% and F s 15%) | 0.0000, 0.0000, 0.0002 | 0.0000 | 0.0000 | 0.0002 | forbidden |
| 4.923 | V7 (Ag d 92%) | C1 (Ag s 45%, F p 29% and F s 15%) | 0.0000, 0.0001, 0.0000 | 0.0000 | 0.0001 | 0.0000 | forbidden |
| 4.966 | V8 (Ag d 93%) | C1 (Ag s 45%, F p 29% and F s 15%) | 0.0000, 0.0013, 0.0000 | 0.0000 | 0.0017 | 0.0000 | weak |
| 4.989 | V9 (Ag d 98%) | C1 (Ag s 45%, F p 29% and F s 15%) | 0.0003, 0.0000, 0.0000 | 0.0004 | 0.0000 | 0.0000 | forbidden |
| 5.389 | V10 (Ag d 90%) | C1 (Ag s 45%, F p 29% and F s 15%) | 0.0000, 0.0004, 0.0000 | 0.0000 | 0.0006 | 0.0000 | forbidden |
| 6.032 | V1 (Ag d 87% and F p 12%) | C2 (Pb p 70% and F p 13%) | 0.0000, 0.0060, 0.0000 | 0.0000 | 0.0095 | 0.0000 | weak |
| 6.076 | V1 (Ag d 87% and F p 12%) | C3 (Pb p 73% and F p 13%) | 0.0000, 0.0063, 0.0000 | 0.0000 | 0.0100 | 0.0000 | weak |

At (0, -0.333, 0.333):

| ΔE (eV) | From | To | r² along x, y, z (Å²) | f along x | f along y | f along z | Kind |
| --- | --- | --- | --- | --- | --- | --- | --- |
| 4.396 | V1 (Ag d 87% and F p 12%) | C1 (Ag s 46%, F p 28% and F s 15%) | 0.0000, 0.0000, 0.0000 | 0.0000 | 0.0000 | 0.0000 | forbidden |
| 4.498 | V2 (Ag d 88% and F p 11%) | C1 (Ag s 46%, F p 28% and F s 15%) | 0.0001, 0.0019, 0.0000 | 0.0002 | 0.0022 | 0.0000 | weak |
| 4.508 | V3 (Ag d 87% and F p 11%) | C1 (Ag s 46%, F p 28% and F s 15%) | 0.0000, 0.0001, 0.0000 | 0.0000 | 0.0001 | 0.0001 | forbidden |
| 4.517 | V4 (Ag d 90%) | C1 (Ag s 46%, F p 28% and F s 15%) | 0.0001, 0.0000, 0.0000 | 0.0001 | 0.0000 | 0.0000 | forbidden |
| 4.645 | V5 (Ag d 93%) | C1 (Ag s 46%, F p 28% and F s 15%) | 0.0002, 0.0000, 0.0003 | 0.0003 | 0.0000 | 0.0004 | forbidden |
| 4.904 | V6 (Ag d 97%) | C1 (Ag s 46%, F p 28% and F s 15%) | 0.0000, 0.0001, 0.0003 | 0.0000 | 0.0001 | 0.0004 | forbidden |
| 4.924 | V7 (Ag d 92%) | C1 (Ag s 46%, F p 28% and F s 15%) | 0.0000, 0.0002, 0.0001 | 0.0000 | 0.0003 | 0.0001 | forbidden |
| 4.966 | V8 (Ag d 93%) | C1 (Ag s 46%, F p 28% and F s 15%) | 0.0002, 0.0012, 0.0000 | 0.0002 | 0.0016 | 0.0001 | weak |
| 4.989 | V9 (Ag d 98%) | C1 (Ag s 46%, F p 28% and F s 15%) | 0.0005, 0.0000, 0.0000 | 0.0007 | 0.0000 | 0.0000 | forbidden |
| 5.386 | V10 (Ag d 89%) | C1 (Ag s 46%, F p 28% and F s 15%) | 0.0008, 0.0003, 0.0001 | 0.0011 | 0.0005 | 0.0002 | weak |
| 6.022 | V1 (Ag d 87% and F p 12%) | C2 (Pb p 70% and F p 14%) | 0.0005, 0.0003, 0.0001 | 0.0008 | 0.0005 | 0.0001 | forbidden |
| 6.069 | V1 (Ag d 87% and F p 12%) | C3 (Pb p 70% and F p 14%) | 0.0002, 0.0105, 0.0000 | 0.0003 | 0.0168 | 0.0000 | weak |

At Γ:

| ΔE (eV) | From | To | r² along x, y, z (Å²) | f along x | f along y | f along z | Kind |
| --- | --- | --- | --- | --- | --- | --- | --- |
| 4.400 | V1 (Ag d 87% and F p 12%) | C1 (Ag s 49%, F p 28% and F s 15%) | 0.0003, 0.0000, 0.0000 | 0.0003 | 0.0000 | 0.0000 | forbidden |
| 4.498 | V2 (Ag d 87% and F p 11%) | C1 (Ag s 49%, F p 28% and F s 15%) | 0.0000, 0.0019, 0.0000 | 0.0000 | 0.0022 | 0.0000 | weak |
| 4.510 | V3 (Ag d 87% and F p 11%) | C1 (Ag s 49%, F p 28% and F s 15%) | 0.0000, 0.0002, 0.0000 | 0.0000 | 0.0002 | 0.0000 | forbidden |
| 4.519 | V4 (Ag d 90%) | C1 (Ag s 49%, F p 28% and F s 15%) | 0.0001, 0.0000, 0.0001 | 0.0001 | 0.0000 | 0.0001 | forbidden |
| 4.650 | V5 (Ag d 93%) | C1 (Ag s 49%, F p 28% and F s 15%) | 0.0000, 0.0000, 0.0003 | 0.0000 | 0.0000 | 0.0003 | forbidden |
| 4.905 | V6 (Ag d 97%) | C1 (Ag s 49%, F p 28% and F s 15%) | 0.0001, 0.0000, 0.0010 | 0.0001 | 0.0000 | 0.0013 | weak |
| 4.928 | V7 (Ag d 92%) | C1 (Ag s 49%, F p 28% and F s 15%) | 0.0000, 0.0007, 0.0000 | 0.0000 | 0.0009 | 0.0000 | forbidden |
| 4.970 | V8 (Ag d 93%) | C1 (Ag s 49%, F p 28% and F s 15%) | 0.0000, 0.0010, 0.0000 | 0.0000 | 0.0013 | 0.0000 | weak |
| 4.993 | V9 (Ag d 98%) | C1 (Ag s 49%, F p 28% and F s 15%) | 0.0012, 0.0000, 0.0000 | 0.0015 | 0.0000 | 0.0000 | weak |
| 5.383 | V10 (Ag d 88% and F p 11%) | C1 (Ag s 49%, F p 28% and F s 15%) | 0.0000, 0.0002, 0.0000 | 0.0000 | 0.0003 | 0.0000 | forbidden |
| 6.070 | V1 (Ag d 87% and F p 12%) | C2 (Pb p 73% and F p 16%) | 0.0004, 0.0000, 0.0000 | 0.0006 | 0.0000 | 0.0001 | forbidden |
| 6.110 | V1 (Ag d 87% and F p 12%) | C3 (Pb p 72% and F p 15%) | 0.0000, 0.0013, 0.0000 | 0.0000 | 0.0021 | 0.0000 | weak |

The lowest transition, at (0, 0.5, 0.5), goes from Ag d 87% and F p 12% to Ag s 45%, F p 29% and F s 15%. It is forbidden. The lowest allowed one at the points listed lies 1.832 eV higher, at (0, 0.5, 0.5).

#### The spectrum

These are rows of VASP's imaginary part, every 0.1 eV and then every 0.5, on the 5×4×4 mesh, from just under the gap, before any shift.

```
  frequency dependent IMAGINARY DIELECTRIC FUNCTION (independent particle, no local field effects) density-density
     E(ev)      X         Y         Z        XY        YZ        ZX
    4.100000    0.000000    0.000000    0.000000    0.000000    0.000000    0.000000
    4.200000    0.000000    0.000000    0.000000    0.000000    0.000000    0.000000
    4.300000    0.000000    0.000000    0.000000    0.000000    0.000000    0.000000
    4.400000    0.000229    0.000040    0.001871    0.000000    0.000000   -0.000493
    4.500000    0.004525    0.005496    0.013791    0.000000    0.000000   -0.002162
    4.600000    0.022030    0.026512    0.014832    0.000000    0.000000   -0.000313
    4.700000    0.019084    0.016919    0.017338    0.000000    0.000000   -0.000512
    4.800000    0.021806    0.019155    0.019524    0.000000    0.000000   -0.000200
    4.900000    0.024026    0.021350    0.021596    0.000000    0.000000    0.000273
    5.000000    0.067266    0.060362    0.071112    0.000000    0.000000   -0.004859
    5.100000    0.010401    0.077718    0.006587    0.000000    0.000000    0.000375
    5.200000    0.006215    0.013035    0.004020    0.000000    0.000000   -0.000273
    5.300000    0.006692    0.014460    0.004273    0.000000    0.000000   -0.000322
    5.400000    0.011426    0.039894    0.007679    0.000000    0.000000   -0.000682
    5.500000    0.010249    0.089285    0.011120    0.000000    0.000000   -0.003288
    5.600000    0.007357    0.043064    0.000546    0.000000    0.000000    0.001093
    5.700000    0.262371    0.101145    0.085451    0.000000    0.000000    0.025484
    5.800000    0.051591    0.159773    0.043989    0.000000    0.000000   -0.001257
    5.900000    0.043819    0.024834    0.038799    0.000000    0.000000   -0.001326
    6.000000    0.038339    0.067344    0.034918    0.000000    0.000000   -0.001357
    6.100000    0.082546    0.171248    0.103103    0.000000    0.000000   -0.001361
    6.200000    0.110822    0.252514    0.118789    0.000000    0.000000    0.003525
    6.300000    0.468101    0.343190    0.432363    0.000000    0.000000   -0.013866
    6.400000    0.124447    0.280622    0.094969    0.000000    0.000000    0.000773
    6.500000    0.147639    0.199160    0.086581    0.000000    0.000000   -0.007422
    6.600000    0.164447    0.251981    0.089246    0.000000    0.000000   -0.004309
    6.700000    0.373223    0.674918    0.381578    0.000000    0.000000   -0.042967
    6.800000    0.147756    0.151235    0.129539    0.000000    0.000000    0.003106
    6.900000    0.085018    0.137689    0.061388    0.000000    0.000000    0.002590
    7.000000    0.121028    0.139126    0.069398    0.000000    0.000000    0.003907
    7.100000    0.167434    0.151967    0.109209    0.000000    0.000000   -0.004040
    7.200000    0.227957    0.253504    0.189397    0.000000    0.000000   -0.011135
    7.300000    0.205262    0.236528    0.189890    0.000000    0.000000   -0.009377
    7.400000    0.530024    0.750797    0.335789    0.000000    0.000000   -0.110062
    7.500000    0.807465    0.340382    0.656642    0.000000    0.000000   -0.068844
    7.600000    0.822784    0.311485    0.703015    0.000000    0.000000   -0.143481
    7.700000    0.685744    0.788687    0.522863    0.000000    0.000000   -0.149782
    7.800000    1.436928    1.200717    1.177297    0.000000    0.000000   -0.570433
    7.900000    5.144218    2.447335    3.345127    0.000000    0.000000   -2.247325
    8.000000    3.983391    1.210952    3.333807    0.000000    0.000000   -0.510805
    8.100000    6.622455    1.509116    7.395748    0.000000    0.000000    4.919419
    8.200000    1.240129    0.839462    1.863037    0.000000    0.000000    0.753215
    8.300000    0.765050    0.797196    0.699024    0.000000    0.000000    0.135947
    8.400000    1.144984    4.984228    1.994527    0.000000    0.000000   -0.404843
    8.500000    0.905201    4.796063    1.562830    0.000000    0.000000   -0.438665
    8.600000    0.764213    3.281890    0.985316    0.000000    0.000000   -0.174427
    8.700000    0.678840    1.712775    0.715363    0.000000    0.000000    0.009843
    8.800000    1.129219    1.239583    0.999144    0.000000    0.000000   -0.186356
    8.900000    1.700526    2.054605    1.898162    0.000000    0.000000   -0.102710
    9.000000    1.499114    1.526693    1.138851    0.000000    0.000000   -0.016328
    9.100000    1.431460    2.278823    1.852182    0.000000    0.000000    0.029107
    9.200000    1.243799    1.695377    1.365882    0.000000    0.000000    0.074428
    9.300000    1.743916    1.413470    2.103516    0.000000    0.000000    0.045597
    9.400000    2.290662    1.600701    1.660686    0.000000    0.000000    0.025553
    9.500000    1.639044    1.779151    1.287804    0.000000    0.000000    0.139134
    9.600000    1.500027    1.516089    1.514696    0.000000    0.000000   -0.120122
    9.700000    1.524582    2.048532    1.284290    0.000000    0.000000    0.016803
    9.800000    0.945711    1.579264    1.038697    0.000000    0.000000   -0.023724
    9.900000    1.363323    1.399128    1.356707    0.000000    0.000000   -0.121513
   10.000000    1.030489    1.825690    1.125239    0.000000    0.000000   -0.026175
   10.100000    0.968692    1.340005    1.164925    0.000000    0.000000    0.008726
   10.200000    1.078065    1.117389    0.973597    0.000000    0.000000    0.039930
   10.300000    1.056452    1.106807    1.068571    0.000000    0.000000   -0.033636
   10.400000    1.008301    0.780454    0.994484    0.000000    0.000000   -0.005829
   10.500000    1.177778    1.020367    1.184418    0.000000    0.000000    0.123812
   10.600000    0.827815    1.077496    1.098812    0.000000    0.000000   -0.003812
   10.700000    0.665441    0.806126    0.891868    0.000000    0.000000   -0.029055
   10.800000    0.718782    0.543659    0.812288    0.000000    0.000000    0.115857
   10.900000    0.680664    0.533718    0.724421    0.000000    0.000000   -0.045932
   11.000000    0.668717    0.519574    0.783276    0.000000    0.000000   -0.133054
   11.100000    0.855377    0.641676    0.882090    0.000000    0.000000   -0.147636
   11.200000    1.093015    0.608287    1.172848    0.000000    0.000000   -0.055607
   11.300000    0.907106    0.744839    0.865541    0.000000    0.000000    0.295278
   11.400000    0.849608    0.587684    0.597824    0.000000    0.000000    0.189777
   11.500000    0.798927    0.592236    0.641128    0.000000    0.000000    0.028965
   11.600000    0.671827    1.649555    0.623537    0.000000    0.000000   -0.021911
   11.700000    0.869866    1.712952    1.051014    0.000000    0.000000   -0.037940
   11.800000    0.670823    0.597471    0.571954    0.000000    0.000000    0.003678
   11.900000    0.579832    0.534953    0.546544    0.000000    0.000000   -0.001367
   12.000000    0.610542    0.479504    0.635811    0.000000    0.000000    0.042998
   12.100000    0.652692    0.337034    0.589539    0.000000    0.000000    0.004925
   12.200000    0.757932    0.427101    0.683485    0.000000    0.000000   -0.013486
   12.300000    0.735258    0.489459    0.691052    0.000000    0.000000    0.003459
   12.400000    0.702986    0.600786    0.731136    0.000000    0.000000    0.004284
   12.500000    0.936026    1.007216    1.002725    0.000000    0.000000   -0.034763
   12.600000    1.040249    1.190328    0.994530    0.000000    0.000000   -0.087398
   12.700000    1.105180    1.234863    1.061231    0.000000    0.000000   -0.068665
   12.800000    0.982759    0.996975    0.884656    0.000000    0.000000   -0.010420
   12.900000    0.880054    0.961599    0.785626    0.000000    0.000000    0.018314
   13.000000    1.045550    1.346153    1.086699    0.000000    0.000000    0.050007
   13.100000    1.112625    1.208569    1.066038    0.000000    0.000000   -0.019266
   13.200000    1.084218    1.012366    1.109838    0.000000    0.000000   -0.002722
   13.300000    0.838390    0.933536    0.780464    0.000000    0.000000    0.006497
   13.400000    0.844698    0.880654    0.792861    0.000000    0.000000   -0.014387
   13.500000    0.792491    0.781194    0.747744    0.000000    0.000000   -0.063408
   13.600000    0.780592    0.598321    0.722360    0.000000    0.000000   -0.003288
   13.700000    0.785350    0.571281    0.746319    0.000000    0.000000   -0.054666
   13.800000    0.917311    0.650188    0.840529    0.000000    0.000000   -0.011076
   13.900000    0.985341    0.824630    0.921956    0.000000    0.000000    0.031166
   14.000000    1.051418    0.803092    0.949023    0.000000    0.000000    0.062039
   14.100000    0.979712    0.912396    0.931301    0.000000    0.000000    0.043344
   14.200000    1.064906    1.013662    0.991786    0.000000    0.000000    0.009684
   14.300000    1.034465    0.964099    1.056910    0.000000    0.000000   -0.074367
   14.500000    0.967693    0.755239    0.854019    0.000000    0.000000   -0.002948
   15.000000    0.944634    0.864839    0.928787    0.000000    0.000000    0.009664
   15.500000    0.935031    1.113713    0.927024    0.000000    0.000000   -0.000067
   16.000000    1.060647    1.194170    1.094960    0.000000    0.000000   -0.020427
   16.500000    1.387610    1.339477    1.382807    0.000000    0.000000    0.023935
   17.000000    1.360276    1.287381    1.313136    0.000000    0.000000   -0.035178
   17.500000    1.347530    1.524261    1.425327    0.000000    0.000000   -0.021707
   18.000000    1.555479    1.564619    1.521557    0.000000    0.000000   -0.055802
   18.500000    1.512165    1.429459    1.378450    0.000000    0.000000    0.004512
   19.000000    1.489333    1.414906    1.459542    0.000000    0.000000   -0.019023
   19.500000    1.427888    1.454467    1.427509    0.000000    0.000000    0.010276
   20.000000    1.344552    1.396097    1.339325    0.000000    0.000000   -0.005784
   20.500000    1.416967    1.503498    1.343956    0.000000    0.000000    0.019724
   21.000000    1.326224    1.193947    1.386773    0.000000    0.000000   -0.043810
   21.500000    1.342833    1.276239    1.355797    0.000000    0.000000    0.048744
   22.000000    1.679725    1.291947    1.576556    0.000000    0.000000   -0.024956
   22.500000    1.269436    1.248107    1.218241    0.000000    0.000000   -0.038772
   23.000000    1.082201    1.205562    1.175064    0.000000    0.000000    0.006429
```

Every transition under 30 eV was moved up by the 1.712 eV that brings the gap to HSE06's, with its dipole kept, and ε₁ was found again. That takes the mean static permittivity from 2.12 to 1.99, with principal values from 1.98 to 2.00.

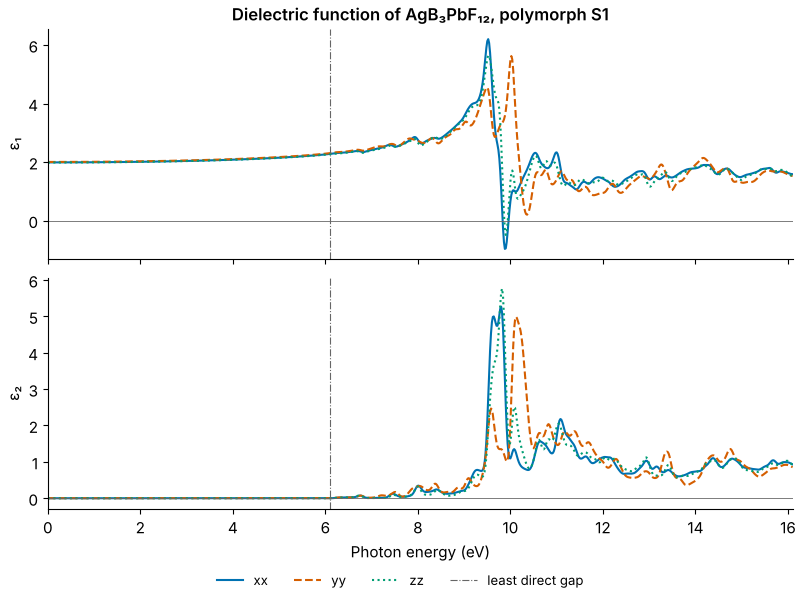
The real (top) and imaginary (bottom) diagonal parts of the dielectric tensor from independent transitions in r²SCAN+rVV10, moved up by 1.71 eV to HSE06's gap, smoothed by 0.05 eV.

The table gives the tensor that results, in the axes above, each value as a mean over 0.02 eV. The complex index is n + ik = √ε, the absorption coefficient is α = 4πk/λ, and the reflectance face on is |(√ε − 1)/(√ε + 1)|². In the table n, k and α are those of the mean of the tensor's diagonal, and R is the mean over its three principal polarisations.

| Energy (eV) | ε₁ xx | ε₁ yy | ε₁ zz | ε₁ xz | ε₂ xx | ε₂ yy | ε₂ zz | ε₂ xz | n | k | α (1/µm) | R (%) |
| --- | --- | --- | --- | --- | --- | --- | --- | --- | --- | --- | --- | --- |
| 0.0 | 1.99 | 2.00 | 1.98 | 0.00 | 0.00 | 0.00 | 0.00 | 0.00 | 1.411 | 0.000 | 0.00 | 2.9 |
| 0.5 | 1.99 | 2.00 | 1.99 | 0.00 | 0.00 | 0.00 | 0.00 | 0.00 | 1.412 | 0.000 | 0.00 | 2.9 |
| 1.0 | 1.99 | 2.01 | 1.99 | 0.00 | 0.00 | 0.00 | 0.00 | 0.00 | 1.413 | 0.000 | 0.00 | 2.9 |
| 1.5 | 2.00 | 2.01 | 2.00 | 0.00 | 0.00 | 0.00 | 0.00 | 0.00 | 1.415 | 0.000 | 0.00 | 3.0 |
| 2.0 | 2.01 | 2.02 | 2.00 | 0.00 | 0.00 | 0.00 | 0.00 | 0.00 | 1.419 | 0.000 | 0.00 | 3.0 |
| 2.5 | 2.02 | 2.04 | 2.02 | 0.00 | 0.00 | 0.00 | 0.00 | 0.00 | 1.423 | 0.000 | 0.00 | 3.0 |
| 3.0 | 2.04 | 2.05 | 2.03 | 0.00 | 0.00 | 0.00 | 0.00 | 0.00 | 1.429 | 0.000 | 0.00 | 3.1 |
| 3.5 | 2.06 | 2.07 | 2.05 | 0.00 | 0.00 | 0.00 | 0.00 | 0.00 | 1.436 | 0.000 | 0.00 | 3.2 |
| 4.0 | 2.08 | 2.10 | 2.08 | 0.00 | 0.00 | 0.00 | 0.00 | 0.00 | 1.444 | 0.000 | 0.00 | 3.3 |
| 4.5 | 2.11 | 2.13 | 2.11 | 0.00 | 0.00 | 0.00 | 0.00 | 0.00 | 1.455 | 0.000 | 0.00 | 3.4 |
| 5.0 | 2.15 | 2.17 | 2.14 | 0.00 | 0.00 | 0.00 | 0.00 | 0.00 | 1.468 | 0.000 | 0.00 | 3.6 |
| 5.2 | 2.17 | 2.19 | 2.16 | 0.00 | 0.00 | 0.00 | 0.00 | 0.00 | 1.474 | 0.000 | 0.00 | 3.7 |
| 5.3 | 2.18 | 2.20 | 2.17 | 0.00 | 0.00 | 0.00 | 0.00 | 0.00 | 1.477 | 0.000 | 0.00 | 3.7 |
| 5.4 | 2.19 | 2.21 | 2.18 | 0.00 | 0.00 | 0.00 | 0.00 | 0.00 | 1.480 | 0.000 | 0.00 | 3.7 |
| 5.5 | 2.20 | 2.22 | 2.19 | 0.00 | 0.00 | 0.00 | 0.00 | 0.00 | 1.484 | 0.000 | 0.00 | 3.8 |
| 5.6 | 2.21 | 2.23 | 2.20 | 0.00 | 0.00 | 0.00 | 0.00 | 0.00 | 1.487 | 0.000 | 0.00 | 3.8 |
| 5.7 | 2.22 | 2.24 | 2.21 | 0.00 | 0.00 | 0.00 | 0.00 | 0.00 | 1.491 | 0.000 | 0.00 | 3.9 |
| 5.8 | 2.23 | 2.26 | 2.22 | 0.00 | 0.00 | 0.00 | 0.00 | 0.00 | 1.496 | 0.000 | 0.00 | 3.9 |
| 5.9 | 2.25 | 2.27 | 2.24 | 0.00 | 0.00 | 0.00 | 0.00 | 0.00 | 1.500 | 0.000 | 0.00 | 4.0 |
| 6.0 | 2.26 | 2.29 | 2.25 | 0.00 | 0.00 | 0.00 | 0.00 | 0.00 | 1.505 | 0.000 | 0.00 | 4.1 |
| 6.1 | 2.28 | 2.30 | 2.27 | 0.00 | 0.00 | 0.00 | 0.00 | 0.00 | 1.512 | 0.000 | 0.00 | 4.1 |
| 6.2 | 2.30 | 2.33 | 2.29 | 0.00 | 0.00 | 0.00 | 0.01 | 0.00 | 1.519 | 0.002 | 0.12 | 4.2 |
| 6.3 | 2.31 | 2.34 | 2.29 | 0.00 | 0.02 | 0.03 | 0.01 | 0.00 | 1.522 | 0.007 | 0.43 | 4.3 |
| 6.4 | 2.32 | 2.35 | 2.31 | 0.00 | 0.02 | 0.02 | 0.02 | 0.00 | 1.526 | 0.006 | 0.37 | 4.3 |
| 6.5 | 2.34 | 2.37 | 2.33 | 0.00 | 0.02 | 0.02 | 0.02 | 0.00 | 1.532 | 0.006 | 0.43 | 4.4 |
| 6.6 | 2.36 | 2.39 | 2.35 | -0.01 | 0.02 | 0.02 | 0.02 | 0.00 | 1.539 | 0.007 | 0.48 | 4.5 |
| 6.7 | 2.40 | 2.44 | 2.39 | -0.01 | 0.05 | 0.05 | 0.07 | -0.01 | 1.552 | 0.018 | 1.22 | 4.7 |
| 6.8 | 2.29 | 2.36 | 2.27 | 0.01 | 0.07 | 0.10 | 0.02 | 0.02 | 1.520 | 0.021 | 1.42 | 4.3 |
| 6.9 | 2.38 | 2.42 | 2.36 | 0.00 | 0.01 | 0.01 | 0.00 | 0.00 | 1.545 | 0.002 | 0.17 | 4.6 |
| 7.0 | 2.41 | 2.47 | 2.40 | 0.00 | 0.01 | 0.01 | 0.00 | 0.00 | 1.557 | 0.003 | 0.19 | 4.8 |
| 7.1 | 2.45 | 2.53 | 2.43 | 0.00 | 0.01 | 0.03 | 0.01 | 0.00 | 1.572 | 0.005 | 0.34 | 4.9 |
| 7.2 | 2.48 | 2.54 | 2.46 | -0.01 | 0.01 | 0.09 | 0.01 | 0.00 | 1.579 | 0.012 | 0.87 | 5.0 |
| 7.3 | 2.54 | 2.53 | 2.50 | 0.00 | 0.01 | 0.06 | 0.00 | 0.00 | 1.587 | 0.007 | 0.51 | 5.2 |
| 7.4 | 2.63 | 2.62 | 2.59 | 0.00 | 0.12 | 0.09 | 0.05 | 0.00 | 1.617 | 0.027 | 2.01 | 5.6 |
| 7.5 | 2.47 | 2.60 | 2.48 | 0.00 | 0.14 | 0.18 | 0.12 | 0.02 | 1.587 | 0.046 | 3.53 | 5.2 |
| 7.6 | 2.57 | 2.53 | 2.56 | -0.01 | 0.04 | 0.03 | 0.04 | 0.00 | 1.597 | 0.011 | 0.88 | 5.3 |
| 7.7 | 2.63 | 2.70 | 2.62 | -0.01 | 0.04 | 0.05 | 0.04 | 0.00 | 1.628 | 0.013 | 0.98 | 5.7 |
| 7.8 | 2.73 | 2.85 | 2.71 | -0.02 | 0.06 | 0.14 | 0.08 | 0.00 | 1.662 | 0.028 | 2.23 | 6.2 |
| 7.9 | 2.87 | 2.76 | 2.82 | -0.01 | 0.08 | 0.25 | 0.08 | 0.00 | 1.679 | 0.041 | 3.30 | 6.5 |
| 8.0 | 2.79 | 2.77 | 2.67 | 0.01 | 0.44 | 0.30 | 0.43 | -0.02 | 1.660 | 0.117 | 9.52 | 6.3 |
| 8.1 | 2.63 | 2.63 | 2.59 | -0.01 | 0.14 | 0.33 | 0.09 | 0.00 | 1.619 | 0.058 | 4.74 | 5.6 |
| 8.2 | 2.74 | 2.70 | 2.71 | -0.03 | 0.15 | 0.20 | 0.08 | 0.00 | 1.649 | 0.044 | 3.64 | 6.0 |
| 8.3 | 2.79 | 2.88 | 2.81 | -0.02 | 0.17 | 0.24 | 0.09 | 0.00 | 1.682 | 0.049 | 4.15 | 6.5 |
| 8.4 | 2.83 | 2.63 | 2.87 | 0.01 | 0.30 | 0.52 | 0.30 | -0.03 | 1.670 | 0.112 | 9.55 | 6.5 |
| 8.5 | 2.81 | 2.70 | 2.76 | -0.01 | 0.15 | 0.15 | 0.14 | 0.00 | 1.662 | 0.045 | 3.84 | 6.2 |
| 8.6 | 2.92 | 2.86 | 2.87 | -0.02 | 0.12 | 0.14 | 0.09 | 0.00 | 1.697 | 0.034 | 2.95 | 6.7 |
| 8.7 | 3.05 | 2.90 | 3.03 | -0.02 | 0.15 | 0.15 | 0.07 | -0.01 | 1.731 | 0.036 | 3.14 | 7.2 |
| 8.8 | 3.20 | 3.18 | 3.18 | -0.05 | 0.17 | 0.15 | 0.10 | 0.00 | 1.786 | 0.039 | 3.49 | 8.0 |
| 8.9 | 3.36 | 3.09 | 3.34 | -0.05 | 0.22 | 0.26 | 0.17 | -0.01 | 1.808 | 0.060 | 5.45 | 8.3 |
| 9.0 | 3.54 | 3.34 | 3.43 | -0.09 | 0.20 | 0.24 | 0.20 | 0.00 | 1.855 | 0.057 | 5.22 | 9.0 |
| 9.1 | 3.89 | 3.22 | 3.75 | -0.11 | 0.44 | 0.77 | 0.29 | -0.09 | 1.907 | 0.131 | 12.07 | 10.0 |
| 9.2 | 4.06 | 3.34 | 3.93 | -0.10 | 0.76 | 0.38 | 0.63 | -0.08 | 1.949 | 0.151 | 14.04 | 10.6 |
| 9.3 | 4.06 | 3.69 | 3.93 | -0.15 | 0.80 | 0.30 | 0.69 | -0.14 | 1.979 | 0.150 | 14.17 | 11.0 |
| 9.4 | 4.54 | 4.29 | 4.35 | -0.22 | 0.74 | 0.66 | 0.55 | -0.15 | 2.101 | 0.155 | 14.74 | 12.8 |
| 9.5 | 6.74 | 4.82 | 5.95 | -1.05 | 1.10 | 1.07 | 0.91 | -0.37 | 2.424 | 0.211 | 20.33 | 17.4 |
| 9.6 | 4.37 | 2.88 | 4.89 | 1.04 | 5.14 | 2.86 | 3.33 | -2.28 | 2.189 | 0.863 | 83.93 | 20.8 |
| 9.7 | 2.15 | 2.81 | 3.66 | 3.12 | 4.30 | 1.37 | 3.44 | -0.79 | 1.878 | 0.809 | 79.58 | 20.6 |
| 9.8 | 1.97 | 3.41 | 3.98 | 2.75 | 6.46 | 1.50 | 6.82 | 4.41 | 2.115 | 1.164 | 115.66 | 23.0 |
| 9.9 | -1.57 | 3.50 | -1.80 | -2.43 | 1.61 | 1.03 | 2.58 | 1.09 | 0.945 | 0.921 | 92.42 | 25.8 |
| 10.0 | 0.92 | 5.87 | 1.73 | -1.33 | 0.77 | 0.76 | 0.71 | 0.16 | 1.700 | 0.219 | 22.23 | 14.3 |
| 10.1 | 0.66 | 3.25 | 0.02 | -0.25 | 1.40 | 5.25 | 2.76 | -0.66 | 1.535 | 1.022 | 104.67 | 19.1 |
| 10.2 | 1.19 | 2.11 | 0.86 | -0.09 | 0.89 | 4.70 | 1.55 | -0.46 | 1.439 | 0.828 | 85.58 | 12.1 |
| 10.3 | 1.54 | 0.19 | 1.04 | 0.13 | 0.78 | 3.50 | 1.07 | -0.22 | 1.211 | 0.737 | 76.99 | 11.2 |
| 10.4 | 1.86 | 0.11 | 1.60 | 0.08 | 0.69 | 1.97 | 0.70 | -0.01 | 1.189 | 0.470 | 49.56 | 8.4 |
| 10.5 | 2.33 | 1.40 | 2.13 | -0.08 | 1.03 | 1.19 | 1.02 | -0.13 | 1.447 | 0.374 | 39.81 | 5.9 |
| 10.6 | 2.23 | 1.81 | 2.13 | 0.01 | 1.72 | 1.94 | 1.93 | -0.10 | 1.555 | 0.600 | 64.44 | 9.8 |
| 10.7 | 1.95 | 1.55 | 1.79 | 0.11 | 1.50 | 1.51 | 1.09 | 0.00 | 1.413 | 0.484 | 52.52 | 6.8 |
| 10.8 | 1.74 | 1.80 | 2.11 | 0.13 | 1.43 | 2.25 | 1.87 | 0.06 | 1.504 | 0.615 | 67.35 | 9.5 |
| 10.9 | 1.95 | 1.17 | 1.89 | 0.05 | 1.24 | 1.70 | 1.44 | 0.07 | 1.394 | 0.523 | 57.82 | 7.6 |
| 11.0 | 2.64 | 1.37 | 2.05 | 0.02 | 1.62 | 1.45 | 2.06 | 0.23 | 1.529 | 0.559 | 62.32 | 9.1 |
| 11.1 | 1.58 | 1.95 | 1.12 | 0.05 | 2.28 | 1.51 | 1.86 | 0.01 | 1.412 | 0.667 | 75.04 | 10.2 |
| 11.2 | 1.37 | 1.40 | 1.23 | -0.04 | 1.64 | 1.84 | 1.36 | 0.09 | 1.308 | 0.616 | 69.93 | 8.3 |
| 11.3 | 1.11 | 1.41 | 1.26 | -0.16 | 1.53 | 1.59 | 1.52 | -0.03 | 1.275 | 0.607 | 69.49 | 8.1 |
| 11.4 | 0.99 | 1.15 | 1.15 | 0.06 | 1.57 | 2.03 | 1.34 | -0.03 | 1.240 | 0.664 | 76.77 | 9.1 |
| 11.5 | 1.24 | 0.95 | 1.50 | -0.02 | 1.01 | 1.58 | 1.16 | 0.01 | 1.221 | 0.511 | 59.53 | 6.3 |
| 11.6 | 1.46 | 1.20 | 1.43 | -0.02 | 1.13 | 1.45 | 1.22 | -0.05 | 1.269 | 0.499 | 58.68 | 6.0 |
| 11.7 | 1.22 | 1.04 | 1.21 | 0.02 | 1.02 | 1.76 | 1.18 | -0.01 | 1.207 | 0.547 | 64.90 | 6.7 |
| 11.8 | 1.46 | 0.87 | 1.36 | 0.02 | 0.93 | 1.32 | 1.15 | 0.02 | 1.205 | 0.471 | 56.35 | 5.6 |
| 11.9 | 1.53 | 0.91 | 1.35 | -0.01 | 1.05 | 1.12 | 0.95 | 0.03 | 1.204 | 0.431 | 52.02 | 4.8 |
| 12.0 | 1.45 | 0.95 | 1.56 | 0.06 | 1.05 | 1.10 | 1.05 | -0.01 | 1.229 | 0.434 | 52.80 | 5.0 |
| 12.1 | 1.34 | 1.09 | 1.29 | -0.05 | 1.04 | 0.79 | 1.02 | 0.02 | 1.184 | 0.402 | 49.25 | 4.0 |
| 12.2 | 1.15 | 1.30 | 1.41 | 0.04 | 1.18 | 0.93 | 1.12 | 0.09 | 1.217 | 0.442 | 54.64 | 4.8 |
| 12.3 | 1.14 | 0.99 | 1.20 | -0.06 | 0.89 | 1.15 | 1.12 | 0.02 | 1.148 | 0.459 | 57.25 | 4.9 |
| 12.4 | 1.27 | 0.95 | 1.28 | -0.02 | 0.69 | 0.78 | 0.87 | -0.02 | 1.132 | 0.343 | 43.16 | 3.0 |
| 12.5 | 1.46 | 1.11 | 1.36 | 0.02 | 0.70 | 0.56 | 0.78 | 0.08 | 1.181 | 0.287 | 36.37 | 2.4 |
| 12.6 | 1.53 | 1.25 | 1.41 | -0.13 | 0.66 | 0.55 | 0.74 | -0.02 | 1.212 | 0.268 | 34.20 | 2.4 |
| 12.7 | 1.64 | 1.37 | 1.57 | -0.08 | 0.67 | 0.55 | 0.79 | -0.13 | 1.264 | 0.265 | 34.17 | 2.7 |
| 12.8 | 1.68 | 1.54 | 1.48 | 0.13 | 0.84 | 0.59 | 0.91 | -0.18 | 1.286 | 0.303 | 39.37 | 3.4 |
| 12.9 | 1.78 | 1.45 | 1.77 | 0.19 | 1.01 | 0.77 | 1.09 | -0.10 | 1.340 | 0.357 | 46.63 | 4.4 |
| 13.0 | 1.30 | 1.35 | 1.05 | 0.09 | 0.98 | 0.81 | 0.95 | 0.34 | 1.175 | 0.387 | 51.04 | 3.8 |
| 13.1 | 1.61 | 1.55 | 1.33 | 0.02 | 0.79 | 0.57 | 0.59 | 0.17 | 1.251 | 0.260 | 34.58 | 2.6 |
| 13.2 | 1.33 | 1.79 | 1.46 | -0.19 | 0.86 | 0.57 | 0.64 | 0.08 | 1.266 | 0.273 | 36.52 | 3.1 |
| 13.3 | 1.49 | 2.05 | 1.64 | -0.09 | 0.68 | 1.32 | 0.61 | -0.02 | 1.352 | 0.321 | 43.30 | 4.1 |
| 13.4 | 1.57 | 1.56 | 1.63 | -0.01 | 0.83 | 1.47 | 1.01 | -0.05 | 1.326 | 0.416 | 56.48 | 5.1 |
| 13.5 | 1.49 | 0.98 | 1.30 | 0.00 | 0.68 | 0.68 | 0.60 | 0.00 | 1.155 | 0.283 | 38.76 | 2.4 |
| 13.6 | 1.56 | 1.34 | 1.52 | 0.00 | 0.58 | 0.54 | 0.56 | 0.00 | 1.235 | 0.226 | 31.18 | 2.1 |
| 13.7 | 1.68 | 1.31 | 1.67 | 0.01 | 0.59 | 0.55 | 0.62 | 0.03 | 1.267 | 0.231 | 32.06 | 2.4 |
| 13.8 | 1.74 | 1.57 | 1.66 | -0.04 | 0.64 | 0.33 | 0.59 | 0.00 | 1.303 | 0.200 | 27.90 | 2.5 |
| 13.9 | 1.77 | 1.76 | 1.79 | -0.01 | 0.73 | 0.41 | 0.65 | -0.02 | 1.349 | 0.221 | 31.18 | 3.1 |
| 14.0 | 1.79 | 1.91 | 1.82 | 0.00 | 0.73 | 0.47 | 0.68 | 0.00 | 1.376 | 0.228 | 32.36 | 3.4 |
| 14.1 | 1.81 | 2.05 | 1.83 | -0.03 | 0.70 | 0.57 | 0.73 | 0.02 | 1.398 | 0.240 | 34.23 | 3.8 |
| 14.2 | 1.90 | 2.16 | 1.93 | -0.04 | 0.93 | 0.98 | 0.96 | 0.00 | 1.450 | 0.331 | 47.57 | 5.1 |
| 14.3 | 1.97 | 2.02 | 1.78 | -0.06 | 0.99 | 1.17 | 1.00 | -0.06 | 1.434 | 0.367 | 53.26 | 5.3 |
| 14.4 | 1.65 | 1.77 | 1.69 | 0.01 | 1.14 | 1.25 | 1.12 | -0.07 | 1.374 | 0.426 | 62.23 | 5.5 |
| 14.5 | 1.55 | 1.62 | 1.52 | 0.04 | 0.91 | 0.98 | 0.90 | -0.03 | 1.301 | 0.357 | 52.52 | 4.0 |
| 14.6 | 1.74 | 1.75 | 1.71 | 0.01 | 0.87 | 1.01 | 0.80 | 0.03 | 1.356 | 0.330 | 48.76 | 4.2 |
| 14.7 | 1.82 | 1.88 | 1.82 | -0.02 | 1.02 | 1.31 | 1.03 | 0.05 | 1.412 | 0.397 | 59.15 | 5.5 |
| 14.8 | 1.63 | 1.25 | 1.66 | 0.01 | 1.14 | 1.34 | 1.06 | -0.01 | 1.310 | 0.451 | 67.58 | 5.6 |
| 14.9 | 1.53 | 1.38 | 1.51 | -0.03 | 1.06 | 1.05 | 1.10 | 0.01 | 1.284 | 0.417 | 62.95 | 4.7 |
| 15.0 | 1.48 | 1.27 | 1.34 | 0.01 | 0.85 | 0.99 | 0.83 | 0.00 | 1.223 | 0.363 | 55.14 | 3.6 |
| 15.1 | 1.58 | 1.33 | 1.55 | -0.04 | 0.83 | 0.85 | 0.77 | -0.01 | 1.260 | 0.324 | 49.60 | 3.4 |
| 15.2 | 1.58 | 1.28 | 1.56 | -0.01 | 0.80 | 0.82 | 0.75 | -0.06 | 1.255 | 0.314 | 48.44 | 3.2 |
| 15.3 | 1.62 | 1.36 | 1.61 | 0.03 | 0.80 | 0.63 | 0.74 | 0.00 | 1.270 | 0.284 | 44.09 | 3.0 |
| 15.4 | 1.74 | 1.57 | 1.77 | -0.01 | 0.78 | 0.56 | 0.72 | -0.05 | 1.327 | 0.259 | 40.42 | 3.2 |
| 15.5 | 1.77 | 1.67 | 1.75 | 0.04 | 0.90 | 0.66 | 0.84 | -0.01 | 1.349 | 0.298 | 46.74 | 3.8 |
| 15.6 | 1.86 | 1.73 | 1.81 | 0.08 | 0.93 | 0.79 | 0.89 | 0.02 | 1.377 | 0.316 | 49.93 | 4.2 |
| 15.7 | 1.62 | 1.67 | 1.64 | -0.06 | 1.11 | 0.80 | 1.00 | 0.11 | 1.333 | 0.365 | 58.03 | 4.4 |
| 15.8 | 1.72 | 1.70 | 1.74 | -0.02 | 0.88 | 0.88 | 0.89 | 0.02 | 1.352 | 0.326 | 52.28 | 4.1 |
| 15.9 | 1.68 | 1.69 | 1.74 | -0.06 | 1.03 | 0.98 | 1.01 | 0.00 | 1.356 | 0.371 | 59.76 | 4.7 |
| 16.0 | 1.64 | 1.60 | 1.60 | -0.03 | 1.03 | 0.95 | 1.09 | -0.07 | 1.327 | 0.386 | 62.56 | 4.6 |
| 16.1 | 1.58 | 1.52 | 1.54 | 0.03 | 0.91 | 0.83 | 0.87 | -0.03 | 1.289 | 0.338 | 55.10 | 3.7 |
| 16.5 | 1.69 | 1.83 | 1.78 | -0.01 | 1.06 | 0.94 | 1.04 | 0.06 | 1.379 | 0.368 | 61.49 | 4.8 |
| 17.0 | 1.62 | 1.91 | 1.59 | -0.04 | 0.86 | 0.92 | 0.90 | 0.00 | 1.349 | 0.332 | 57.17 | 4.1 |
| 17.5 | 1.78 | 1.73 | 1.79 | 0.02 | 1.13 | 1.19 | 1.12 | 0.02 | 1.392 | 0.412 | 73.11 | 5.5 |
| 18.0 | 1.78 | 1.74 | 1.78 | 0.04 | 1.24 | 1.18 | 1.31 | 0.01 | 1.401 | 0.444 | 81.03 | 6.0 |
| 18.5 | 1.57 | 1.53 | 1.48 | -0.03 | 1.23 | 1.45 | 1.28 | 0.04 | 1.331 | 0.495 | 92.86 | 6.3 |
| 19.0 | 1.53 | 1.57 | 1.56 | -0.03 | 1.34 | 1.58 | 1.33 | 0.00 | 1.352 | 0.524 | 101.00 | 6.9 |
| 19.5 | 1.50 | 1.39 | 1.29 | 0.00 | 1.42 | 1.42 | 1.45 | 0.00 | 1.303 | 0.550 | 108.67 | 7.1 |
| 20.0 | 1.39 | 1.23 | 1.35 | 0.04 | 1.44 | 1.57 | 1.44 | 0.02 | 1.286 | 0.576 | 116.83 | 7.5 |
| 20.5 | 1.26 | 1.11 | 1.19 | -0.04 | 1.50 | 1.43 | 1.55 | -0.06 | 1.245 | 0.600 | 124.70 | 7.8 |
| 21.0 | 1.07 | 1.02 | 1.04 | 0.00 | 1.50 | 1.55 | 1.42 | 0.01 | 1.196 | 0.623 | 132.58 | 8.2 |
| 21.5 | 1.03 | 1.01 | 1.07 | 0.04 | 1.52 | 1.45 | 1.54 | 0.01 | 1.196 | 0.628 | 136.79 | 8.3 |
| 22.0 | 0.89 | 0.83 | 0.90 | -0.01 | 1.40 | 1.38 | 1.34 | 0.01 | 1.117 | 0.615 | 137.18 | 8.1 |
| 22.5 | 0.90 | 0.73 | 0.86 | -0.01 | 1.40 | 1.37 | 1.48 | -0.02 | 1.111 | 0.637 | 145.25 | 8.6 |
| 23.0 | 0.92 | 0.89 | 0.94 | 0.01 | 1.45 | 1.36 | 1.44 | -0.04 | 1.141 | 0.621 | 144.71 | 8.2 |
| 23.5 | 0.54 | 0.47 | 0.55 | 0.08 | 2.18 | 1.97 | 2.12 | -0.01 | 1.156 | 0.905 | 215.48 | 15.4 |
| 24.0 | -0.55 | -0.37 | -0.54 | 0.04 | 1.88 | 1.90 | 1.93 | -0.02 | 0.859 | 1.106 | 269.08 | 26.6 |
| 24.5 | 0.17 | 0.30 | 0.18 | 0.01 | 1.23 | 1.20 | 1.15 | 0.00 | 0.845 | 0.706 | 175.27 | 13.4 |
| 25.0 | 0.11 | 0.17 | 0.14 | 0.01 | 1.04 | 1.09 | 1.06 | -0.01 | 0.778 | 0.684 | 173.23 | 14.2 |

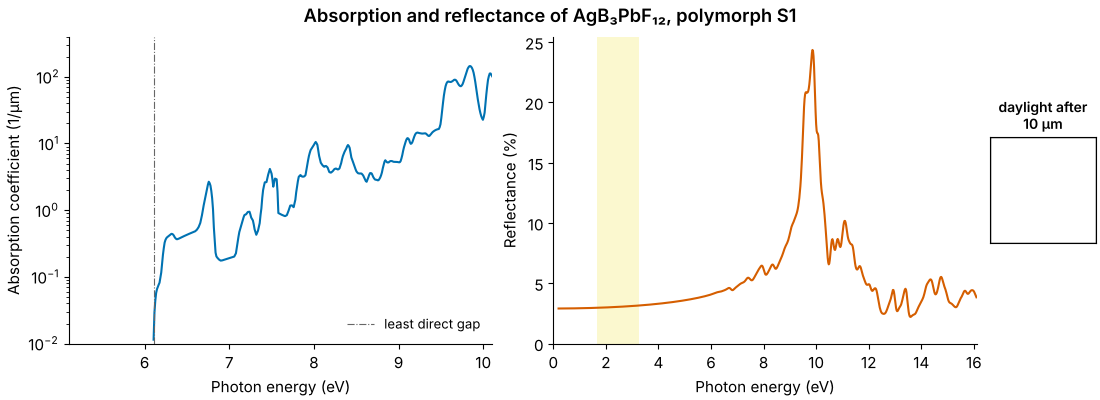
The absorption coefficient of the mean permittivity (left), and the reflectance face on as a mean over polarisations, smoothed by 0.05 eV (middle), moved up by 1.71 eV to HSE06's gap. Yellow marks the visible range. The square is the colour of daylight after 10 µm of the crystal, with no loss to reflection.

Daylight that has passed 10 µm of the crystal has the CIELAB coordinates L* 100, a* 0, b* 0, which is colourless. With no shift it has L* 100, a* 0, b* 0, which is colourless. Daylight and the eye are the CIE's standards, D65 and the observer of 1931.

These are the most prominent peaks of the mean ε₂ between bands below 16 eV, after smoothing by 0.1 eV. The shares are those of the transitions within 0.25 eV of each, by the shells on which they start and end.

| Energy (eV) | ε₂ | Largest shares |
| --- | --- | --- |
| 8.02 | 0.26 | Ag d → Pb p 29%, F p → Ag s 13% and Ag d → F p 10% |
| 9.74 | 3.54 | F p → Pb p 40%, Pb s → Pb p 19% and F p → F p 12% |
| 11.10 | 1.78 | F p → Pb p 52% and F p → F p 14% |
| 12.92 | 0.87 | F p → Pb p 32% and F p → F p 13% |
| 13.38 | 0.87 | F p → Pb p 18%, F p → F p 14% and Ag d → F p 13% |
| 14.78 | 1.10 | F p → Pb p 27%, F p → F p 19% and F p → F s 8% |

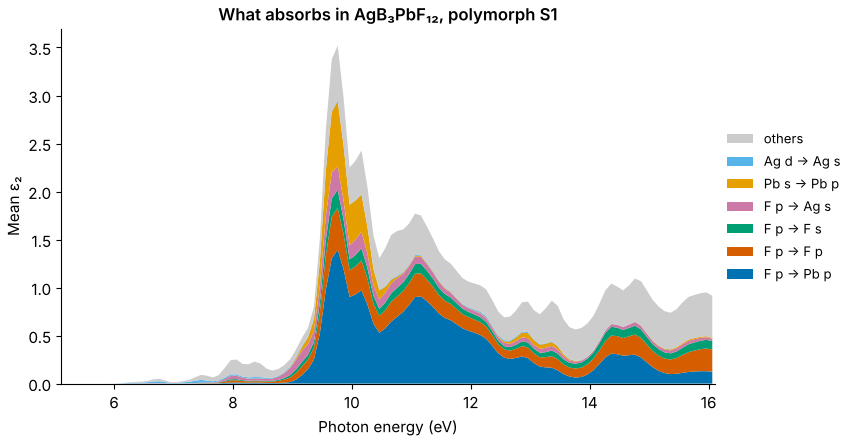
The mean ε₂, moved up by 1.71 eV to HSE06's gap, smoothed by 0.1 eV and split by the shells on which its transitions start and end. The shares are those at the coarser mesh's points, by the states' weights in the atoms' spheres.

#### Energy loss and films

A fast electron loses energy in proportion to −Im(1/ε), which peaks at a plasmon, where ε₁ passes through zero. A peak at which ε₁ stays far from zero comes from transitions between bands, and the main plasmon can lie above the range shown. Local fields, which are left out, move such peaks, and transitions above 30 eV count here only by their static part. The curve is highest near the end of its range, and isn't reliable there, since local fields can damp such a rise strongly and the calculated bands are running out.

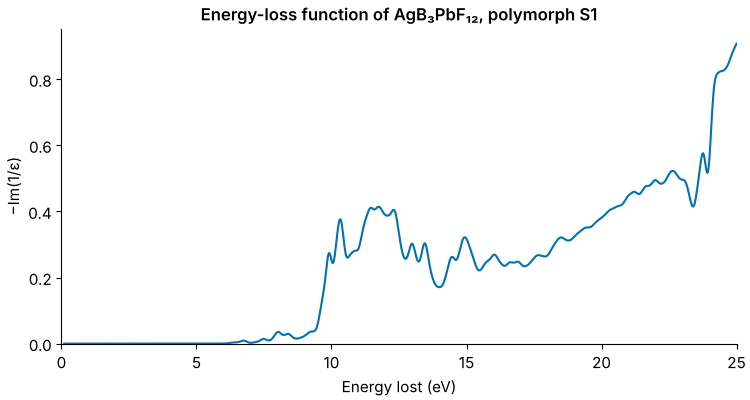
The loss function of the mean permittivity, as fast electrons would see it at small angles, moved up by 1.71 eV to HSE06's gap, smoothed by 0.1 eV.

| Peak (eV) | −Im(1/ε) | ε₁ there | ε₂ there |
| --- | --- | --- | --- |
| 10.32 | 0.38 | 0.99 | 1.65 |
| 11.74 | 0.41 | 1.11 | 1.14 |
| 14.94 | 0.32 | 1.41 | 1.04 |
| 22.64 | 0.52 | 0.83 | 1.37 |

A free-standing film of thickness d passes the share |(1 − r²) e^(iδ) / (1 − r² e^(2iδ))|² of the light, with r = (√ε − 1)/(√ε + 1) and δ = 2π √ε d/λ. The table gives it in %, for the mean permittivity.

| Wavelength (nm) | 50 nm | 200 nm | 1000 nm |
| --- | --- | --- | --- |
| 193 | 91.7 | 88.1 | 63.9 |
| 248 | 87.6 | 88.6 | 96.3 |
| 355 | 88.9 | 89.4 | 99.0 |
| 405 | 90.4 | 89.0 | 99.6 |
| 486 | 92.4 | 96.7 | 97.6 |
| 589 | 94.3 | 99.8 | 96.5 |
| 656 | 95.2 | 97.9 | 91.6 |
| 1064 | 98.0 | 89.0 | 91.2 |
| 1550 | 99.0 | 90.7 | 96.6 |
| 2500 | 99.6 | 95.0 | 98.1 |

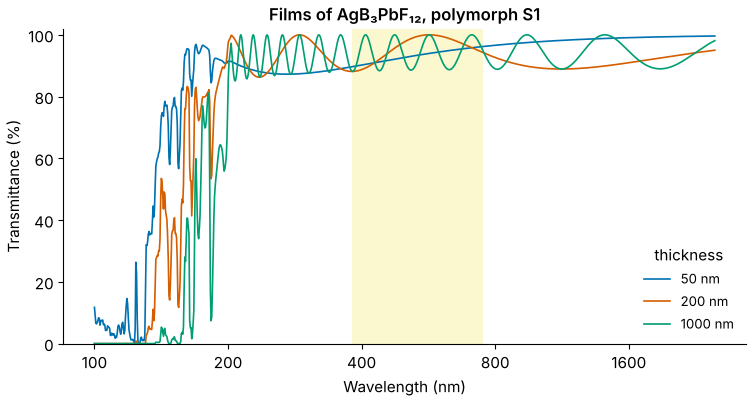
The transmittance of free-standing films of fine grains, with their interference fringes, moved up by 1.71 eV to HSE06's gap. Yellow marks the visible range.

#### Refractive index

Under the gap the principal indices are the roots of the tensor's eigenvalues, and the birefringence is the greatest less the least. The lattice's part, which lowers the index in the infrared, is left out.

| Wavelength (nm) | Least | Middle | Greatest | Mean | Birefringence |
| --- | --- | --- | --- | --- | --- |
| 248 | 1.464 | 1.466 | 1.473 | 1.468 | 0.009 |
| 355 | 1.432 | 1.434 | 1.440 | 1.435 | 0.008 |
| 405 | 1.426 | 1.428 | 1.434 | 1.429 | 0.007 |
| 486 | 1.421 | 1.422 | 1.428 | 1.424 | 0.007 |
| 589 | 1.417 | 1.418 | 1.424 | 1.419 | 0.007 |
| 656 | 1.415 | 1.416 | 1.422 | 1.418 | 0.007 |
| 1064 | 1.411 | 1.412 | 1.418 | 1.414 | 0.007 |
| 1550 | 1.410 | 1.411 | 1.416 | 1.412 | 0.007 |
| 2500 | 1.409 | 1.410 | 1.416 | 1.412 | 0.007 |
| 5000 | 1.409 | 1.410 | 1.415 | 1.411 | 0.007 |

The Abbe number is (n₅₈₉ − 1)/(n₄₈₆ − n₆₅₆) = 0.4194/0.00574 = 73. Infrared phonons and excitons, which are missing, would both lower it.

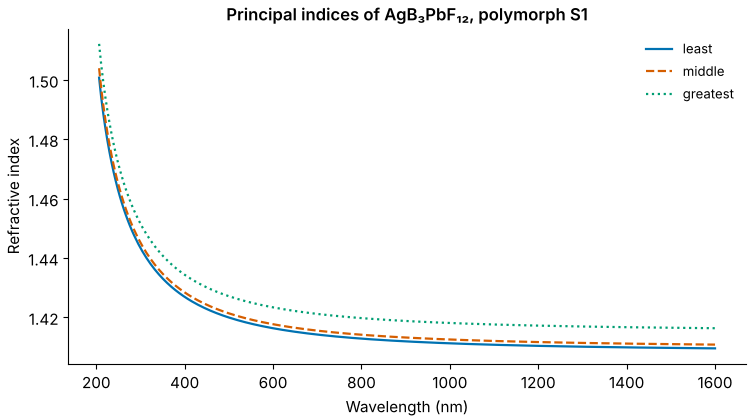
The three principal refractive indices where the crystal doesn't absorb by direct transitions, moved up by 1.71 eV to HSE06's gap. The lattice's part is left out.

Up to 4.58 eV the mean permittivity fits Sellmeier's form n² = 1.3948 + 0.5965 λ²/(λ² − 0.01311), with λ in µm, and misses by 3.1e-05 as a root mean square. From it come the group index, n − λ dn/dλ, and the dispersion of the group velocity, λ³/(2πc²) d²n/dλ². The lattice's part, which turns the dispersion negative in the infrared, is left out.

| Wavelength (nm) | Index | Group index | Dispersion (fs²/mm) |
| --- | --- | --- | --- |
| 355 | 1.435 | 1.489 | 116 |
| 405 | 1.429 | 1.469 | 94 |
| 486 | 1.424 | 1.450 | 72 |
| 589 | 1.419 | 1.437 | 56 |
| 656 | 1.418 | 1.431 | 49 |
| 1064 | 1.414 | 1.419 | 29 |
| 1550 | 1.412 | 1.415 | 19 |
| 2500 | 1.412 | 1.412 | 12 |

#### Excitons

The band structure's run gave the edges' curvatures along x, y and z, as inverse masses in units of the free electron's: 0.010, 0.063, 0.016 for holes and 0.021, 0.945, 0.031 for electrons. Their means are 0.030 and 0.332, so the reduced mass is μ = 1/(0.030 + 0.332) = 2.762. With the electronic permittivity ε = 1.99, the hydrogen model binds an exciton by 13.606 eV × μ/ε² = 9478 meV, at a radius of 0.529 Å × ε/μ = 0.4 Å. That radius is under 8 Å, the least at which the model is trusted here, so the number only says that the exciton is tightly bound.

#### Error bars

Each value was found again from the coarser mesh's spectrum, and with the gap raised by its own error bar. Its error bar is the root of the sum of the two changes' squares. That covers the sampling of the Brillouin zone alone. The last column has each value with r²SCAN+rVV10's own gap, and so shows how much it hangs on the functional. Neither covers excitons, local fields or the lattice's motion.

|  | Finer mesh | Coarser mesh | Gap raised by its error bar | ± | With no shift |
| --- | --- | --- | --- | --- | --- |
| Mean electronic permittivity after the shift | 1.991 | 1.989 | 1.991 | 0.002 | 2.121 |
| Least principal permittivity | 1.984 | 1.982 | 1.983 | 0.002 | 2.112 |
| Greatest principal permittivity | 2.003 | 2.000 | 2.002 | 0.003 | 2.135 |
| Mean index at 589 nm | 1.4194 | 1.4186 | 1.4193 | 0.0008 | 1.4699 |
| Birefringence at 589 nm without local fields | 0.0071 | 0.0069 | 0.0071 | 0.0002 | 0.0085 |
| Abbe number | 73.0 | 73.2 | 73.1 | 0.2 | 49.3 |
| Energy at which absorption first reaches 1 per µm (eV) | 6.688 | 7.109 | 6.693 | 0.421 | 4.995 |
| Absorption 0.5 eV above the least direct gap (1/µm) | 0.49 | 0.46 | 0.49 | 0.04 | 0.36 |
| Absorption 1 eV above the least direct gap (1/µm) | 0.38 | 0.99 | 0.39 | 0.60 | 0.30 |
| Reflectance at 589 nm (%) | 3.01 | 3.00 | 3.00 | 0.01 | 3.62 |

The error bar of HSE06's gaps is the 0.0054 eV between its two meshes, and covers the mesh alone.

#### Limits

The shift rests on HSE06. Another hybrid can give another gap, which the error bars don't cover.

The exciton's radius is too small for the hydrogen model, so its binding is only a rough size.

Local fields differ between the axes, so they can change the birefringence by far more than its error bar here. A self-consistent response to a field includes them, and this spectrum doesn't.



Further known sources of error: the limited number of empty bands.

## Carrier masses and polarons of AgB3PbF12 (S1)

The bands are VASP's, in r²SCAN, with a Hubbard U where the polymorph has one.

The values are those of state S1, which stands for the polymorph.

### The bands

The cell, in Å, is the one relaxed in r²SCAN+rVV10, with 34 atoms. Tensors below are in its Cartesian frame, directions in square brackets are the nearest short multiples of its vectors, within 8°, and k-points are fractions of its reciprocal vectors.

```
    0.0000    -6.1414     0.0000
   -8.8838     0.0000    -0.0087
    4.4199     0.0000    -7.8385
```

The density was found in r²SCAN without spin–orbit coupling, in VASP, with plane waves to 500 eV on a 4×4×4 mesh. rVV10, which serves the forces, is left out.

VASP printed these iterations, with the energy, its change and the residuals:

```
       N       E                     dE             d eps       ncg     rms          rms(c)
DAV:   1    -0.364660210512E+03   -0.36466E+03   -0.62316E+00 12770   0.161E+01    0.187E+00
DAV:   2    -0.364630892958E+03    0.29318E-01   -0.44993E-01 15350   0.471E+00    0.109E+00
DAV:   3    -0.364628439050E+03    0.24539E-02   -0.15748E-01 16490   0.213E+00    0.575E-01
DAV:   4    -0.364625568182E+03    0.28709E-02   -0.12115E-02 15050   0.751E-01    0.326E-01
DAV:   5    -0.364625131288E+03    0.43689E-03   -0.72291E-03 15150   0.501E-01    0.719E-02
DAV:   6    -0.364624939941E+03    0.19135E-03   -0.31886E-04 10540   0.160E-01    0.349E-02
DAV:   7    -0.364624951750E+03   -0.11809E-04   -0.21809E-04  8750   0.891E-02    0.134E-02
DAV:   8    -0.364624977337E+03   -0.25588E-04   -0.71154E-05  6630   0.865E-02    0.375E-03
DAV:   9    -0.364624971208E+03    0.61292E-05   -0.24241E-05  6590   0.420E-02
   1 F= -.36462497E+03 E0= -.36462497E+03  d E =-.192340E-27
```

Transport needs the bands' slopes within a few kT of each edge, which a uniform mesh smooths over where a valley is narrow. So the levels were found on an 8×6×6 mesh, and its spacing was then halved, up to three times, wherever a band bends sharply near an edge. That gave 248 distinct k-points, 100 of them on the uniform mesh. 10 valence and 2 conduction bands come within 1.2 eV of the edges, and BoltzTraP2 fitted each by a Fourier series that reaches 91 Å in real space.

These are the levels in eV that VASP returned at the 160 k-points that come nearest to either edge, with the nearest first. V1 is the highest valence level and C1 the lowest conduction level.

| k | V3 | V2 | V1 | C1 | C2 |
| --- | --- | --- | --- | --- | --- |
| (0, 0.5, 0.5) | −0.4235 | −0.4145 | −0.3115 | 4.1409 | 5.7734 |
| (0, 0.417, −0.417) | −0.4234 | −0.4142 | −0.3115 | 4.1411 | 5.7734 |
| (0, 0.417, 0.5) | −0.4236 | −0.4143 | −0.3116 | 4.1417 | 5.7669 |
| (0, 0.5, 0.417) | −0.4237 | −0.4143 | −0.3116 | 4.1416 | 5.7794 |
| (0, 0.333, −0.333) | −0.4230 | −0.4132 | −0.3117 | 4.1417 | 5.7602 |
| (0, 0.417, −0.333) | −0.4233 | −0.4137 | −0.3117 | 4.1418 | 5.7721 |
| (0, 0.333, −0.417) | −0.4234 | −0.4136 | −0.3119 | 4.1421 | 5.7507 |
| (0, 0.333, −0.25) | −0.4229 | −0.4126 | −0.3119 | 4.1424 | 5.7532 |
| (0, 0.25, −0.25) | −0.4225 | −0.4119 | −0.3120 | 4.1428 | 5.7508 |
| (0, 0.5, 0.333) | −0.4238 | −0.4138 | −0.3121 | 4.1432 | 5.7669 |
| (0, 0.25, −0.167) | −0.4222 | −0.4112 | −0.3121 | 4.1437 | 5.7509 |
| (0, 0.167, −0.167) | −0.4219 | −0.4105 | −0.3122 | 4.1444 | 5.7581 |
| (0, 0.25, −0.333) | −0.4230 | −0.4124 | −0.3122 | 4.1428 | 5.7380 |
| (0, 0.417, 0.417) | −0.4241 | −0.4141 | −0.3122 | 4.1434 | 5.7726 |
| (0, 0.417, −0.25) | −0.4235 | −0.4130 | −0.3122 | 4.1432 | 5.7435 |
| (0, 0.333, 0.5) | −0.4240 | −0.4137 | −0.3124 | 4.1435 | 5.7445 |
| (0, 0.333, −0.167) | −0.4229 | −0.4119 | −0.3124 | 4.1438 | 5.7348 |
| (0, 0.167, −0.25) | −0.4224 | −0.4111 | −0.3124 | 4.1440 | 5.7392 |
| (0.062, 0.417, −0.417) | −0.4224 | −0.4131 | −0.3124 | 4.1566 | 5.7781 |
| (0.062, 0.5, 0.5) | −0.4226 | −0.4135 | −0.3124 | 4.1567 | 5.7805 |
| (0, 0, 0) | −0.4214 | −0.4093 | −0.3125 | 4.1461 | 5.8027 |
| (0.062, 0.333, −0.333) | −0.4220 | −0.4122 | −0.3126 | 4.1564 | 5.7637 |
| (0.062, 0.417, 0.5) | −0.4227 | −0.4133 | −0.3126 | 4.1574 | 5.7721 |
| (0.062, 0.417, −0.333) | −0.4223 | −0.4127 | −0.3126 | 4.1570 | 5.7754 |
| (0.062, 0.5, 0.417) | −0.4227 | −0.4133 | −0.3126 | 4.1573 | 5.7868 |
| (0, 0.25, −0.417) | −0.4238 | −0.4129 | −0.3127 | 4.1438 | 5.7230 |
| (0, 0.25, −0.083) | −0.4225 | −0.4107 | −0.3127 | 4.1448 | 5.7428 |
| (0.062, 0.333, −0.417) | −0.4224 | −0.4126 | −0.3128 | 4.1572 | 5.7547 |
| (0.062, 0.333, −0.25) | −0.4218 | −0.4116 | −0.3128 | 4.1567 | 5.7576 |
| (0, 0.5, 0.25) | −0.4242 | −0.4132 | −0.3129 | 4.1449 | 5.7355 |
| (0.062, 0.25, −0.25) | −0.4214 | −0.4109 | −0.3129 | 4.1564 | 5.7554 |
| (0, 0.167, 0) | −0.4222 | −0.4098 | −0.3130 | 4.1459 | 5.7651 |
| (0, 0.167, −0.333) | −0.4234 | −0.4117 | −0.3130 | 4.1443 | 5.7162 |
| (0, 0.417, 0.333) | −0.4244 | −0.4136 | −0.3130 | 4.1454 | 5.7681 |
| (0, 0.417, −0.167) | −0.4238 | −0.4124 | −0.3130 | 4.1447 | 5.7186 |
| (0.062, 0.25, −0.167) | −0.4212 | −0.4103 | −0.3130 | 4.1569 | 5.7561 |
| (0.062, 0.5, 0.333) | −0.4228 | −0.4129 | −0.3130 | 4.1589 | 5.7717 |
| (0, 0.333, 0.417) | −0.4245 | −0.4135 | −0.3131 | 4.1457 | 5.7485 |
| (0, 0.333, −0.083) | −0.4235 | −0.4114 | −0.3131 | 4.1451 | 5.7193 |
| (0.062, 0.25, −0.333) | −0.4219 | −0.4115 | −0.3131 | 4.1570 | 5.7426 |
| (0.062, 0.417, 0.417) | −0.4230 | −0.4131 | −0.3131 | 4.1593 | 5.7775 |
| (0.062, 0.417, −0.25) | −0.4224 | −0.4121 | −0.3131 | 4.1583 | 5.7485 |
| (0, 0.083, −0.25) | −0.4229 | −0.4106 | −0.3132 | 4.1452 | 5.7265 |
| (0, 0, 0.167) | −0.4225 | −0.4099 | −0.3133 | 4.1461 | 5.7520 |
| (0.062, 0.167, −0.25) | −0.4214 | −0.4101 | −0.3133 | 4.1571 | 5.7446 |
| (0.062, 0.333, 0.5) | −0.4230 | −0.4127 | −0.3133 | 4.1592 | 5.7485 |
| (0.062, 0.333, −0.167) | −0.4219 | −0.4110 | −0.3133 | 4.1579 | 5.7403 |
| (0, 0.25, 0) | −0.4231 | −0.4106 | −0.3134 | 4.1459 | 5.7364 |
| (0, 0.25, 0.5) | −0.4245 | −0.4129 | −0.3134 | 4.1455 | 5.7147 |
| (0.062, 0.25, −0.417) | −0.4227 | −0.4118 | −0.3135 | 4.1588 | 5.7276 |
| (0.062, 0.25, −0.083) | −0.4215 | −0.4098 | −0.3135 | 4.1580 | 5.7487 |
| (0, 0.5, 0.167) | −0.4245 | −0.4125 | −0.3136 | 4.1462 | 5.7103 |
| (0.062, 0.5, 0.25) | −0.4232 | −0.4123 | −0.3136 | 4.1606 | 5.7405 |
| (0, 0.417, 0.25) | −0.4248 | −0.4129 | −0.3137 | 4.1469 | 5.7367 |
| (0, 0.417, −0.083) | −0.4244 | −0.4119 | −0.3137 | 4.1458 | 5.7020 |
| (0.062, 0.417, 0.333) | −0.4234 | −0.4127 | −0.3137 | 4.1615 | 5.7724 |
| (0.062, 0.417, −0.167) | −0.4228 | −0.4115 | −0.3137 | 4.1597 | 5.7244 |
| (0, 0.167, 0.083) | −0.4230 | −0.4100 | −0.3138 | 4.1467 | 5.7637 |
| (0, 0.167, −0.417) | −0.4244 | −0.4121 | −0.3138 | 4.1454 | 5.6973 |
| (0.062, 0.167, −0.333) | −0.4222 | −0.4107 | −0.3138 | 4.1584 | 5.7218 |
| (0, 0.333, 0.333) | −0.4249 | −0.4129 | −0.3139 | 4.1475 | 5.7621 |
| (0.062, 0.333, 0.417) | −0.4234 | −0.4126 | −0.3139 | 4.1617 | 5.7522 |
| (0.062, 0.333, −0.083) | −0.4224 | −0.4105 | −0.3139 | 4.1593 | 5.7255 |
| (0, 0.333, 0) | −0.4241 | −0.4112 | −0.3140 | 4.1462 | 5.7118 |
| (0, 0, 0.25) | −0.4237 | −0.4105 | −0.3140 | 4.1464 | 5.7176 |
| (0, 0.083, 0.167) | −0.4232 | −0.4100 | −0.3140 | 4.1469 | 5.7501 |
| (0, 0.083, −0.333) | −0.4240 | −0.4112 | −0.3140 | 4.1458 | 5.6987 |
| (0, 0.25, 0.417) | −0.4251 | −0.4127 | −0.3141 | 4.1474 | 5.7166 |
| (0.062, 0.083, −0.25) | −0.4219 | −0.4096 | −0.3141 | 4.1584 | 5.7327 |
| (0, 0.25, 0.083) | −0.4239 | −0.4107 | −0.3142 | 4.1470 | 5.7372 |
| (0, 0.417, 0.167) | −0.4249 | −0.4123 | −0.3142 | 4.1475 | 5.7127 |
| (0.062, 0.25, 0) | −0.4221 | −0.4096 | −0.3142 | 4.1595 | 5.7427 |
| (0.062, 0.25, 0.5) | −0.4234 | −0.4119 | −0.3142 | 4.1612 | 5.7194 |
| (0, 0.417, 0) | −0.4247 | −0.4116 | −0.3143 | 4.1467 | 5.6952 |
| (0, 0.5, 0.083) | −0.4248 | −0.4120 | −0.3143 | 4.1467 | 5.6946 |
| (0.062, 0.5, 0.167) | −0.4235 | −0.4116 | −0.3143 | 4.1619 | 5.7161 |
| (0, 0.5, 0) | −0.4249 | −0.4118 | −0.3144 | 4.1469 | 5.6894 |
| (0.062, 0.417, 0.25) | −0.4237 | −0.4121 | −0.3144 | 4.1630 | 5.7416 |
| (0.062, 0.417, −0.083) | −0.4233 | −0.4110 | −0.3144 | 4.1610 | 5.7083 |
| (0, 0.167, 0.167) | −0.4240 | −0.4104 | −0.3145 | 4.1475 | 5.7562 |
| (0, 0.167, 0.5) | −0.4251 | −0.4122 | −0.3145 | 4.1469 | 5.6877 |
| (0, 0.333, 0.083) | −0.4245 | −0.4113 | −0.3145 | 4.1474 | 5.7137 |
| (0, 0.333, 0.25) | −0.4251 | −0.4123 | −0.3145 | 4.1483 | 5.7475 |
| (0, 0.417, 0.083) | −0.4249 | −0.4118 | −0.3145 | 4.1473 | 5.6987 |
| (0.062, 0.167, 0.083) | −0.4220 | −0.4090 | −0.3145 | 4.1599 | 5.7696 |
| (0.062, 0.167, −0.417) | −0.4232 | −0.4110 | −0.3145 | 4.1605 | 5.7032 |
| (0, 0.333, 0.167) | −0.4250 | −0.4117 | −0.3146 | 4.1482 | 5.7257 |
| (0, 0.083, −0.417) | −0.4250 | −0.4116 | −0.3146 | 4.1467 | 5.6786 |
| (0.062, 0.333, 0) | −0.4230 | −0.4102 | −0.3146 | 4.1609 | 5.7183 |
| (0.062, 0.333, 0.333) | −0.4238 | −0.4121 | −0.3146 | 4.1637 | 5.7654 |
| (0, 0, 0.333) | −0.4246 | −0.4109 | −0.3147 | 4.1470 | 5.6889 |
| (0, 0.083, 0.25) | −0.4243 | −0.4106 | −0.3147 | 4.1475 | 5.7168 |
| (0, 0.25, 0.167) | −0.4246 | −0.4110 | −0.3147 | 4.1481 | 5.7474 |
| (0, 0.25, 0.333) | −0.4252 | −0.4122 | −0.3147 | 4.1486 | 5.7288 |
| (0.062, 0.083, 0.167) | −0.4222 | −0.4090 | −0.3147 | 4.1600 | 5.7566 |
| (0.062, 0.083, −0.333) | −0.4229 | −0.4101 | −0.3147 | 4.1600 | 5.7052 |
| (0.062, 0, 0.25) | −0.4225 | −0.4094 | −0.3148 | 4.1599 | 5.7244 |
| (0.062, 0.25, 0.417) | −0.4239 | −0.4117 | −0.3148 | 4.1635 | 5.7214 |
| (0.062, 0.5, 0.083) | −0.4238 | −0.4111 | −0.3148 | 4.1625 | 5.7011 |
| (0, 0.167, 0.417) | −0.4255 | −0.4120 | −0.3149 | 4.1481 | 5.6896 |
| (0, 0.25, 0.25) | −0.4251 | −0.4116 | −0.3149 | 4.1487 | 5.7501 |
| (0.062, 0.25, 0.083) | −0.4229 | −0.4097 | −0.3149 | 4.1613 | 5.7434 |
| (0.062, 0.417, 0) | −0.4237 | −0.4107 | −0.3149 | 4.1621 | 5.7019 |
| (0.062, 0.417, 0.167) | −0.4239 | −0.4114 | −0.3149 | 4.1635 | 5.7185 |
| (0, 0.167, 0.25) | −0.4249 | −0.4110 | −0.3150 | 4.1483 | 5.7273 |
| (0.062, 0.333, 0.25) | −0.4240 | −0.4114 | −0.3150 | 4.1644 | 5.7523 |
| (0.062, 0.5, 0) | −0.4239 | −0.4109 | −0.3150 | 4.1626 | 5.6961 |
| (0.062, 0.167, 0.167) | −0.4230 | −0.4094 | −0.3151 | 4.1616 | 5.7622 |
| (0.062, 0.167, 0.5) | −0.4240 | −0.4111 | −0.3151 | 4.1626 | 5.6938 |
| (0.062, 0.333, 0.083) | −0.4236 | −0.4103 | −0.3151 | 4.1625 | 5.7201 |
| (0.062, 0.417, 0.083) | −0.4239 | −0.4109 | −0.3151 | 4.1630 | 5.7052 |
| (0, 0.167, 0.333) | −0.4254 | −0.4116 | −0.3152 | 4.1486 | 5.7032 |
| (0.125, 0.5, 0.5) | −0.4111 | −0.4104 | −0.3152 | 4.2036 | 5.7926 |
| (0, 0, 0.417) | −0.4255 | −0.4113 | −0.3152 | 4.1476 | 5.6699 |
| (0, 0.083, 0.333) | −0.4252 | −0.4110 | −0.3152 | 4.1480 | 5.6898 |
| (0, 0.083, 0.5) | −0.4257 | −0.4117 | −0.3152 | 4.1476 | 5.6696 |
| (0.062, 0.083, 0.25) | −0.4233 | −0.4095 | −0.3153 | 4.1616 | 5.7237 |
| (0.062, 0.083, −0.417) | −0.4239 | −0.4105 | −0.3153 | 4.1618 | 5.6854 |
| (0.062, 0.25, 0.167) | −0.4236 | −0.4101 | −0.3153 | 4.1630 | 5.7529 |
| (0.062, 0.25, 0.333) | −0.4241 | −0.4112 | −0.3153 | 4.1646 | 5.7339 |
| (0.062, 0.333, 0.167) | −0.4239 | −0.4108 | −0.3153 | 4.1638 | 5.7314 |
| (0.125, 0.417, −0.417) | −0.4111 | −0.4101 | −0.3153 | 4.2026 | 5.7857 |
| (0.125, 0.5, 0.417) | −0.4111 | −0.4104 | −0.3153 | 4.2042 | 5.7961 |
| (0.125, 0.333, −0.333) | −0.4109 | −0.4092 | −0.3154 | 4.2002 | 5.7720 |
| (0, 0.083, 0.417) | −0.4257 | −0.4115 | −0.3154 | 4.1480 | 5.6734 |
| (0.062, 0, 0.333) | −0.4237 | −0.4099 | −0.3154 | 4.1615 | 5.6961 |
| (0.125, 0.417, 0.5) | −0.4112 | −0.4102 | −0.3154 | 4.2043 | 5.7819 |
| (0.125, 0.417, −0.333) | −0.4109 | −0.4098 | −0.3154 | 4.2023 | 5.7824 |
| (0, 0, 0.5) | −0.4259 | −0.4115 | −0.3155 | 4.1477 | 5.6633 |
| (0.062, 0.25, 0.25) | −0.4240 | −0.4107 | −0.3155 | 4.1644 | 5.7554 |
| (0.125, 0.333, −0.417) | −0.4111 | −0.4095 | −0.3155 | 4.2025 | 5.7637 |
| (0.125, 0.5, 0.333) | −0.4109 | −0.4101 | −0.3156 | 4.2058 | 5.7818 |
| (0.062, 0.167, 0.25) | −0.4239 | −0.4099 | −0.3156 | 4.1632 | 5.7337 |
| (0.062, 0.167, 0.417) | −0.4244 | −0.4109 | −0.3156 | 4.1640 | 5.6958 |
| (0.125, 0.417, 0.417) | −0.4111 | −0.4101 | −0.3157 | 4.2069 | 5.7861 |
| (0.125, 0.417, −0.25) | −0.4105 | −0.4094 | −0.3157 | 4.2032 | 5.7609 |
| (0.062, 0, 0.417) | −0.4245 | −0.4102 | −0.3158 | 4.1629 | 5.6773 |
| (0.062, 0.083, 0.333) | −0.4242 | −0.4100 | −0.3158 | 4.1630 | 5.6969 |
| (0.062, 0.083, 0.5) | −0.4246 | −0.4106 | −0.3158 | 4.1632 | 5.6767 |
| (0.062, 0.167, 0.333) | −0.4243 | −0.4105 | −0.3158 | 4.1642 | 5.7096 |
| (0.125, 0.167, −0.167) | −0.4101 | −0.4066 | −0.3159 | 4.1946 | 5.7775 |
| (0.125, 0.333, 0.5) | −0.4112 | −0.4096 | −0.3159 | 4.2060 | 5.7577 |
| (0.125, 0.333, −0.167) | −0.4102 | −0.4082 | −0.3159 | 4.2001 | 5.7548 |
| (0.062, 0, 0.5) | −0.4249 | −0.4104 | −0.3160 | 4.1633 | 5.6708 |
| (0.062, 0.083, 0.417) | −0.4247 | −0.4104 | −0.3160 | 4.1637 | 5.6806 |
| (0.125, 0.5, 0.25) | −0.4105 | −0.4096 | −0.3160 | 4.2075 | 5.7535 |
| (0.125, 0, 0) | −0.4096 | −0.4052 | −0.3161 | 4.1924 | 5.8239 |
| (0.125, 0.25, −0.417) | −0.4110 | −0.4088 | −0.3161 | 4.2036 | 5.7394 |
| (0.125, 0.417, 0.333) | −0.4109 | −0.4098 | −0.3161 | 4.2094 | 5.7817 |
| (0.125, 0.167, 0) | −0.4097 | −0.4059 | −0.3163 | 4.1961 | 5.7872 |
| (0.125, 0.167, −0.333) | −0.4106 | −0.4077 | −0.3163 | 4.2005 | 5.7362 |
| (0.125, 0.333, 0.417) | −0.4111 | −0.4095 | −0.3163 | 4.2096 | 5.7610 |
| (0.125, 0.5, 0.167) | −0.4101 | −0.4089 | −0.3165 | 4.2087 | 5.7314 |
| (0.125, 0.25, 0.5) | −0.4111 | −0.4089 | −0.3165 | 4.2079 | 5.7314 |
| (0.125, 0.417, 0.25) | −0.4105 | −0.4092 | −0.3165 | 4.2109 | 5.7543 |
| (0.125, 0, 0.167) | −0.4099 | −0.4058 | −0.3166 | 4.1963 | 5.7752 |
| (0.125, 0.333, 0) | −0.4098 | −0.4074 | −0.3167 | 4.2046 | 5.7358 |
| (0.125, 0.333, 0.333) | −0.4108 | −0.4092 | −0.3167 | 4.2120 | 5.7732 |
| (0.125, 0.5, 0) | −0.4098 | −0.4081 | −0.3169 | 4.2093 | 5.7141 |
| (0.125, 0.25, 0.417) | −0.4110 | −0.4087 | −0.3169 | 4.2113 | 5.7337 |

BoltzTraP2 returned −0.3115 eV for the valence band's top and 4.1409 eV for the conduction band's bottom. Their difference is a gap of 4.452 eV, against 4.396 eV in the run that relaxed the cell, which had rVV10 and other settings. A semilocal gap is too narrow, and a hybrid functional widens it by mixing in exact exchange. In separate runs in our DFT code, the dielectric-dependent hybrid of r²SCAN made this state's gap 4.816 eV wider than r²SCAN did, so for transport the two sides were moved that much further apart. That matters only for carriers that heat excites across it, and leaves the masses as they are.

A series can swing between its points, so 28 further k-points beside the edges were calculated and kept out of the fit:

| k | V1 calculated | V1 fitted | C1 calculated | C1 fitted |
| --- | --- | --- | --- | --- |
| (−0.005, 0.005, −0.012) | −0.3125 | −0.3125 | 4.1462 | 4.1462 |
| (0.014, −0.026, −0.009) | −0.3126 | −0.3126 | 4.1467 | 4.1465 |
| (−0.035, −0.016, 0.032) | −0.3128 | −0.3128 | 4.1498 | 4.1491 |
| (0.028, −0.068, 0.059) | −0.3126 | −0.3126 | 4.1482 | 4.1476 |
| (−0.005, 0.171, −0.345) | −0.3131 | −0.3131 | 4.1445 | 4.1444 |
| (0.014, 0.14, −0.342) | −0.3134 | −0.3135 | 4.1456 | 4.1456 |
| (−0.035, 0.15, −0.302) | −0.3132 | −0.3132 | 4.1488 | 4.1489 |
| (0.028, 0.099, −0.274) | −0.3135 | −0.3134 | 4.1478 | 4.1480 |
| (−0.005, 0.171, −0.178) | −0.3122 | −0.3122 | 4.1443 | 4.1444 |
| (0.014, 0.14, −0.175) | −0.3123 | −0.3124 | 4.1453 | 4.1452 |
| (−0.035, 0.15, −0.135) | −0.3125 | −0.3125 | 4.1487 | 4.1482 |
| (0.028, 0.099, −0.108) | −0.3126 | −0.3126 | 4.1478 | 4.1472 |
| (−0.005, 0.338, 0.488) | −0.3124 | −0.3124 | 4.1438 | 4.1438 |
| (0.014, 0.307, 0.491) | −0.3128 | −0.3128 | 4.1452 | 4.1452 |
| (−0.035, 0.317, −0.468) | −0.3126 | −0.3126 | 4.1482 | 4.1481 |
| (0.028, 0.265, −0.441) | −0.3129 | −0.3129 | 4.1470 | 4.1470 |
| (−0.005, 0.338, −0.345) | −0.3117 | −0.3117 | 4.1418 | 4.1418 |
| (0.014, 0.307, −0.342) | −0.3119 | −0.3119 | 4.1427 | 4.1427 |
| (−0.035, 0.317, −0.302) | −0.3121 | −0.3121 | 4.1466 | 4.1466 |
| (0.028, 0.265, −0.274) | −0.3121 | −0.3121 | 4.1454 | 4.1454 |
| (−0.005, −0.495, 0.322) | −0.3122 | −0.3122 | 4.1434 | 4.1434 |
| (0.014, 0.474, 0.325) | −0.3125 | −0.3125 | 4.1448 | 4.1448 |
| (−0.035, 0.484, 0.365) | −0.3123 | −0.3123 | 4.1479 | 4.1478 |
| (0.028, 0.432, 0.392) | −0.3124 | −0.3124 | 4.1468 | 4.1468 |
| (−0.005, −0.495, 0.488) | −0.3115 | −0.3115 | 4.1411 | 4.1410 |
| (0.014, 0.474, 0.491) | −0.3115 | −0.3115 | 4.1419 | 4.1418 |
| (−0.035, 0.484, −0.468) | −0.3118 | −0.3118 | 4.1460 | 4.1459 |
| (0.028, 0.432, −0.441) | −0.3117 | −0.3117 | 4.1443 | 4.1442 |

Over all the bands, weighted by how near each level is to its edge, the root mean square miss is 0.2 meV. The series doesn't overshoot the calculated edges.

### Valleys and band edges

A valley is a minimum of a band's distance from the gap. Minima with a barrier of under 15 meV between them count as one valley, which is placed at a point of symmetry if it holds one, and its depth is that of its lowest point. These lie within 0.3 eV of their edge. Copies are those that symmetry makes, less any that are joined in that way, and more copies or bands hold more carriers at the same energy.

| Carriers | k | Depth (eV) | Copies | Bands |
| --- | --- | --- | --- | --- |
| holes | (0, 0.5, 0.5) | 0.000 | 1 | 1 |
| holes | (0.5, 0, 0) | 0.048 | 1 | 1 |
| holes | (0.5, 0, 0) | 0.066 | 1 | 2 |
| holes | (0, 0.5, 0) | 0.246 | 1 | 1 |
| electrons | (0, 0.5, 0.5) | 0.000 | 1 | 1 |

The highest valence band is 0.05 eV wide among the calculated points, and the lowest conduction band 0.96 eV.

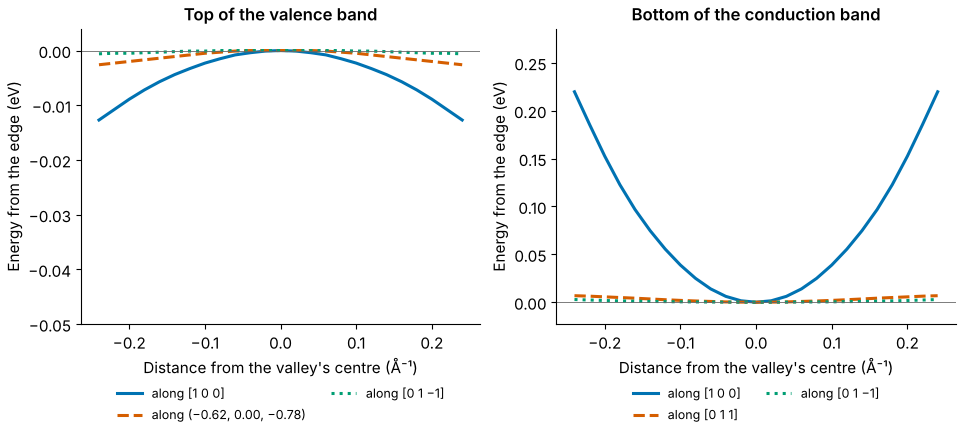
The interpolated bands of AgB3PbF12 (S1) near each edge, in r²SCAN, along the three principal axes of that side's conductivity. Thick lines are the band at the edge, and thin ones any of the next three that come into view. The two panels have their own scales.

The band at the holes' edge, in eV from that edge, through k = (0, 0.5, 0.5):

| Distance (Å⁻¹) | Along [1 0 0] | Along (−0.62, 0.00, −0.78) | Along [0 1 −1] |
| --- | --- | --- | --- |
| −0.24 | −0.0127 | −0.0026 | −0.0006 |
| −0.22 | −0.0108 | −0.0023 | −0.0005 |
| −0.20 | −0.0089 | −0.0020 | −0.0005 |
| −0.18 | −0.0072 | −0.0017 | −0.0004 |
| −0.16 | −0.0057 | −0.0014 | −0.0003 |
| −0.14 | −0.0044 | −0.0011 | −0.0002 |
| −0.12 | −0.0033 | −0.0008 | −0.0001 |
| −0.10 | −0.0023 | −0.0005 | −0.0001 |
| −0.08 | −0.0015 | −0.0003 | 0.0000 |
| −0.06 | −0.0008 | −0.0001 | 0.0000 |
| −0.04 | −0.0004 | 0.0000 | 0.0000 |
| −0.02 | −0.0001 | 0.0000 | 0.0000 |
| 0.00 | 0.0000 | 0.0000 | 0.0000 |
| 0.02 | −0.0001 | 0.0000 | 0.0000 |
| 0.04 | −0.0004 | 0.0000 | 0.0000 |
| 0.06 | −0.0008 | −0.0001 | 0.0000 |
| 0.08 | −0.0015 | −0.0003 | 0.0000 |
| 0.10 | −0.0023 | −0.0005 | −0.0001 |
| 0.12 | −0.0033 | −0.0008 | −0.0001 |
| 0.14 | −0.0044 | −0.0011 | −0.0002 |
| 0.16 | −0.0057 | −0.0014 | −0.0003 |
| 0.18 | −0.0072 | −0.0017 | −0.0004 |
| 0.20 | −0.0089 | −0.0020 | −0.0005 |
| 0.22 | −0.0108 | −0.0023 | −0.0005 |
| 0.24 | −0.0127 | −0.0026 | −0.0006 |

Its rise is its mean move away from the gap at ±0.04 Å⁻¹, and a parabola has m/mₑ = 3.81 eV Å² × k² over that rise. These masses are the fitted series' at this one point, and the next section's average over all the warm carriers.

| Along | Rise (meV) | Mass (mₑ) |
| --- | --- | --- |
| [1 0 0] | 0.40 | 15 |
| (−0.62, 0.00, −0.78) | 0.00 | flat |
| [0 1 −1] | 0.00 | flat |

The band at the electrons' edge, in eV from that edge, through k = (0, 0.5, 0.5):

| Distance (Å⁻¹) | Along [1 0 0] | Along [0 1 1] | Along [0 1 −1] |
| --- | --- | --- | --- |
| −0.24 | 0.2197 | 0.0068 | 0.0028 |
| −0.22 | 0.1855 | 0.0063 | 0.0023 |
| −0.20 | 0.1525 | 0.0056 | 0.0018 |
| −0.18 | 0.1227 | 0.0049 | 0.0014 |
| −0.16 | 0.0968 | 0.0042 | 0.0011 |
| −0.14 | 0.0747 | 0.0034 | 0.0008 |
| −0.12 | 0.0554 | 0.0026 | 0.0006 |
| −0.10 | 0.0388 | 0.0019 | 0.0004 |
| −0.08 | 0.0249 | 0.0013 | 0.0003 |
| −0.06 | 0.0139 | 0.0008 | 0.0002 |
| −0.04 | 0.0061 | 0.0003 | 0.0001 |
| −0.02 | 0.0015 | 0.0001 | 0.0000 |
| 0.00 | 0.0000 | 0.0000 | 0.0000 |
| 0.02 | 0.0015 | 0.0001 | 0.0000 |
| 0.04 | 0.0061 | 0.0003 | 0.0001 |
| 0.06 | 0.0139 | 0.0008 | 0.0002 |
| 0.08 | 0.0249 | 0.0013 | 0.0003 |
| 0.10 | 0.0388 | 0.0019 | 0.0004 |
| 0.12 | 0.0554 | 0.0026 | 0.0006 |
| 0.14 | 0.0747 | 0.0034 | 0.0008 |
| 0.16 | 0.0968 | 0.0042 | 0.0011 |
| 0.18 | 0.1227 | 0.0049 | 0.0014 |
| 0.20 | 0.1525 | 0.0056 | 0.0018 |
| 0.22 | 0.1855 | 0.0063 | 0.0023 |
| 0.24 | 0.2197 | 0.0068 | 0.0028 |

Its rises and masses are found in the same way.

| Along | Rise (meV) | Mass (mₑ) |
| --- | --- | --- |
| [1 0 0] | 6.10 | 1.0 |
| [0 1 1] | 0.30 | 20 |
| [0 1 −1] | 0.10 | flat |

### Effective masses

The mass that counts for conduction averages over every valley and band that the carriers occupy. With one time τ between collisions, σ = ne²τ/m, so the calculated σ/τ and n give the tensor 1/m without any knowledge of τ.

For holes at 300 K, BoltzTraP2 returned these densities and conductivities, with σ/τ in 10¹⁶ S/(m s):

| Fermi level into the band (eV) | Holes per cm³ | xx | xy | xz | yy | yz | zz |
| --- | --- | --- | --- | --- | --- | --- | --- |
| −0.320 | 1.38×10¹⁶ | 0.0000 | 0.0000 | 0.0000 | 0.0017 | 0.0000 | 0.0000 |
| −0.300 | 3.00×10¹⁶ | 0.0000 | 0.0000 | 0.0000 | 0.0036 | 0.0000 | 0.0000 |
| −0.280 | 6.50×10¹⁶ | 0.0000 | 0.0000 | 0.0000 | 0.0078 | 0.0000 | 0.0000 |
| −0.260 | 1.41×10¹⁷ | 0.0000 | 0.0000 | 0.0000 | 0.0168 | 0.0000 | 0.0001 |
| −0.240 | 3.06×10¹⁷ | 0.0001 | 0.0000 | 0.0000 | 0.0365 | 0.0000 | 0.0001 |
| −0.220 | 6.62×10¹⁷ | 0.0002 | 0.0000 | 0.0001 | 0.0790 | 0.0000 | 0.0003 |
| −0.200 | 1.44×10¹⁸ | 0.0004 | 0.0000 | 0.0002 | 0.1713 | 0.0000 | 0.0005 |
| −0.180 | 3.11×10¹⁸ | 0.0010 | 0.0000 | 0.0005 | 0.3711 | 0.0000 | 0.0012 |
| −0.160 | 6.74×10¹⁸ | 0.0021 | 0.0000 | 0.0010 | 0.8039 | 0.0000 | 0.0026 |
| −0.140 | 1.46×10¹⁹ | 0.0045 | 0.0000 | 0.0022 | 1.7398 | 0.0000 | 0.0056 |
| −0.120 | 3.15×10¹⁹ | 0.0098 | 0.0000 | 0.0047 | 3.7583 | 0.0000 | 0.0120 |
| −0.100 | 6.79×10¹⁹ | 0.0210 | 0.0000 | 0.0100 | 8.0870 | 0.0000 | 0.0256 |

Between those rows, the 1.0×10¹⁷ holes per cm³ of a net doping of 10¹⁷ have this σ/τ, in the same unit:

```
    0.000031     0.000000     0.000015
    0.000000     0.011927     0.000000
    0.000015     0.000000     0.000038
```

Dividing by ne²/mₑ = 0.2818, also in that unit, gives 1/m in 1/mₑ:

```
    0.00011     0.00000     0.00005
    0.00000     0.04233     0.00000
    0.00005     0.00000     0.00014
```

Its principal masses are 24 along [−1 0 0], over 30 along (0.62, 0.00, 0.78) and over 30 along [0 −1 1]. The conductivity mass of grains side by side is their harmonic mean, 70.5 mₑ, which says only that the band is flat and its carriers are localised. The Fermi level lies 0.269 eV from the edge, inside the gap, where one parabolic band of free electrons would hold 7.63×10¹⁴ per cm³. The density-of-states mass is therefore (1.00×10¹⁷/7.63×10¹⁴)^(2/3) = 25.8 mₑ.

With four different tenths of the k-points left out of the fit, though never the two at the edges, the conductivity mass is 71.41, 70.65, 70.60 and 70.83. Its largest change, 0.94 mₑ, is taken as the error from the sampling.

For electrons at 300 K, BoltzTraP2 returned these densities and conductivities, with σ/τ in 10¹⁶ S/(m s):

| Fermi level into the band (eV) | Electrons per cm³ | xx | xy | xz | yy | yz | zz |
| --- | --- | --- | --- | --- | --- | --- | --- |
| −0.280 | 1.14×10¹⁶ | 0.0000 | 0.0000 | 0.0000 | 0.0303 | 0.0000 | 0.0001 |
| −0.260 | 2.48×10¹⁶ | 0.0001 | 0.0000 | 0.0001 | 0.0658 | 0.0000 | 0.0002 |
| −0.240 | 5.37×10¹⁶ | 0.0002 | 0.0000 | 0.0002 | 0.1426 | 0.0000 | 0.0004 |
| −0.220 | 1.16×10¹⁷ | 0.0004 | 0.0000 | 0.0003 | 0.3091 | 0.0000 | 0.0008 |
| −0.200 | 2.52×10¹⁷ | 0.0009 | 0.0000 | 0.0007 | 0.6700 | 0.0000 | 0.0018 |
| −0.180 | 5.47×10¹⁷ | 0.0020 | 0.0000 | 0.0016 | 1.4520 | 0.0000 | 0.0039 |
| −0.160 | 1.18×10¹⁸ | 0.0044 | 0.0000 | 0.0035 | 3.1454 | 0.0000 | 0.0085 |
| −0.140 | 2.56×10¹⁸ | 0.0095 | 0.0000 | 0.0075 | 6.8086 | 0.0000 | 0.0183 |
| −0.120 | 5.54×10¹⁸ | 0.0204 | 0.0000 | 0.0162 | 14.7139 | 0.0000 | 0.0396 |
| −0.100 | 1.19×10¹⁹ | 0.0439 | 0.0000 | 0.0348 | 31.6862 | 0.0000 | 0.0851 |
| −0.080 | 2.55×10¹⁹ | 0.0934 | 0.0000 | 0.0739 | 67.7295 | 0.0000 | 0.1809 |
| −0.060 | 5.36×10¹⁹ | 0.1944 | 0.0000 | 0.1532 | 142.5490 | 0.0000 | 0.3765 |

Between those rows, the 1.0×10¹⁷ electrons per cm³ of a net doping of 10¹⁷ have this σ/τ, in the same unit:

```
    0.000369     0.000000     0.000294
    0.000000     0.265607     0.000000
    0.000294     0.000000     0.000716
```

Dividing by ne²/mₑ = 0.2818, also in that unit, gives 1/m in 1/mₑ:

```
    0.00131     0.00000     0.00104
    0.00000     0.94256     0.00000
    0.00104     0.00000     0.00254
```

Its principal masses are 1.1 along [−1 0 0], over 30 along [0 −1 −1] and over 30 along [0 −1 1]. The conductivity mass of grains side by side is their harmonic mean, 3.17 mₑ. The Fermi level lies 0.224 eV from the edge, inside the gap, where one parabolic band of free electrons would hold 4.34×10¹⁵ per cm³. The density-of-states mass is therefore (1.00×10¹⁷/4.34×10¹⁵)^(2/3) = 8.09 mₑ.

With four different tenths of the k-points left out of the fit, though never the two at the edges, the conductivity mass is 3.162, 3.164, 3.154 and 3.172. Its largest change, 0.016 mₑ, is taken as the error from the sampling. BoltzTraP2's four fits and sums, for both carriers, took 14 s on 4 CPUs (AMD EPYC).

Hotter carriers reach further from the edge, where a band is no longer a parabola and other valleys begin:

| Carriers | T (K) | Lightest | Middle | Heaviest | Conductivity mass | Density-of-states mass |
| --- | --- | --- | --- | --- | --- | --- |
| holes | 300 | 23.6 | over 30 | over 30 | over 30 | 25.8 |
| holes | 600 | over 30 | over 30 | over 30 | over 30 | 19.8 |
| holes | 900 | over 30 | over 30 | over 30 | over 30 | 16.3 |
| electrons | 300 | 1.06 | over 30 | over 30 | 3.17 | 8.09 |
| electrons | 600 | 1.06 | over 30 | over 30 | 3.17 | 5.40 |
| electrons | 900 | 1.07 | over 30 | over 30 | 3.20 | 4.20 |

### Polarons

A carrier in a polar crystal polarises the ions round it, and drags that cloud along. The coupling comes from the gap between the electronic permittivity ε∞ and the static one ε₀, which were calculated with the infrared response:

```
    2.182     0.000     0.002
    0.000     2.226     0.000
    0.002     0.000     2.179
```

```
    6.767     0.000    -0.033
    0.000     8.046     0.000
   -0.033     0.000     6.871
```

For long waves along x, y and z the longitudinal modes are the zeros of ε(ω), and each contributes a part of 1/ε∞ − 1/ε₀, here divided by three for the mean over the directions. The strongest are:

| Wave along | Energy (meV) | Frequency (THz) | Part of 1/ε∞ − 1/ε₀ |
| --- | --- | --- | --- |
| y | 24.7 | 5.96 | 0.0412 |
| z | 22.3 | 5.40 | 0.0375 |
| z | 142.0 | 34.34 | 0.0299 |
| y | 145.1 | 35.08 | 0.0298 |
| x | 22.4 | 5.43 | 0.0297 |
| x | 141.6 | 34.24 | 0.0295 |
| x | 17.5 | 4.23 | 0.0153 |
| y | 16.0 | 3.87 | 0.0096 |
| x | 19.7 | 4.77 | 0.0073 |
| z | 18.8 | 4.55 | 0.0058 |
| y | 18.6 | 4.50 | 0.0046 |
| z | 14.3 | 3.46 | 0.0046 |
| z | 19.2 | 4.65 | 0.0041 |
| x | 20.2 | 4.88 | 0.0030 |
| y | 8.9 | 2.14 | 0.0028 |
| z | 18.2 | 4.41 | 0.0028 |
| y | 19.6 | 4.73 | 0.0027 |
| z | 20.9 | 5.05 | 0.0026 |
| y | 11.0 | 2.66 | 0.0026 |
| x | 12.6 | 3.05 | 0.0026 |
| z | 125.4 | 30.33 | 0.0025 |
| x | 125.9 | 30.44 | 0.0024 |
| y | 18.2 | 4.40 | 0.0023 |
| x | 18.6 | 4.49 | 0.0022 |
| y | 13.1 | 3.17 | 0.0021 |
| z | 14.9 | 3.60 | 0.0019 |
| y | 12.5 | 3.01 | 0.0017 |
| x | 10.6 | 2.57 | 0.0017 |
| y | 12.3 | 2.98 | 0.0015 |
| z | 14.6 | 3.52 | 0.0015 |

All of them add up to 0.3163. They are replaced by the one phonon that a slow carrier would absorb as often, which is 27.0 meV at 300 K.

The holes have a mass over 30, so they are localised already, and the models of a polaron and a hydrogen-like dopant don't apply to them.

For electrons, with their conductivity mass at 300 K, Fröhlich's coupling is α = (1/ε∞ − 1/ε₀) √(m Ry/ħω) = 0.3163 × √(3.17 × 13.606/0.0270) = 12.63. Feynman's model ties the carrier by a spring to a second particle that stands for the cloud, and chooses its two frequencies v and w, in units of ω, to make the energy least. At 0 K they are 20.85 and 1.11, which binds the polaron by 535 meV. At 300 K the free energy is least for 25.60 and 2.35. The length √(ħ/mω) is 9.4 Å, so the radius is 9.4 × √(3v/(2(v² − w²))) = 2.3 Å. That is under 5 Å, no more than a few bonds, so the continuum fails: its binding isn't to be believed, and its mass and mobility aren't given. Such a carrier is likely to trap itself on one site and move by hopping.

| Carriers | T (K) | Phonon (meV) | α | v | w | Radius (Å) |
| --- | --- | --- | --- | --- | --- | --- |
| electrons | 300 | 27.0 | 12.63 | 25.60 | 2.35 | 2.3 |
| electrons | 600 | 29.4 | 12.12 | 28.05 | 5.67 | 2.1 |
| electrons | 900 | 29.9 | 12.02 | 32.97 | 9.93 | 2.0 |

The model takes one round, parabolic band, with its mass at 300 K in every row, and one phonon, and leaves out the short-range pull of the lattice, which can trap a carrier even where the radius is large.

### The undoped crystal, and its dopants

A band holds carriers as N = 2(m kT/2πħ²)^(3/2) levels at its edge would, with m the density-of-states mass above. Heat then excites nᵢ = √(N_c N_v) exp(−E_g/2kT) of each kind. The gap is 4.452 + 4.816 = 9.268 eV, with the correction from the dielectric-dependent hybrid of r²SCAN, and is kept at its value for atoms at rest. Hybrids differ in how much exact exchange they mix in, and so in the gap. In the calculation of this polymorph's optics, HSE06 widens it by 6.106 − 4.395 = 1.711 eV. That would multiply nᵢ at 300 K by exp((4.816 − 1.711) eV/2kT), which is about 1.2×10²⁶, and shows how uncertain nᵢ is.

| T (K) | N_c (per cm³) | N_v (per cm³) | E_g/2kT | nᵢ (per cm³) | Fermi level above the valence top (eV) |
| --- | --- | --- | --- | --- | --- |
| 300 | 5.78×10²⁰ | 3.29×10²¹ | 179.26 | 1.94×10⁻⁵⁷ | 4.657 |
| 600 | 8.90×10²⁰ | 6.25×10²¹ | 89.63 | 2.80×10⁻¹⁸ | 4.685 |
| 900 | 1.12×10²¹ | 8.59×10²¹ | 59.75 | 3.48×10⁻⁵ | 4.713 |

A singly charged donor that kept the band's shape would hold one of its electrons as a hydrogen atom does. With the mean static permittivity of 7.228, it is bound by 13.606 eV × 3.17/7.228² = 826 meV, at a radius of 0.529 Å × 7.228/3.17 = 1.2 Å. That is under 5 Å, too small for this picture, so the real level depends on the dopant and is likely to be deep.

### Limits

A mass's error bar is its largest change when a tenth of the k-points is left out of the fit. That covers the sampling alone, and not the functional or the model. Spin–orbit coupling is left out of S1, though heavy elements make up much of a band edge in the run that relaxed the cell, so that side's mass is uncertain. No Boltzmann mobility is given for holes. The holes' conductivity mass is over 3 electron masses, so they would go only about an atomic spacing between collisions, and band transport doesn't describe them. No Boltzmann mobility is given for electrons. The electrons' conductivity mass is over 3 electron masses, so they would go only about an atomic spacing between collisions, and band transport doesn't describe them. Whether the crystal can be doped is a question for its defects.

## The gap against temperature of AgB3PbF12 in polymorph S1

Structure: S1 (P21), 34 atoms

Atoms move even at 0 K, and that moves the band edges. The shift is found here by freezing the motion. In a supercell every phonon is given its root mean square amplitude at a temperature, with a random sign, and DFT gives the levels of that one arrangement. Each pattern of signs is calculated forward and reversed, which cancels every term that is odd in the displacements, and several patterns show how much is left of the cross terms between modes. The same signs serve at every temperature. Freezing the atoms is sound between levels that lie far more than a phonon's energy apart, and is rough for closer ones.

The levels are from VASP with r²SCAN+rVV10 at a cutoff of 500 eV. The density is summed at the one wave vector (¼, ¼, ¼) of the supercell, which can split degenerate levels a little, and the wave vectors of the band edges are added with no weight. The weighted point alone sets the Fermi level, so the occupations that VASP prints at the others mean nothing, and the edges are found by counting bands. Only differences from the same supercell at rest are used. A single edge's shift is measured from the cell's mean electrostatic potential, and only the gap's is free of that reference.

### The supercells and their phonons

A displaced supercell samples only the phonons whose waves fit it, so it should be wide in every direction. Among the multiples of the cell of its size, the roundest was taken, and a smaller one to show how much the size matters.

| Supercell | Atoms | Rows, in the cell's vectors | Lengths (Å) | Volume (Å³) |
| --- | --- | --- | --- | --- |
| Main | 102 | −1 1 0; 1 0 −1; −1 −1 −1 | 10.80, 10.90, 10.93 | 1285 |
| Small | 34 | 1 0 0; 0 1 0; 0 0 1 | 6.14, 8.88, 9.00 | 428 |

The phonons come from PET-MAD, a potential learned from r²SCAN, which is the one meant here unless another is named, by displacements of 0.02 Å at DFT's lattice. Its atoms were first relaxed, and moved by at most 0.120 Å. The modes are then laid on DFT's own positions. The main supercell has 303 modes besides the translations, all real. Their frequencies in THz are:

```
0.47 0.87 0.87 0.91 0.91 1.06 1.06 1.08 1.10 1.19 1.19 1.22 1.22 1.27 1.27 1.38
1.38 1.42 1.44 1.44 1.49 1.52 1.52 1.54 1.60 1.60 1.67 1.70 1.70 1.77 1.86 1.86
1.95 1.95 1.95 1.96 2.00 2.02 2.02 2.17 2.17 2.21 2.24 2.27 2.27 2.35 2.35 2.48
2.48 2.48 2.49 2.52 2.56 2.56 2.66 2.66 2.71 2.71 2.75 2.78 2.78 2.81 2.84 2.86
2.86 2.90 2.91 2.91 2.96 2.96 2.98 3.04 3.04 3.05 3.05 3.09 3.09 3.10 3.16 3.16
3.18 3.18 3.23 3.25 3.25 3.29 3.33 3.33 3.34 3.40 3.41 3.41 3.43 3.52 3.52 3.52
3.55 3.63 3.63 3.83 3.83 3.92 3.92 3.92 4.01 4.10 4.20 4.20 4.22 4.26 4.26 4.38
4.41 4.41 4.41 4.51 4.51 4.54 4.63 4.63 4.63 4.79 4.82 4.82 4.88 4.88 4.88 5.04
5.06 5.06 5.11 5.17 5.17 5.17 5.32 5.32 5.38 5.38 5.61 5.61 5.85 10.17 10.19 10.19
10.22 10.22 10.24 10.31 10.31 10.33 10.33 10.33 10.34 10.39 10.39 10.40 10.44 10.44 10.44 10.60
10.66 10.66 10.76 10.76 10.76 10.82 10.83 10.87 10.87 10.91 10.91 10.94 11.04 11.04 11.06 11.06
11.13 15.10 15.15 15.17 15.17 15.19 15.20 15.20 15.23 15.23 15.24 15.26 15.26 15.26 15.29 15.29
15.29 15.31 15.31 15.32 15.34 15.34 15.35 15.35 15.39 15.40 15.40 15.41 15.44 15.44 15.46 15.47
15.48 15.48 15.50 15.50 15.55 15.55 15.55 15.57 15.59 15.59 15.59 15.65 15.69 15.69 15.71 15.71
15.72 15.76 15.79 15.79 15.80 15.80 15.82 22.75 22.78 22.80 22.80 22.80 22.83 22.83 22.83 22.85
22.85 22.87 22.87 22.92 22.92 22.94 22.96 22.96 23.05 28.54 28.57 28.57 28.61 28.63 28.63 28.70
28.78 29.06 29.06 29.15 29.15 29.25 29.45 29.45 29.88 29.88 30.09 30.46 30.46 30.56 30.56 30.61
30.73 30.73 30.77 30.83 30.88 30.88 31.02 31.02 31.08 31.16 31.21 31.21 31.25 31.38 31.43 31.43
31.59 31.59 31.78 31.80 31.80 31.88 31.95 31.95 31.98 32.18 33.05 34.25 34.25 34.29 34.29
```

A mode of angular frequency ω has the mean square amplitude σ² = (ħ/2ω) coth(ħω/2kT), in coordinates weighted by the square root of the mass. Summed over the modes, that gives each element's root mean square displacement along one axis, in pm:

| T (K) | B | F | Ag | Pb |
| --- | --- | --- | --- | --- |
| 0 | 5.8 | 7.5 | 5.4 | 3.5 |
| 75 | 7.0 | 9.7 | 9.2 | 5.0 |
| 150 | 8.7 | 12.7 | 12.8 | 6.8 |
| 300 | 11.6 | 17.5 | 17.9 | 9.6 |
| 600 | 15.9 | 24.6 | 25.3 | 13.5 |

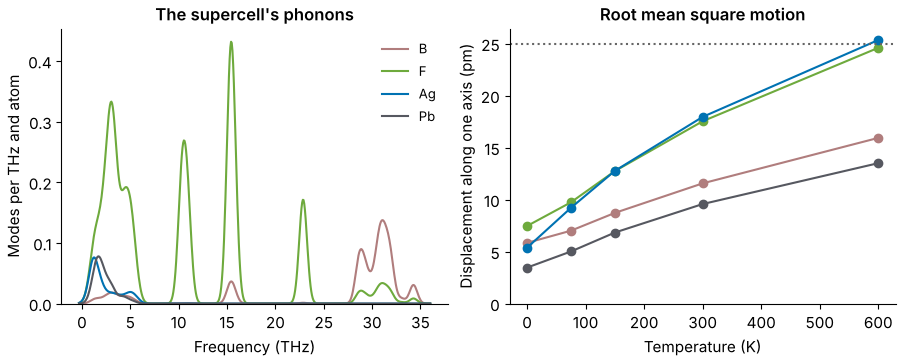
The phonons from which the supercell of 102 atoms is displaced, divided among the elements by their shares of each mode's kinetic energy (left), and each element's harmonic motion (right). Temperatures at which any element passes the dotted line aren't used.

Harmonic motion is taken as a guide only up to 25 pm, and the supercells are displaced as at 0, 150 and 300 K.

### The main supercell, of 102 atoms

At rest its 768 electrons fill 384 bands. VASP's settings, its cycles and its levels round the gap were:

```
ENCUT = 500
EDIFF = 3.06e-05
NBANDS = 476
ISMEAR = 0
SIGMA = 0.02
METAGGA = R2SCAN
LUSE_VDW = True
BPARAM = 11.95
CPARAM = 0.0093
ISYM = -1
```

```
       N       E                     dE             d eps       ncg     rms          rms(c)
DAV:   1    -0.106803090495E+04   -0.10680E+04   -0.19527E+01  2460   0.164E+01    0.330E+00
DAV:   2    -0.106794780104E+04    0.83104E-01   -0.15643E+00  3285   0.504E+00    0.193E+00
DAV:   3    -0.106793905243E+04    0.87486E-02   -0.53777E-01  3180   0.221E+00    0.962E-01
DAV:   4    -0.106793216499E+04    0.68874E-02   -0.45814E-02  3225   0.844E-01    0.517E-01
DAV:   5    -0.106793026918E+04    0.18958E-02   -0.17603E-02  2925   0.458E-01    0.118E-01
DAV:   6    -0.106792944976E+04    0.81942E-03   -0.12388E-03  3075   0.182E-01    0.574E-02
DAV:   7    -0.106792952237E+04   -0.72608E-04   -0.69429E-04  3225   0.932E-02    0.303E-02
DAV:   8    -0.106792958783E+04   -0.65465E-04   -0.10212E-04  1890   0.527E-02    0.900E-03
DAV:   9    -0.106792954945E+04    0.38383E-04   -0.21314E-05  1305   0.244E-02    0.379E-03
DAV:  10    -0.106792952175E+04    0.27697E-04   -0.13208E-05  1320   0.184E-02    0.271E-03
DAV:  11    -0.106792951748E+04    0.42672E-05   -0.90469E-06  1290   0.156E-02    0.136E-03
DAV:  12    -0.106792952047E+04   -0.29848E-05   -0.63339E-06  1230   0.124E-02
   1 F= -.10679295E+04 E0= -.10679295E+04  d E =-.773124E-47
```

```
 k-point     2 :      -0.3333   -0.3333    0.0000
  band No.  band energies     occupation
    379      -0.4006      2.00000
    380      -0.3809      2.00000
    381      -0.3803      2.00000
    382      -0.3485      2.00000
    383      -0.3480      2.00000
    384      -0.3237      2.00000
    385       4.0727      0.00000
    386       4.4860      0.00000
    387       4.4893      0.00000
    388       5.5652      0.00000
    389       5.5923      0.00000
    390       5.6931      0.00000
```
The first 13 valence levels, from the gap outwards: −0.3237 −0.3480 −0.3485 −0.3803 −0.3809 −0.4006 −0.4020 −0.4083 −0.4085 −0.4231 −0.4337 −0.4456 −0.5712

In the supercell's zone the valence edge lies at (−0.333, −0.333, 0), and the conduction edge at (−0.333, −0.333, 0). The gap at rest is 4.0727 − (−0.3237) = 4.3964 eV, the energy is −1067.9295 eV, and the root mean square force 0.018 eV/Å.

Vibrations mix levels that are closer than a phonon's energy, which here reaches 142 meV. So each edge is followed as the mean of a group of levels, cut off at the widest spacing that starts within 100 meV of the edge and ends beyond 35 meV. That is the mean of 3 levels within 0.025 eV for the valence edge, at −0.3401 eV, and one level for the conduction edge, at 4.0727 eV. Their separation at rest is 4.4128 eV, and its change is taken as the gap's shift.

#### Main supercell at 0 K

Pattern 1, forward: 12 cycles, energy −1063.8164 eV, root mean square force 0.974 eV/Å.

```
 k-point     2 :      -0.3333   -0.3333    0.0000
  band No.  band energies     occupation
    379      -0.4675      2.00000
    380      -0.4243      2.00000
    381      -0.4157      2.00000
    382      -0.3516      2.00000
    383      -0.3176      2.00000
    384      -0.2849      2.00000
    385       3.8918      0.00000
    386       4.3143      0.00000
    387       4.4589      0.00000
    388       5.2428      0.00000
    389       5.3323      0.00000
    390       5.4156      0.00000
```
The first 13 valence levels, from the gap outwards: −0.2849 −0.3176 −0.3516 −0.4157 −0.4243 −0.4675 −0.4923 −0.5302 −0.6460 −0.6618 −0.6834 −0.7362 −0.7733

Pattern 1, reversed: 12 cycles, energy −1064.0231 eV, root mean square force 0.882 eV/Å.

```
 k-point     2 :      -0.3333   -0.3333    0.0000
  band No.  band energies     occupation
    379      -0.2219      2.00000
    380      -0.1682      2.00000
    381      -0.1514      2.00000
    382      -0.0971      2.00000
    383       0.0121      2.00000
    384       0.1172      2.00000
    385       4.0987      0.00000
    386       4.5448      0.00000
    387       4.6391      0.00000
    388       5.4289      0.00000
    389       5.5216      0.00000
    390       5.6448      0.00000
```
The first 13 valence levels, from the gap outwards: 0.1172 0.0121 −0.0971 −0.1514 −0.1682 −0.2219 −0.2538 −0.3083 −0.3379 −0.3469 −0.4211 −0.4813 −0.5005

Pattern 2, forward: 12 cycles, energy −1064.0061 eV, root mean square force 0.913 eV/Å.

```
 k-point     2 :      -0.3333   -0.3333    0.0000
  band No.  band energies     occupation
    379      -0.3487      2.00000
    380      -0.3262      2.00000
    381      -0.3173      2.00000
    382      -0.2491      2.00000
    383      -0.2387      2.00000
    384      -0.1728      2.00000
    385       3.9658      0.00000
    386       4.3951      0.00000
    387       4.5069      0.00000
    388       5.4378      0.00000
    389       5.5121      0.00000
    390       5.5807      0.00000
```
The first 13 valence levels, from the gap outwards: −0.1728 −0.2387 −0.2491 −0.3173 −0.3262 −0.3487 −0.3982 −0.4218 −0.5240 −0.5607 −0.6015 −0.6444 −0.6935

Pattern 2, reversed: 12 cycles, energy −1063.8573 eV, root mean square force 1.021 eV/Å.

```
 k-point     2 :      -0.3333   -0.3333    0.0000
  band No.  band energies     occupation
    379      -0.2935      2.00000
    380      -0.2474      2.00000
    381      -0.1590      2.00000
    382      -0.0213      2.00000
    383       0.0472      2.00000
    384       0.1812      2.00000
    385       4.0697      0.00000
    386       4.4304      0.00000
    387       4.6431      0.00000
    388       5.3972      0.00000
    389       5.5769      0.00000
    390       5.6078      0.00000
```
The first 13 valence levels, from the gap outwards: 0.1812 0.0472 −0.0213 −0.1590 −0.2474 −0.2935 −0.3346 −0.3987 −0.4030 −0.4442 −0.4609 −0.4863 −0.5229

Pattern 3, forward: 12 cycles, energy −1064.0908 eV, root mean square force 0.894 eV/Å.

```
 k-point     2 :      -0.3333   -0.3333    0.0000
  band No.  band energies     occupation
    379      -0.4843      2.00000
    380      -0.4150      2.00000
    381      -0.3833      2.00000
    382      -0.3669      2.00000
    383      -0.2771      2.00000
    384      -0.1045      2.00000
    385       3.9173      0.00000
    386       4.2661      0.00000
    387       4.4836      0.00000
    388       5.4169      0.00000
    389       5.5414      0.00000
    390       5.6332      0.00000
```
The first 13 valence levels, from the gap outwards: −0.1045 −0.2771 −0.3669 −0.3833 −0.4150 −0.4843 −0.5014 −0.5195 −0.5464 −0.5839 −0.5907 −0.6358 −0.6372

Pattern 3, reversed: 12 cycles, energy −1063.8212 eV, root mean square force 1.056 eV/Å.

```
 k-point     2 :      -0.3333   -0.3333    0.0000
  band No.  band energies     occupation
    379      -0.2532      2.00000
    380      -0.2266      2.00000
    381      -0.2115      2.00000
    382      -0.1880      2.00000
    383      -0.0508      2.00000
    384       0.0967      2.00000
    385       4.0806      0.00000
    386       4.5513      0.00000
    387       4.6377      0.00000
    388       5.3045      0.00000
    389       5.4985      0.00000
    390       5.5476      0.00000
```
The first 13 valence levels, from the gap outwards: 0.0967 −0.0508 −0.1880 −0.2115 −0.2266 −0.2532 −0.2999 −0.3182 −0.3670 −0.3890 −0.4188 −0.4802 −0.5100

| Pattern | Separation, forward (eV) | Reversed (eV) | Their mean (eV) | Less that at rest (meV) | Valence edge's shift (meV) | Conduction edge's shift (meV) |
| --- | --- | --- | --- | --- | --- | --- |
| 1 | 4.2098 | 4.0880 | 4.1489 | −263.9 | +186.4 | −77.5 |
| 2 | 4.1860 | 4.0007 | 4.0933 | −319.4 | +264.5 | −54.9 |
| 3 | 4.1668 | 4.1280 | 4.1474 | −265.4 | +191.6 | −73.8 |

The mean shift of the gap is −282.9 meV, with a standard error of 18.3 meV over the 3 patterns.

#### Main supercell at 150 K

Pattern 1, forward: 12 cycles, energy −1062.4263 eV, root mean square force 0.986 eV/Å.

```
 k-point     2 :      -0.3333   -0.3333    0.0000
  band No.  band energies     occupation
    379      -0.4376      2.00000
    380      -0.4112      2.00000
    381      -0.3477      2.00000
    382      -0.3053      2.00000
    383      -0.2927      2.00000
    384      -0.2336      2.00000
    385       3.8349      0.00000
    386       4.2464      0.00000
    387       4.5257      0.00000
    388       5.0703      0.00000
    389       5.1887      0.00000
    390       5.3080      0.00000
```
The first 13 valence levels, from the gap outwards: −0.2336 −0.2927 −0.3053 −0.3477 −0.4112 −0.4376 −0.4794 −0.5318 −0.6591 −0.7093 −0.7294 −0.7440 −0.7607

Pattern 1, reversed: 12 cycles, energy −1063.1849 eV, root mean square force 0.900 eV/Å.

```
 k-point     2 :      -0.3333   -0.3333    0.0000
  band No.  band energies     occupation
    379      -0.1966      2.00000
    380      -0.1798      2.00000
    381      -0.1097      2.00000
    382      -0.1035      2.00000
    383       0.1279      2.00000
    384       0.1999      2.00000
    385       4.0200      0.00000
    386       4.4407      0.00000
    387       4.6000      0.00000
    388       5.2972      0.00000
    389       5.4970      0.00000
    390       5.5919      0.00000
```
The first 13 valence levels, from the gap outwards: 0.1999 0.1279 −0.1035 −0.1097 −0.1798 −0.1966 −0.2545 −0.2816 −0.3675 −0.3982 −0.4155 −0.4545 −0.5166

Pattern 2, forward: 12 cycles, energy −1062.9417 eV, root mean square force 0.955 eV/Å.

```
 k-point     2 :      -0.3333   -0.3333    0.0000
  band No.  band energies     occupation
    379      -0.3547      2.00000
    380      -0.3480      2.00000
    381      -0.3121      2.00000
    382      -0.2738      2.00000
    383      -0.2444      2.00000
    384      -0.1403      2.00000
    385       4.0218      0.00000
    386       4.3691      0.00000
    387       4.5287      0.00000
    388       5.3167      0.00000
    389       5.4307      0.00000
    390       5.4634      0.00000
```
The first 13 valence levels, from the gap outwards: −0.1403 −0.2444 −0.2738 −0.3121 −0.3480 −0.3547 −0.4121 −0.4342 −0.4881 −0.5173 −0.5202 −0.6061 −0.6471

Pattern 2, reversed: 12 cycles, energy −1063.1738 eV, root mean square force 1.002 eV/Å.

```
 k-point     2 :      -0.3333   -0.3333    0.0000
  band No.  band energies     occupation
    379      -0.2500      2.00000
    380      -0.2157      2.00000
    381      -0.1080      2.00000
    382      -0.0485      2.00000
    383       0.0115      2.00000
    384       0.2281      2.00000
    385       4.0742      0.00000
    386       4.4331      0.00000
    387       4.5955      0.00000
    388       5.3539      0.00000
    389       5.5266      0.00000
    390       5.5806      0.00000
```
The first 13 valence levels, from the gap outwards: 0.2281 0.0115 −0.0485 −0.1080 −0.2157 −0.2500 −0.3062 −0.3791 −0.4198 −0.4410 −0.4553 −0.4780 −0.5338

Pattern 3, forward: 12 cycles, energy −1063.2284 eV, root mean square force 0.887 eV/Å.

```
 k-point     2 :      -0.3333   -0.3333    0.0000
  band No.  band energies     occupation
    379      -0.4619      2.00000
    380      -0.4329      2.00000
    381      -0.3684      2.00000
    382      -0.3264      2.00000
    383      -0.2243      2.00000
    384      -0.0216      2.00000
    385       3.8084      0.00000
    386       4.2044      0.00000
    387       4.4671      0.00000
    388       5.3201      0.00000
    389       5.4320      0.00000
    390       5.5222      0.00000
```
The first 13 valence levels, from the gap outwards: −0.0216 −0.2243 −0.3264 −0.3684 −0.4329 −0.4619 −0.5027 −0.5351 −0.5734 −0.5917 −0.6252 −0.6473 −0.6736

Pattern 3, reversed: 12 cycles, energy −1063.0883 eV, root mean square force 1.068 eV/Å.

```
 k-point     2 :      -0.3333   -0.3333    0.0000
  band No.  band energies     occupation
    379      -0.2473      2.00000
    380      -0.1532      2.00000
    381      -0.0993      2.00000
    382      -0.0570      2.00000
    383      -0.0342      2.00000
    384       0.2224      2.00000
    385       3.9341      0.00000
    386       4.5028      0.00000
    387       4.6835      0.00000
    388       5.2142      0.00000
    389       5.3608      0.00000
    390       5.4583      0.00000
```
The first 13 valence levels, from the gap outwards: 0.2224 −0.0342 −0.0570 −0.0993 −0.1532 −0.2473 −0.2961 −0.3174 −0.3960 −0.4531 −0.4652 −0.5020 −0.5207

| Pattern | Separation, forward (eV) | Reversed (eV) | Their mean (eV) | Less that at rest (meV) | Valence edge's shift (meV) | Conduction edge's shift (meV) |
| --- | --- | --- | --- | --- | --- | --- |
| 1 | 4.1121 | 3.9452 | 4.0287 | −384.1 | +238.8 | −145.3 |
| 2 | 4.2413 | 4.0105 | 4.1259 | −286.9 | +262.2 | −24.7 |
| 3 | 3.9992 | 3.8904 | 3.9448 | −468.0 | +266.6 | −201.5 |

The mean shift of the gap is −379.7 meV, with a standard error of 52.3 meV over the 3 patterns.

#### Main supercell at 300 K

Pattern 1, forward: 12 cycles, energy −1059.3251 eV, root mean square force 1.088 eV/Å.

```
 k-point     2 :      -0.3333   -0.3333    0.0000
  band No.  band energies     occupation
    379      -0.3969      2.00000
    380      -0.3823      2.00000
    381      -0.2542      2.00000
    382      -0.2228      2.00000
    383      -0.1819      2.00000
    384      -0.1364      2.00000
    385       3.7471      0.00000
    386       4.2093      0.00000
    387       4.5587      0.00000
    388       4.9250      0.00000
    389       5.0001      0.00000
    390       5.1423      0.00000
```
The first 13 valence levels, from the gap outwards: −0.1364 −0.1819 −0.2228 −0.2542 −0.3823 −0.3969 −0.4240 −0.5007 −0.6218 −0.6393 −0.6592 −0.7167 −0.7201

Pattern 1, reversed: 12 cycles, energy −1060.9876 eV, root mean square force 1.007 eV/Å.

```
 k-point     2 :      -0.3333   -0.3333    0.0000
  band No.  band energies     occupation
    379      -0.1889      2.00000
    380      -0.1538      2.00000
    381      -0.0775      2.00000
    382      -0.0689      2.00000
    383       0.2575      2.00000
    384       0.3362      2.00000
    385       3.9158      0.00000
    386       4.3639      0.00000
    387       4.5375      0.00000
    388       5.1419      0.00000
    389       5.4323      0.00000
    390       5.5239      0.00000
```
The first 13 valence levels, from the gap outwards: 0.3362 0.2575 −0.0689 −0.0775 −0.1538 −0.1889 −0.1933 −0.2913 −0.3314 −0.3731 −0.4171 −0.4713 −0.4998

Pattern 2, forward: 12 cycles, energy −1060.6802 eV, root mean square force 1.064 eV/Å.

```
 k-point     2 :      -0.3333   -0.3333    0.0000
  band No.  band energies     occupation
    379      -0.3112      2.00000
    380      -0.3005      2.00000
    381      -0.2849      2.00000
    382      -0.2444      2.00000
    383      -0.2279      2.00000
    384      -0.1048      2.00000
    385       4.0320      0.00000
    386       4.3454      0.00000
    387       4.5467      0.00000
    388       5.1836      0.00000
    389       5.3076      0.00000
    390       5.3795      0.00000
```
The first 13 valence levels, from the gap outwards: −0.1048 −0.2279 −0.2444 −0.2849 −0.3005 −0.3112 −0.3467 −0.4347 −0.4451 −0.5158 −0.5273 −0.5801 −0.5940

Pattern 2, reversed: 12 cycles, energy −1061.6016 eV, root mean square force 1.035 eV/Å.

```
 k-point     2 :      -0.3333   -0.3333    0.0000
  band No.  band energies     occupation
    379      -0.1937      2.00000
    380      -0.1821      2.00000
    381      -0.0650      2.00000
    382      -0.0353      2.00000
    383       0.0278      2.00000
    384       0.3350      2.00000
    385       4.0836      0.00000
    386       4.4137      0.00000
    387       4.5899      0.00000
    388       5.3074      0.00000
    389       5.4566      0.00000
    390       5.5117      0.00000
```
The first 13 valence levels, from the gap outwards: 0.3350 0.0278 −0.0353 −0.0650 −0.1821 −0.1937 −0.3006 −0.3602 −0.4158 −0.4371 −0.4535 −0.4699 −0.5213

Pattern 3, forward: 12 cycles, energy −1061.0700 eV, root mean square force 0.954 eV/Å.

```
 k-point     2 :      -0.3333   -0.3333    0.0000
  band No.  band energies     occupation
    379      -0.4043      2.00000
    380      -0.3746      2.00000
    381      -0.3240      2.00000
    382      -0.2592      2.00000
    383      -0.1698      2.00000
    384       0.0721      2.00000
    385       3.6777      0.00000
    386       4.1338      0.00000
    387       4.4319      0.00000
    388       5.2088      0.00000
    389       5.3107      0.00000
    390       5.4054      0.00000
```
The first 13 valence levels, from the gap outwards: 0.0721 −0.1698 −0.2592 −0.3240 −0.3746 −0.4043 −0.4495 −0.5153 −0.5641 −0.6066 −0.6434 −0.6971 −0.7331

Pattern 3, reversed: 12 cycles, energy −1061.3525 eV, root mean square force 1.124 eV/Å.

```
 k-point     2 :      -0.3333   -0.3333    0.0000
  band No.  band energies     occupation
    379      -0.2056      2.00000
    380      -0.0810      2.00000
    381      -0.0075      2.00000
    382       0.0178      2.00000
    383       0.0960      2.00000
    384       0.3278      2.00000
    385       3.8133      0.00000
    386       4.3761      0.00000
    387       4.7828      0.00000
    388       5.0381      0.00000
    389       5.2132      0.00000
    390       5.3425      0.00000
```
The first 13 valence levels, from the gap outwards: 0.3278 0.0960 0.0178 −0.0075 −0.0810 −0.2056 −0.2199 −0.3159 −0.3337 −0.4163 −0.4541 −0.4704 −0.4937

| Pattern | Separation, forward (eV) | Reversed (eV) | Their mean (eV) | Less that at rest (meV) | Valence edge's shift (meV) | Conduction edge's shift (meV) |
| --- | --- | --- | --- | --- | --- | --- |
| 1 | 3.9275 | 3.7409 | 3.8342 | −578.6 | +337.4 | −241.2 |
| 2 | 4.2244 | 3.9744 | 4.0994 | −313.4 | +298.5 | −14.9 |
| 3 | 3.7967 | 3.6661 | 3.7314 | −681.4 | +354.2 | −327.2 |

The mean shift of the gap is −524.5 meV, with a standard error of 109.6 meV over the 3 patterns.

### The small supercell, of 34 atoms

At rest its 256 electrons fill 128 bands. VASP's settings, its cycles and its levels round the gap were:

```
ENCUT = 500
EDIFF = 1.0199999999999999e-05
NBANDS = 159
ISMEAR = 0
SIGMA = 0.02
METAGGA = R2SCAN
LUSE_VDW = True
BPARAM = 11.95
CPARAM = 0.0093
ISYM = -1
```

```
       N       E                     dE             d eps       ncg     rms          rms(c)
DAV:   1    -0.355930016905E+03   -0.35593E+03   -0.66701E+00   840   0.175E+01    0.183E+00
DAV:   2    -0.355935091617E+03   -0.50747E-02   -0.62145E-01  1120   0.527E+00    0.111E+00
DAV:   3    -0.355929903546E+03    0.51881E-02   -0.16995E-01  1104   0.216E+00    0.598E-01
DAV:   4    -0.355927608940E+03    0.22946E-02   -0.11177E-02  1000   0.676E-01    0.347E-01
DAV:   5    -0.355926386952E+03    0.12220E-02   -0.97816E-03   960   0.579E-01    0.653E-02
DAV:   6    -0.355926078813E+03    0.30814E-03   -0.50441E-04  1048   0.184E-01    0.415E-02
DAV:   7    -0.355926102653E+03   -0.23841E-04   -0.26320E-04  1160   0.998E-02    0.167E-02
DAV:   8    -0.355926143915E+03   -0.41262E-04   -0.26559E-05   528   0.411E-02    0.342E-03
DAV:   9    -0.355926126247E+03    0.17668E-04   -0.70684E-06   456   0.222E-02    0.199E-03
DAV:  10    -0.355926119351E+03    0.68963E-05   -0.38882E-06   440   0.162E-02    0.997E-04
DAV:  11    -0.355926117841E+03    0.15095E-05   -0.27412E-06   416   0.133E-02    0.490E-04
DAV:  12    -0.355926118405E+03   -0.56397E-06   -0.17927E-06   416   0.106E-02
   1 F= -.35592612E+03 E0= -.35592612E+03  d E =-.160435E-56
```

```
 k-point     2 :       0.0000   -0.3333    0.3333
  band No.  band energies     occupation
    123      -0.8323      2.00000
    124      -0.5713      2.00000
    125      -0.4456      2.00000
    126      -0.4342      2.00000
    127      -0.4231      2.00000
    128      -0.3243      2.00000
    129       4.0713      0.00000
    130       5.6918      0.00000
    131       5.7458      0.00000
    132       5.8745      0.00000
    133       5.9936      0.00000
    134       6.3670      0.00000
```

In the supercell's zone the valence edge lies at (0, −0.333, 0.333), and the conduction edge at (0, −0.333, 0.333). The gap at rest is 4.0713 − (−0.3243) = 4.3956 eV, the energy is −355.9261 eV, and the root mean square force 0.012 eV/Å.

Vibrations mix levels that are closer than a phonon's energy, which here reaches 137 meV. So each edge is followed as the mean of a group of levels, cut off at the widest spacing that starts within 100 meV of the edge and ends beyond 35 meV. That is one level for the valence edge, at −0.3243 eV, and one level for the conduction edge, at 4.0713 eV. Their separation at rest is 4.3956 eV, and its change is taken as the gap's shift.

#### Small supercell at 300 K

Pattern 1, forward: 12 cycles, energy −353.2011 eV, root mean square force 1.211 eV/Å.

```
 k-point     2 :       0.0000   -0.3333    0.3333
  band No.  band energies     occupation
    123      -0.1506      2.00000
    124      -0.0205      2.00000
    125       0.0269      2.00000
    126       0.1058      2.00000
    127       0.2982      2.00000
    128       0.5462      2.00000
    129       4.5109      0.00000
    130       5.1139      0.00000
    131       5.2853      0.00000
    132       5.7065      0.00000
    133       5.7493      0.00000
    134       6.1174      0.00000
```

Pattern 1, reversed: 12 cycles, energy −353.9063 eV, root mean square force 0.915 eV/Å.

```
 k-point     2 :       0.0000   -0.3333    0.3333
  band No.  band energies     occupation
    123      -1.1700      2.00000
    124      -1.0132      2.00000
    125      -0.9190      2.00000
    126      -0.8520      2.00000
    127      -0.7958      2.00000
    128      -0.6001      2.00000
    129       3.4587      0.00000
    130       5.7662      0.00000
    131       5.9323      0.00000
    132       6.2911      0.00000
    133       6.6140      0.00000
    134       6.6856      0.00000
```

Pattern 2, forward: 12 cycles, energy −353.4306 eV, root mean square force 1.044 eV/Å.

```
 k-point     2 :       0.0000   -0.3333    0.3333
  band No.  band energies     occupation
    123      -0.5283      2.00000
    124      -0.5118      2.00000
    125      -0.3805      2.00000
    126      -0.2884      2.00000
    127      -0.1035      2.00000
    128       0.2000      2.00000
    129       4.0732      0.00000
    130       5.1420      0.00000
    131       5.6646      0.00000
    132       5.8713      0.00000
    133       6.1564      0.00000
    134       6.3461      0.00000
```

Pattern 2, reversed: 12 cycles, energy −353.8381 eV, root mean square force 0.898 eV/Å.

```
 k-point     2 :       0.0000   -0.3333    0.3333
  band No.  band energies     occupation
    123      -0.9096      2.00000
    124      -0.8474      2.00000
    125      -0.8140      2.00000
    126      -0.7651      2.00000
    127      -0.4798      2.00000
    128      -0.3538      2.00000
    129       3.7431      0.00000
    130       5.3393      0.00000
    131       5.5597      0.00000
    132       5.8014      0.00000
    133       6.1469      0.00000
    134       6.2921      0.00000
```

| Pattern | Separation, forward (eV) | Reversed (eV) | Their mean (eV) | Less that at rest (meV) | Valence edge's shift (meV) | Conduction edge's shift (meV) |
| --- | --- | --- | --- | --- | --- | --- |
| 1 | 3.9647 | 4.0588 | 4.0118 | −383.8 | +297.4 | −86.5 |
| 2 | 3.8732 | 4.0969 | 3.9850 | −410.6 | +247.4 | −163.1 |

The mean shift of the gap is −397.2 meV, with a standard error of 13.4 meV over the 2 patterns.

### Wider groups of levels

Displacements also make the edge's levels repel those a little further out. That narrows the gap in the real crystal too, but a supercell holds only a few of those levels, and one that happens to lie close can push far too hard. In a flat band the outermost level is also just that of the site which the displacements favour most. The mean of a wider group, cut off at the widest spacing between 0.15 and 0.35 eV from the edge, has none of these effects among its own levels, real or not, though it keeps those with deeper ones, and may take in other bands that move differently. Its difference from the edge's own shift is counted as an error. In the main supercell the wide groups have 13 and 1 of the valence and conduction levels, whose means lie 4.4784 eV apart at rest. In the small supercell the wide groups have 5 and 1 of the valence and conduction levels, whose means lie 4.5110 eV apart at rest.

| Supercell | T (K) | Pattern | Separation, forward (eV) | Reversed (eV) | Their mean less that at rest (meV) |
| --- | --- | --- | --- | --- | --- |
| Main | 0 | 1 | 4.4137 | 4.3417 | −100.7 |
| Main | 0 | 2 | 4.3886 | 4.3423 | −113.0 |
| Main | 0 | 3 | 4.3824 | 4.3588 | −107.8 |
| Main | 150 | 1 | 4.3458 | 4.2469 | −182.1 |
| Main | 150 | 2 | 4.4294 | 4.3354 | −96.0 |
| Main | 150 | 3 | 4.2687 | 4.1894 | −249.3 |
| Main | 300 | 1 | 4.1976 | 4.1060 | −326.6 |
| Main | 300 | 2 | 4.4103 | 4.3199 | −113.4 |
| Main | 300 | 3 | 4.1138 | 4.0100 | −416.6 |
| Small | 300 | 1 | 4.3196 | 4.2947 | −203.9 |
| Small | 300 | 2 | 4.2900 | 4.3951 | −168.4 |

### The amplitudes against DFT's forces

The displaced supercells also test the amplitudes. DFT's forces F do the work W = −F·u against the displacements u, which for harmonic motion is twice the energy E above rest. So 2E − W/2 is the quadratic part of DFT's energy, which should equal the potential's harmonic energy, and W/2 − E is the quartic part.

| T (K) | Pattern | Potential's harmonic energy (eV) | E, mean of the pair (eV) | W, mean of the pair (eV) | Quadratic part (eV) | Quartic part (eV) |
| --- | --- | --- | --- | --- | --- | --- |
| 0 | 1 | 3.844 | 4.010 | 7.999 | 4.020 | −0.010 |
| 0 | 2 | 3.844 | 3.998 | 8.053 | 3.969 | 0.029 |
| 0 | 3 | 3.844 | 3.974 | 8.021 | 3.937 | 0.037 |
| 150 | 1 | 4.435 | 5.124 | 10.907 | 4.794 | 0.330 |
| 150 | 2 | 4.435 | 4.872 | 10.097 | 4.695 | 0.177 |
| 150 | 3 | 4.435 | 4.771 | 9.986 | 4.549 | 0.222 |
| 300 | 1 | 5.650 | 7.773 | 18.285 | 6.404 | 1.369 |
| 300 | 2 | 5.650 | 6.789 | 15.045 | 6.055 | 0.734 |
| 300 | 3 | 5.650 | 6.718 | 15.154 | 5.860 | 0.859 |

The mean work over twice the potential's mean harmonic energy is r = 1.044 at 0 K, r = 1.164 at 150 K and r = 1.430 at 300 K. A ratio above 1, from either part, means that DFT's own amplitudes would be smaller. Their squares, and with them the shift, go as 1/√r at 0 K and nearer to 1/r when warm.

### Along molecular dynamics at 300 K

Harmonic displacements can strain bonds that real motion would keep, both because they run in straight lines and because the potential's modes are laid on DFT's positions, which aren't quite its own. As a check, the main supercell was also run by classical Langevin dynamics in PET-MAD at the static lattice, in steps of 3 fs. Every atom was given a mass of 30 u, which leaves classical averages over positions unchanged. This has the potential's full anharmonicity, and no zero-point motion. The shifts are measured from the potential's own structure at rest, which cancels part of its error in the structure. In DFT that structure lies +0.048 eV from the one used above, with a root mean square force of 0.051 eV/Å, and its levels were:

```
 k-point     2 :      -0.3333   -0.3333    0.0000
  band No.  band energies     occupation
    379      -0.4153      2.00000
    380      -0.4057      2.00000
    381      -0.4052      2.00000
    382      -0.3583      2.00000
    383      -0.3579      2.00000
    384      -0.3336      2.00000
    385       4.0375      0.00000
    386       4.4496      0.00000
    387       4.4500      0.00000
    388       5.5468      0.00000
    389       5.5780      0.00000
    390       5.7111      0.00000
```
The first 13 valence levels, from the gap outwards: −0.3336 −0.3579 −0.3583 −0.4052 −0.4057 −0.4153 −0.4154 −0.4403 −0.4413 −0.4414 −0.4620 −0.4746 −0.5688

Its gap is 4.3711 eV, −25.3 meV from that of DFT's structure. As above, the valence edge is the mean of 3 and the conduction edge of 1 of its levels, and their separation is 4.0375 − (−0.3499) = 4.3874 eV.

Snapshot 1, at 3 ps:

```
 k-point     2 :      -0.3333   -0.3333    0.0000
  band No.  band energies     occupation
    379      -0.3869      2.00000
    380      -0.2880      2.00000
    381      -0.2220      2.00000
    382      -0.1995      2.00000
    383      -0.0324      2.00000
    384       0.0641      2.00000
    385       3.7833      0.00000
    386       4.1929      0.00000
    387       4.5656      0.00000
    388       5.2912      0.00000
    389       5.3577      0.00000
    390       5.3783      0.00000
```
The first 13 valence levels, from the gap outwards: 0.0641 −0.0324 −0.1995 −0.2220 −0.2880 −0.3869 −0.4597 −0.5114 −0.5511 −0.5656 −0.6086 −0.6320 −0.6762

Snapshot 2, at 4.2 ps:

```
 k-point     2 :      -0.3333   -0.3333    0.0000
  band No.  band energies     occupation
    379      -0.4288      2.00000
    380      -0.3279      2.00000
    381      -0.2884      2.00000
    382      -0.1682      2.00000
    383       0.0327      2.00000
    384       0.1359      2.00000
    385       3.5717      0.00000
    386       4.2146      0.00000
    387       4.3845      0.00000
    388       5.1446      0.00000
    389       5.2509      0.00000
    390       5.4489      0.00000
```
The first 13 valence levels, from the gap outwards: 0.1359 0.0327 −0.1682 −0.2884 −0.3279 −0.4288 −0.5165 −0.5322 −0.5445 −0.5685 −0.6058 −0.6733 −0.7605

Snapshot 3, at 5.4 ps:

```
 k-point     2 :      -0.3333   -0.3333    0.0000
  band No.  band energies     occupation
    379      -0.4149      2.00000
    380      -0.3566      2.00000
    381      -0.3029      2.00000
    382      -0.1590      2.00000
    383      -0.0685      2.00000
    384       0.0997      2.00000
    385       3.5465      0.00000
    386       4.1275      0.00000
    387       4.2492      0.00000
    388       5.1147      0.00000
    389       5.2744      0.00000
    390       5.2931      0.00000
```
The first 13 valence levels, from the gap outwards: 0.0997 −0.0685 −0.1590 −0.3029 −0.3566 −0.4149 −0.4327 −0.5361 −0.6467 −0.7250 −0.7813 −0.7957 −0.8143

Snapshot 4, at 6.6 ps:

```
 k-point     2 :      -0.3333   -0.3333    0.0000
  band No.  band energies     occupation
    379      -0.4624      2.00000
    380      -0.4317      2.00000
    381      -0.3544      2.00000
    382      -0.2965      2.00000
    383      -0.2772      2.00000
    384      -0.1839      2.00000
    385       3.7758      0.00000
    386       4.2435      0.00000
    387       4.3846      0.00000
    388       5.2006      0.00000
    389       5.2955      0.00000
    390       5.3216      0.00000
```
The first 13 valence levels, from the gap outwards: −0.1839 −0.2772 −0.2965 −0.3544 −0.4317 −0.4624 −0.4746 −0.4952 −0.5691 −0.5865 −0.5897 −0.6173 −0.6799

Snapshot 5, at 7.8 ps:

```
 k-point     2 :      -0.3333   -0.3333    0.0000
  band No.  band energies     occupation
    379      -0.6131      2.00000
    380      -0.5520      2.00000
    381      -0.5148      2.00000
    382      -0.4776      2.00000
    383      -0.4297      2.00000
    384      -0.3537      2.00000
    385       3.6559      0.00000
    386       3.8736      0.00000
    387       4.3312      0.00000
    388       4.7746      0.00000
    389       4.8398      0.00000
    390       5.2417      0.00000
```
The first 13 valence levels, from the gap outwards: −0.3537 −0.4297 −0.4776 −0.5148 −0.5520 −0.6131 −0.6298 −0.6348 −0.6690 −0.7150 −0.7563 −0.7938 −0.8247

Snapshot 6, at 9 ps:

```
 k-point     2 :      -0.3333   -0.3333    0.0000
  band No.  band energies     occupation
    379      -0.4738      2.00000
    380      -0.4687      2.00000
    381      -0.4181      2.00000
    382      -0.3759      2.00000
    383      -0.3683      2.00000
    384      -0.3545      2.00000
    385       3.7605      0.00000
    386       4.1487      0.00000
    387       4.3521      0.00000
    388       4.9943      0.00000
    389       5.2741      0.00000
    390       5.4558      0.00000
```
The first 13 valence levels, from the gap outwards: −0.3545 −0.3683 −0.3759 −0.4181 −0.4687 −0.4738 −0.5175 −0.5715 −0.5871 −0.6421 −0.6617 −0.6937 −0.7368

Snapshot 7, at 10.2 ps:

```
 k-point     2 :      -0.3333   -0.3333    0.0000
  band No.  band energies     occupation
    379      -0.4250      2.00000
    380      -0.3716      2.00000
    381      -0.3378      2.00000
    382      -0.1390      2.00000
    383       0.0447      2.00000
    384       0.1553      2.00000
    385       3.8540      0.00000
    386       4.2746      0.00000
    387       4.5394      0.00000
    388       4.8994      0.00000
    389       5.3202      0.00000
    390       5.3330      0.00000
```
The first 13 valence levels, from the gap outwards: 0.1553 0.0447 −0.1390 −0.3378 −0.3716 −0.4250 −0.4393 −0.4662 −0.5456 −0.5874 −0.6178 −0.6219 −0.6436

Snapshot 8, at 11.4 ps:

```
 k-point     2 :      -0.3333   -0.3333    0.0000
  band No.  band energies     occupation
    379      -0.3546      2.00000
    380      -0.3325      2.00000
    381      -0.3090      2.00000
    382      -0.2425      2.00000
    383      -0.1807      2.00000
    384      -0.0389      2.00000
    385       3.9102      0.00000
    386       4.3187      0.00000
    387       4.5391      0.00000
    388       5.2742      0.00000
    389       5.4921      0.00000
    390       5.5754      0.00000
```
The first 13 valence levels, from the gap outwards: −0.0389 −0.1807 −0.2425 −0.3090 −0.3325 −0.3546 −0.4117 −0.4228 −0.4754 −0.5039 −0.5197 −0.5299 −0.5641

| Snapshot | Potential's energy above rest (eV) | DFT's (eV) | Valence edge (eV) | Conduction edge (eV) | Shift of their separation (meV) | The same by the wide groups (meV) |
| --- | --- | --- | --- | --- | --- | --- |
| 1 | 4.832 | 4.883 | −0.0559 | 3.7833 | −548.2 | −288.9 |
| 2 | 3.830 | 3.871 | 0.0001 | 3.5717 | −815.9 | −486.9 |
| 3 | 4.376 | 4.429 | −0.0426 | 3.5465 | −798.3 | −459.1 |
| 4 | 4.204 | 4.222 | −0.2525 | 3.7758 | −359.1 | −223.3 |
| 5 | 4.476 | 4.565 | −0.4203 | 3.6559 | −311.2 | −193.6 |
| 6 | 3.964 | 4.016 | −0.3662 | 3.7605 | −260.7 | −173.2 |
| 7 | 3.706 | 3.692 | 0.0203 | 3.8540 | −553.8 | −223.9 |
| 8 | 4.610 | 4.621 | −0.1540 | 3.9102 | −323.2 | −176.1 |

The mean shift is −496.3 meV, with a standard error of 77.7 meV over the 8 snapshots. The wide groups, of 13 and 1 levels, give −278.1 meV, and that difference, the standard error and the difference between the two gaps at rest make an error bar of 233.0 meV in quadrature. DFT's mean energy above rest is 1.01 times the potential's. In the snapshots the root mean square displacements along one axis are 11.2 pm for B, 20.3 pm for F, 28.2 pm for Ag and 10.5 pm for Pb, and the farthest that any atom lies from its site is 1.00 Å.

### Polar waves longer than the supercell

A periodic supercell holds no wave longer than itself, and so misses the long-range field of those longitudinal optical phonons, which binds a free electron and a free hole. That part is added by Fröhlich's model, to lowest order, over a sphere of wave vectors with the volume of the supercell's zone. Its radius is q = (6π²/1285)^(1/3) = 0.3585 Å⁻¹. A phonon of energy ħω and strength s moves an edge of mass m into the gap by s (e²k/π) [(n + 1) arctan(q/k) + (n/2) ln|(q − k)/(q + k)|], where k = √(2mω/ħ), n is its Bose occupation and e² = 14.400 eV Å. The second term, for absorption, works against the first, so this part need not grow on warming. Its singularity at q = k is rounded off over a tenth of k.

The phonons and strengths are the poles of the inverse of the direction-averaged permittivity, from this structure's Born charges, modes at Γ and electronic permittivity, ε∞ = 2.196. Those three are taken from the calculation of the permittivity and Born charges, by perturbation theory and finite displacements. The strengths add up to 0.3157, which is 1/ε∞ less the inverse of the static permittivity. The bands' curvatures are second differences of VASP's r²SCAN levels in the relaxed structure, at each edge and 0.05 Å⁻¹ to either side of it:

| Inverse mass (1/mₑ) | Along x | Along y | Along z |
| --- | --- | --- | --- |
| Holes | 0.010 | 0.063 | 0.016 |
| Electrons | 0.021 | 0.945 | 0.031 |

The masses are the inverses of these, and are capped at 50 electron masses. An inverse mass under 0.1 means that the level moves by under 1 meV over that step, or the wrong way, so it shows little more than that the band is flat there. The formula is averaged over 400 directions d, along each of which the inverse mass is the sum of d²/m over x, y and z.

| Phonon (meV) | Strength s | Hole at 0 K (meV) | Electron at 0 K (meV) | Hole at 150 K (meV) | Electron at 150 K (meV) | Hole at 300 K (meV) | Electron at 300 K (meV) |
| --- | --- | --- | --- | --- | --- | --- | --- |
| 4.10 | 0.0005 | 0.5 | 0.3 | 1.1 | 0.8 | 1.7 | 1.3 |
| 5.65 | 0.0011 | 1.1 | 0.6 | 1.6 | 1.3 | 2.2 | 2.2 |
| 6.25 | 0.0002 | 0.2 | 0.1 | 0.3 | 0.3 | 0.4 | 0.5 |
| 6.58 | 0.0005 | 0.6 | 0.3 | 0.7 | 0.6 | 0.8 | 1.0 |
| 6.78 | 0.0017 | 1.9 | 1.0 | 2.2 | 1.9 | 2.6 | 3.1 |
| 7.39 | 0.0002 | 0.2 | 0.1 | 0.2 | 0.2 | 0.2 | 0.3 |
| 8.06 | 0.0025 | 2.8 | 1.6 | 2.6 | 2.6 | 2.3 | 4.0 |
| 8.64 | 0.0033 | 3.7 | 2.2 | 3.2 | 3.3 | 2.4 | 4.9 |
| 9.29 | 0.0007 | 0.8 | 0.4 | 0.6 | 0.6 | 0.3 | 0.9 |
| 9.40 | 0.0013 | 1.5 | 0.9 | 1.1 | 1.2 | 0.6 | 1.8 |
| 10.28 | 0.0002 | 0.3 | 0.1 | 0.2 | 0.2 | 0.1 | 0.3 |
| 10.39 | 0.0002 | 0.3 | 0.2 | 0.2 | 0.2 | 0.1 | 0.3 |
| 10.74 | 0.0052 | 6.2 | 3.7 | 4.3 | 4.8 | 1.5 | 6.6 |
| 11.64 | 0.0005 | 0.6 | 0.3 | 0.4 | 0.4 | 0.1 | 0.5 |
| 11.83 | 0.0004 | 0.4 | 0.3 | 0.3 | 0.3 | 0.1 | 0.4 |
| 12.35 | 0.0024 | 3.0 | 1.8 | 2.1 | 2.2 | 0.6 | 2.8 |
| 12.40 | 0.0022 | 2.7 | 1.6 | 1.9 | 2.0 | 0.6 | 2.5 |
| 12.92 | 0.0001 | 0.2 | 0.1 | 0.1 | 0.1 | 0.0 | 0.2 |
| 13.24 | 0.0066 | 8.2 | 4.9 | 5.8 | 5.8 | 2.0 | 7.2 |
| 13.73 | 0.0004 | 0.5 | 0.3 | 0.4 | 0.3 | 0.1 | 0.4 |
| 13.85 | 0.0001 | 0.1 | 0.1 | 0.1 | 0.1 | 0.0 | 0.1 |
| 14.07 | 0.0005 | 0.6 | 0.3 | 0.4 | 0.4 | 0.2 | 0.5 |
| 14.18 | 0.0029 | 3.6 | 2.2 | 2.7 | 2.5 | 1.0 | 3.1 |
| 14.61 | 0.0009 | 1.1 | 0.7 | 0.8 | 0.8 | 0.3 | 0.9 |
| 15.63 | 0.0144 | 18.5 | 11.4 | 14.1 | 12.6 | 6.2 | 14.8 |
| 16.36 | 0.0033 | 4.3 | 2.7 | 3.3 | 2.9 | 1.6 | 3.4 |
| 16.92 | 0.0001 | 0.1 | 0.1 | 0.1 | 0.1 | 0.1 | 0.1 |
| 17.29 | 0.0086 | 11.2 | 7.0 | 8.9 | 7.5 | 4.5 | 8.6 |
| 18.11 | 0.0121 | 16.0 | 10.0 | 13.0 | 10.7 | 7.0 | 12.1 |
| 18.64 | 0.0121 | 16.1 | 10.1 | 13.2 | 10.8 | 7.4 | 12.1 |
| 19.22 | 0.0035 | 4.6 | 2.9 | 3.9 | 3.1 | 2.2 | 3.5 |
| 19.52 | 0.0096 | 12.7 | 8.1 | 10.7 | 8.5 | 6.3 | 9.5 |
| 20.32 | 0.0084 | 11.2 | 7.2 | 9.6 | 7.5 | 5.9 | 8.3 |
| 20.64 | 0.0009 | 1.3 | 0.8 | 1.1 | 0.9 | 0.7 | 0.9 |
| 21.14 | 0.0011 | 1.4 | 0.9 | 1.2 | 1.0 | 0.8 | 1.0 |
| 21.71 | 0.0019 | 2.5 | 1.6 | 2.2 | 1.7 | 1.4 | 1.8 |
| 23.39 | 0.0993 | 136.1 | 88.6 | 121.4 | 91.2 | 85.1 | 97.9 |
| 24.51 | 0.0048 | 6.6 | 4.3 | 5.9 | 4.4 | 4.3 | 4.7 |
| 42.52 | 0.0004 | 0.6 | 0.4 | 0.6 | 0.4 | 0.6 | 0.4 |
| 42.96 | 0.0004 | 0.6 | 0.5 | 0.6 | 0.5 | 0.6 | 0.5 |
| 43.13 | 0.0001 | 0.2 | 0.1 | 0.2 | 0.1 | 0.2 | 0.1 |
| 43.44 | 0.0001 | 0.2 | 0.1 | 0.2 | 0.1 | 0.2 | 0.1 |
| 44.74 | 0.0002 | 0.2 | 0.2 | 0.2 | 0.2 | 0.2 | 0.2 |
| 45.13 | 0.0003 | 0.5 | 0.4 | 0.5 | 0.4 | 0.5 | 0.4 |
| 46.33 | 0.0004 | 0.6 | 0.4 | 0.6 | 0.4 | 0.6 | 0.4 |
| 63.29 | 0.0004 | 0.6 | 0.4 | 0.6 | 0.4 | 0.6 | 0.4 |
| 63.50 | 0.0005 | 0.7 | 0.5 | 0.7 | 0.5 | 0.7 | 0.5 |
| 63.52 | 0.0001 | 0.2 | 0.1 | 0.2 | 0.1 | 0.2 | 0.1 |
| 63.73 | 0.0005 | 0.7 | 0.5 | 0.7 | 0.5 | 0.7 | 0.5 |
| 64.96 | 0.0002 | 0.3 | 0.3 | 0.3 | 0.3 | 0.3 | 0.3 |
| 65.54 | 0.0004 | 0.6 | 0.5 | 0.6 | 0.5 | 0.6 | 0.5 |
| 124.23 | 0.0058 | 9.1 | 7.4 | 9.1 | 7.4 | 9.1 | 7.4 |
| 130.75 | 0.0007 | 1.1 | 0.9 | 1.1 | 0.9 | 1.1 | 0.9 |
| 131.27 | 0.0002 | 0.3 | 0.2 | 0.3 | 0.2 | 0.3 | 0.2 |
| 131.80 | 0.0001 | 0.2 | 0.2 | 0.2 | 0.2 | 0.2 | 0.2 |
| 133.57 | 0.0003 | 0.5 | 0.4 | 0.5 | 0.4 | 0.5 | 0.4 |
| 133.90 | 0.0008 | 1.3 | 1.1 | 1.3 | 1.1 | 1.3 | 1.1 |
| 134.34 | 0.0001 | 0.2 | 0.2 | 0.2 | 0.2 | 0.2 | 0.2 |
| 143.07 | 0.0890 | 140.9 | 117.0 | 140.9 | 117.0 | 140.9 | 116.9 |
| Sum | 0.3157 | 443.2 | 311.7 | 401.6 | 327.8 | 313.4 | 356.2 |

Both edges move into the gap, so its shift is minus their sum. A band isn't parabolic over the whole sphere, so the sum is repeated with every mass halved and doubled, and the larger change is its error bar.

| T (K) | Shift of the gap (meV) | With the masses halved | Doubled | Error bar |
| --- | --- | --- | --- | --- |
| 0 | −755.0 | −662.9 | −834.4 | 92.0 |
| 150 | −729.5 | −679.9 | −800.9 | 71.4 |
| 300 | −669.6 | −699.2 | −737.3 | 67.7 |

Fröhlich's coupling constant, the sum of s e²k/2ħω averaged over directions, is 38.93 for holes and 17.85 for electrons with these masses. The carriers' calculation uses its own bands' thermally averaged masses and one effective phonon, so its constants differ.

### Thermal expansion

The gap's change with volume hasn't been calculated, so the shifts are at a fixed lattice.

### Error bars and the sum

The sampling error is the standard error over the patterns. The error from the choice of levels is the difference from the wide groups' mean shifts, of −107.2 meV at 0 K, −175.8 meV at 150 K and −285.5 meV at 300 K. The error from the size is the difference between the two supercells' wide groups at 300 K, |−285.5 − (−186.1)| = 99.4 meV, or that difference's standard error of 91.6 meV if it is more. It includes the smaller supercell's sampling noise and its coarser sum over the electrons' wave vectors, and tests no direction in which the two are equally long. At another temperature it is multiplied by the ratio of the wide groups' shifts, capped at 2. The error from the amplitudes is the shift times |1/√r − 1| at 0 K, and times |1/r − 1| above.

| T (K) | Sampling (meV) | Choice of levels (meV) | Supercell's size, by the wider groups (meV) | Amplitudes (meV) | In quadrature (meV) | DFT's restoring work over the harmonic one |
| --- | --- | --- | --- | --- | --- | --- |
| 0 | 18.3 | 175.7 | 37.3 | 6.0 | 180.7 | 1.04 |
| 150 | 52.3 | 203.8 | 61.2 | 53.6 | 225.6 | 1.16 |
| 300 | 109.6 | 238.9 | 99.4 | 157.7 | 322.3 | 1.43 |

The parts add up as follows, and their bars in quadrature.

| T (K) | In the supercell (meV) | By longer polar waves (meV) | In all (meV) |
| --- | --- | --- | --- |
| 0 | −283 ± 181 | −755 ± 92 | −1038 ± 203 |
| 150 | −380 ± 226 | −729 ± 71 | −1109 ± 237 |
| 300 | −524 ± 322 | −670 ± 68 | −1194 ± 329 |
| 300, by classical dynamics | −496 ± 233 | −670 ± 68 | −1166 ± 243 |

Between 150 and 300 K the slope is (−1194 − (−1109))/150 = −0.567 meV/K. The patterns' own slopes in the supercell are −1.297, −0.177 and −1.423 meV/K, with a standard error of 0.396. The errors from the levels, the size and the amplitudes change between those temperatures by 0.234, 0.255 and 0.694 meV/K, and all four in quadrature give ±0.871 meV/K.

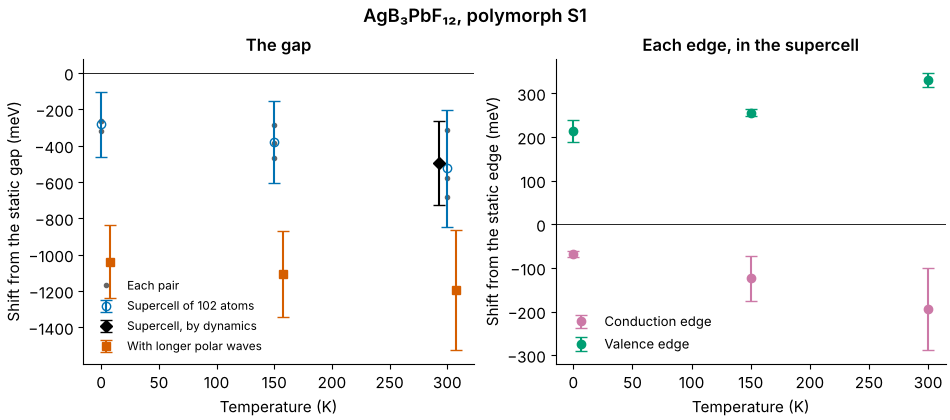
The gap's shift from its value with the atoms at rest, with its error bars (left), and each edge's shift in the main supercell, with its standard error (right). Points of one temperature are set a little apart. The diamond is measured from the potential's own structure at rest.

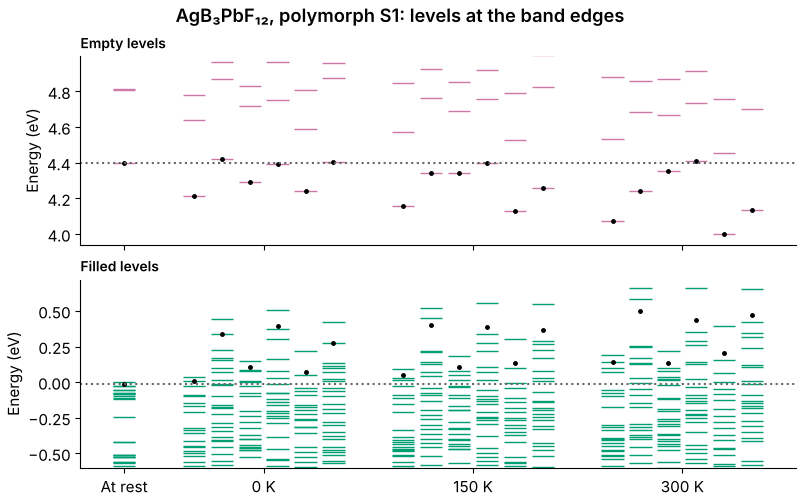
The levels at each band edge's wave vector in the main supercell, at rest and in each displaced arrangement that is used, measured from the highest filled level at rest. Black dots are the means that stand for the edges, and the dotted lines are those at rest.

### Limits

No bar covers the functional's error in the coupling. Self-trapping and spin–orbit coupling are left out. Each edge is followed at one wave vector, and another may pass it.

The valence edge lies among many close levels, so its outermost ones pick out whichever sites the displacements favour. Reversal doesn't cancel that, and it grows with the supercell. Its wider group moves by +38, +52 and +91 meV, which that edge's standard errors don't cover, and the error from the choice of levels is one-sided, towards a smaller shift.

The phonons are those of the potential's own structure, whose atoms lie up to 0.12 Å from DFT's.

At 300 K DFT's restoring work is over 1.25 times the harmonic one. The amplitudes' error is then one-sided, towards a smaller shift.

The row by dynamics has 8 snapshots of the potential's anharmonic motion, in which DFT's energy above rest is 1.01 times the potential's and atoms lie up to 1.00 Å from their sites. It is measured from the potential's own structure, whose gap is 4.371 eV and on which DFT's root mean square force is 0.05 eV/Å. Its bar covers that gap's difference from DFT's structure's, sampling and the choice of levels. It lacks the supercell's zero-point motion, so it can't be set against the row at 0 K.

Fröhlich's coupling constant is 38.9 for holes and 17.8 for electrons, from the masses at the very edges and summed over all polar phonons (thermally averaged masses and one effective phonon, as used for mobility, give other values). The longer polar waves are taken only to lowest order, which no bar covers.

The longer polar waves' part is for a free electron and a free hole, and would be smaller for a bound pair. Its bar is from halving and doubling the masses.

Thermal expansion is left out.

Harmonic motion would pass 25 pm at 600 K, so no harmonic displacements were made above 300 K.

Of the two rows at 300 K the harmonic one is the main result, as it has the zero-point motion, and the one by dynamics is a check on it.

### Wall time and hardware

Phonons by finite displacements in PET-MAD, supercells of 102 and 34 atoms: 70 s of wall time on 16 virtual x86-64 CPUs (Intel(R) Xeon(R) Processor), loading included
Molecular dynamics in PET-MAD, 102 atoms, 3800 steps: 488 s of wall time on 16 virtual x86-64 CPUs (Intel(R) Xeon(R) Processor), loading included

## Molecular dynamics of AgB3PbF12, polymorph S1

Classical molecular dynamics in a learned interatomic potential, by velocity Verlet with stochastic rescaling of the velocities and of the cell, which sample the constant-temperature, constant-pressure ensemble. It asks whether the structure survives heat, where it melts, and how its atoms move. The nuclei are classical, which overstates the heat capacity and the expansion of light or stiffly bound atoms near room temperature, and understates their motion. The potential has no explicit electrons. The runs last tens of picoseconds in small boxes, so surviving them shows that nothing happens quickly, and says nothing of slow decomposition.

### The box

Relaxed again in the learned potential, the cell has 34 atoms, with a = 6.183, b = 9.015 and c = 9.111 Å, α = 119.6°, β = 90.0° and γ = 90.0°. Its volume is 12.993 Å³ per atom, 3.2% more than in r²SCAN+rVV10. This is the smallest cell with its shortest edges, and all directions below refer to it.

| Atom | Element | x | y | z |
| --- | --- | --- | --- | --- |
| 1 | B | 0.7361 | 0.1039 | 0.3935 |
| 2 | B | 0.7469 | 0.2920 | 0.8998 |
| 3 | B | 0.7426 | 0.6110 | 0.7098 |
| 4 | B | 0.2361 | 0.8961 | 0.6065 |
| 5 | B | 0.2469 | 0.7080 | 0.1002 |
| 6 | B | 0.2426 | 0.3890 | 0.2902 |
| 7 | F | 0.2860 | 0.7995 | 0.0137 |
| 8 | F | 0.2194 | 0.2097 | 0.2026 |
| 9 | F | 0.2217 | 0.9794 | 0.7845 |
| 10 | F | 0.2417 | 0.4479 | 0.4629 |
| 11 | F | 0.2442 | 0.5345 | 0.9844 |
| 12 | F | 0.2401 | 0.0182 | 0.5551 |
| 13 | F | 0.7860 | 0.2005 | 0.9863 |
| 14 | F | 0.9400 | 0.5726 | 0.7577 |
| 15 | F | 0.7217 | 0.0206 | 0.2155 |
| 16 | F | 0.7194 | 0.7903 | 0.7974 |
| 17 | F | 0.7442 | 0.4655 | 0.0156 |
| 18 | F | 0.7401 | 0.9818 | 0.4449 |
| 19 | F | 0.5471 | 0.2409 | 0.8193 |
| 20 | F | 0.5726 | 0.5395 | 0.7529 |
| 21 | F | 0.5546 | 0.2070 | 0.4591 |
| 22 | F | 0.7417 | 0.5521 | 0.5371 |
| 23 | F | 0.9108 | 0.2548 | 0.7827 |
| 24 | F | 0.9239 | 0.2006 | 0.4442 |
| 25 | F | 0.4108 | 0.7452 | 0.2173 |
| 26 | F | 0.4400 | 0.4274 | 0.2423 |
| 27 | F | 0.4239 | 0.7994 | 0.5558 |
| 28 | F | 0.0726 | 0.4605 | 0.2471 |
| 29 | F | 0.0471 | 0.7591 | 0.1807 |
| 30 | F | 0.0546 | 0.7930 | 0.5409 |
| 31 | Ag | 0.9903 | 0.9624 | 0.0019 |
| 32 | Ag | 0.4903 | 0.0376 | 0.9981 |
| 33 | Pb | 0.7413 | 0.6645 | 0.3321 |
| 34 | Pb | 0.2413 | 0.3355 | 0.6679 |

It was repeated 2×2×2 times, which gives 272 atoms and a box 12.4 Å wide at its narrowest. The time step was 2 fs, set by the lightest atom.

### Heating until it flows

Three independent runs began at 100 K and were heated at 20 K/ps at zero pressure, with the cell free to change size and shape. The first run's table has every element. Each row is a mean over 2 ps. An element's order is the projection of its 20 strongest Bragg amplitudes on those of the crystal at rest, Re Σ F(hkl) F₀(hkl)* / Σ |F₀(hkl)|². Vibration lowers it gently, and melting takes it to 0. Its move is the mean squared shift, in Å², of its atoms' mean positions since two rows before. The order counts as lost from where its mean over the atoms stays under 0.25, which sliding layers or turning groups can bring about too. The box flows from where every element's move stays over 1.5 Å².

| T (K) | Enthalpy (meV/atom) | V (Å³/atom) | B order | F order | Ag order | Pb order | Mean order | B move | F move | Ag move | Pb move |
| --- | --- | --- | --- | --- | --- | --- | --- | --- | --- | --- | --- |
| 120 | 0.0 | 13.082 | 0.98 | 0.94 | 0.97 | 0.99 | 0.95 | 0.00 | 0.00 | 0.00 | 0.00 |
| 160 | 9.9 | 13.209 | 0.97 | 0.92 | 0.98 | 0.99 | 0.94 | 0.00 | 0.00 | 0.01 | 0.00 |
| 200 | 21.1 | 13.128 | 0.97 | 0.91 | 0.97 | 0.99 | 0.93 | 0.00 | 0.01 | 0.02 | 0.00 |
| 240 | 32.6 | 13.242 | 0.96 | 0.89 | 0.96 | 0.98 | 0.91 | 0.00 | 0.01 | 0.04 | 0.00 |
| 280 | 44.5 | 13.437 | 0.96 | 0.86 | 0.94 | 0.97 | 0.89 | 0.00 | 0.02 | 0.05 | 0.00 |
| 320 | 53.8 | 13.535 | 0.94 | 0.82 | 0.93 | 0.97 | 0.86 | 0.01 | 0.02 | 0.09 | 0.00 |
| 360 | 64.7 | 13.544 | 0.94 | 0.80 | 0.92 | 0.97 | 0.84 | 0.01 | 0.03 | 0.19 | 0.00 |
| 400 | 79.6 | 13.731 | 0.92 | 0.74 | 0.90 | 0.95 | 0.80 | 0.01 | 0.04 | 0.21 | 0.01 |
| 440 | 86.8 | 13.607 | 0.92 | 0.75 | 0.90 | 0.96 | 0.80 | 0.01 | 0.03 | 0.13 | 0.00 |
| 480 | 101.8 | 13.798 | 0.90 | 0.69 | 0.87 | 0.95 | 0.76 | 0.01 | 0.05 | 0.19 | 0.01 |
| 520 | 112.1 | 13.880 | 0.89 | 0.66 | 0.84 | 0.95 | 0.73 | 0.02 | 0.07 | 0.37 | 0.01 |
| 560 | 125.3 | 13.957 | 0.87 | 0.62 | 0.85 | 0.93 | 0.69 | 0.02 | 0.12 | 0.18 | 0.01 |
| 600 | 136.8 | 13.998 | 0.85 | 0.59 | 0.84 | 0.92 | 0.67 | 0.03 | 0.20 | 0.34 | 0.01 |
| 640 | 141.4 | 13.900 | 0.85 | 0.59 | 0.83 | 0.92 | 0.67 | 0.03 | 0.30 | 0.18 | 0.02 |
| 680 | 163.0 | 14.259 | 0.79 | 0.48 | 0.69 | 0.89 | 0.57 | 0.09 | 0.36 | 1.31 | 0.04 |
| 720 | 177.7 | 14.610 | 0.70 | 0.37 | 0.48 | 0.84 | 0.46 | 0.16 | 0.70 | 4.30 | 0.13 |
| 760 | 191.1 | 14.685 | 0.62 | 0.34 | 0.45 | 0.77 | 0.42 | 0.40 | 1.25 | 3.78 | 0.24 |
| 800 | 201.1 | 14.947 | 0.55 | 0.27 | 0.39 | 0.76 | 0.35 | 0.73 | 1.95 | 2.62 | 0.22 |
| 840 | 213.6 | 15.342 | 0.28 | 0.12 | 0.30 | 0.57 | 0.19 | 1.74 | 3.18 | 2.97 | 0.70 |
| 880 | 233.2 | 15.596 | 0.18 | 0.06 | 0.21 | 0.53 | 0.12 | 2.36 | 3.96 | 3.40 | 0.94 |
| 920 | 239.1 | 15.810 | 0.03 | 0.01 | 0.14 | 0.30 | 0.04 | 3.12 | 4.98 | 3.85 | 1.55 |
| 960 | 259.0 | 15.967 | -0.01 | 0.00 | 0.13 | 0.23 | 0.02 | 3.93 | 5.82 | 3.80 | 1.68 |
| 1000 | 266.5 | 16.308 | 0.00 | 0.02 | 0.09 | 0.11 | 0.02 | 5.85 | 8.02 | 5.83 | 3.99 |
| 1040 | 286.7 | 16.805 | -0.02 | 0.01 | 0.03 | 0.02 | 0.01 | 5.38 | 7.45 | 9.38 | 3.80 |
| 1080 | 291.5 | 17.234 | -0.01 | -0.01 | 0.02 | -0.05 | -0.01 | 7.49 | 9.30 | 6.93 | 4.61 |
| 1120 | 309.8 | 17.362 | 0.00 | 0.00 | -0.01 | 0.01 | 0.00 | 6.21 | 8.07 | 9.69 | 5.65 |

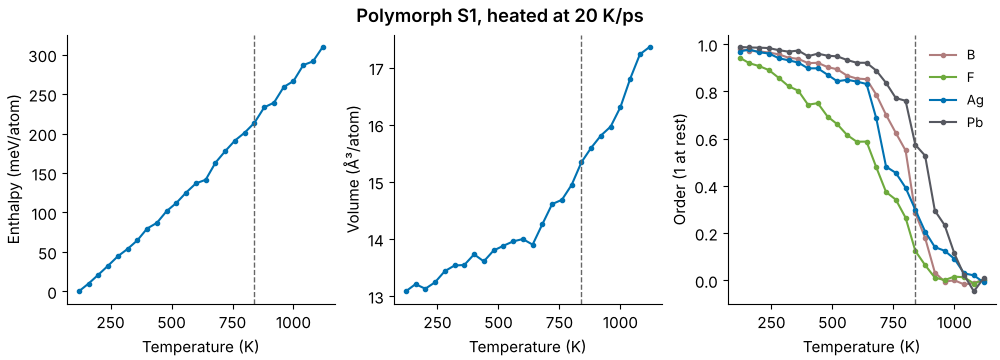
The enthalpy (from the first point), volume and each element's order as polymorph S1 is heated at 20 K/ps in the learned potential. The dashed line, at 840 K, is where the order's mean over the atoms falls under 0.25 for good.

Heated at 20 K/ps, the crystal lost its order at about 840 K, and all its atoms flowed from about 920 K. A perfect crystal with no surface superheats at this rate, so it would melt below where it flowed.



### The crystal beside its own melt

A second copy of the box was melted, and cooled to 680 K. That melt and the crystal were each followed there for 8 ps at zero pressure. The enthalpy is from the crystal at rest. Errors are from five blocks, and are doubled, since blocks so short are correlated.

|  | Enthalpy (meV/atom) | V (Å³/atom) |
| --- | --- | --- |
| Crystal | 189.6 ± 3.1 | 14.293 ± 0.124 |
| Melt | 228.6 ± 4.5 | 16.397 ± 0.143 |

So the heat of melting at that temperature is 228.6 − 189.6 = 39 ± 5 meV per atom, and the volume changes by 16.397/14.293 − 1 = 15%. A melt that is thick at that temperature may not have had time to settle, which those errors leave out.

A surface takes away the barrier to melting, so such a melt was stacked on a slab of the crystal 33.1 Å thick, cut across the c axis where that leaves the least dipole. That gave 816 atoms, 53.1 Å long, with two interfaces of 234 Å². Copies settled for 4 ps at each temperature and then ran for 40 ps at zero pressure. Melting takes up heat and freezing gives it out, so the enthalpy shows which side grows. The table has it in meV per atom, from the mean of each run's first three values.

| Time (ps) | 540 K | 600 K | 670 K | 740 K | 810 K | 870 K |
| --- | --- | --- | --- | --- | --- | --- |
| 1 | 1.3 | 2.0 | -1.4 | -2.1 | 0.0 | -1.3 |
| 3 | 0.3 | -0.9 | 2.1 | 1.5 | -1.1 | 2.4 |
| 5 | -1.6 | -1.0 | -0.7 | 0.6 | 1.2 | -1.1 |
| 7 | -2.3 | -2.8 | -1.6 | 9.3 | 1.5 | 5.8 |
| 9 | -3.5 | -6.0 | 1.3 | 7.2 | 6.0 | 6.5 |
| 11 | -1.8 | -5.0 | -4.9 | 1.9 | 1.8 | 4.5 |
| 13 | 1.3 | 0.9 | -3.6 | 5.3 | -2.3 | 5.8 |
| 15 | -2.4 | 0.2 | -1.2 | 11.2 | 1.5 | 3.0 |
| 17 | -2.4 | -1.4 | -3.0 | 8.9 | 3.2 | 7.2 |
| 19 | -3.9 | -0.6 | -2.8 | 6.6 | 2.2 | -0.2 |
| 21 | -2.7 | -2.4 | -4.1 | 10.2 | 0.2 | 5.3 |
| 23 | -0.8 | -1.8 | -3.2 | 0.2 | -1.8 | 9.3 |
| 25 | -4.4 | 0.1 | -8.1 | 4.4 | 1.2 | 9.8 |
| 27 | -3.2 | -0.9 | -5.3 | 4.0 | 6.3 | 6.5 |
| 29 | -1.6 | 0.7 | -1.4 | 6.6 | 3.2 | 11.7 |
| 31 | -5.7 | -1.0 | -2.5 | 7.6 | -0.1 | 4.3 |
| 33 | -4.8 | -0.6 | -1.9 | 11.6 | 5.2 | 6.6 |
| 35 | -2.7 | -0.4 | 0.2 | 6.3 | 3.8 | 17.9 |
| 37 | -3.7 | -0.6 | 0.7 | 9.6 | 3.7 | 14.5 |
| 39 | -3.1 | -0.2 | 2.8 | 10.7 | -2.3 | 11.0 |

The mean of the last three values, over the heat of melting of 39 meV per atom, is the run's rise, which is about the share of the box that melted between those times. It misses what melted sooner, so it can be small in a hot run whose slab has gone. Its error is from the scatter between successive values, taken 1.6 times since they are correlated. The table also gives the share of each element's atoms in the slab that ended within 1.5 Å of where they began, and the share of the melt's atoms within 0.7 Å of the crystal's lattice, carried on beyond its faces, at the start and at the end. A run melts if its rise is over 6% and over twice its error. If instead no element kept 30% of its places, its slab counts as gone, by melting while it settled, provided that a colder run melted. Otherwise it has only left its places, as sliding would do too. It grows if half the melt ends on the lattice, or if the enthalpy fell by 6% and the share on the lattice rose by 10 points, since a cold melt also gives out heat by relaxing.

| T (K) | Rise (%) | B kept (%) | F kept (%) | Ag kept (%) | Pb kept (%) | Melt on the lattice (%) | Verdict |
| --- | --- | --- | --- | --- | --- | --- | --- |
| 540 | -8 ± 5 | 84 | 34 | 12 | 84 | 6 to 6 | steady |
| 600 | -1 ± 5 | 29 | 12 | 16 | 66 | 3 to 6 | steady |
| 670 | 3 ± 6 | 11 | 7 | 3 | 28 | 7 to 6 | left its places |
| 740 | 23 ± 10 | 2 | 1 | 0 | 6 | 7 to 5 | melts |
| 810 | 4 ± 8 | 0 | 1 | 0 | 0 | 7 to 6 | slab gone |
| 870 | 37 ± 12 | 1 | 1 | 0 | 0 | 5 to 6 | melts |

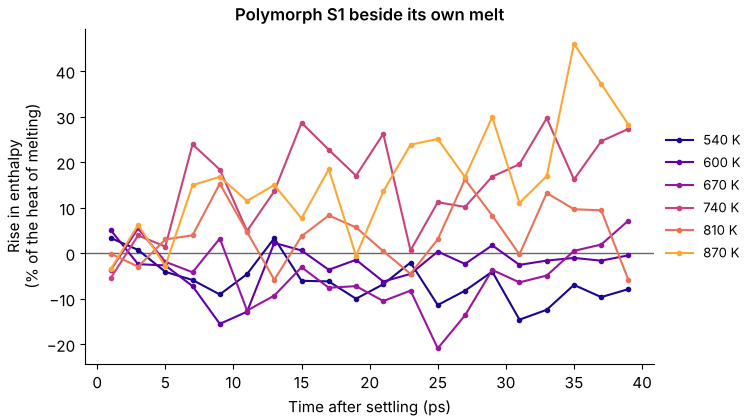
The enthalpy of a box of polymorph S1 and its melt against time, at 6 temperatures, from each run's start and as a share of the heat of melting. A rising line is melting, and a falling one is growth or a relaxing melt. A level line is a slab that neither melts nor grows, or one that has already gone. At 810 K the slab had gone, but any rise from the run's start to its end is too small or too uncertain to show by itself that it melted.

Beside its own melt it melted from 740 K, and at 670 K did not clearly melt in 40 ps. It was never seen to grow, so the melting point may be well below 740 K, and below runs in which the slab stood. A complex crystal grows far more slowly than it melts, and a slab this thin can melt a little below the bulk. This is melting to a liquid of the same composition, and a real sample may first split into other compounds, which takes longer than any of these runs.

### Runs at fixed temperatures

Independent runs began from the crystal at rest. Each settled for 10 ps and was measured for 20 ps at zero pressure, and then ran for 20 ps in its mean cell with a weak thermostat, so that the vibrations are undisturbed. The temperatures were chosen from the runs above. The enthalpy is measured from the crystal at rest, and errors are from five blocks.

| T set (K) | T found (K) | Enthalpy (meV/atom) | V (Å³/atom) | a (Å) | b (Å) | c (Å) | α (°) | β (°) | γ (°) |
| --- | --- | --- | --- | --- | --- | --- | --- | --- | --- |
| 300 | 301 | 79.9 ± 0.7 | 13.444 ± 0.033 | 6.199 ± 0.009 | 9.217 ± 0.014 | 9.268 ± 0.020 | 120.32 ± 0.19 | 89.90 ± 0.07 | 90.18 ± 0.17 |
| 375 | 378 | 101.5 ± 0.8 | 13.575 ± 0.018 | 6.181 ± 0.013 | 9.316 ± 0.005 | 9.272 ± 0.015 | 120.15 ± 0.17 | 89.85 ± 0.20 | 89.92 ± 0.13 |
| 450 | 451 | 123.6 ± 1.6 | 13.818 ± 0.053 | 6.153 ± 0.022 | 9.306 ± 0.023 | 9.383 ± 0.043 | 118.99 ± 0.10 | 89.83 ± 0.13 | 90.24 ± 0.22 |
| 550 | 553 | 155.7 ± 1.9 | 14.045 ± 0.027 | 6.083 ± 0.030 | 9.505 ± 0.012 | 9.476 ± 0.020 | 119.30 ± 0.43 | 90.28 ± 0.47 | 89.87 ± 0.30 |
| 625 | 622 | 177.1 ± 0.8 | 14.224 ± 0.044 | 5.980 ± 0.026 | 9.640 ± 0.052 | 9.647 ± 0.021 | 119.52 ± 0.43 | 90.17 ± 0.33 | 89.85 ± 0.54 |

A run that is still changing shows a drift. These are successive tenths of each measured stretch, as the enthalpy in meV per atom and V in Å³ per atom.

| Tenth | 300 K | 375 K | 450 K | 550 K | 625 K |
| --- | --- | --- | --- | --- | --- |
| 1 | 81.7, 13.587 | 102.9, 13.651 | 120.4, 13.697 | 152.0, 14.001 | 177.6, 14.009 |
| 2 | 79.8, 13.366 | 101.5, 13.567 | 124.5, 13.723 | 157.2, 14.064 | 177.7, 14.210 |
| 3 | 76.0, 13.288 | 99.4, 13.550 | 123.5, 13.882 | 162.5, 14.001 | 178.4, 14.143 |
| 4 | 79.4, 13.345 | 100.9, 13.586 | 116.8, 13.724 | 156.9, 14.014 | 177.1, 14.400 |
| 5 | 77.8, 13.385 | 99.3, 13.459 | 121.1, 13.629 | 156.0, 14.001 | 175.7, 14.138 |
| 6 | 80.6, 13.508 | 100.6, 13.567 | 121.8, 13.777 | 149.1, 13.940 | 172.4, 14.115 |
| 7 | 82.1, 13.480 | 102.8, 13.571 | 122.0, 13.907 | 150.1, 14.047 | 181.1, 14.218 |
| 8 | 81.6, 13.461 | 105.6, 13.657 | 126.9, 13.895 | 152.0, 14.165 | 176.6, 14.402 |
| 9 | 78.8, 13.520 | 99.6, 13.610 | 126.2, 13.961 | 161.6, 14.081 | 173.1, 14.165 |
| 10 | 81.3, 13.497 | 102.6, 13.527 | 132.3, 13.983 | 159.3, 14.134 | 181.6, 14.445 |

Straight lines were put through the runs at 300, 375 and 450 K. They take the two coldest runs, and further ones for as long as the framework stands, no element diffuses and the relaxed frame stays within 3 meV per atom of the coldest's (below). A line's slope is Σ (T − T̄) y / Σ (T − T̄)², where T is the temperature found and Σ (T − T̄)² = 11253 K². With y = ln V, the volume's expansion is 2.053/11253 = 182 ± 34 × 10⁻⁶/K. The same for a, b and c gives -50 ± 25, 64 ± 44 and 81 ± 46 × 10⁻⁶/K. With y the enthalpy in meV, the heat capacity is 3272/11253 = 0.2908 meV/K per atom, or 3.37 ± 0.13 k. The errors are from the blocks' errors, or from the points' scatter about the line where that is larger. These are means over that range with classical nuclei, and a classical harmonic crystal has exactly 3 k.

### Whether it survives

The last frame of each run was relaxed at 0 K, cell and all. A crystal that only vibrated returns to its starting energy, one that gathered defects ends above it, and an end below it is a lower structure or distortion that this box can hold. The framework counts as standing if the order's mean over the atoms is over 0.2 and some element's is over 0.3.

| T (K) | B order | F order | Ag order | Pb order | Mean order | Relaxed energy (meV/atom) | Relaxed V (Å³/atom) | Atoms off their sites |
| --- | --- | --- | --- | --- | --- | --- | --- | --- |
| 300 | 0.95 | 0.83 | 0.93 | 0.97 | 0.86 | -0.2 | 12.962 | 8 Ag |
| 375 | 0.92 | 0.76 | 0.89 | 0.96 | 0.81 | -0.2 | 12.964 | 8 Ag |
| 450 | 0.89 | 0.65 | 0.87 | 0.95 | 0.73 | -0.2 | 12.962 | 8 Ag |
| 550 | 0.85 | 0.56 | 0.63 | 0.92 | 0.64 | 3.9 | 13.125 | 1 B, 4 F, 3 Ag |
| 625 | 0.76 | 0.43 | 0.45 | 0.87 | 0.51 | 6.6 | 13.178 | 2 B, 16 F, 10 Ag |

The framework stood for 50 ps at 300, 375, 450, 550 and 625 K. That from 625 K ended 6.6 meV per atom above the starting structure, with 28 atoms more than 0.7 Å from any starting site of their element, and 550 K gave a higher state too. That from 450 K ended level with the starting structure, with 8 atoms more than 0.7 Å from any starting site of their element, and 300 and 375 K gave such a state too. F changed place at 450, 550 and 625 K without travelling far, whether by hops, by groups that turn or by a part that slid. Ag changed place at 625 K without travelling far, whether by hops, by groups that turn or by a part that slid. Most Ag atoms were at some time over 1 Å from their first site at 450 and 550 K, though no D was resolved. Wide swings, groups that turn or tilt, and a few hops can each do that.

### Thermal motion

The atoms' paths were followed over the last 40 ps of each run.

The mean squared displacement of B, in Å²:

| Time (ps) | 300 K | 375 K | 450 K | 550 K | 625 K |
| --- | --- | --- | --- | --- | --- |
| 0.05 | 0.024 | 0.030 | 0.037 | 0.045 | 0.051 |
| 0.10 | 0.061 | 0.076 | 0.093 | 0.113 | 0.130 |
| 0.15 | 0.093 | 0.116 | 0.145 | 0.179 | 0.209 |
| 0.25 | 0.113 | 0.143 | 0.184 | 0.242 | 0.296 |
| 0.45 | 0.117 | 0.157 | 0.207 | 0.295 | 0.390 |
| 0.75 | 0.111 | 0.149 | 0.204 | 0.316 | 0.438 |
| 1.35 | 0.102 | 0.136 | 0.190 | 0.319 | 0.441 |
| 2.30 | 0.107 | 0.142 | 0.200 | 0.341 | 0.453 |
| 4.00 | 0.104 | 0.136 | 0.198 | 0.355 | 0.461 |
| 6.00 | 0.107 | 0.140 | 0.195 | 0.341 | 0.450 |
| 8.00 | 0.101 | 0.136 | 0.191 | 0.371 | 0.472 |
| 10.00 | 0.110 | 0.138 | 0.189 | 0.345 | 0.503 |
| 12.00 | 0.106 | 0.132 | 0.201 | 0.345 | 0.495 |
| 14.00 | 0.114 | 0.148 | 0.193 | 0.362 | 0.499 |
| 16.00 | 0.102 | 0.139 | 0.197 | 0.368 | 0.472 |

The mean squared displacement of F, in Å²:

| Time (ps) | 300 K | 375 K | 450 K | 550 K | 625 K |
| --- | --- | --- | --- | --- | --- |
| 0.05 | 0.051 | 0.064 | 0.077 | 0.093 | 0.106 |
| 0.10 | 0.140 | 0.176 | 0.215 | 0.259 | 0.298 |
| 0.15 | 0.223 | 0.283 | 0.353 | 0.433 | 0.504 |
| 0.25 | 0.269 | 0.356 | 0.469 | 0.611 | 0.738 |
| 0.45 | 0.258 | 0.362 | 0.503 | 0.725 | 0.925 |
| 0.75 | 0.258 | 0.353 | 0.496 | 0.770 | 1.034 |
| 1.35 | 0.259 | 0.346 | 0.494 | 0.835 | 1.151 |
| 2.30 | 0.265 | 0.356 | 0.520 | 0.936 | 1.338 |
| 4.00 | 0.261 | 0.344 | 0.529 | 1.091 | 1.629 |
| 6.00 | 0.265 | 0.346 | 0.551 | 1.200 | 1.911 |
| 8.00 | 0.254 | 0.351 | 0.566 | 1.385 | 2.167 |
| 10.00 | 0.274 | 0.359 | 0.591 | 1.492 | 2.422 |
| 12.00 | 0.272 | 0.341 | 0.634 | 1.577 | 2.636 |
| 14.00 | 0.263 | 0.375 | 0.626 | 1.717 | 2.837 |
| 16.00 | 0.251 | 0.340 | 0.666 | 1.868 | 3.006 |

The mean squared displacement of Ag, in Å²:

| Time (ps) | 300 K | 375 K | 450 K | 550 K | 625 K |
| --- | --- | --- | --- | --- | --- |
| 0.05 | 0.018 | 0.022 | 0.026 | 0.032 | 0.037 |
| 0.10 | 0.060 | 0.076 | 0.090 | 0.111 | 0.126 |
| 0.15 | 0.113 | 0.143 | 0.171 | 0.212 | 0.243 |
| 0.25 | 0.226 | 0.287 | 0.345 | 0.430 | 0.504 |
| 0.45 | 0.377 | 0.489 | 0.598 | 0.751 | 0.922 |
| 0.75 | 0.403 | 0.534 | 0.703 | 0.914 | 1.179 |
| 1.35 | 0.498 | 0.588 | 0.807 | 1.117 | 1.429 |
| 2.30 | 0.504 | 0.574 | 0.866 | 1.444 | 1.906 |
| 4.00 | 0.509 | 0.564 | 0.914 | 1.883 | 2.757 |
| 6.00 | 0.496 | 0.563 | 0.981 | 2.402 | 3.822 |
| 8.00 | 0.451 | 0.582 | 0.990 | 2.840 | 4.769 |
| 10.00 | 0.509 | 0.581 | 1.193 | 3.266 | 5.634 |
| 12.00 | 0.524 | 0.544 | 1.288 | 3.651 | 6.348 |
| 14.00 | 0.452 | 0.581 | 1.203 | 4.193 | 7.146 |
| 16.00 | 0.412 | 0.576 | 1.159 | 4.122 | 8.230 |

The mean squared displacement of Pb, in Å²:

| Time (ps) | 300 K | 375 K | 450 K | 550 K | 625 K |
| --- | --- | --- | --- | --- | --- |
| 0.05 | 0.009 | 0.012 | 0.014 | 0.018 | 0.021 |
| 0.10 | 0.032 | 0.041 | 0.048 | 0.060 | 0.070 |
| 0.15 | 0.059 | 0.077 | 0.089 | 0.112 | 0.132 |
| 0.25 | 0.101 | 0.134 | 0.156 | 0.202 | 0.246 |
| 0.45 | 0.113 | 0.156 | 0.189 | 0.266 | 0.354 |
| 0.75 | 0.090 | 0.125 | 0.163 | 0.247 | 0.357 |
| 1.35 | 0.082 | 0.114 | 0.143 | 0.234 | 0.329 |
| 2.30 | 0.091 | 0.123 | 0.153 | 0.254 | 0.344 |
| 4.00 | 0.086 | 0.119 | 0.155 | 0.251 | 0.355 |
| 6.00 | 0.090 | 0.118 | 0.151 | 0.271 | 0.350 |
| 8.00 | 0.085 | 0.127 | 0.149 | 0.264 | 0.376 |
| 10.00 | 0.093 | 0.128 | 0.160 | 0.284 | 0.383 |
| 12.00 | 0.089 | 0.106 | 0.153 | 0.270 | 0.386 |
| 14.00 | 0.090 | 0.128 | 0.154 | 0.265 | 0.398 |
| 16.00 | 0.081 | 0.119 | 0.143 | 0.317 | 0.426 |

U is the variance of an atom's position along one direction, for the atoms that kept to one site, with their mean position over each picosecond within 1 Å of it, and B = 8π²U is the thermal factor that diffraction would measure. Their errors are from the scatter among copies of one site, and from how far the run was off its temperature, and are doubled, since the copies don't move independently. The counts and the furthest move compare an atom's mean position in the last picosecond with that in the first, so they leave out vibration and fast turning. D is a sixth of the slope of the mean squared displacement, between a tenth and four tenths of the run. It is resolved if it's over three times its error, from resampling the atoms, and ten atoms went beyond 2 Å, or if it's over twice its error and five went beyond 6 Å. The element then diffuses if two went beyond 6 Å, and otherwise D is an upper limit. Short of that, it changes place if any atom went beyond 2 Å, and strays if over a quarter of its atoms didn't keep to one site. Otherwise it vibrates, off its site if half its atoms ended over 0.5 Å from any.

| T (K) | Element | Atoms | Kept one site | Median from a site (Å) | U (Å²) | B (Å²) | Over 2 Å | Over 6 Å | Furthest (Å) | D (cm²/s) | Verdict |
| --- | --- | --- | --- | --- | --- | --- | --- | --- | --- | --- | --- |
| 300 | B | 48 | 48 | 0.08 | 0.0176 ± 0.0003 | 1.39 ± 0.02 | 0 | 0 | 0.2 | not resolved | vibrates |
| 300 | F | 192 | 192 | 0.20 | 0.0436 ± 0.0005 | 3.44 ± 0.04 | 0 | 0 | 0.5 | not resolved | vibrates |
| 300 | Ag | 16 | 16 | 0.66 | 0.0789 ± 0.0025 | 6.23 ± 0.20 | 0 | 0 | 0.6 | not resolved | vibrates off its site |
| 300 | Pb | 16 | 16 | 0.06 | 0.0146 ± 0.0005 | 1.15 ± 0.04 | 0 | 0 | 0.1 | not resolved | vibrates |
| 375 | B | 48 | 48 | 0.09 | 0.0232 ± 0.0005 | 1.83 ± 0.04 | 0 | 0 | 0.2 | not resolved | vibrates |
| 375 | F | 192 | 189 | 0.19 | 0.0579 ± 0.0012 | 4.57 ± 0.09 | 0 | 0 | 0.5 | not resolved | vibrates |
| 375 | Ag | 16 | 16 | 0.40 | 0.0936 ± 0.0041 | 7.39 ± 0.33 | 0 | 0 | 0.7 | not resolved | vibrates |
| 375 | Pb | 16 | 16 | 0.07 | 0.0200 ± 0.0009 | 1.58 ± 0.07 | 0 | 0 | 0.1 | not resolved | vibrates |
| 450 | B | 48 | 48 | 0.13 | 0.0326 ± 0.0009 | 2.58 ± 0.07 | 0 | 0 | 0.3 | not resolved | vibrates |
| 450 | F | 192 | 160 | 0.37 | 0.0802 ± 0.0013 | 6.33 ± 0.10 | 14 | 0 | 2.5 | at most 1.87e-7 ± 5.68e-8 | changes place |
| 450 | Ag | 16 | 6 | 0.45 | 0.1250 ± 0.0059 | 9.87 ± 0.47 | 0 | 0 | 1.2 | not resolved | strays |
| 450 | Pb | 16 | 16 | 0.09 | 0.0258 ± 0.0011 | 2.04 ± 0.09 | 0 | 0 | 0.2 | not resolved | vibrates |
| 550 | B | 48 | 41 | 0.17 | 0.0537 ± 0.0030 | 4.24 ± 0.24 | 0 | 0 | 0.7 | not resolved | vibrates |
| 550 | F | 192 | 69 | 0.43 | 0.1115 ± 0.0032 | 8.81 ± 0.25 | 55 | 0 | 2.6 | at most 1.06e-6 ± 1.23e-7 | changes place |
| 550 | Ag | 16 | 1 | 0.70 | none | none | 6 | 0 | 3.3 | not resolved | changes place |
| 550 | Pb | 16 | 15 | 0.17 | 0.0432 ± 0.0035 | 3.41 ± 0.28 | 0 | 0 | 0.6 | not resolved | vibrates |
| 625 | B | 48 | 41 | 0.34 | 0.0774 ± 0.0038 | 6.11 ± 0.30 | 0 | 0 | 1.0 | not resolved | vibrates |
| 625 | F | 192 | 15 | 0.61 | 0.1426 ± 0.0072 | 11.26 ± 0.57 | 87 | 0 | 3.1 | at most 1.92e-6 ± 1.21e-7 | changes place |
| 625 | Ag | 16 | 0 | 1.10 | none | none | 12 | 0 | 5.8 | at most 7.34e-6 ± 1.21e-6 | changes place |
| 625 | Pb | 16 | 16 | 0.26 | 0.0650 ± 0.0079 | 5.13 ± 0.62 | 0 | 0 | 1.1 | not resolved | vibrates |

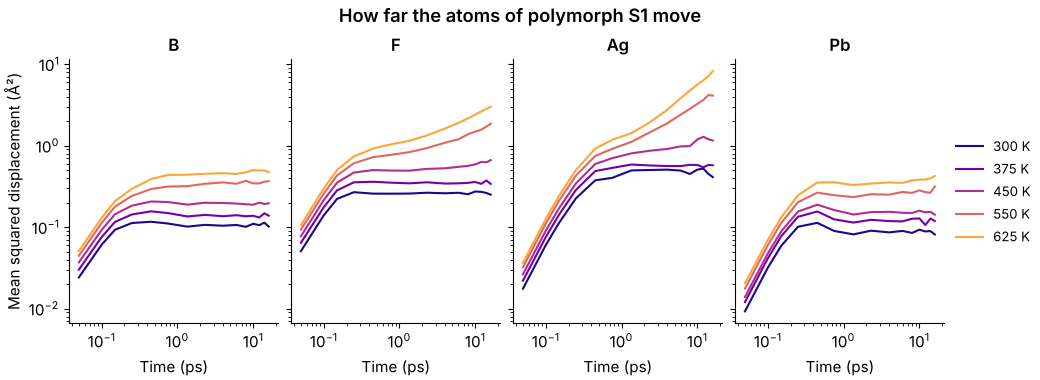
Each element's mean squared displacement against time in polymorph S1, with no defects put in. A level line is bounded motion, such as vibration or a group's turning, and one that keeps rising is hopping, diffusion or the sliding of layers or chains.

### Radial distributions

g(r) is the density of one element's atoms at a distance r from another's, over their mean density. It was gathered in the mean cell in steps of 0.05 Å, and is printed in steps of 0.1 Å from the first that isn't empty.

At 300 K:

| r (Å) | B–B | B–F | B–Ag | B–Pb | F–F | F–Ag | F–Pb | Ag–Ag | Ag–Pb | Pb–Pb |
| --- | --- | --- | --- | --- | --- | --- | --- | --- | --- | --- |
| 1.25 | 0 | 0.03 | 0 | 0 | 0 | 0 | 0 | 0 | 0 | 0 |
| 1.35 | 0 | 16.78 | 0 | 0 | 0 | 0 | 0 | 0 | 0 | 0 |
| 1.45 | 0 | 13.97 | 0 | 0 | 0 | 0 | 0 | 0 | 0 | 0 |
| 1.55 | 0 | 0.20 | 0 | 0 | 0 | 0 | 0 | 0 | 0 | 0 |
| 1.65 | 0 | 0 | 0 | 0 | 0 | 0 | 0 | 0 | 0 | 0 |
| 1.75 | 0 | 0 | 0 | 0 | 0 | 0 | 0 | 0 | 0 | 0 |
| 1.85 | 0 | 0 | 0 | 0 | 0 | 0 | 0 | 0 | 0 | 0 |
| 1.95 | 0 | 0 | 0 | 0 | 0 | 0 | 0 | 0 | 0 | 0 |
| 2.05 | 0 | 0 | 0 | 0 | 0 | 0 | 0 | 0 | 0 | 0 |
| 2.15 | 0 | 0 | 0 | 0 | 0.46 | 0.13 | 0 | 0 | 0 | 0 |
| 2.25 | 0 | 0 | 0 | 0 | 5.09 | 1.29 | 0.05 | 0 | 0 | 0 |
| 2.35 | 0 | 0 | 0 | 0 | 3.04 | 3.38 | 1.09 | 0 | 0 | 0 |
| 2.45 | 0 | 0 | 0 | 0 | 0.15 | 3.96 | 3.81 | 0 | 0 | 0 |
| 2.55 | 0 | 0 | 0 | 0 | 0.13 | 2.70 | 5.63 | 0 | 0 | 0 |
| 2.65 | 0 | 0 | 0 | 0 | 0.39 | 1.80 | 4.59 | 0 | 0 | 0 |
| 2.75 | 0 | 0 | 0 | 0 | 0.76 | 1.05 | 2.71 | 0.06 | 0 | 0 |
| 2.85 | 0 | 0.02 | 0.02 | 0 | 1.12 | 0.80 | 1.21 | 1.28 | 0 | 0 |
| 2.95 | 0 | 0.04 | 0.22 | 0 | 1.37 | 0.49 | 0.53 | 3.18 | 0 | 0 |
| 3.05 | 0 | 0.14 | 0.75 | 0 | 1.41 | 0.55 | 0.21 | 5.93 | 0 | 0 |
| 3.15 | 0 | 0.32 | 1.55 | 0 | 1.39 | 0.45 | 0.10 | 8.28 | 0 | 0 |
| 3.25 | 0 | 0.65 | 2.51 | 0 | 1.24 | 0.52 | 0.06 | 8.15 | 0 | 0 |
| 3.35 | 0 | 0.97 | 3.27 | 0.03 | 1.04 | 0.49 | 0.07 | 4.87 | 0 | 0 |
| 3.45 | 0 | 1.22 | 3.69 | 0.31 | 0.85 | 0.50 | 0.09 | 2.26 | 0 | 0 |
| 3.55 | 0 | 1.43 | 3.68 | 1.28 | 0.77 | 0.53 | 0.16 | 1.08 | 0 | 0 |
| 3.65 | 0.03 | 1.50 | 3.59 | 3.94 | 0.66 | 0.58 | 0.26 | 0.38 | 0 | 0 |
| 3.75 | 0.14 | 1.56 | 3.14 | 7.85 | 0.64 | 0.64 | 0.40 | 0.03 | 0 | 0 |
| 3.85 | 0.46 | 1.51 | 2.30 | 9.63 | 0.62 | 0.67 | 0.61 | 0.06 | 0 | 0 |
| 3.95 | 1.12 | 1.62 | 1.68 | 7.77 | 0.61 | 0.74 | 0.83 | 0 | 0 | 0 |
| 4.05 | 1.82 | 1.65 | 0.94 | 3.81 | 0.62 | 0.92 | 1.21 | 0 | 0 | 0 |
| 4.15 | 2.27 | 1.65 | 0.54 | 1.39 | 0.68 | 1.11 | 1.47 | 0 | 0 | 0 |
| 4.25 | 2.78 | 1.49 | 0.22 | 0.47 | 0.76 | 1.32 | 1.69 | 0 | 0 | 0 |
| 4.35 | 3.37 | 1.25 | 0.15 | 0.15 | 0.90 | 1.38 | 1.90 | 0 | 0 | 0 |
| 4.45 | 3.87 | 1.00 | 0.07 | 0.04 | 1.06 | 1.61 | 2.09 | 0 | 0.02 | 0 |
| 4.55 | 3.85 | 0.80 | 0.01 | 0.01 | 1.26 | 1.68 | 2.35 | 0 | 0.02 | 0 |
| 4.65 | 2.88 | 0.64 | 0.02 | 0 | 1.47 | 1.58 | 2.57 | 0 | 0.10 | 0 |
| 4.75 | 1.51 | 0.62 | 0.01 | 0.01 | 1.62 | 1.44 | 2.29 | 0 | 0.29 | 0 |
| 4.85 | 0.67 | 0.67 | 0.04 | 0.01 | 1.64 | 1.41 | 1.81 | 0 | 0.58 | 0 |
| 4.95 | 0.22 | 0.83 | 0.05 | 0.03 | 1.53 | 1.29 | 1.43 | 0 | 1.19 | 0 |
| 5.05 | 0.06 | 0.92 | 0.16 | 0.10 | 1.35 | 1.26 | 1.11 | 0 | 1.93 | 0 |
| 5.15 | 0.06 | 0.96 | 0.38 | 0.21 | 1.15 | 1.15 | 0.88 | 0 | 2.62 | 0 |
| 5.25 | 0.17 | 0.93 | 0.52 | 0.54 | 0.96 | 0.99 | 0.70 | 0 | 2.92 | 0 |
| 5.35 | 0.30 | 0.94 | 0.87 | 0.87 | 0.83 | 0.90 | 0.54 | 0 | 3.58 | 0 |
| 5.45 | 0.58 | 1.04 | 1.34 | 1.14 | 0.75 | 0.77 | 0.38 | 0 | 3.85 | 0 |
| 5.55 | 0.82 | 1.23 | 1.51 | 1.22 | 0.71 | 0.67 | 0.28 | 0 | 3.88 | 0.04 |
| 5.65 | 0.80 | 1.37 | 1.80 | 0.87 | 0.72 | 0.58 | 0.20 | 0.04 | 3.56 | 0.04 |
| 5.75 | 0.60 | 1.41 | 1.91 | 0.59 | 0.77 | 0.59 | 0.15 | 0.11 | 3.39 | 0.26 |
| 5.85 | 0.46 | 1.39 | 1.79 | 0.29 | 0.83 | 0.56 | 0.09 | 0.32 | 2.60 | 1.10 |
| 5.95 | 0.43 | 1.25 | 1.53 | 0.09 | 0.88 | 0.62 | 0.07 | 0.98 | 2.03 | 3.32 |

At 375 K:

| r (Å) | B–B | B–F | B–Ag | B–Pb | F–F | F–Ag | F–Pb | Ag–Ag | Ag–Pb | Pb–Pb |
| --- | --- | --- | --- | --- | --- | --- | --- | --- | --- | --- |
| 1.25 | 0 | 0.10 | 0 | 0 | 0 | 0 | 0 | 0 | 0 | 0 |
| 1.35 | 0 | 16.31 | 0 | 0 | 0 | 0 | 0 | 0 | 0 | 0 |
| 1.45 | 0 | 14.44 | 0 | 0 | 0 | 0 | 0 | 0 | 0 | 0 |
| 1.55 | 0 | 0.39 | 0 | 0 | 0 | 0 | 0 | 0 | 0 | 0 |
| 1.65 | 0 | 0 | 0 | 0 | 0 | 0 | 0 | 0 | 0 | 0 |
| 1.75 | 0 | 0 | 0 | 0 | 0 | 0 | 0 | 0 | 0 | 0 |
| 1.85 | 0 | 0 | 0 | 0 | 0 | 0 | 0 | 0 | 0 | 0 |
| 1.95 | 0 | 0 | 0 | 0 | 0 | 0 | 0 | 0 | 0 | 0 |
| 2.05 | 0 | 0 | 0 | 0 | 0 | 0.01 | 0 | 0 | 0 | 0 |
| 2.15 | 0 | 0 | 0 | 0 | 0.75 | 0.25 | 0 | 0 | 0 | 0 |
| 2.25 | 0 | 0 | 0 | 0 | 4.66 | 1.45 | 0.15 | 0 | 0 | 0 |
| 2.35 | 0 | 0 | 0 | 0 | 3.11 | 3.28 | 1.31 | 0 | 0 | 0 |
| 2.45 | 0 | 0 | 0 | 0 | 0.34 | 3.57 | 3.79 | 0 | 0 | 0 |
| 2.55 | 0 | 0 | 0 | 0 | 0.19 | 2.66 | 5.18 | 0 | 0 | 0 |
| 2.65 | 0 | 0 | 0 | 0 | 0.44 | 1.71 | 4.34 | 0.19 | 0 | 0 |
| 2.75 | 0 | 0 | 0.01 | 0 | 0.75 | 1.13 | 2.74 | 0.12 | 0 | 0 |
| 2.85 | 0 | 0.02 | 0.05 | 0 | 1.06 | 0.86 | 1.38 | 2.03 | 0 | 0 |
| 2.95 | 0 | 0.06 | 0.39 | 0 | 1.26 | 0.59 | 0.61 | 2.89 | 0 | 0 |
| 3.05 | 0 | 0.16 | 0.92 | 0 | 1.30 | 0.58 | 0.32 | 5.62 | 0 | 0 |
| 3.15 | 0 | 0.31 | 1.72 | 0 | 1.30 | 0.55 | 0.17 | 7.14 | 0 | 0 |
| 3.25 | 0 | 0.58 | 2.52 | 0 | 1.18 | 0.46 | 0.07 | 6.48 | 0 | 0 |
| 3.35 | 0 | 0.87 | 3.15 | 0.02 | 1.05 | 0.57 | 0.05 | 5.17 | 0 | 0 |
| 3.45 | 0 | 1.15 | 3.41 | 0.26 | 0.90 | 0.53 | 0.08 | 3.29 | 0 | 0 |
| 3.55 | 0 | 1.34 | 3.50 | 1.24 | 0.81 | 0.52 | 0.15 | 1.80 | 0 | 0 |
| 3.65 | 0.02 | 1.50 | 3.23 | 3.94 | 0.72 | 0.57 | 0.18 | 0.55 | 0 | 0 |
| 3.75 | 0.15 | 1.56 | 2.75 | 7.81 | 0.67 | 0.58 | 0.41 | 0.23 | 0 | 0 |
| 3.85 | 0.36 | 1.60 | 2.55 | 9.15 | 0.65 | 0.71 | 0.57 | 0.09 | 0 | 0 |
| 3.95 | 0.94 | 1.67 | 1.71 | 7.11 | 0.63 | 0.79 | 0.84 | 0 | 0 | 0 |
| 4.05 | 1.64 | 1.66 | 1.11 | 4.24 | 0.66 | 0.92 | 1.16 | 0.03 | 0 | 0 |
| 4.15 | 2.38 | 1.61 | 0.62 | 1.84 | 0.69 | 1.14 | 1.48 | 0 | 0 | 0 |
| 4.25 | 2.86 | 1.48 | 0.37 | 0.76 | 0.77 | 1.29 | 1.62 | 0 | 0 | 0 |
| 4.35 | 3.36 | 1.28 | 0.26 | 0.23 | 0.90 | 1.44 | 1.90 | 0 | 0 | 0 |
| 4.45 | 3.82 | 1.03 | 0.10 | 0.12 | 1.04 | 1.55 | 2.22 | 0 | 0.03 | 0 |
| 4.55 | 3.54 | 0.85 | 0.06 | 0.03 | 1.23 | 1.59 | 2.43 | 0 | 0.08 | 0 |
| 4.65 | 2.87 | 0.69 | 0.04 | 0.02 | 1.44 | 1.61 | 2.45 | 0 | 0.14 | 0 |
| 4.75 | 1.84 | 0.66 | 0.05 | 0.01 | 1.56 | 1.45 | 2.21 | 0 | 0.55 | 0 |
| 4.85 | 0.83 | 0.67 | 0.07 | 0.01 | 1.60 | 1.33 | 1.84 | 0 | 0.65 | 0 |
| 4.95 | 0.36 | 0.75 | 0.13 | 0.03 | 1.54 | 1.25 | 1.39 | 0 | 1.03 | 0 |
| 5.05 | 0.13 | 0.86 | 0.24 | 0.10 | 1.36 | 1.17 | 1.08 | 0 | 1.85 | 0 |
| 5.15 | 0.07 | 0.91 | 0.36 | 0.26 | 1.18 | 1.13 | 0.88 | 0 | 2.47 | 0 |
| 5.25 | 0.15 | 0.93 | 0.72 | 0.42 | 1.01 | 1.02 | 0.75 | 0 | 2.89 | 0 |
| 5.35 | 0.30 | 0.99 | 0.93 | 0.72 | 0.87 | 0.91 | 0.57 | 0 | 3.37 | 0 |
| 5.45 | 0.53 | 1.07 | 1.22 | 1.01 | 0.78 | 0.80 | 0.45 | 0 | 3.26 | 0 |
| 5.55 | 0.72 | 1.21 | 1.62 | 1.09 | 0.73 | 0.68 | 0.32 | 0.04 | 3.16 | 0 |
| 5.65 | 0.75 | 1.31 | 1.60 | 0.99 | 0.72 | 0.65 | 0.25 | 0.10 | 3.56 | 0.14 |
| 5.75 | 0.69 | 1.38 | 1.57 | 0.73 | 0.76 | 0.65 | 0.18 | 0.22 | 3.30 | 0.50 |
| 5.85 | 0.58 | 1.35 | 1.75 | 0.37 | 0.79 | 0.67 | 0.13 | 0.47 | 2.75 | 1.49 |
| 5.95 | 0.53 | 1.29 | 1.51 | 0.16 | 0.85 | 0.65 | 0.09 | 1.06 | 2.37 | 3.54 |

At 450 K:

| r (Å) | B–B | B–F | B–Ag | B–Pb | F–F | F–Ag | F–Pb | Ag–Ag | Ag–Pb | Pb–Pb |
| --- | --- | --- | --- | --- | --- | --- | --- | --- | --- | --- |
| 1.25 | 0 | 0.14 | 0 | 0 | 0 | 0 | 0 | 0 | 0 | 0 |
| 1.35 | 0 | 16.39 | 0 | 0 | 0 | 0 | 0 | 0 | 0 | 0 |
| 1.45 | 0 | 14.60 | 0 | 0 | 0 | 0 | 0 | 0 | 0 | 0 |
| 1.55 | 0 | 0.62 | 0 | 0 | 0 | 0 | 0 | 0 | 0 | 0 |
| 1.65 | 0 | 0 | 0 | 0 | 0 | 0 | 0 | 0 | 0 | 0 |
| 1.75 | 0 | 0 | 0 | 0 | 0 | 0 | 0 | 0 | 0 | 0 |
| 1.85 | 0 | 0 | 0 | 0 | 0 | 0 | 0 | 0 | 0 | 0 |
| 1.95 | 0 | 0 | 0 | 0 | 0 | 0 | 0 | 0 | 0 | 0 |
| 2.05 | 0 | 0 | 0 | 0 | 0.02 | 0.02 | 0 | 0 | 0 | 0 |
| 2.15 | 0 | 0 | 0 | 0 | 0.86 | 0.33 | 0.02 | 0 | 0 | 0 |
| 2.25 | 0 | 0 | 0 | 0 | 4.48 | 1.64 | 0.32 | 0 | 0 | 0 |
| 2.35 | 0 | 0 | 0 | 0 | 3.22 | 3.01 | 1.79 | 0 | 0 | 0 |
| 2.45 | 0 | 0 | 0 | 0 | 0.47 | 3.14 | 3.69 | 0 | 0 | 0 |
| 2.55 | 0 | 0 | 0 | 0 | 0.28 | 2.59 | 4.39 | 0 | 0 | 0 |
| 2.65 | 0 | 0 | 0.03 | 0 | 0.50 | 1.80 | 4.07 | 0.26 | 0 | 0 |
| 2.75 | 0 | 0 | 0.05 | 0 | 0.78 | 1.17 | 2.71 | 0.68 | 0 | 0 |
| 2.85 | 0 | 0.02 | 0.15 | 0 | 0.98 | 0.93 | 1.50 | 1.60 | 0 | 0 |
| 2.95 | 0 | 0.06 | 0.70 | 0 | 1.09 | 0.70 | 0.80 | 3.59 | 0 | 0 |
| 3.05 | 0 | 0.15 | 1.28 | 0 | 1.14 | 0.63 | 0.41 | 5.11 | 0 | 0 |
| 3.15 | 0 | 0.30 | 1.83 | 0.02 | 1.12 | 0.59 | 0.24 | 5.13 | 0 | 0 |
| 3.25 | 0 | 0.50 | 2.42 | 0.02 | 1.04 | 0.50 | 0.17 | 6.33 | 0.04 | 0 |
| 3.35 | 0 | 0.76 | 2.75 | 0.06 | 1.00 | 0.53 | 0.13 | 4.42 | 0.02 | 0 |
| 3.45 | 0 | 0.99 | 3.07 | 0.46 | 0.92 | 0.58 | 0.13 | 3.27 | 0.04 | 0 |
| 3.55 | 0.01 | 1.26 | 3.15 | 1.41 | 0.86 | 0.61 | 0.15 | 2.27 | 0.02 | 0 |
| 3.65 | 0.04 | 1.46 | 3.22 | 3.79 | 0.81 | 0.61 | 0.21 | 1.05 | 0.04 | 0 |
| 3.75 | 0.09 | 1.58 | 2.91 | 7.04 | 0.76 | 0.75 | 0.39 | 0.60 | 0.03 | 0 |
| 3.85 | 0.31 | 1.70 | 2.22 | 7.97 | 0.74 | 0.75 | 0.45 | 0.41 | 0.02 | 0 |
| 3.95 | 0.74 | 1.76 | 1.70 | 6.93 | 0.75 | 0.89 | 0.79 | 0.24 | 0 | 0 |
| 4.05 | 1.39 | 1.70 | 1.14 | 4.55 | 0.71 | 0.98 | 1.06 | 0.11 | 0.01 | 0 |
| 4.15 | 2.08 | 1.62 | 0.74 | 2.40 | 0.75 | 1.14 | 1.33 | 0.03 | 0.03 | 0 |
| 4.25 | 3.00 | 1.41 | 0.47 | 1.15 | 0.81 | 1.26 | 1.70 | 0.05 | 0 | 0 |
| 4.35 | 3.63 | 1.24 | 0.38 | 0.59 | 0.90 | 1.35 | 1.97 | 0 | 0.06 | 0 |
| 4.45 | 3.80 | 1.04 | 0.27 | 0.35 | 1.02 | 1.50 | 2.16 | 0 | 0.14 | 0 |
| 4.55 | 3.12 | 0.92 | 0.13 | 0.14 | 1.17 | 1.53 | 2.45 | 0.02 | 0.15 | 0 |
| 4.65 | 2.65 | 0.82 | 0.17 | 0.05 | 1.33 | 1.55 | 2.52 | 0 | 0.35 | 0 |
| 4.75 | 1.95 | 0.73 | 0.19 | 0.03 | 1.46 | 1.36 | 2.15 | 0.10 | 0.57 | 0 |
| 4.85 | 1.20 | 0.71 | 0.21 | 0.05 | 1.51 | 1.23 | 1.85 | 0.08 | 0.94 | 0 |
| 4.95 | 0.67 | 0.76 | 0.25 | 0.04 | 1.45 | 1.15 | 1.37 | 0 | 1.21 | 0 |
| 5.05 | 0.35 | 0.78 | 0.34 | 0.12 | 1.36 | 1.07 | 1.00 | 0.02 | 1.52 | 0 |
| 5.15 | 0.22 | 0.85 | 0.53 | 0.21 | 1.20 | 1.06 | 0.79 | 0.05 | 1.89 | 0 |
| 5.25 | 0.21 | 0.93 | 0.74 | 0.36 | 1.06 | 0.99 | 0.70 | 0.03 | 2.31 | 0 |
| 5.35 | 0.35 | 1.02 | 0.91 | 0.54 | 0.95 | 0.91 | 0.59 | 0.11 | 2.62 | 0 |
| 5.45 | 0.49 | 1.09 | 1.12 | 0.69 | 0.85 | 0.85 | 0.57 | 0.06 | 2.83 | 0.03 |
| 5.55 | 0.58 | 1.20 | 1.33 | 0.89 | 0.78 | 0.80 | 0.42 | 0.23 | 3.08 | 0.03 |
| 5.65 | 0.67 | 1.24 | 1.41 | 0.92 | 0.76 | 0.75 | 0.35 | 0.32 | 2.94 | 0.15 |
| 5.75 | 0.70 | 1.35 | 1.56 | 0.81 | 0.75 | 0.74 | 0.26 | 0.47 | 3.26 | 0.68 |
| 5.85 | 0.66 | 1.34 | 1.40 | 0.59 | 0.81 | 0.72 | 0.21 | 0.76 | 2.93 | 1.58 |
| 5.95 | 0.77 | 1.25 | 1.37 | 0.39 | 0.83 | 0.75 | 0.20 | 1.07 | 2.54 | 3.76 |

At 550 K:

| r (Å) | B–B | B–F | B–Ag | B–Pb | F–F | F–Ag | F–Pb | Ag–Ag | Ag–Pb | Pb–Pb |
| --- | --- | --- | --- | --- | --- | --- | --- | --- | --- | --- |
| 1.25 | 0 | 0.36 | 0 | 0 | 0 | 0 | 0 | 0 | 0 | 0 |
| 1.35 | 0 | 16.42 | 0 | 0 | 0 | 0 | 0 | 0 | 0 | 0 |
| 1.45 | 0 | 14.49 | 0 | 0 | 0 | 0 | 0 | 0 | 0 | 0 |
| 1.55 | 0 | 0.96 | 0 | 0 | 0 | 0 | 0 | 0 | 0 | 0 |
| 1.65 | 0 | 0.02 | 0 | 0 | 0 | 0 | 0 | 0 | 0 | 0 |
| 1.75 | 0 | 0 | 0 | 0 | 0 | 0 | 0 | 0 | 0 | 0 |
| 1.85 | 0 | 0 | 0 | 0 | 0 | 0 | 0 | 0 | 0 | 0 |
| 1.95 | 0 | 0 | 0 | 0 | 0 | 0 | 0 | 0 | 0 | 0 |
| 2.05 | 0 | 0 | 0 | 0 | 0.03 | 0.04 | 0 | 0 | 0 | 0 |
| 2.15 | 0 | 0 | 0 | 0 | 1.07 | 0.55 | 0.05 | 0 | 0 | 0 |
| 2.25 | 0 | 0 | 0 | 0 | 4.26 | 1.63 | 0.59 | 0 | 0 | 0 |
| 2.35 | 0 | 0 | 0 | 0 | 3.23 | 2.61 | 2.27 | 0 | 0 | 0 |
| 2.45 | 0 | 0 | 0 | 0 | 0.68 | 2.70 | 3.68 | 0 | 0 | 0 |
| 2.55 | 0 | 0 | 0 | 0 | 0.36 | 2.39 | 3.94 | 0 | 0 | 0 |
| 2.65 | 0 | 0 | 0.12 | 0 | 0.56 | 1.79 | 3.29 | 0.20 | 0 | 0 |
| 2.75 | 0 | 0.01 | 0.28 | 0 | 0.76 | 1.45 | 2.41 | 0 | 0 | 0 |
| 2.85 | 0 | 0.03 | 0.79 | 0 | 0.92 | 1.11 | 1.57 | 0.70 | 0 | 0 |
| 2.95 | 0 | 0.08 | 1.40 | 0 | 1.00 | 0.94 | 0.94 | 0.98 | 0 | 0 |
| 3.05 | 0 | 0.17 | 1.71 | 0.01 | 1.04 | 0.80 | 0.58 | 1.18 | 0.03 | 0 |
| 3.15 | 0 | 0.28 | 2.29 | 0.04 | 1.00 | 0.68 | 0.42 | 1.48 | 0.05 | 0 |
| 3.25 | 0 | 0.49 | 2.78 | 0.11 | 0.99 | 0.65 | 0.28 | 1.58 | 0.09 | 0 |
| 3.35 | 0 | 0.74 | 2.67 | 0.28 | 0.96 | 0.72 | 0.21 | 2.20 | 0.32 | 0 |
| 3.45 | 0 | 0.99 | 2.83 | 0.75 | 0.92 | 0.68 | 0.20 | 1.95 | 0.46 | 0 |
| 3.55 | 0.02 | 1.20 | 2.89 | 1.91 | 0.86 | 0.72 | 0.24 | 2.97 | 0.49 | 0 |
| 3.65 | 0.06 | 1.39 | 2.90 | 4.24 | 0.80 | 0.78 | 0.31 | 2.64 | 0.50 | 0 |
| 3.75 | 0.18 | 1.58 | 2.28 | 5.95 | 0.80 | 0.78 | 0.43 | 2.10 | 0.44 | 0 |
| 3.85 | 0.41 | 1.63 | 1.73 | 7.31 | 0.80 | 0.86 | 0.57 | 2.24 | 0.27 | 0 |
| 3.95 | 0.81 | 1.69 | 1.19 | 5.89 | 0.78 | 0.93 | 0.77 | 1.43 | 0.20 | 0 |
| 4.05 | 1.37 | 1.65 | 0.91 | 4.03 | 0.80 | 1.01 | 0.96 | 1.25 | 0.16 | 0 |
| 4.15 | 2.02 | 1.55 | 0.76 | 2.81 | 0.80 | 1.14 | 1.35 | 0.91 | 0.25 | 0 |
| 4.25 | 2.62 | 1.40 | 0.53 | 1.53 | 0.86 | 1.25 | 1.64 | 0.74 | 0.30 | 0 |
| 4.35 | 3.03 | 1.25 | 0.43 | 0.84 | 0.94 | 1.34 | 1.94 | 0.45 | 0.36 | 0 |
| 4.45 | 3.34 | 1.08 | 0.41 | 0.66 | 1.04 | 1.30 | 2.27 | 0.48 | 0.40 | 0 |
| 4.55 | 3.17 | 0.95 | 0.33 | 0.34 | 1.17 | 1.36 | 2.43 | 0.71 | 0.45 | 0 |
| 4.65 | 2.63 | 0.91 | 0.37 | 0.22 | 1.29 | 1.22 | 2.32 | 0.75 | 0.67 | 0 |
| 4.75 | 2.06 | 0.83 | 0.24 | 0.21 | 1.37 | 1.14 | 2.07 | 0.61 | 0.73 | 0 |
| 4.85 | 1.59 | 0.75 | 0.34 | 0.10 | 1.41 | 1.05 | 1.69 | 0.59 | 0.88 | 0 |
| 4.95 | 0.94 | 0.77 | 0.44 | 0.13 | 1.36 | 0.98 | 1.27 | 0.72 | 1.20 | 0 |
| 5.05 | 0.60 | 0.80 | 0.42 | 0.16 | 1.31 | 0.89 | 0.98 | 0.62 | 1.34 | 0 |
| 5.15 | 0.37 | 0.86 | 0.57 | 0.27 | 1.19 | 0.92 | 0.76 | 0.66 | 1.49 | 0 |
| 5.25 | 0.37 | 0.93 | 0.64 | 0.31 | 1.06 | 0.91 | 0.66 | 0.64 | 1.91 | 0.05 |
| 5.35 | 0.42 | 1.04 | 0.75 | 0.47 | 0.98 | 0.86 | 0.59 | 0.48 | 2.00 | 0.08 |
| 5.45 | 0.48 | 1.09 | 0.89 | 0.55 | 0.90 | 0.86 | 0.54 | 0.50 | 2.15 | 0.18 |
| 5.55 | 0.61 | 1.17 | 1.01 | 0.60 | 0.85 | 0.87 | 0.44 | 0.34 | 2.38 | 0.36 |
| 5.65 | 0.62 | 1.24 | 1.09 | 0.63 | 0.81 | 0.84 | 0.42 | 0.33 | 2.35 | 0.88 |
| 5.75 | 0.70 | 1.28 | 1.25 | 0.59 | 0.81 | 0.85 | 0.36 | 0.42 | 2.27 | 1.19 |
| 5.85 | 0.72 | 1.25 | 1.29 | 0.52 | 0.82 | 0.91 | 0.37 | 0.42 | 2.17 | 2.71 |
| 5.95 | 0.77 | 1.23 | 1.25 | 0.53 | 0.83 | 0.87 | 0.34 | 0.42 | 2.08 | 3.57 |

At 625 K:

| r (Å) | B–B | B–F | B–Ag | B–Pb | F–F | F–Ag | F–Pb | Ag–Ag | Ag–Pb | Pb–Pb |
| --- | --- | --- | --- | --- | --- | --- | --- | --- | --- | --- |
| 1.25 | 0 | 0.46 | 0 | 0 | 0 | 0 | 0 | 0 | 0 | 0 |
| 1.35 | 0 | 16.58 | 0 | 0 | 0 | 0 | 0 | 0 | 0 | 0 |
| 1.45 | 0 | 14.28 | 0 | 0 | 0 | 0 | 0 | 0 | 0 | 0 |
| 1.55 | 0 | 1.30 | 0 | 0 | 0 | 0 | 0 | 0 | 0 | 0 |
| 1.65 | 0 | 0.02 | 0 | 0 | 0 | 0 | 0 | 0 | 0 | 0 |
| 1.75 | 0 | 0 | 0 | 0 | 0 | 0 | 0 | 0 | 0 | 0 |
| 1.85 | 0 | 0 | 0 | 0 | 0 | 0 | 0 | 0 | 0 | 0 |
| 1.95 | 0 | 0 | 0 | 0 | 0 | 0 | 0 | 0 | 0 | 0 |
| 2.05 | 0 | 0 | 0 | 0 | 0.04 | 0.08 | 0 | 0 | 0 | 0 |
| 2.15 | 0 | 0 | 0 | 0 | 1.13 | 0.63 | 0.08 | 0 | 0 | 0 |
| 2.25 | 0 | 0 | 0 | 0 | 4.16 | 1.64 | 0.64 | 0 | 0 | 0 |
| 2.35 | 0 | 0 | 0 | 0 | 3.31 | 2.46 | 2.24 | 0 | 0 | 0 |
| 2.45 | 0 | 0 | 0 | 0 | 0.78 | 2.54 | 3.59 | 0 | 0 | 0 |
| 2.55 | 0 | 0 | 0.02 | 0 | 0.41 | 2.21 | 3.92 | 0 | 0 | 0 |
| 2.65 | 0 | 0 | 0.08 | 0 | 0.57 | 1.82 | 3.39 | 0 | 0 | 0 |
| 2.75 | 0 | 0.01 | 0.37 | 0 | 0.76 | 1.30 | 2.16 | 0.31 | 0 | 0 |
| 2.85 | 0 | 0.03 | 0.82 | 0 | 0.90 | 1.15 | 1.41 | 0.36 | 0 | 0 |
| 2.95 | 0 | 0.10 | 1.47 | 0 | 0.94 | 0.96 | 1.06 | 0.55 | 0 | 0 |
| 3.05 | 0 | 0.18 | 2.03 | 0.08 | 1.00 | 0.86 | 0.62 | 0.93 | 0.05 | 0 |
| 3.15 | 0 | 0.32 | 2.43 | 0.09 | 0.97 | 0.74 | 0.44 | 1.26 | 0.02 | 0 |
| 3.25 | 0 | 0.52 | 2.52 | 0.22 | 0.93 | 0.68 | 0.36 | 1.27 | 0.04 | 0 |
| 3.35 | 0 | 0.70 | 2.51 | 0.39 | 0.91 | 0.74 | 0.25 | 1.97 | 0.21 | 0 |
| 3.45 | 0.01 | 0.95 | 2.52 | 0.85 | 0.87 | 0.74 | 0.25 | 1.90 | 0.34 | 0 |
| 3.55 | 0.03 | 1.16 | 2.79 | 2.21 | 0.85 | 0.74 | 0.30 | 2.25 | 0.42 | 0 |
| 3.65 | 0.09 | 1.37 | 2.39 | 4.14 | 0.83 | 0.79 | 0.39 | 2.42 | 0.32 | 0 |
| 3.75 | 0.18 | 1.51 | 2.21 | 6.24 | 0.82 | 0.83 | 0.46 | 2.02 | 0.79 | 0 |
| 3.85 | 0.41 | 1.62 | 1.70 | 6.64 | 0.79 | 0.94 | 0.66 | 2.07 | 0.39 | 0 |
| 3.95 | 0.77 | 1.65 | 1.27 | 5.65 | 0.79 | 1.01 | 0.88 | 2.19 | 0.46 | 0 |
| 4.05 | 1.20 | 1.59 | 1.13 | 3.71 | 0.80 | 1.02 | 1.08 | 1.64 | 0.22 | 0 |
| 4.15 | 1.96 | 1.42 | 0.75 | 2.60 | 0.85 | 1.16 | 1.35 | 1.31 | 0.24 | 0 |
| 4.25 | 2.50 | 1.37 | 0.73 | 1.64 | 0.91 | 1.17 | 1.60 | 1.20 | 0.29 | 0 |
| 4.35 | 3.01 | 1.23 | 0.53 | 1.07 | 0.99 | 1.33 | 1.87 | 1.02 | 0.47 | 0 |
| 4.45 | 3.13 | 1.14 | 0.47 | 0.64 | 1.05 | 1.33 | 2.09 | 0.78 | 0.36 | 0 |
| 4.55 | 2.97 | 1.02 | 0.42 | 0.46 | 1.18 | 1.25 | 2.30 | 0.95 | 0.60 | 0 |
| 4.65 | 2.72 | 0.93 | 0.46 | 0.32 | 1.24 | 1.18 | 2.22 | 0.82 | 0.62 | 0 |
| 4.75 | 2.16 | 0.88 | 0.46 | 0.20 | 1.36 | 1.09 | 2.02 | 0.85 | 0.80 | 0 |
| 4.85 | 1.58 | 0.84 | 0.46 | 0.18 | 1.36 | 1.01 | 1.61 | 0.59 | 1.02 | 0 |
| 4.95 | 1.07 | 0.80 | 0.45 | 0.19 | 1.32 | 1.00 | 1.23 | 0.51 | 0.99 | 0 |
| 5.05 | 0.76 | 0.85 | 0.53 | 0.17 | 1.27 | 0.89 | 0.96 | 0.55 | 1.12 | 0.06 |
| 5.15 | 0.59 | 0.88 | 0.57 | 0.22 | 1.19 | 0.86 | 0.75 | 0.45 | 1.31 | 0.02 |
| 5.25 | 0.47 | 0.95 | 0.65 | 0.24 | 1.07 | 0.85 | 0.60 | 0.61 | 1.48 | 0.10 |
| 5.35 | 0.50 | 1.04 | 0.77 | 0.35 | 1.00 | 0.85 | 0.57 | 0.47 | 1.73 | 0.25 |
| 5.45 | 0.48 | 1.10 | 0.83 | 0.40 | 0.92 | 0.90 | 0.49 | 0.29 | 1.85 | 0.44 |
| 5.55 | 0.58 | 1.17 | 0.86 | 0.45 | 0.89 | 0.89 | 0.49 | 0.39 | 2.21 | 0.75 |
| 5.65 | 0.66 | 1.24 | 1.01 | 0.55 | 0.84 | 0.85 | 0.48 | 0.41 | 1.90 | 1.04 |
| 5.75 | 0.72 | 1.21 | 0.99 | 0.57 | 0.84 | 0.90 | 0.48 | 0.35 | 1.96 | 1.96 |
| 5.85 | 0.75 | 1.22 | 1.21 | 0.57 | 0.84 | 0.88 | 0.51 | 0.41 | 2.21 | 2.65 |

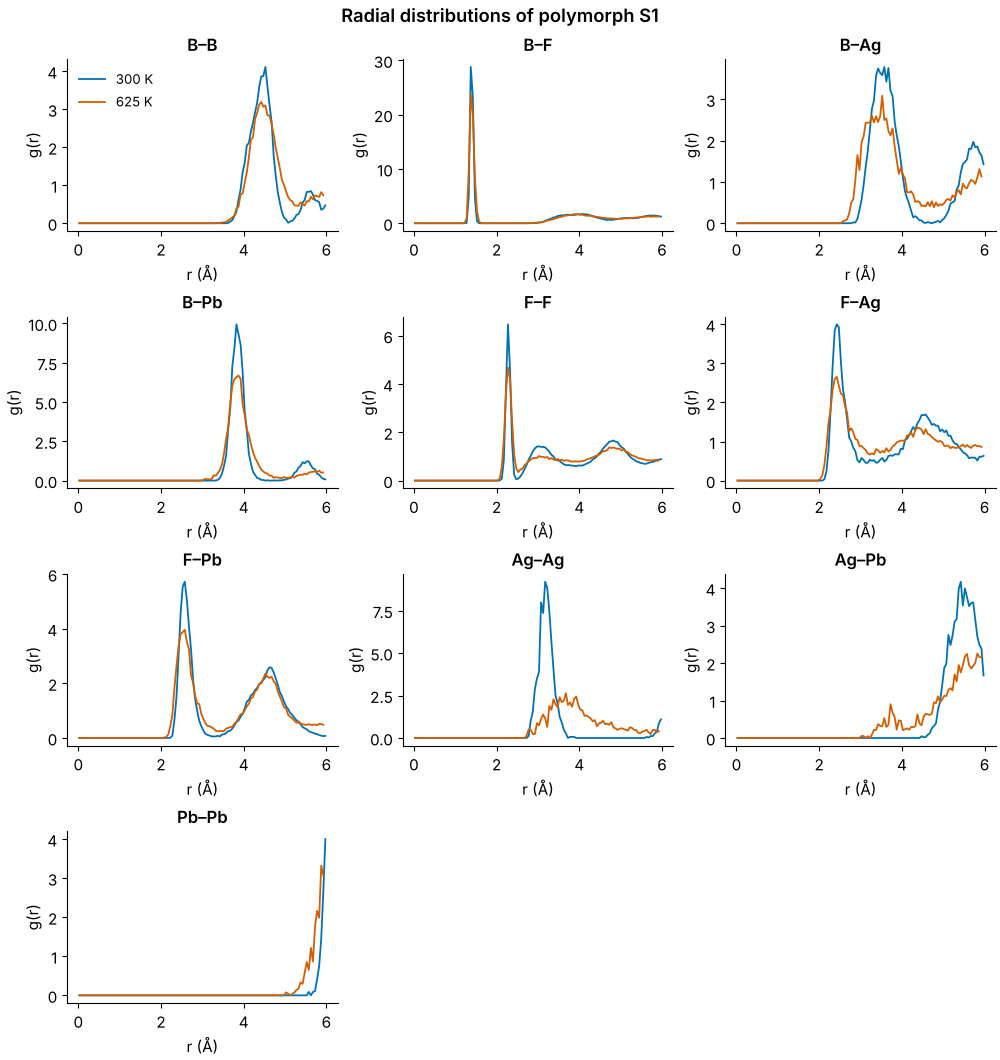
The radial distribution of each pair of elements in polymorph S1, at 300 and 625 K.

The number of neighbours is the integral of 4πr²ρ g(r) out to the minimum after the first peak, on the finer steps. A peak under 0.8 doesn't count, and a pair is left out unless g(r), smoothed, then falls to under 1 and under 0.6 of the peak within the range gathered.

| T (K) | Pair | Peak (Å) | Height | Minimum (Å) | Of the second round the first | Of the first round the second |
| --- | --- | --- | --- | --- | --- | --- |
| 300 | B–B | 4.53 | 4.1 | 5.15 | 8.01 | 8.01 |
| 375 | B–B | 4.42 | 3.9 | 5.15 | 8.01 | 8.01 |
| 450 | B–B | 4.42 | 3.9 | 5.25 | 8.06 | 8.06 |
| 550 | B–B | 4.42 | 3.5 | 5.25 | 8.04 | 8.04 |
| 625 | B–B | 4.42 | 3.2 | 5.35 | 8.21 | 8.21 |
| 300 | B–F | 1.38 | 28.8 | 1.80 | 4.00 | 1.00 |
| 375 | B–F | 1.38 | 26.0 | 1.80 | 4.00 | 1.00 |
| 450 | B–F | 1.38 | 25.2 | 1.75 | 4.00 | 1.00 |
| 550 | B–F | 1.38 | 24.2 | 1.85 | 4.00 | 1.00 |
| 625 | B–F | 1.38 | 23.8 | 1.85 | 4.00 | 1.00 |
| 300 | B–Ag | 3.58 | 3.8 | 4.70 | 2.00 | 6.00 |
| 375 | B–Ag | 3.58 | 3.6 | 4.70 | 2.00 | 6.00 |
| 450 | B–Ag | 3.58 | 3.5 | 4.60 | 1.97 | 5.92 |
| 550 | B–Ag | 3.62 | 3.0 | 4.75 | 1.97 | 5.92 |
| 625 | B–Ag | 3.53 | 3.1 | 4.60 | 1.90 | 5.71 |
| 300 | B–Pb | 3.83 | 9.9 | 4.75 | 3.00 | 9.00 |
| 375 | B–Pb | 3.83 | 9.3 | 4.85 | 3.00 | 9.00 |
| 450 | B–Pb | 3.83 | 8.2 | 4.80 | 2.99 | 8.98 |
| 550 | B–Pb | 3.88 | 7.4 | 4.90 | 2.99 | 8.97 |
| 625 | B–Pb | 3.88 | 6.7 | 4.95 | 2.97 | 8.90 |
| 300 | F–F | 2.27 | 6.5 | 2.55 | 3.03 | 3.03 |
| 375 | F–F | 2.27 | 5.5 | 2.55 | 3.06 | 3.06 |
| 450 | F–F | 2.27 | 5.3 | 2.55 | 3.09 | 3.09 |
| 550 | F–F | 2.27 | 4.8 | 2.60 | 3.21 | 3.21 |
| 625 | F–F | 2.27 | 4.7 | 2.60 | 3.25 | 3.25 |
| 300 | F–Ag | 2.43 | 4.0 | 3.20 | 0.59 | 7.14 |
| 375 | F–Ag | 2.38 | 3.7 | 3.30 | 0.62 | 7.44 |
| 450 | F–Ag | 2.43 | 3.3 | 3.30 | 0.61 | 7.34 |
| 550 | F–Ag | 2.43 | 3.0 | 3.30 | 0.63 | 7.51 |
| 625 | F–Ag | 2.43 | 2.7 | 3.25 | 0.59 | 7.11 |
| 300 | F–Pb | 2.58 | 5.7 | 3.35 | 0.75 | 9.02 |
| 375 | F–Pb | 2.53 | 5.3 | 3.35 | 0.75 | 9.00 |
| 450 | F–Pb | 2.62 | 4.5 | 3.45 | 0.75 | 9.02 |
| 550 | F–Pb | 2.53 | 4.1 | 3.50 | 0.75 | 9.03 |
| 625 | F–Pb | 2.58 | 4.0 | 3.45 | 0.74 | 8.86 |
| 300 | Ag–Ag | 3.18 | 9.2 | 4.05 | 2.00 | 2.00 |
| 375 | Ag–Ag | 3.12 | 7.8 | 4.20 | 2.00 | 2.00 |
| 450 | Ag–Ag | 3.23 | 6.5 | 4.45 | 1.97 | 1.97 |
| 550 | Ag–Ag | 3.58 | 3.3 | 5.65 | 2.65 | 2.65 |
| 625 | Ag–Ag | 3.68 | 2.6 | 5.50 | 2.59 | 2.59 |

### Vibrational spectra

Each element's spectrum is the power of the Fourier transform of its velocities, in overlapping windows of 4 ps, with the frequencies corrected for the time step. For comparison the 816 harmonic modes of the same box were found at 0 K by finite displacements, up to 36.0 THz, and none is imaginary beyond 0.3i THz. The difference between the two is from expansion and anharmonic motion.

The spectrum of B in 1/THz, smoothed by a Gaussian of σ = 0.45 THz, up to 40.9 THz and without the empty rows:

| THz | Harmonic | 300 K | 375 K | 450 K | 550 K | 625 K |
| --- | --- | --- | --- | --- | --- | --- |
| 0.38 | 0.003 | 0.004 | 0.005 | 0.006 | 0.007 | 0.009 |
| 1.12 | 0.012 | 0.015 | 0.016 | 0.018 | 0.019 | 0.021 |
| 1.88 | 0.024 | 0.027 | 0.025 | 0.028 | 0.028 | 0.027 |
| 2.62 | 0.034 | 0.033 | 0.030 | 0.031 | 0.031 | 0.029 |
| 3.38 | 0.030 | 0.031 | 0.029 | 0.029 | 0.028 | 0.026 |
| 4.12 | 0.023 | 0.024 | 0.022 | 0.022 | 0.020 | 0.019 |
| 4.88 | 0.018 | 0.014 | 0.013 | 0.012 | 0.013 | 0.011 |
| 5.62 | 0.007 | 0.006 | 0.005 | 0.006 | 0.006 | 0.006 |
| 6.38 | 0.001 | 0.002 | 0.002 | 0.002 | 0.003 | 0.003 |
| 7.12 | 0.000 | 0.001 | 0.001 | 0.001 | 0.001 | 0.001 |
| 7.88 | 0.000 | 0.000 | 0.000 | 0.001 | 0.001 | 0.001 |
| 10.88 | 0.001 | 0.001 | 0.001 | 0.000 | 0.001 | 0.000 |
| 12.38 | 0.000 | 0.000 | 0.000 | 0.001 | 0.001 | 0.001 |
| 13.12 | 0.000 | 0.001 | 0.001 | 0.001 | 0.001 | 0.001 |
| 13.88 | 0.000 | 0.001 | 0.001 | 0.002 | 0.002 | 0.002 |
| 14.62 | 0.003 | 0.005 | 0.006 | 0.007 | 0.008 | 0.008 |
| 15.38 | 0.041 | 0.035 | 0.038 | 0.037 | 0.036 | 0.034 |
| 16.12 | 0.051 | 0.043 | 0.042 | 0.042 | 0.039 | 0.036 |
| 16.88 | 0.006 | 0.008 | 0.009 | 0.010 | 0.011 | 0.011 |
| 17.62 | 0.000 | 0.002 | 0.002 | 0.003 | 0.004 | 0.004 |
| 18.38 | 0.000 | 0.001 | 0.001 | 0.002 | 0.002 | 0.002 |
| 19.12 | 0.000 | 0.001 | 0.001 | 0.001 | 0.001 | 0.002 |
| 19.88 | 0.000 | 0.001 | 0.001 | 0.001 | 0.001 | 0.001 |
| 20.62 | 0.000 | 0.000 | 0.001 | 0.001 | 0.001 | 0.001 |
| 21.38 | 0.000 | 0.000 | 0.000 | 0.001 | 0.001 | 0.001 |
| 22.12 | 0.000 | 0.000 | 0.001 | 0.001 | 0.001 | 0.002 |
| 22.88 | 0.001 | 0.001 | 0.001 | 0.002 | 0.002 | 0.003 |
| 23.62 | 0.002 | 0.002 | 0.002 | 0.002 | 0.003 | 0.003 |
| 24.38 | 0.000 | 0.001 | 0.001 | 0.002 | 0.003 | 0.003 |
| 25.12 | 0.000 | 0.001 | 0.001 | 0.002 | 0.004 | 0.005 |
| 25.88 | 0.000 | 0.002 | 0.002 | 0.004 | 0.006 | 0.008 |
| 26.62 | 0.000 | 0.003 | 0.004 | 0.006 | 0.011 | 0.014 |
| 27.38 | 0.000 | 0.006 | 0.008 | 0.013 | 0.022 | 0.027 |
| 28.12 | 0.000 | 0.014 | 0.020 | 0.031 | 0.042 | 0.049 |
| 28.88 | 0.003 | 0.049 | 0.057 | 0.069 | 0.073 | 0.077 |
| 29.62 | 0.066 | 0.117 | 0.112 | 0.108 | 0.107 | 0.105 |
| 30.38 | 0.153 | 0.134 | 0.132 | 0.135 | 0.126 | 0.126 |
| 31.12 | 0.105 | 0.146 | 0.150 | 0.148 | 0.132 | 0.130 |
| 31.88 | 0.186 | 0.179 | 0.172 | 0.149 | 0.125 | 0.119 |
| 32.62 | 0.254 | 0.156 | 0.144 | 0.119 | 0.109 | 0.103 |
| 33.38 | 0.159 | 0.091 | 0.085 | 0.080 | 0.086 | 0.083 |
| 34.12 | 0.042 | 0.055 | 0.059 | 0.060 | 0.070 | 0.067 |
| 34.88 | 0.039 | 0.045 | 0.051 | 0.053 | 0.056 | 0.054 |
| 35.62 | 0.042 | 0.037 | 0.038 | 0.038 | 0.036 | 0.036 |
| 36.38 | 0.026 | 0.016 | 0.015 | 0.017 | 0.017 | 0.019 |
| 37.12 | 0.001 | 0.004 | 0.005 | 0.006 | 0.007 | 0.009 |
| 37.88 | 0.000 | 0.002 | 0.002 | 0.003 | 0.005 | 0.005 |
| 38.62 | 0.000 | 0.003 | 0.003 | 0.004 | 0.005 | 0.005 |
| 39.38 | 0.000 | 0.002 | 0.002 | 0.003 | 0.003 | 0.003 |
| 40.12 | 0.000 | 0.001 | 0.001 | 0.001 | 0.001 | 0.001 |
| 40.88 | 0.000 | 0.000 | 0.000 | 0.000 | 0.001 | 0.001 |

The spectrum of F in 1/THz, smoothed by a Gaussian of σ = 0.45 THz, up to 40.9 THz and without the empty rows:

| THz | Harmonic | 300 K | 375 K | 450 K | 550 K | 625 K |
| --- | --- | --- | --- | --- | --- | --- |
| 0.38 | 0.011 | 0.016 | 0.018 | 0.023 | 0.030 | 0.036 |
| 1.12 | 0.044 | 0.062 | 0.065 | 0.079 | 0.085 | 0.093 |
| 1.88 | 0.097 | 0.122 | 0.113 | 0.129 | 0.123 | 0.129 |
| 2.62 | 0.149 | 0.149 | 0.131 | 0.136 | 0.129 | 0.128 |
| 3.38 | 0.133 | 0.125 | 0.113 | 0.114 | 0.105 | 0.100 |
| 4.12 | 0.096 | 0.088 | 0.078 | 0.075 | 0.069 | 0.066 |
| 4.88 | 0.070 | 0.050 | 0.043 | 0.042 | 0.040 | 0.038 |
| 5.62 | 0.025 | 0.021 | 0.020 | 0.020 | 0.021 | 0.021 |
| 6.38 | 0.002 | 0.008 | 0.008 | 0.009 | 0.010 | 0.011 |
| 7.12 | 0.000 | 0.004 | 0.004 | 0.005 | 0.006 | 0.006 |
| 7.88 | 0.000 | 0.003 | 0.003 | 0.004 | 0.004 | 0.005 |
| 8.62 | 0.000 | 0.003 | 0.003 | 0.004 | 0.005 | 0.005 |
| 9.38 | 0.003 | 0.009 | 0.013 | 0.014 | 0.015 | 0.015 |
| 10.12 | 0.064 | 0.064 | 0.085 | 0.074 | 0.073 | 0.070 |
| 10.88 | 0.120 | 0.091 | 0.111 | 0.086 | 0.089 | 0.082 |
| 11.62 | 0.033 | 0.027 | 0.031 | 0.026 | 0.027 | 0.027 |
| 12.38 | 0.001 | 0.006 | 0.008 | 0.008 | 0.010 | 0.011 |
| 13.12 | 0.000 | 0.004 | 0.006 | 0.007 | 0.008 | 0.009 |
| 13.88 | 0.000 | 0.005 | 0.007 | 0.008 | 0.009 | 0.011 |
| 14.62 | 0.009 | 0.018 | 0.023 | 0.024 | 0.028 | 0.029 |
| 15.38 | 0.123 | 0.111 | 0.120 | 0.120 | 0.118 | 0.119 |
| 16.12 | 0.156 | 0.132 | 0.130 | 0.128 | 0.121 | 0.117 |
| 16.88 | 0.019 | 0.022 | 0.023 | 0.024 | 0.025 | 0.025 |
| 17.62 | 0.000 | 0.002 | 0.003 | 0.004 | 0.004 | 0.005 |
| 18.38 | 0.000 | 0.001 | 0.001 | 0.002 | 0.002 | 0.002 |
| 19.12 | 0.000 | 0.001 | 0.001 | 0.001 | 0.001 | 0.001 |
| 19.88 | 0.000 | 0.001 | 0.001 | 0.001 | 0.001 | 0.001 |
| 20.62 | 0.000 | 0.001 | 0.001 | 0.001 | 0.002 | 0.002 |
| 21.38 | 0.000 | 0.001 | 0.001 | 0.002 | 0.002 | 0.003 |
| 22.12 | 0.000 | 0.003 | 0.003 | 0.004 | 0.007 | 0.009 |
| 22.88 | 0.020 | 0.035 | 0.032 | 0.033 | 0.038 | 0.036 |
| 23.62 | 0.073 | 0.067 | 0.055 | 0.049 | 0.045 | 0.036 |
| 24.38 | 0.017 | 0.013 | 0.010 | 0.010 | 0.010 | 0.008 |
| 25.12 | 0.000 | 0.001 | 0.001 | 0.002 | 0.002 | 0.003 |
| 25.88 | 0.000 | 0.001 | 0.001 | 0.001 | 0.002 | 0.002 |
| 26.62 | 0.000 | 0.001 | 0.001 | 0.001 | 0.001 | 0.002 |
| 27.38 | 0.000 | 0.001 | 0.001 | 0.001 | 0.002 | 0.002 |
| 28.12 | 0.000 | 0.001 | 0.001 | 0.002 | 0.003 | 0.003 |
| 28.88 | 0.000 | 0.003 | 0.003 | 0.004 | 0.004 | 0.005 |
| 29.62 | 0.004 | 0.007 | 0.006 | 0.006 | 0.006 | 0.006 |
| 30.38 | 0.009 | 0.008 | 0.007 | 0.007 | 0.007 | 0.007 |
| 31.12 | 0.006 | 0.008 | 0.008 | 0.008 | 0.007 | 0.008 |
| 31.88 | 0.011 | 0.010 | 0.010 | 0.008 | 0.007 | 0.007 |
| 32.62 | 0.015 | 0.009 | 0.008 | 0.007 | 0.006 | 0.006 |
| 33.38 | 0.009 | 0.005 | 0.005 | 0.005 | 0.005 | 0.005 |
| 34.12 | 0.003 | 0.004 | 0.004 | 0.004 | 0.005 | 0.004 |
| 34.88 | 0.003 | 0.003 | 0.003 | 0.003 | 0.004 | 0.004 |
| 35.62 | 0.003 | 0.003 | 0.003 | 0.003 | 0.002 | 0.003 |
| 36.38 | 0.002 | 0.001 | 0.001 | 0.001 | 0.001 | 0.001 |
| 37.12 | 0.000 | 0.000 | 0.000 | 0.000 | 0.001 | 0.001 |

The spectrum of Ag in 1/THz, smoothed by a Gaussian of σ = 0.45 THz, up to 40.9 THz and without the empty rows:

| THz | Harmonic | 300 K | 375 K | 450 K | 550 K | 625 K |
| --- | --- | --- | --- | --- | --- | --- |
| 0.38 | 0.159 | 0.193 | 0.207 | 0.217 | 0.217 | 0.249 |
| 1.12 | 0.415 | 0.398 | 0.398 | 0.385 | 0.392 | 0.390 |
| 1.88 | 0.263 | 0.271 | 0.261 | 0.265 | 0.278 | 0.251 |
| 2.62 | 0.108 | 0.128 | 0.126 | 0.133 | 0.139 | 0.128 |
| 3.38 | 0.092 | 0.084 | 0.087 | 0.089 | 0.087 | 0.087 |
| 4.12 | 0.088 | 0.089 | 0.084 | 0.079 | 0.067 | 0.066 |
| 4.88 | 0.113 | 0.078 | 0.071 | 0.063 | 0.050 | 0.049 |
| 5.62 | 0.065 | 0.038 | 0.039 | 0.035 | 0.030 | 0.028 |
| 6.38 | 0.006 | 0.013 | 0.015 | 0.015 | 0.015 | 0.015 |
| 7.12 | 0.000 | 0.005 | 0.006 | 0.007 | 0.007 | 0.008 |
| 7.88 | 0.000 | 0.002 | 0.003 | 0.004 | 0.004 | 0.004 |
| 8.62 | 0.000 | 0.002 | 0.002 | 0.002 | 0.002 | 0.003 |
| 9.38 | 0.000 | 0.001 | 0.001 | 0.001 | 0.001 | 0.002 |
| 10.12 | 0.000 | 0.001 | 0.001 | 0.001 | 0.001 | 0.001 |
| 10.88 | 0.001 | 0.001 | 0.002 | 0.001 | 0.001 | 0.002 |
| 11.62 | 0.000 | 0.001 | 0.001 | 0.001 | 0.001 | 0.001 |
| 12.38 | 0.000 | 0.000 | 0.000 | 0.000 | 0.001 | 0.001 |
| 15.38 | 0.001 | 0.000 | 0.001 | 0.000 | 0.000 | 0.000 |
| 16.12 | 0.001 | 0.001 | 0.001 | 0.001 | 0.000 | 0.001 |

The spectrum of Pb in 1/THz, smoothed by a Gaussian of σ = 0.45 THz, up to 40.9 THz and without the empty rows:

| THz | Harmonic | 300 K | 375 K | 450 K | 550 K | 625 K |
| --- | --- | --- | --- | --- | --- | --- |
| 0.38 | 0.079 | 0.095 | 0.111 | 0.114 | 0.130 | 0.159 |
| 1.12 | 0.313 | 0.340 | 0.366 | 0.355 | 0.366 | 0.386 |
| 1.88 | 0.412 | 0.413 | 0.396 | 0.391 | 0.368 | 0.353 |
| 2.62 | 0.259 | 0.255 | 0.244 | 0.238 | 0.230 | 0.205 |
| 3.38 | 0.120 | 0.115 | 0.110 | 0.119 | 0.115 | 0.103 |
| 4.12 | 0.082 | 0.064 | 0.056 | 0.059 | 0.057 | 0.055 |
| 4.88 | 0.041 | 0.027 | 0.024 | 0.026 | 0.028 | 0.028 |
| 5.62 | 0.009 | 0.009 | 0.009 | 0.011 | 0.013 | 0.013 |
| 6.38 | 0.000 | 0.003 | 0.004 | 0.005 | 0.005 | 0.006 |
| 7.12 | 0.000 | 0.002 | 0.002 | 0.002 | 0.003 | 0.003 |
| 7.88 | 0.000 | 0.001 | 0.001 | 0.001 | 0.001 | 0.002 |
| 8.62 | 0.000 | 0.000 | 0.001 | 0.001 | 0.001 | 0.001 |
| 9.38 | 0.000 | 0.000 | 0.000 | 0.000 | 0.001 | 0.001 |

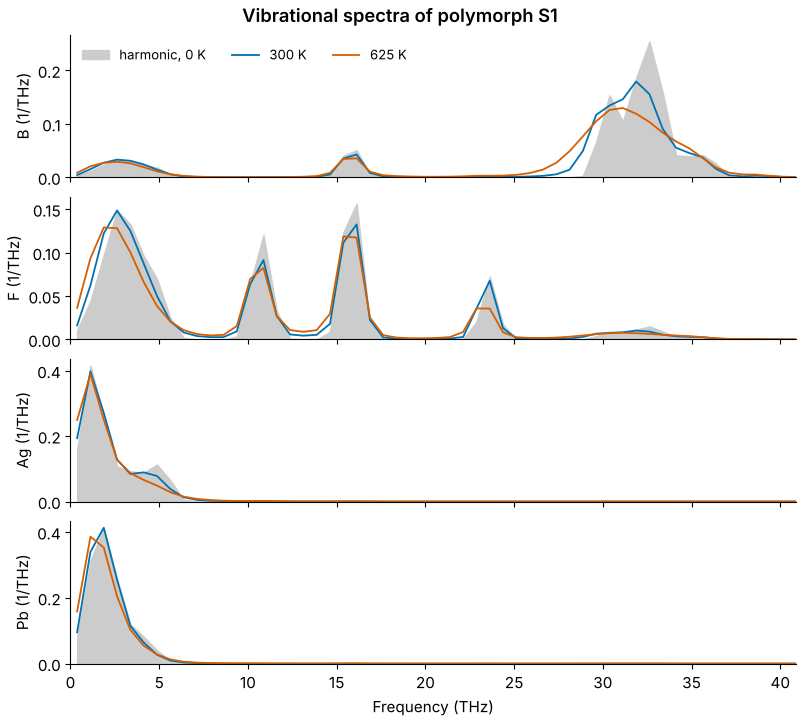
Each element's vibrational spectrum in polymorph S1, from its velocities at 300 and 625 K, over the harmonic spectrum of the same box at 0 K (grey). Each curve has an area of 1.

Each element's mean frequency is the first moment of its spectrum before smoothing, from 0.2 THz to a quarter above the highest harmonic mode. Broad tails count in it, so it can rise while the peaks fall. The table has it in THz, with the error from the scatter between parts of the run, and its change from the harmonic one.

| Element | Harmonic | 300 K | 375 K | 450 K | 550 K | 625 K |
| --- | --- | --- | --- | --- | --- | --- |
| B | 27.66 | 27.18 ± 0.11 (−1.7%) | 27.31 ± 0.19 (−1.3%) | 27.00 ± 0.04 (−2.4%) | 26.90 ± 0.09 (−2.7%) | 26.92 ± 0.08 (−2.7%) |
| F | 10.43 | 10.26 ± 0.09 (−1.6%) | 10.42 ± 0.16 (−0.2%) | 10.10 ± 0.07 (−3.2%) | 10.21 ± 0.12 (−2.1%) | 10.04 ± 0.02 (−3.8%) |
| Ag | 2.24 | 2.14 ± 0.04 (−4.2%) | 2.13 ± 0.02 (−4.7%) | 2.11 ± 0.04 (−5.7%) | 2.06 ± 0.04 (−8.1%) | 2.02 ± 0.04 (−9.9%) |
| Pb | 2.16 | 2.11 ± 0.05 (−2.4%) | 2.05 ± 0.01 (−5.1%) | 2.08 ± 0.08 (−3.7%) | 2.06 ± 0.03 (−4.7%) | 1.98 ± 0.04 (−8.1%) |

## NMR shieldings of AgB3PbF12, polymorph S1

A magnetic field drives currents in the electrons, whose own field at a nucleus is −σB. The shielding tensor σ has principal values σ₁₁ ≤ σ₂₂ ≤ σ₃₃. Their mean is the isotropic shielding, which places a line under fast spinning. The span σ₃₃ − σ₁₁ and the skew, 3(mean − σ₂₂)/span, give the shape of a powder's line at rest. A spectrum shows shifts and not shieldings, δ = σ(reference) − σ, so each reference here is calculated too.

VASP finds the currents by linear response with gauge-including projectors (GIPAW), at a cutoff of 600 eV and with scalar relativity. It has that response neither for hybrids nor with the kinetic-energy density, so the functional is r²SCAN-L, the form of r²SCAN that takes the density's Laplacian in its place, on the structures as r²SCAN+rVV10 relaxed them. Its gaps are too narrow, which tends to stretch the differences between sites. The k-meshes are moved off Γ, which makes them converge faster, and each crystal is run on two. Their difference is the error bar, which leaves out the functional's error, vibrations and spin–orbit coupling. That last omission matters at and beside Pb.

VASP lists each atom's tensor without and with the field of the sample's own magnetisation. The first is used here, and that field is added for a sphere from the valence electrons' susceptibility, since spherical cores add nothing to another nucleus's isotropic shielding. VASP has two approximations to that susceptibility, and this is the one called vGv, whereas its own second column takes pGv. The tensors are then averaged over the crystal's symmetry, of which VASP may use only a part.

Polymorph S1 has the space group P21 and 34 atoms in its cell.

For reference, B2PbF8 and AgBF4 are relaxed in the same way and put through the same calculation. They made up the lowest mixture of competing phases at 0 K in the learned potential of the structure search. DFT may favour another mixture, so a sample that split could hold other phases, with other spectra.

### AgB3PbF12, polymorph S1

Within 0.02 Å its space group is P21, and its cell of 34 atoms has these vectors in Å, which fix x, y and z: a₁ = (0.0000, -6.1414, 0.0000); a₂ = (-8.8838, 0.0000, 0.0000); a₃ = (4.4123, 0.0000, -7.8429). Each atom's number in VASP's tables for this cell (a supercell has its own), its site and its fractional coordinates are:

```
  1 B1    0.23260 0.10214 0.39290
  2 B2    0.24707 0.29308 0.90115
  3 B3    0.24599 0.61142 0.70969
  4 B1    0.73260 0.89786 0.60710
  5 B2    0.74707 0.70692 0.09885
  6 B3    0.74599 0.38858 0.29031
  7 F1    0.79900 0.79107 0.00394
  8 F2    0.71562 0.20730 0.21067
  9 F3    0.71374 0.99385 0.78758
 10 F4    0.74775 0.45784 0.46715
 11 F5    0.74225 0.52880 0.98902
 12 F6    0.73560 0.01263 0.54264
 13 F1    0.29900 0.20893 0.99606
 14 F7    0.44800 0.58260 0.76516
 15 F3    0.21374 0.00615 0.21242
 16 F2    0.21562 0.79270 0.78934
 17 F5    0.24225 0.47120 0.01098
 18 F6    0.23560 0.98737 0.45736
 19 F8    0.04205 0.23432 0.82562
 20 F9    0.07861 0.53825 0.75716
 21 F10   0.05088 0.21001 0.45474
 22 F4    0.24775 0.54216 0.53285
 23 F11   0.40461 0.25143 0.77564
 24 F12   0.42353 0.19885 0.43652
 25 F11   0.90461 0.74857 0.22436
 26 F7    0.94800 0.41740 0.23484
 27 F12   0.92353 0.80115 0.56348
 28 F9    0.57861 0.46175 0.24285
 29 F8    0.54205 0.76568 0.17438
 30 F10   0.55088 0.78999 0.54526
 31 Ag1   0.49086 0.95676 0.00200
 32 Ag1   0.99086 0.04324 0.99800
 33 Pb1   0.24100 0.66445 0.33206
 34 Pb1   0.74100 0.33555 0.66794
```

| Site | Atoms in the cell | Neighbours (within 1.2 times either atom's nearest, as they are or scaled by covalent radii, with no atom but hydrogen between; a cation among anions lists only those) |
| --- | --- | --- |
| B1 | 2 | 4 F at 1.39–1.42 Å |
| B2 | 2 | 4 F at 1.39–1.42 Å |
| B3 | 2 | 4 F at 1.39–1.42 Å |
| F1 | 2 | 1 B at 1.42 Å; 2 Ag at 2.40–2.55 Å |
| F2 | 2 | 1 B at 1.42 Å; 2 Ag at 2.43–2.51 Å |
| F3 | 2 | 1 B at 1.42 Å; 2 Ag at 2.42–2.52 Å |
| F4 | 2 | 1 B at 1.40 Å; 1 Pb at 2.52 Å |
| F5 | 2 | 1 B at 1.40 Å; 1 Pb at 2.54 Å |
| F6 | 2 | 1 B at 1.40 Å; 1 Pb at 2.52 Å |
| F7 | 2 | 1 B at 1.41 Å; 1 Pb at 2.63 Å |
| F8 | 2 | 1 B at 1.40 Å; 1 Pb at 2.74 Å; 1 Ag at 2.82 Å |
| F9 | 2 | 1 B at 1.39 Å; 1 Pb at 2.60 Å |
| F10 | 2 | 1 B at 1.40 Å; 1 Pb at 2.54 Å |
| F11 | 2 | 1 B at 1.39 Å; 1 Pb at 2.54 Å |
| F12 | 2 | 1 B at 1.39 Å; 1 Pb at 2.67 Å |
| Ag1 | 2 | 7 F at 2.40–2.82 Å |
| Pb1 | 2 | 9 F at 2.52–2.74 Å |

The main mesh makes the crystal repeat after at least 24.6 Å, with 36 k-points. On it r²SCAN-L's least direct gap is 4.22 eV. VASP's susceptibility, in 10⁻⁶ cm³ per mole of cells, and its tensors, in ppm, are:

```
Approximate magnetic susceptibility, vGv (10^-6 cm^3/mole)
     1       -231.721261          0.000000         -0.196848
     2          0.000000       -230.860561          0.000000
     3         -0.179589          0.000000       -232.456205

CSA tensor (J. Mason, Solid State Nucl. Magn. Reson. 2, 285 (1993))
  for chemical shielding  (including the isotropic core contribution)
  BDIR labels direction of applied magnetic field (i.e. B0)
  For BDIR==1, B0 along x-axis, etc.
  Induced field listed along cartesian directions for each BDIR
 ------------------------------------------------------------------------------------------
                 EXCLUDING G=0 CONTRIBUTION              INCLUDING G=0 CONTRIBUTION
 ------------------------------------------------------------------------------------------
  ion  BDIR            X           Y           Z                X           Y           Z
          (   iso_shield        span        skew ) (   iso_shield        span        skew )
 ------------------------------------------------------------------------------------------
    1     1      92.2855      0.6130     -0.5959         101.0508      0.6130     -0.5857
          2       0.5786     93.8173     -0.0567           0.5786    102.5633     -0.0567
          3       0.7623      0.0476     91.0809           0.7641      0.0476     99.8641
          (      92.3946      2.9476      0.3126 ) (     101.1594      2.9136      0.3168 )
    2     1      92.2307      1.1178     -0.1907         100.9960      1.1178     -0.1805
          2       1.2600     92.7327     -1.2357           1.2600    101.4787     -1.2357
          3       1.0383     -0.9476     91.8450           1.0400     -0.9476    100.6281
          (      92.2694      3.4403     -0.1564 ) (     101.0343      3.4313     -0.1702 )
    3     1      91.5893      1.5224     -0.9101         100.3546      1.5224     -0.8999
          2       1.7455     92.6868     -0.0672           1.7455    101.4328     -0.0672
          3       0.4499      0.0463     92.7032           0.4517      0.0463    101.4864
          (      92.3264      3.4790     -0.3221 ) (     101.0913      3.4717     -0.3380 )
    4     1      92.2855     -0.6130     -0.5959         101.0508     -0.6130     -0.5857
          2      -0.5786     93.8173      0.0567          -0.5786    102.5633      0.0567
          3       0.7623     -0.0476     91.0809           0.7641     -0.0476     99.8641
          (      92.3946      2.9476      0.3126 ) (     101.1594      2.9136      0.3168 )
    5     1      92.2307     -1.1178     -0.1907         100.9960     -1.1178     -0.1805
          2      -1.2600     92.7327      1.2357          -1.2600    101.4787      1.2357
          3       1.0383      0.9476     91.8450           1.0400      0.9476    100.6281
          (      92.2694      3.4403     -0.1564 ) (     101.0343      3.4313     -0.1702 )
    6     1      91.5893     -1.5224     -0.9101         100.3546     -1.5224     -0.8999
          2      -1.7455     92.6868      0.0672          -1.7455    101.4328      0.0672
          3       0.4499     -0.0463     92.7032           0.4517     -0.0463    101.4864
          (      92.3264      3.4790     -0.3221 ) (     101.0913      3.4717     -0.3380 )
    7     1     347.7358     11.4731    -36.7613         356.5011     11.4731    -36.7511
          2       9.8242    298.7012    -17.6901           9.8242    307.4471    -17.6901
          3     -37.1485    -17.1761    301.2314         -37.1467    -17.1761    310.0145
          (     315.8894     96.8570      0.5057 ) (     324.6543     96.8439      0.5061 )
    8     1     349.3443     17.0370     34.9464         358.1096     17.0370     34.9566
          2      14.2425    295.2203     -4.7197          14.2425    303.9663     -4.7197
          3      36.1020     -3.6093    307.4265          36.1037     -3.6093    316.2096
          (     317.3303     92.8014      0.4963 ) (     326.0952     92.8127      0.4965 )
    9     1     293.5720      1.8349      0.2860         302.3374      1.8349      0.2963
          2       1.4831    296.6987     -7.3017           1.4831    305.4447     -7.3017
          3      -1.7393     -4.8176    372.3792          -1.7376     -4.8176    381.1624
          (     320.8833     80.0564      0.8963 ) (     329.6481     80.0776      0.8966 )
   10     1     291.3361      0.1543    -33.3262         300.1014      0.1543    -33.3160
          2       1.3555    248.6838     -0.4545           1.3555    257.4298     -0.4545
          3     -33.2098      1.3619    321.5126         -33.2080      1.3619    330.2958
          (     287.1775     94.3067      0.5486 ) (     295.9423     94.3332      0.5481 )
   11     1     285.4819      0.5705     26.8895         294.2472      0.5705     26.8997
          2      -1.0932    247.6496     -0.6843          -1.0932    256.3956     -0.6843
          3      27.7532      2.4134    328.7031          27.7549      2.4134    337.4863
          (     287.2782     94.3024      0.4774 ) (     296.0430     94.3409      0.4772 )
   12     1     343.1767      1.3024      4.7822         351.9420      1.3024      4.7924
          2      -0.3175    244.2222      1.7951          -0.3175    252.9681      1.7951
          3       7.1307      1.8741    270.3709           7.1325      1.8741    279.1541
          (     285.9233     99.5709      0.4794 ) (     294.6881     99.5912      0.4788 )
   13     1     347.7358    -11.4731    -36.7613         356.5011    -11.4731    -36.7511
          2      -9.8242    298.7012     17.6901          -9.8242    307.4471     17.6901
          3     -37.1485     17.1761    301.2314         -37.1467     17.1761    310.0145
          (     315.8894     96.8570      0.5057 ) (     324.6543     96.8439      0.5061 )
   14     1     287.0988    -39.6849     10.7773         295.8641    -39.6849     10.7875
          2     -41.3347    318.2457     13.6975         -41.3347    326.9917     13.6975
          3      10.6090     15.1808    262.6423          10.6108     15.1808    271.4255
          (     289.3290    102.7639      0.3378 ) (     298.0938    102.7507      0.3375 )
   15     1     293.5720     -1.8349      0.2860         302.3374     -1.8349      0.2963
          2      -1.4831    296.6987      7.3017          -1.4831    305.4447      7.3017
          3      -1.7393      4.8176    372.3792          -1.7376      4.8176    381.1624
          (     320.8833     80.0564      0.8963 ) (     329.6481     80.0776      0.8966 )
   16     1     349.3443    -17.0370     34.9464         358.1096    -17.0370     34.9566
          2     -14.2425    295.2203      4.7197         -14.2425    303.9663      4.7197
          3      36.1020      3.6093    307.4265          36.1037      3.6093    316.2096
          (     317.3303     92.8014      0.4963 ) (     326.0952     92.8127      0.4965 )
   17     1     285.4819     -0.5705     26.8895         294.2472     -0.5705     26.8997
          2       1.0932    247.6496      0.6843           1.0932    256.3956      0.6843
          3      27.7532     -2.4134    328.7031          27.7549     -2.4134    337.4863
          (     287.2782     94.3024      0.4774 ) (     296.0430     94.3409      0.4772 )
   18     1     343.1767     -1.3024      4.7822         351.9420     -1.3024      4.7924
          2       0.3175    244.2222     -1.7951           0.3175    252.9681     -1.7951
          3       7.1307     -1.8741    270.3709           7.1325     -1.8741    279.1541
          (     285.9233     99.5709      0.4794 ) (     294.6881     99.5912      0.4788 )
   19     1     280.1004      3.6412    -14.2296         288.8657      3.6412    -14.2194
          2      -1.3359    323.7624     38.9834          -1.3359    332.5084     38.9834
          3     -17.5734     40.3690    274.3323         -17.5717     40.3690    283.1154
          (     292.7317    100.4198      0.2122 ) (     301.4965    100.3970      0.2124 )
   20     1     295.9551     38.2751     -0.1012         304.7204     38.2751     -0.0910
          2      38.6818    318.1072     -3.4078          38.6818    326.8531     -3.4078
          3       0.9027     -1.5738    268.7344           0.9045     -1.5738    277.5176
          (     294.2656     81.2759      0.9012 ) (     303.0304     81.2677      0.9007 )
   21     1     264.2832    -24.2008      9.8188         273.0486    -24.2008      9.8291
          2     -26.9607    315.9488    -37.4911         -26.9607    324.6947    -37.4911
          3      11.7203    -37.4566    290.2845          11.7221    -37.4566    299.0677
          (     290.1722     98.5114      0.7171 ) (     298.9370     98.5075      0.7170 )
   22     1     291.3361     -0.1543    -33.3262         300.1014     -0.1543    -33.3160
          2      -1.3555    248.6838      0.4545          -1.3555    257.4298      0.4545
          3     -33.2098     -1.3619    321.5126         -33.2080     -1.3619    330.2958
          (     287.1775     94.3067      0.5486 ) (     295.9423     94.3332      0.5481 )
   23     1     274.4435     22.0412    -16.3691         283.2089     22.0412    -16.3589
          2      19.5271    316.1815    -38.2710          19.5271    324.9275    -38.2710
          3     -13.2275    -35.3672    289.2984         -13.2257    -35.3672    298.0816
          (     293.3078     86.9683      0.9454 ) (     302.0726     86.9526      0.9455 )
   24     1     273.1922     27.5597      8.7193         281.9576     27.5597      8.7295
          2      25.7875    321.5822     26.8603          25.7875    330.3282     26.8603
          3       6.6489     25.1426    291.0026           6.6506     25.1426    299.7857
          (     295.2590     85.6972      0.5852 ) (     304.0238     85.6908      0.5849 )
   25     1     274.4435    -22.0412    -16.3691         283.2089    -22.0412    -16.3589
          2     -19.5271    316.1815     38.2710         -19.5271    324.9275     38.2710
          3     -13.2275     35.3672    289.2984         -13.2257     35.3672    298.0816
          (     293.3078     86.9683      0.9454 ) (     302.0726     86.9526      0.9455 )
   26     1     287.0988     39.6849     10.7773         295.8641     39.6849     10.7875
          2      41.3347    318.2457    -13.6975          41.3347    326.9917    -13.6975
          3      10.6090    -15.1808    262.6423          10.6108    -15.1808    271.4255
          (     289.3290    102.7639      0.3378 ) (     298.0938    102.7507      0.3375 )
   27     1     273.1922    -27.5597      8.7193         281.9576    -27.5597      8.7295
          2     -25.7875    321.5822    -26.8603         -25.7875    330.3282    -26.8603
          3       6.6489    -25.1426    291.0026           6.6506    -25.1426    299.7857
          (     295.2590     85.6972      0.5852 ) (     304.0238     85.6908      0.5849 )
   28     1     295.9551    -38.2751     -0.1012         304.7204    -38.2751     -0.0910
          2     -38.6818    318.1072      3.4078         -38.6818    326.8531      3.4078
          3       0.9027      1.5738    268.7344           0.9045      1.5738    277.5176
          (     294.2656     81.2759      0.9012 ) (     303.0304     81.2677      0.9007 )
   29     1     280.1004     -3.6412    -14.2296         288.8657     -3.6412    -14.2194
          2       1.3359    323.7624    -38.9834           1.3359    332.5084    -38.9834
          3     -17.5734    -40.3690    274.3323         -17.5717    -40.3690    283.1154
          (     292.7317    100.4198      0.2122 ) (     301.4965    100.3970      0.2124 )
   30     1     264.2832     24.2008      9.8188         273.0486     24.2008      9.8291
          2      26.9607    315.9488     37.4911          26.9607    324.6947     37.4911
          3      11.7203     37.4566    290.2845          11.7221     37.4566    299.0677
          (     290.1722     98.5114      0.7171 ) (     298.9370     98.5075      0.7170 )
   31     1    4121.4719     -7.5490      5.9398        4130.2372     -7.5490      5.9500
          2      -8.3519   4278.2155      9.8511          -8.3519   4286.9614      9.8511
          3      -5.9036      9.8030   4134.0964          -5.9018      9.8030   4142.8795
          (    4177.9279    158.2327      0.8432 ) (    4186.6927    158.2141      0.8429 )
   32     1    4121.4719      7.5490      5.9398        4130.2372      7.5490      5.9500
          2       8.3519   4278.2155     -9.8511           8.3519   4286.9614     -9.8511
          3      -5.9036     -9.8030   4134.0964          -5.9018     -9.8030   4142.8795
          (    4177.9279    158.2327      0.8432 ) (    4186.6927    158.2141      0.8429 )
   33     1   10001.5688    -13.3301     55.8801       10010.3342    -13.3301     55.8903
          2     -12.4290   9972.5825     23.8937         -12.4290   9981.3285     23.8937
          3     -48.3841     35.5018  10005.5399         -48.3823     35.5018  10014.3231
          (    9993.2304     71.8847     -0.4665 ) (   10001.9952     71.9010     -0.4666 )
   34     1   10001.5688     13.3301     55.8801       10010.3342     13.3301     55.8903
          2      12.4290   9972.5825    -23.8937          12.4290   9981.3285    -23.8937
          3     -48.3841    -35.5018  10005.5399         -48.3823    -35.5018  10014.3231
          (    9993.2304     71.8847     -0.4665 ) (   10001.9952     71.9010     -0.4666 )
```

The susceptibility's mean is -231.7. For a cell of 427.9 Å³ that is -0.899×10⁻⁶ by volume, so the sample's own field adds −(8π/3) × (-0.899) = 7.53 ppm. Atom 1's tensor without that term has the diagonal 92.29, 93.82, 91.08, whose mean is 92.39. With the term, and averaged over like atoms, B1 has 99.93 ppm. Like atoms differ by at most 0.00 ppm before they are averaged.

| Site | σ₁₁ | σ₂₂ | σ₃₃ | Isotropic |
| --- | --- | --- | --- | --- |
| B1 | 98.6 | 99.6 | 101.5 | 99.9 |
| B2 | 98.0 | 100.0 | 101.4 | 99.8 |
| B3 | 97.9 | 100.3 | 101.4 | 99.9 |
| F1 | 283.2 | 307.1 | 380.0 | 323.4 |
| F2 | 286.1 | 309.5 | 379.0 | 324.9 |
| F3 | 300.3 | 304.5 | 380.4 | 328.4 |
| F4 | 256.2 | 277.5 | 350.5 | 294.7 |
| F5 | 255.1 | 279.8 | 349.5 | 294.8 |
| F6 | 251.6 | 277.6 | 351.2 | 293.5 |
| F7 | 251.3 | 285.3 | 354.0 | 296.9 |
| F8 | 253.6 | 293.2 | 354.0 | 300.3 |
| F9 | 273.4 | 277.4 | 354.6 | 301.8 |
| F10 | 260.2 | 274.2 | 358.7 | 297.7 |
| F11 | 271.1 | 273.4 | 358.0 | 300.8 |
| F12 | 268.3 | 286.1 | 354.0 | 302.8 |
| Ag1 | 4128.6 | 4141.0 | 4286.8 | 4185.5 |
| Pb1 | 9959.2 | 10011.9 | 10031.1 | 10000.8 |

The coarser mesh makes the crystal repeat after at least 17.8 Å, with 12 k-points. On it r²SCAN-L's least direct gap is 4.27 eV. VASP's susceptibility, in 10⁻⁶ cm³ per mole of cells, and its tensors, in ppm, are:

```
Approximate magnetic susceptibility, vGv (10^-6 cm^3/mole)
     1       -231.540996          0.000000         -0.191475
     2          0.000000       -230.255156          0.000000
     3          0.063968          0.000000       -231.531633

CSA tensor (J. Mason, Solid State Nucl. Magn. Reson. 2, 285 (1993))
  for chemical shielding  (including the isotropic core contribution)
  BDIR labels direction of applied magnetic field (i.e. B0)
  For BDIR==1, B0 along x-axis, etc.
  Induced field listed along cartesian directions for each BDIR
 ------------------------------------------------------------------------------------------
                 EXCLUDING G=0 CONTRIBUTION              INCLUDING G=0 CONTRIBUTION
 ------------------------------------------------------------------------------------------
  ion  BDIR            X           Y           Z                X           Y           Z
          (   iso_shield        span        skew ) (   iso_shield        span        skew )
 ------------------------------------------------------------------------------------------
    1     1      92.2857      0.6136     -0.5934         101.0502      0.6136     -0.5901
          2       0.5789     93.8183     -0.0560           0.5789    102.5452     -0.0560
          3       0.7623      0.0473     91.0807           0.7531      0.0473     99.8447
          (      92.3949      2.9491      0.3126 ) (     101.1467      2.9156      0.3077 )
    2     1      92.2303      1.1187     -0.1916         100.9948      1.1187     -0.1883
          2       1.2603     92.7341     -1.2352           1.2603    101.4610     -1.2352
          3       1.0364     -0.9473     91.8454           1.0272     -0.9473    100.6094
          (      92.2699      3.4404     -0.1547 ) (     101.0217      3.4278     -0.1631 )
    3     1      91.5904      1.5215     -0.9080         100.3549      1.5215     -0.9047
          2       1.7461     92.6865     -0.0662           1.7461    101.4134     -0.0662
          3       0.4499      0.0469     92.7007           0.4407      0.0469    101.4647
          (      92.3259      3.4778     -0.3208 ) (     101.0777      3.4672     -0.3316 )
    4     1      92.2857     -0.6136     -0.5934         101.0502     -0.6136     -0.5901
          2      -0.5789     93.8183      0.0560          -0.5789    102.5452      0.0560
          3       0.7623     -0.0473     91.0807           0.7531     -0.0473     99.8447
          (      92.3949      2.9491      0.3126 ) (     101.1467      2.9156      0.3077 )
    5     1      92.2303     -1.1187     -0.1916         100.9948     -1.1187     -0.1883
          2      -1.2603     92.7341      1.2352          -1.2603    101.4610      1.2352
          3       1.0364      0.9473     91.8454           1.0272      0.9473    100.6094
          (      92.2699      3.4404     -0.1547 ) (     101.0217      3.4278     -0.1631 )
    6     1      91.5904     -1.5215     -0.9080         100.3549     -1.5215     -0.9047
          2      -1.7461     92.6865      0.0662          -1.7461    101.4134      0.0662
          3       0.4499     -0.0469     92.7007           0.4407     -0.0469    101.4647
          (      92.3259      3.4778     -0.3208 ) (     101.0777      3.4672     -0.3316 )
    7     1     347.7834     11.4719    -36.7875         356.5479     11.4719    -36.7842
          2       9.8351    298.7057    -17.6928           9.8351    307.4325    -17.6928
          3     -37.1437    -17.1676    301.2208         -37.1529    -17.1676    309.9847
          (     315.9033     96.9008      0.5058 ) (     324.6550     96.9109      0.5062 )
    8     1     349.3614     17.0391     34.9558         358.1259     17.0391     34.9591
          2      14.2480    295.2001     -4.7171          14.2480    303.9269     -4.7171
          3      36.1636     -3.6134    307.4508          36.1544     -3.6134    316.2148
          (     317.3374     92.8665      0.4965 ) (     326.0892     92.8751      0.4968 )
    9     1     293.5665      1.8336      0.2988         302.3310      1.8336      0.3021
          2       1.4801    296.6973     -7.3125           1.4801    305.4242     -7.3125
          3      -1.7334     -4.8253    372.4076          -1.7426     -4.8253    381.1716
          (     320.8905     80.0897      0.8964 ) (     329.6423     80.0956      0.8970 )
   10     1     291.3405      0.1483    -33.3302         300.1050      0.1483    -33.3268
          2       1.3439    248.7154     -0.4673           1.3439    257.4423     -0.4673
          3     -33.2001      1.3617    321.5317         -33.2093      1.3617    330.2956
          (     287.1959     94.2864      0.5490 ) (     295.9476     94.3262      0.5485 )
   11     1     285.5086      0.5740     26.8868         294.2731      0.5740     26.8901
          2      -1.0986    247.7055     -0.6870          -1.0986    256.4324     -0.6870
          3      27.7469      2.4159    328.7089          27.7377      2.4159    337.4728
          (     287.3076     94.2528      0.4777 ) (     296.0594     94.2876      0.4771 )
   12     1     343.1734      1.3094      4.8030         351.9380      1.3094      4.8063
          2      -0.2958    244.1757      1.7853          -0.2958    252.9026      1.7853
          3       7.1379      1.8556    270.3660           7.1287      1.8556    279.1299
          (     285.9050     99.6144      0.4790 ) (     294.6568     99.6514      0.4784 )
   13     1     347.7834    -11.4719    -36.7875         356.5479    -11.4719    -36.7842
          2      -9.8351    298.7057     17.6928          -9.8351    307.4325     17.6928
          3     -37.1437     17.1676    301.2208         -37.1529     17.1676    309.9847
          (     315.9033     96.9008      0.5058 ) (     324.6550     96.9109      0.5062 )
   14     1     287.1014    -39.6802     10.7871         295.8659    -39.6802     10.7904
          2     -41.3111    318.2612     13.7091         -41.3111    326.9880     13.7091
          3      10.6232     15.1913    262.6757          10.6140     15.1913    271.4396
          (     289.3461    102.7524      0.3371 ) (     298.0979    102.7323      0.3370 )
   15     1     293.5665     -1.8336      0.2988         302.3310     -1.8336      0.3021
          2      -1.4801    296.6973      7.3125          -1.4801    305.4242      7.3125
          3      -1.7334      4.8253    372.4076          -1.7426      4.8253    381.1716
          (     320.8905     80.0897      0.8964 ) (     329.6423     80.0956      0.8970 )
   16     1     349.3614    -17.0391     34.9558         358.1259    -17.0391     34.9591
          2     -14.2480    295.2001      4.7171         -14.2480    303.9269      4.7171
          3      36.1636      3.6134    307.4508          36.1544      3.6134    316.2148
          (     317.3374     92.8665      0.4965 ) (     326.0892     92.8751      0.4968 )
   17     1     285.5086     -0.5740     26.8868         294.2731     -0.5740     26.8901
          2       1.0986    247.7055      0.6870           1.0986    256.4324      0.6870
          3      27.7469     -2.4159    328.7089          27.7377     -2.4159    337.4728
          (     287.3076     94.2528      0.4777 ) (     296.0594     94.2876      0.4771 )
   18     1     343.1734     -1.3094      4.8030         351.9380     -1.3094      4.8063
          2       0.2958    244.1757     -1.7853           0.2958    252.9026     -1.7853
          3       7.1379     -1.8556    270.3660           7.1287     -1.8556    279.1299
          (     285.9050     99.6144      0.4790 ) (     294.6568     99.6514      0.4784 )
   19     1     280.1176      3.6405    -14.2370         288.8822      3.6405    -14.2337
          2      -1.3339    323.7865     38.9772          -1.3339    332.5134     38.9772
          3     -17.5623     40.3821    274.3204         -17.5715     40.3821    283.0843
          (     292.7415    100.4399      0.2121 ) (     301.4933    100.4211      0.2118 )
   20     1     295.9522     38.2858     -0.0946         304.7167     38.2858     -0.0912
          2      38.6389    318.1045     -3.4313          38.6389    326.8314     -3.4313
          3       0.9176     -1.5965    268.7201           0.9084     -1.5965    277.4840
          (     294.2589     81.2739      0.9005 ) (     303.0107     81.2580      0.9004 )
   21     1     264.2830    -24.1746      9.8246         273.0475    -24.1746      9.8279
          2     -26.9527    315.9249    -37.5001         -26.9527    324.6517    -37.5001
          3      11.7276    -37.4680    290.2871          11.7184    -37.4680    299.0510
          (     290.1650     98.4914      0.7176 ) (     298.9168     98.4769      0.7174 )
   22     1     291.3405     -0.1483    -33.3302         300.1050     -0.1483    -33.3268
          2      -1.3439    248.7154      0.4673          -1.3439    257.4423      0.4673
          3     -33.2001     -1.3617    321.5317         -33.2093     -1.3617    330.2956
          (     287.1959     94.2864      0.5490 ) (     295.9476     94.3262      0.5485 )
   23     1     274.4444     22.0289    -16.3687         283.2089     22.0289    -16.3654
          2      19.5228    316.2006    -38.2638          19.5228    324.9275    -38.2638
          3     -13.2168    -35.3851    289.2857         -13.2260    -35.3851    298.0496
          (     293.3102     86.9825      0.9450 ) (     302.0620     86.9728      0.9448 )
   24     1     273.1866     27.5382      8.7357         281.9511     27.5382      8.7390
          2      25.7834    321.5673     26.8682          25.7834    330.2942     26.8682
          3       6.6639     25.1642    290.9991           6.6547     25.1642    299.7630
          (     295.2510     85.6886      0.5859 ) (     304.0028     85.6704      0.5856 )
   25     1     274.4444    -22.0289    -16.3687         283.2089    -22.0289    -16.3654
          2     -19.5228    316.2006     38.2638         -19.5228    324.9275     38.2638
          3     -13.2168     35.3851    289.2857         -13.2260     35.3851    298.0496
          (     293.3102     86.9825      0.9450 ) (     302.0620     86.9728      0.9448 )
   26     1     287.1014     39.6802     10.7871         295.8659     39.6802     10.7904
          2      41.3111    318.2612    -13.7091          41.3111    326.9880    -13.7091
          3      10.6232    -15.1913    262.6757          10.6140    -15.1913    271.4396
          (     289.3461    102.7524      0.3371 ) (     298.0979    102.7323      0.3370 )
   27     1     273.1866    -27.5382      8.7357         281.9511    -27.5382      8.7390
          2     -25.7834    321.5673    -26.8682         -25.7834    330.2942    -26.8682
          3       6.6639    -25.1642    290.9991           6.6547    -25.1642    299.7630
          (     295.2510     85.6886      0.5859 ) (     304.0028     85.6704      0.5856 )
   28     1     295.9522    -38.2858     -0.0946         304.7167    -38.2858     -0.0912
          2     -38.6389    318.1045      3.4313         -38.6389    326.8314      3.4313
          3       0.9176      1.5965    268.7201           0.9084      1.5965    277.4840
          (     294.2589     81.2739      0.9005 ) (     303.0107     81.2580      0.9004 )
   29     1     280.1176     -3.6405    -14.2370         288.8822     -3.6405    -14.2337
          2       1.3339    323.7865    -38.9772           1.3339    332.5134    -38.9772
          3     -17.5623    -40.3821    274.3204         -17.5715    -40.3821    283.0843
          (     292.7415    100.4399      0.2121 ) (     301.4933    100.4211      0.2118 )
   30     1     264.2830     24.1746      9.8246         273.0475     24.1746      9.8279
          2      26.9527    315.9249     37.5001          26.9527    324.6517     37.5001
          3      11.7276     37.4680    290.2871          11.7184     37.4680    299.0510
          (     290.1650     98.4914      0.7176 ) (     298.9168     98.4769      0.7174 )
   31     1    4121.5408     -7.5564      5.9301        4130.3053     -7.5564      5.9334
          2      -8.3586   4278.1708      9.8607          -8.3586   4286.8977      9.8607
          3      -5.8984      9.8270   4134.2074          -5.9076      9.8270   4142.9713
          (    4177.9730    158.1239      0.8426 ) (    4186.7248    158.0864      0.8426 )
   32     1    4121.5408      7.5564      5.9301        4130.3053      7.5564      5.9334
          2       8.3586   4278.1708     -9.8607           8.3586   4286.8977     -9.8607
          3      -5.8984     -9.8270   4134.2074          -5.9076     -9.8270   4142.9713
          (    4177.9730    158.1239      0.8426 ) (    4186.7248    158.0864      0.8426 )
   33     1   10001.5188    -13.3305     55.8497       10010.2833    -13.3305     55.8530
          2     -12.4094   9972.5977     23.9002         -12.4094   9981.3246     23.9002
          3     -48.4110     35.4609  10005.4470         -48.4202     35.4609  10014.2110
          (    9993.1878     71.8033     -0.4660 ) (   10001.9396     71.8192     -0.4663 )
   34     1   10001.5188     13.3305     55.8497       10010.2833     13.3305     55.8530
          2      12.4094   9972.5977    -23.9002          12.4094   9981.3246    -23.9002
          3     -48.4110    -35.4609  10005.4470         -48.4202    -35.4609  10014.2110
          (    9993.1878     71.8033     -0.4660 ) (   10001.9396     71.8192     -0.4663 )
```

The susceptibility's mean is -231.1. For a cell of 427.9 Å³ that is -0.897×10⁻⁶ by volume, so the sample's own field adds −(8π/3) × (-0.897) = 7.51 ppm. Atom 1's tensor without that term has the diagonal 92.29, 93.82, 91.08, whose mean is 92.39. With the term, and averaged over like atoms, B1 has 99.91 ppm. Like atoms differ by at most 0.00 ppm before they are averaged.

| Site | σ₁₁ | σ₂₂ | σ₃₃ | Isotropic |
| --- | --- | --- | --- | --- |
| B1 | 98.6 | 99.6 | 101.5 | 99.9 |
| B2 | 98.0 | 100.0 | 101.4 | 99.8 |
| B3 | 97.9 | 100.2 | 101.4 | 99.8 |
| F1 | 283.1 | 307.1 | 380.0 | 323.4 |
| F2 | 286.1 | 309.5 | 379.0 | 324.9 |
| F3 | 300.3 | 304.5 | 380.4 | 328.4 |
| F4 | 256.2 | 277.5 | 350.5 | 294.7 |
| F5 | 255.2 | 279.8 | 349.5 | 294.8 |
| F6 | 251.5 | 277.5 | 351.2 | 293.4 |
| F7 | 251.3 | 285.3 | 354.0 | 296.9 |
| F8 | 253.6 | 293.2 | 354.0 | 300.3 |
| F9 | 273.3 | 277.4 | 354.6 | 301.8 |
| F10 | 260.2 | 274.1 | 358.7 | 297.7 |
| F11 | 271.0 | 273.4 | 358.0 | 300.8 |
| F12 | 268.3 | 286.0 | 354.0 | 302.8 |
| Ag1 | 4128.6 | 4141.1 | 4286.7 | 4185.5 |
| Pb1 | 9959.2 | 10011.9 | 10031.0 | 10000.7 |

| Site | Atoms | Isotropic shielding (ppm) | Span (ppm) | Skew |
| --- | --- | --- | --- | --- |
| B1 | 2 | 99.9 ± <0.1 | 2.9 ± <0.1 | +0.32 |
| B2 | 2 | 99.8 ± <0.1 | 3.4 ± <0.1 | -0.17 |
| B3 | 2 | 99.9 ± <0.1 | 3.5 ± <0.1 | -0.34 |
| F1 | 2 | 323.4 ± <0.1 | 96.8 ± 0.1 | +0.51 |
| F2 | 2 | 324.9 ± <0.1 | 92.8 ± 0.1 | +0.50 |
| F3 | 2 | 328.4 ± <0.1 | 80.1 ± <0.1 | +0.90 |
| F4 | 2 | 294.7 ± <0.1 | 94.3 ± <0.1 | +0.55 |
| F5 | 2 | 294.8 ± <0.1 | 94.4 ± 0.1 | +0.48 |
| F6 | 2 | 293.5 ± <0.1 | 99.6 ± 0.1 | +0.48 |
| F7 | 2 | 296.9 ± <0.1 | 102.7 ± <0.1 | +0.34 |
| F8 | 2 | 300.3 ± <0.1 | 100.4 ± <0.1 | +0.21 |
| F9 | 2 | 301.8 ± <0.1 | 81.3 ± <0.1 | +0.90 |
| F10 | 2 | 297.7 ± <0.1 | 98.5 ± <0.1 | +0.72 |
| F11 | 2 | 300.8 ± <0.1 | 86.9 ± <0.1 | +0.95 |
| F12 | 2 | 302.8 ± <0.1 | 85.7 ± <0.1 | +0.58 |
| Ag1 | 2 | 4185.5 ± <0.1 | 158.2 ± 0.1 | +0.84 |
| Pb1 | 2 | 10000.8 ± 0.1 | 71.9 ± 0.1 | -0.47 |

### B2PbF8, a competing phase

Within 0.02 Å its space group is P-1, and its cell of 11 atoms has these vectors in Å, which fix x, y and z: a₁ = (4.6139, 0.0000, 0.0000); a₂ = (0.0226, 4.8886, 0.0000); a₃ = (2.2698, 2.3991, 5.5969). Each atom's number in VASP's tables for this cell (a supercell has its own), its site and its fractional coordinates are:

```
  1 B1    0.40055 0.34576 0.80669
  2 B1    0.59945 0.65424 0.19331
  3 F1    0.26903 0.59505 0.30791
  4 F1    0.73097 0.40495 0.69209
  5 F2    0.70936 0.85404 0.26663
  6 F2    0.29064 0.14596 0.73337
  7 F3    0.28138 0.61363 0.73869
  8 F3    0.71862 0.38637 0.26131
  9 F4    0.67999 0.77856 0.94681
 10 F4    0.32001 0.22144 0.05319
 11 Pb1   0.00000 0.00000 0.50000
```

| Site | Atoms in the cell | Neighbours (within 1.2 times either atom's nearest, as they are or scaled by covalent radii, with no atom but hydrogen between; a cation among anions lists only those) |
| --- | --- | --- |
| B1 | 2 | 4 F at 1.39–1.42 Å |
| F1 | 2 | 1 B at 1.42 Å; 2 Pb at 2.78–2.80 Å |
| F2 | 2 | 1 B at 1.40 Å; 1 Pb at 2.62 Å |
| F3 | 2 | 1 B at 1.40 Å; 1 Pb at 2.62 Å |
| F4 | 2 | 1 B at 1.39 Å; 1 Pb at 2.54 Å |
| Pb1 | 1 | 10 F at 2.54–2.80 Å |

The main mesh makes the crystal repeat after at least 26 Å, with 144 k-points. On it r²SCAN-L's least direct gap is 6.35 eV. VASP's susceptibility, in 10⁻⁶ cm³ per mole of cells, and its tensors, in ppm, are:

```
Approximate magnetic susceptibility, vGv (10^-6 cm^3/mole)
     1        -75.034683         -0.035788          0.131829
     2          0.049623        -75.246772         -0.128720
     3          0.104627         -0.018827        -75.019782

CSA tensor (J. Mason, Solid State Nucl. Magn. Reson. 2, 285 (1993))
  for chemical shielding  (including the isotropic core contribution)
  BDIR labels direction of applied magnetic field (i.e. B0)
  For BDIR==1, B0 along x-axis, etc.
  Induced field listed along cartesian directions for each BDIR
 ------------------------------------------------------------------------------------------
                 EXCLUDING G=0 CONTRIBUTION              INCLUDING G=0 CONTRIBUTION
 ------------------------------------------------------------------------------------------
  ion  BDIR            X           Y           Z                X           Y           Z
          (   iso_shield        span        skew ) (   iso_shield        span        skew )
 ------------------------------------------------------------------------------------------
    1     1      90.3926     -0.2922      1.2398         100.1246     -0.2918      1.2238
          2      -0.3227     93.0811     -0.1230          -0.3294    102.8471     -0.1108
          3       1.7576     -0.1503     94.3608           1.7451     -0.1488    104.1037
          (      92.6115      5.0210     -0.2749 ) (     102.3585      5.0123     -0.2878 )
    2     1      90.3926     -0.2922      1.2398         100.1246     -0.2918      1.2238
          2      -0.3227     93.0811     -0.1230          -0.3294    102.8471     -0.1108
          3       1.7576     -0.1503     94.3608           1.7451     -0.1488    104.1037
          (      92.6115      5.0210     -0.2749 ) (     102.3585      5.0123     -0.2878 )
    3     1     286.2377      0.5972    -28.6737         295.9697      0.5975    -28.6897
          2       0.5611    277.6738      0.2071           0.5543    287.4397      0.2193
          3     -24.9341      0.2646    252.2182         -24.9466      0.2661    261.9612
          (     272.0432     63.5036     -0.2660 ) (     281.7902     63.5218     -0.2668 )
    4     1     286.2377      0.5972    -28.6737         295.9697      0.5975    -28.6897
          2       0.5611    277.6738      0.2071           0.5543    287.4397      0.2193
          3     -24.9341      0.2646    252.2182         -24.9466      0.2661    261.9612
          (     272.0432     63.5036     -0.2660 ) (     281.7902     63.5218     -0.2668 )
    5     1     288.1063     31.5124     17.5953         297.8383     31.5128     17.5792
          2      31.6402    296.7333     23.1826          31.6335    306.4993     23.1948
          3      15.0447     22.3797    266.8834          15.0322     22.3812    276.6263
          (     283.9077     81.0922      0.8265 ) (     293.6546     81.0957      0.8262 )
    6     1     288.1063     31.5124     17.5953         297.8383     31.5128     17.5792
          2      31.6402    296.7333     23.1826          31.6335    306.4993     23.1948
          3      15.0447     22.3797    266.8834          15.0322     22.3812    276.6263
          (     283.9077     81.0922      0.8265 ) (     293.6546     81.0957      0.8262 )
    7     1     288.8163    -31.4168     17.3789         298.5483    -31.4165     17.3629
          2     -31.5104    298.5365    -22.5953         -31.5171    308.3025    -22.5831
          3      15.1929    -22.3444    268.0850          15.1804    -22.3429    277.8280
          (     285.1459     80.5222      0.8398 ) (     294.8929     80.5123      0.8400 )
    8     1     288.8163    -31.4168     17.3789         298.5483    -31.4165     17.3629
          2     -31.5104    298.5365    -22.5953         -31.5171    308.3025    -22.5831
          3      15.1929    -22.3444    268.0850          15.1804    -22.3429    277.8280
          (     285.1459     80.5222      0.8398 ) (     294.8929     80.5123      0.8400 )
    9     1     259.1065      0.1337     -3.5692         268.8385      0.1341     -3.5853
          2       0.0268    255.1898     -0.7378           0.0201    264.9557     -0.7255
          3      -1.1697     -0.6275    352.9333          -1.1822     -0.6261    362.6762
          (     289.0765     97.8139      0.9210 ) (     298.8235     97.7913      0.9217 )
   10     1     259.1065      0.1337     -3.5692         268.8385      0.1341     -3.5853
          2       0.0268    255.1898     -0.7378           0.0201    264.9557     -0.7255
          3      -1.1697     -0.6275    352.9333          -1.1822     -0.6261    362.6762
          (     289.0765     97.8139      0.9210 ) (     298.8235     97.7913      0.9217 )
   11     1   10102.0541      0.2109     72.0026       10111.7860      0.2113     71.9865
          2       2.5896  10132.9818      2.8203           2.5829  10142.7477      2.8325
          3      43.7031      3.7862  10276.4509          43.6906      3.7877  10286.1938
          (   10170.4956    209.3715      0.5386 ) (   10180.2425    209.3651      0.5384 )
```

The susceptibility's mean is -75.1. For a cell of 126.2 Å³ that is -0.988×10⁻⁶ by volume, so the sample's own field adds −(8π/3) × (-0.988) = 8.28 ppm. Atom 1's tensor without that term has the diagonal 90.39, 93.08, 94.36, whose mean is 92.61. With the term, and averaged over like atoms, B1 has 100.89 ppm. Like atoms differ by at most 0.00 ppm before they are averaged.

| Site | σ₁₁ | σ₂₂ | σ₃₃ | Isotropic |
| --- | --- | --- | --- | --- |
| B1 | 98.1 | 101.4 | 103.1 | 100.9 |
| F1 | 245.7 | 286.0 | 309.3 | 280.3 |
| F2 | 262.8 | 269.9 | 343.9 | 292.2 |
| F3 | 264.4 | 270.9 | 344.9 | 293.4 |
| F4 | 263.5 | 267.3 | 361.3 | 297.4 |
| Pb1 | 10092.9 | 10141.2 | 10302.2 | 10178.8 |

The coarser mesh makes the crystal repeat after at least 18.5 Å, with 48 k-points. On it r²SCAN-L's least direct gap is 6.45 eV. VASP's susceptibility, in 10⁻⁶ cm³ per mole of cells, and its tensors, in ppm, are:

```
Approximate magnetic susceptibility, vGv (10^-6 cm^3/mole)
     1        -75.354507         -0.165387          0.040868
     2         -0.111828        -75.143923         -0.033720
     3          0.192338         -0.008721        -75.048639

CSA tensor (J. Mason, Solid State Nucl. Magn. Reson. 2, 285 (1993))
  for chemical shielding  (including the isotropic core contribution)
  BDIR labels direction of applied magnetic field (i.e. B0)
  For BDIR==1, B0 along x-axis, etc.
  Induced field listed along cartesian directions for each BDIR
 ------------------------------------------------------------------------------------------
                 EXCLUDING G=0 CONTRIBUTION              INCLUDING G=0 CONTRIBUTION
 ------------------------------------------------------------------------------------------
  ion  BDIR            X           Y           Z                X           Y           Z
          (   iso_shield        span        skew ) (   iso_shield        span        skew )
 ------------------------------------------------------------------------------------------
    1     1      90.3928     -0.2922      1.2389         100.1556     -0.2778      1.2323
          2      -0.3213     93.0825     -0.1233          -0.3095    102.8396     -0.1151
          3       1.7581     -0.1497     94.3621           1.7363     -0.1511    104.1119
          (      92.6125      5.0213     -0.2752 ) (     102.3690      4.9907     -0.2772 )
    2     1      90.3928     -0.2922      1.2389         100.1556     -0.2778      1.2323
          2      -0.3213     93.0825     -0.1233          -0.3095    102.8396     -0.1151
          3       1.7581     -0.1497     94.3621           1.7363     -0.1511    104.1119
          (      92.6125      5.0213     -0.2752 ) (     102.3690      4.9907     -0.2772 )
    3     1     286.3550      0.5948    -28.6512         296.1177      0.6092    -28.6578
          2       0.5586    277.6747      0.2213           0.5704    287.4317      0.2294
          3     -24.8600      0.2696    252.3010         -24.8818      0.2682    262.0508
          (     272.1102     63.4407     -0.2631 ) (     281.8668     63.4720     -0.2630 )
    4     1     286.3550      0.5948    -28.6512         296.1177      0.6092    -28.6578
          2       0.5586    277.6747      0.2213           0.5704    287.4317      0.2294
          3     -24.8600      0.2696    252.3010         -24.8818      0.2682    262.0508
          (     272.1102     63.4407     -0.2631 ) (     281.8668     63.4720     -0.2630 )
    5     1     288.1587     31.4923     17.6002         297.9214     31.5068     17.5936
          2      31.6354    296.7538     23.1875          31.6472    306.5109     23.1956
          3      15.0440     22.3559    266.9321          15.0223     22.3545    276.6820
          (     283.9482     81.0628      0.8265 ) (     293.7047     81.0810      0.8262 )
    6     1     288.1587     31.4923     17.6002         297.9214     31.5068     17.5936
          2      31.6354    296.7538     23.1875          31.6472    306.5109     23.1956
          3      15.0440     22.3559    266.9321          15.0223     22.3545    276.6820
          (     283.9482     81.0628      0.8265 ) (     293.7047     81.0810      0.8262 )
    7     1     288.8676    -31.4159     17.3775         298.6303    -31.4014     17.3709
          2     -31.5163    298.5643    -22.6159         -31.5045    308.3214    -22.6077
          3      15.2034    -22.3344    268.1482          15.1817    -22.3357    277.8981
          (     285.1934     80.5198      0.8399 ) (     294.9499     80.5045      0.8393 )
    8     1     288.8676    -31.4159     17.3775         298.6303    -31.4014     17.3709
          2     -31.5163    298.5643    -22.6159         -31.5045    308.3214    -22.6077
          3      15.2034    -22.3344    268.1482          15.1817    -22.3357    277.8981
          (     285.1934     80.5198      0.8399 ) (     294.9499     80.5045      0.8393 )
    9     1     259.1021      0.1273     -3.5716         268.8648      0.1418     -3.5782
          2       0.0220    255.1945     -0.7346           0.0339    264.9515     -0.7264
          3      -1.1775     -0.6266    352.9532          -1.1992     -0.6280    362.7031
          (     289.0833     97.8291      0.9212 ) (     298.8398     97.8230      0.9211 )
   10     1     259.1021      0.1273     -3.5716         268.8648      0.1418     -3.5782
          2       0.0220    255.1945     -0.7346           0.0339    264.9515     -0.7264
          3      -1.1775     -0.6266    352.9532          -1.1992     -0.6280    362.7031
          (     289.0833     97.8291      0.9212 ) (     298.8398     97.8230      0.9211 )
   11     1   10102.1063      0.2029     71.9914       10111.8690      0.2174     71.9848
          2       2.5907  10132.9451      2.8117           2.6026  10142.7022      2.8199
          3      43.7266      3.7521  10276.3154          43.7049      3.7508  10286.0652
          (   10170.4556    209.2211      0.5389 ) (   10180.2121    209.1952      0.5390 )
```

The susceptibility's mean is -75.2. For a cell of 126.2 Å³ that is -0.989×10⁻⁶ by volume, so the sample's own field adds −(8π/3) × (-0.989) = 8.28 ppm. Atom 1's tensor without that term has the diagonal 90.39, 93.08, 94.36, whose mean is 92.61. With the term, and averaged over like atoms, B1 has 100.90 ppm. Like atoms differ by at most 0.00 ppm before they are averaged.

| Site | σ₁₁ | σ₂₂ | σ₃₃ | Isotropic |
| --- | --- | --- | --- | --- |
| B1 | 98.2 | 101.4 | 103.2 | 100.9 |
| F1 | 245.9 | 286.0 | 309.4 | 280.4 |
| F2 | 262.9 | 269.9 | 343.9 | 292.2 |
| F3 | 264.5 | 271.0 | 345.0 | 293.5 |
| F4 | 263.5 | 267.3 | 361.3 | 297.4 |
| Pb1 | 10092.9 | 10141.2 | 10302.1 | 10178.7 |

| Site | Atoms | Isotropic shielding (ppm) | Span (ppm) | Skew |
| --- | --- | --- | --- | --- |
| B1 | 2 | 100.9 ± <0.1 | 5.0 ± <0.1 | -0.29 |
| F1 | 2 | 280.3 ± 0.1 | 63.5 ± <0.1 | -0.27 |
| F2 | 2 | 292.2 ± <0.1 | 81.1 ± <0.1 | +0.83 |
| F3 | 2 | 293.4 ± 0.1 | 80.5 ± <0.1 | +0.84 |
| F4 | 2 | 297.4 ± <0.1 | 97.8 ± <0.1 | +0.92 |
| Pb1 | 1 | 10178.8 ± <0.1 | 209.4 ± 0.2 | +0.54 |

### AgBF4, a competing phase

Within 0.02 Å its space group is Pnma, and its cell of 24 atoms has these vectors in Å, which fix x, y and z: a₁ = (0.0000, 5.1863, 0.0000); a₂ = (0.0000, 0.0000, 6.6291); a₃ = (7.9544, 0.0000, 0.0000). Each atom's number in VASP's tables for this cell (a supercell has its own), its site and its fractional coordinates are:

```
  1 B1    0.25000 0.68576 0.93092
  2 B1    0.75000 0.31424 0.06909
  3 B1    0.75000 0.18576 0.56909
  4 B1    0.25000 0.81424 0.43092
  5 F1    0.25000 0.91618 0.58335
  6 F1    0.75000 0.08382 0.41665
  7 F1    0.75000 0.41618 0.91665
  8 F1    0.25000 0.58382 0.08335
  9 F2    0.25000 0.94809 0.29563
 10 F2    0.75000 0.05191 0.70438
 11 F2    0.75000 0.44809 0.20438
 12 F2    0.25000 0.55191 0.79563
 13 F3    0.02949 0.68971 0.42017
 14 F3    0.52949 0.31030 0.57984
 15 F3    0.97051 0.18971 0.07984
 16 F3    0.47051 0.81030 0.92017
 17 F3    0.97051 0.31030 0.57984
 18 F3    0.47051 0.68971 0.42017
 19 F3    0.02949 0.81030 0.92017
 20 F3    0.52949 0.18971 0.07984
 21 Ag1   0.75000 0.66784 0.67733
 22 Ag1   0.25000 0.33216 0.32267
 23 Ag1   0.25000 0.16784 0.82267
 24 Ag1   0.75000 0.83216 0.17733
```

| Site | Atoms in the cell | Neighbours (within 1.2 times either atom's nearest, as they are or scaled by covalent radii, with no atom but hydrogen between; a cation among anions lists only those) |
| --- | --- | --- |
| B1 | 4 | 4 F at 1.39–1.41 Å |
| F1 | 4 | 1 B at 1.39 Å; 1 Ag at 2.53 Å |
| F2 | 4 | 1 B at 1.39 Å; 3 Ag at 2.56–2.86 Å |
| F3 | 8 | 1 B at 1.41 Å; 3 Ag at 2.51–2.74 Å |
| Ag1 | 4 | 10 F at 2.51–2.86 Å |

The main mesh makes the crystal repeat after at least 31.1 Å, with 120 k-points. On it r²SCAN-L's least direct gap is 3.63 eV. VASP's susceptibility, in 10⁻⁶ cm³ per mole of cells, and its tensors, in ppm, are:

```
Approximate magnetic susceptibility, vGv (10^-6 cm^3/mole)
     1       -158.708683          0.000000          0.000000
     2          0.000000       -159.148785          0.000000
     3          0.000000          0.000000       -158.781452

CSA tensor (J. Mason, Solid State Nucl. Magn. Reson. 2, 285 (1993))
  for chemical shielding  (including the isotropic core contribution)
  BDIR labels direction of applied magnetic field (i.e. B0)
  For BDIR==1, B0 along x-axis, etc.
  Induced field listed along cartesian directions for each BDIR
 ------------------------------------------------------------------------------------------
                 EXCLUDING G=0 CONTRIBUTION              INCLUDING G=0 CONTRIBUTION
 ------------------------------------------------------------------------------------------
  ion  BDIR            X           Y           Z                X           Y           Z
          (   iso_shield        span        skew ) (   iso_shield        span        skew )
 ------------------------------------------------------------------------------------------
    1     1      91.6636      0.0000     -0.3387         100.9587      0.0000     -0.3387
          2       0.0000     88.0695     -0.0000           0.0000     97.3376     -0.0000
          3      -0.2943      0.0000     89.0712          -0.2943      0.0000     98.3547
          (      89.6014      3.6323      0.4694 ) (      98.8837      3.6590      0.4648 )
    2     1      91.6636     -0.0000     -0.3387         100.9587     -0.0000     -0.3387
          2       0.0000     88.0695     -0.0000           0.0000     97.3376     -0.0000
          3      -0.2943      0.0000     89.0712          -0.2943      0.0000     98.3547
          (      89.6014      3.6323      0.4694 ) (      98.8837      3.6590      0.4648 )
    3     1      91.6636     -0.0000      0.3387         100.9587     -0.0000      0.3387
          2       0.0000     88.0695     -0.0000           0.0000     97.3376     -0.0000
          3       0.2943      0.0000     89.0712           0.2943      0.0000     98.3547
          (      89.6014      3.6323      0.4694 ) (      98.8837      3.6590      0.4648 )
    4     1      91.6636     -0.0000      0.3387         100.9587     -0.0000      0.3387
          2       0.0000     88.0695      0.0000           0.0000     97.3376      0.0000
          3       0.2943      0.0000     89.0712           0.2943      0.0000     98.3547
          (      89.6014      3.6323      0.4694 ) (      98.8837      3.6590      0.4648 )
    5     1     333.2511      0.0000     28.0391         342.5462      0.0000     28.0391
          2       0.0000    291.5166     -0.0000           0.0000    300.7847     -0.0000
          3      24.4562      0.0000    301.9791          24.4562      0.0000    311.2627
          (     308.9156     61.1040      0.8542 ) (     318.1978     61.1099      0.8548 )
    6     1     333.2511      0.0000     28.0391         342.5462      0.0000     28.0391
          2       0.0000    291.5166      0.0000           0.0000    300.7847      0.0000
          3      24.4562     -0.0000    301.9791          24.4562     -0.0000    311.2627
          (     308.9156     61.1040      0.8542 ) (     318.1978     61.1099      0.8548 )
    7     1     333.2511      0.0000    -28.0391         342.5462      0.0000    -28.0391
          2      -0.0000    291.5166     -0.0000          -0.0000    300.7847     -0.0000
          3     -24.4562      0.0000    301.9791         -24.4562      0.0000    311.2627
          (     308.9156     61.1040      0.8542 ) (     318.1978     61.1099      0.8548 )
    8     1     333.2511      0.0000    -28.0391         342.5462      0.0000    -28.0391
          2      -0.0000    291.5166     -0.0000          -0.0000    300.7847     -0.0000
          3     -24.4562      0.0000    301.9791         -24.4562      0.0000    311.2627
          (     308.9156     61.1040      0.8542 ) (     318.1978     61.1099      0.8548 )
    9     1     306.6711      0.0000    -38.9997         315.9662      0.0000    -38.9997
          2       0.0000    286.1785     -0.0000           0.0000    295.4467     -0.0000
          3     -31.2923      0.0000    301.4794         -31.2923      0.0000    310.7630
          (     298.1097     70.4834      0.5078 ) (     307.3919     70.4842      0.5084 )
   10     1     306.6711      0.0000    -38.9997         315.9662      0.0000    -38.9997
          2       0.0000    286.1785      0.0000           0.0000    295.4467      0.0000
          3     -31.2923      0.0000    301.4794         -31.2923      0.0000    310.7630
          (     298.1097     70.4834      0.5078 ) (     307.3919     70.4842      0.5084 )
   11     1     306.6711      0.0000     38.9997         315.9662      0.0000     38.9997
          2      -0.0000    286.1785     -0.0000          -0.0000    295.4467     -0.0000
          3      31.2923     -0.0000    301.4794          31.2923     -0.0000    310.7630
          (     298.1097     70.4834      0.5078 ) (     307.3919     70.4842      0.5084 )
   12     1     306.6711      0.0000     38.9997         315.9662      0.0000     38.9997
          2      -0.0000    286.1785      0.0000          -0.0000    295.4467      0.0000
          3      31.2923      0.0000    301.4794          31.2923      0.0000    310.7630
          (     298.1097     70.4834      0.5078 ) (     307.3919     70.4842      0.5084 )
   13     1     275.2699      5.6929      3.6142         284.5650      5.6929      3.6142
          2       5.8776    324.7716     29.3192           5.8776    334.0398     29.3192
          3       3.6328     34.1622    304.5413           3.6328     34.1622    313.8249
          (     301.5276     73.9996      0.8169 ) (     310.8099     73.9785      0.8173 )
   14     1     275.2699     -5.6929      3.6142         284.5650     -5.6929      3.6142
          2      -5.8776    324.7716    -29.3192          -5.8776    334.0398    -29.3192
          3       3.6328    -34.1622    304.5413           3.6328    -34.1622    313.8249
          (     301.5276     73.9996      0.8169 ) (     310.8099     73.9785      0.8173 )
   15     1     275.2699      5.6929     -3.6142         284.5650      5.6929     -3.6142
          2       5.8776    324.7716    -29.3192           5.8776    334.0398    -29.3192
          3      -3.6328    -34.1622    304.5413          -3.6328    -34.1622    313.8249
          (     301.5276     73.9996      0.8169 ) (     310.8099     73.9785      0.8173 )
   16     1     275.2699     -5.6929     -3.6142         284.5650     -5.6929     -3.6142
          2      -5.8776    324.7716     29.3192          -5.8776    334.0398     29.3192
          3      -3.6328     34.1622    304.5413          -3.6328     34.1622    313.8249
          (     301.5276     73.9996      0.8169 ) (     310.8099     73.9785      0.8173 )
   17     1     275.2699      5.6929      3.6142         284.5650      5.6929      3.6142
          2       5.8776    324.7716     29.3192           5.8776    334.0398     29.3192
          3       3.6328     34.1622    304.5413           3.6328     34.1622    313.8249
          (     301.5276     73.9996      0.8169 ) (     310.8099     73.9785      0.8173 )
   18     1     275.2699     -5.6929      3.6142         284.5650     -5.6929      3.6142
          2      -5.8776    324.7716    -29.3192          -5.8776    334.0398    -29.3192
          3       3.6328    -34.1622    304.5413           3.6328    -34.1622    313.8249
          (     301.5276     73.9996      0.8169 ) (     310.8099     73.9785      0.8173 )
   19     1     275.2699      5.6929     -3.6142         284.5650      5.6929     -3.6142
          2       5.8776    324.7716    -29.3192           5.8776    334.0398    -29.3192
          3      -3.6328    -34.1622    304.5413          -3.6328    -34.1622    313.8249
          (     301.5276     73.9996      0.8169 ) (     310.8099     73.9785      0.8173 )
   20     1     275.2699     -5.6929     -3.6142         284.5650     -5.6929     -3.6142
          2      -5.8776    324.7716     29.3192          -5.8776    334.0398     29.3192
          3      -3.6328     34.1622    304.5413          -3.6328     34.1622    313.8249
          (     301.5276     73.9996      0.8169 ) (     310.8099     73.9785      0.8173 )
   21     1    4368.9863     -0.0000     -0.4433        4378.2814     -0.0000     -0.4433
          2      -0.0000   4269.7844      0.0000          -0.0000   4279.0525      0.0000
          3       0.9747      0.0000   4293.2517           0.9747      0.0000   4302.5352
          (    4310.6741     99.2028      0.5269 ) (    4319.9564     99.2298      0.5267 )
   22     1    4368.9863     -0.0000     -0.4433        4378.2814     -0.0000     -0.4433
          2      -0.0000   4269.7844      0.0000          -0.0000   4279.0525      0.0000
          3       0.9747      0.0000   4293.2517           0.9747      0.0000   4302.5352
          (    4310.6741     99.2028      0.5269 ) (    4319.9564     99.2298      0.5267 )
   23     1    4368.9863      0.0000      0.4433        4378.2814      0.0000      0.4433
          2      -0.0000   4269.7844      0.0000          -0.0000   4279.0525      0.0000
          3      -0.9747      0.0000   4293.2517          -0.9747      0.0000   4302.5352
          (    4310.6741     99.2028      0.5269 ) (    4319.9564     99.2298      0.5267 )
   24     1    4368.9863      0.0000      0.4433        4378.2814      0.0000      0.4433
          2      -0.0000   4269.7844      0.0000          -0.0000   4279.0525      0.0000
          3      -0.9747     -0.0000   4293.2517          -0.9747     -0.0000   4302.5352
          (    4310.6741     99.2028      0.5269 ) (    4319.9564     99.2298      0.5267 )
```

The susceptibility's mean is -158.9. For a cell of 273.5 Å³ that is -0.965×10⁻⁶ by volume, so the sample's own field adds −(8π/3) × (-0.965) = 8.08 ppm. Atom 1's tensor without that term has the diagonal 91.66, 88.07, 89.07, whose mean is 89.60. With the term, and averaged over like atoms, B1 has 97.68 ppm. Like atoms differ by at most 0.00 ppm before they are averaged.

| Site | σ₁₁ | σ₂₂ | σ₃₃ | Isotropic |
| --- | --- | --- | --- | --- |
| B1 | 96.2 | 97.1 | 99.8 | 97.7 |
| F1 | 295.1 | 299.6 | 356.2 | 317.0 |
| F2 | 276.9 | 294.3 | 347.4 | 306.2 |
| F3 | 282.7 | 289.5 | 356.7 | 309.6 |
| Ag1 | 4277.9 | 4301.3 | 4377.1 | 4318.8 |

The coarser mesh makes the crystal repeat after at least 23.9 Å, with 60 k-points. On it r²SCAN-L's least direct gap is 3.73 eV. VASP's susceptibility, in 10⁻⁶ cm³ per mole of cells, and its tensors, in ppm, are:

```
Approximate magnetic susceptibility, vGv (10^-6 cm^3/mole)
     1       -157.655626          0.000000          0.000000
     2          0.000000       -157.979591          0.000000
     3          0.000000          0.000000       -158.623896

CSA tensor (J. Mason, Solid State Nucl. Magn. Reson. 2, 285 (1993))
  for chemical shielding  (including the isotropic core contribution)
  BDIR labels direction of applied magnetic field (i.e. B0)
  For BDIR==1, B0 along x-axis, etc.
  Induced field listed along cartesian directions for each BDIR
 ------------------------------------------------------------------------------------------
                 EXCLUDING G=0 CONTRIBUTION              INCLUDING G=0 CONTRIBUTION
 ------------------------------------------------------------------------------------------
  ion  BDIR            X           Y           Z                X           Y           Z
          (   iso_shield        span        skew ) (   iso_shield        span        skew )
 ------------------------------------------------------------------------------------------
    1     1      91.6637     -0.0000     -0.3387         100.9503     -0.0000     -0.3387
          2       0.0000     88.0695     -0.0000           0.0000     97.3157     -0.0000
          3      -0.2940      0.0000     89.0714          -0.2940      0.0000     98.3817
          (      89.6015      3.6323      0.4693 ) (      98.8826      3.6730      0.4404 )
    2     1      91.6637     -0.0000     -0.3387         100.9503     -0.0000     -0.3387
          2       0.0000     88.0695     -0.0000           0.0000     97.3157     -0.0000
          3      -0.2940      0.0000     89.0714          -0.2940      0.0000     98.3817
          (      89.6015      3.6323      0.4693 ) (      98.8826      3.6730      0.4404 )
    3     1      91.6637      0.0000      0.3387         100.9503      0.0000      0.3387
          2      -0.0000     88.0695     -0.0000          -0.0000     97.3157     -0.0000
          3       0.2940      0.0000     89.0714           0.2940      0.0000     98.3817
          (      89.6015      3.6323      0.4693 ) (      98.8826      3.6730      0.4404 )
    4     1      91.6637      0.0000      0.3387         100.9503      0.0000      0.3387
          2      -0.0000     88.0695      0.0000          -0.0000     97.3157     -0.0000
          3       0.2940      0.0000     89.0714           0.2940      0.0000     98.3817
          (      89.6015      3.6323      0.4693 ) (      98.8826      3.6730      0.4404 )
    5     1     333.2519      0.0000     28.0445         342.5385      0.0000     28.0445
          2       0.0000    291.5201     -0.0000           0.0000    300.7663     -0.0000
          3      24.4620      0.0000    301.9814          24.4620      0.0000    311.2918
          (     308.9178     61.1129      0.8540 ) (     318.1988     61.1007      0.8559 )
    6     1     333.2519      0.0000     28.0445         342.5385      0.0000     28.0445
          2       0.0000    291.5201     -0.0000           0.0000    300.7663     -0.0000
          3      24.4620      0.0000    301.9814          24.4620      0.0000    311.2918
          (     308.9178     61.1129      0.8540 ) (     318.1988     61.1007      0.8559 )
    7     1     333.2519      0.0000    -28.0445         342.5385      0.0000    -28.0445
          2       0.0000    291.5201      0.0000           0.0000    300.7663      0.0000
          3     -24.4620     -0.0000    301.9814         -24.4620     -0.0000    311.2918
          (     308.9178     61.1129      0.8540 ) (     318.1988     61.1007      0.8559 )
    8     1     333.2519      0.0000    -28.0445         342.5385      0.0000    -28.0445
          2       0.0000    291.5201      0.0000           0.0000    300.7663      0.0000
          3     -24.4620      0.0000    301.9814         -24.4620      0.0000    311.2918
          (     308.9178     61.1129      0.8540 ) (     318.1988     61.1007      0.8559 )
    9     1     306.6715      0.0000    -38.9998         315.9581      0.0000    -38.9998
          2      -0.0000    286.1886     -0.0000          -0.0000    295.4348     -0.0000
          3     -31.2884      0.0000    301.4803         -31.2884      0.0000    310.7906
          (     298.1135     70.4796      0.5076 ) (     307.3945     70.4779      0.5091 )
   10     1     306.6715      0.0000    -38.9998         315.9581      0.0000    -38.9998
          2      -0.0000    286.1886     -0.0000          -0.0000    295.4348     -0.0000
          3     -31.2884      0.0000    301.4803         -31.2884      0.0000    310.7906
          (     298.1135     70.4796      0.5076 ) (     307.3945     70.4779      0.5091 )
   11     1     306.6715     -0.0000     38.9998         315.9581     -0.0000     38.9998
          2       0.0000    286.1886      0.0000           0.0000    295.4348     -0.0000
          3      31.2884      0.0000    301.4803          31.2884      0.0000    310.7906
          (     298.1135     70.4796      0.5076 ) (     307.3945     70.4779      0.5091 )
   12     1     306.6715     -0.0000     38.9998         315.9581     -0.0000     38.9998
          2       0.0000    286.1886      0.0000           0.0000    295.4348     -0.0000
          3      31.2884      0.0000    301.4803          31.2884      0.0000    310.7906
          (     298.1135     70.4796      0.5076 ) (     307.3945     70.4779      0.5091 )
   13     1     275.2740      5.6945      3.6154         284.5606      5.6945      3.6154
          2       5.8786    324.7753     29.3184           5.8786    334.0215     29.3184
          3       3.6307     34.1567    304.5453           3.6307     34.1567    313.8556
          (     301.5315     73.9967      0.8168 ) (     310.8125     73.9793      0.8167 )
   14     1     275.2740     -5.6945      3.6154         284.5606     -5.6945      3.6154
          2      -5.8786    324.7753    -29.3184          -5.8786    334.0215    -29.3184
          3       3.6307    -34.1567    304.5453           3.6307    -34.1567    313.8556
          (     301.5315     73.9967      0.8168 ) (     310.8125     73.9793      0.8167 )
   15     1     275.2740      5.6945     -3.6154         284.5606      5.6945     -3.6154
          2       5.8786    324.7753    -29.3184           5.8786    334.0215    -29.3184
          3      -3.6307    -34.1567    304.5453          -3.6307    -34.1567    313.8556
          (     301.5315     73.9967      0.8168 ) (     310.8125     73.9793      0.8167 )
   16     1     275.2740     -5.6945     -3.6154         284.5606     -5.6945     -3.6154
          2      -5.8786    324.7753     29.3184          -5.8786    334.0215     29.3184
          3      -3.6307     34.1567    304.5453          -3.6307     34.1567    313.8556
          (     301.5315     73.9967      0.8168 ) (     310.8125     73.9793      0.8167 )
   17     1     275.2740      5.6945      3.6154         284.5606      5.6945      3.6154
          2       5.8786    324.7753     29.3184           5.8786    334.0215     29.3184
          3       3.6307     34.1567    304.5453           3.6307     34.1567    313.8556
          (     301.5315     73.9967      0.8168 ) (     310.8125     73.9793      0.8167 )
   18     1     275.2740     -5.6945      3.6154         284.5606     -5.6945      3.6154
          2      -5.8786    324.7753    -29.3184          -5.8786    334.0215    -29.3184
          3       3.6307    -34.1567    304.5453           3.6307    -34.1567    313.8556
          (     301.5315     73.9967      0.8168 ) (     310.8125     73.9793      0.8167 )
   19     1     275.2740      5.6945     -3.6154         284.5606      5.6945     -3.6154
          2       5.8786    324.7753    -29.3184           5.8786    334.0215    -29.3184
          3      -3.6307    -34.1567    304.5453          -3.6307    -34.1567    313.8556
          (     301.5315     73.9967      0.8168 ) (     310.8125     73.9793      0.8167 )
   20     1     275.2740     -5.6945     -3.6154         284.5606     -5.6945     -3.6154
          2      -5.8786    324.7753     29.3184          -5.8786    334.0215     29.3184
          3      -3.6307     34.1567    304.5453          -3.6307     34.1567    313.8556
          (     301.5315     73.9967      0.8168 ) (     310.8125     73.9793      0.8167 )
   21     1    4368.9856     -0.0000     -0.4345        4378.2722     -0.0000     -0.4345
          2      -0.0000   4269.7255      0.0000          -0.0000   4278.9717     -0.0000
          3       0.9789     -0.0000   4293.2760           0.9789     -0.0000   4302.5863
          (    4310.6624     99.2611      0.5255 ) (    4319.9434     99.3014      0.5244 )
   22     1    4368.9856     -0.0000     -0.4345        4378.2722     -0.0000     -0.4345
          2      -0.0000   4269.7255      0.0000          -0.0000   4278.9717     -0.0000
          3       0.9789      0.0000   4293.2760           0.9789      0.0000   4302.5863
          (    4310.6624     99.2611      0.5255 ) (    4319.9434     99.3014      0.5244 )
   23     1    4368.9856      0.0000      0.4345        4378.2722      0.0000      0.4345
          2       0.0000   4269.7255      0.0000           0.0000   4278.9717     -0.0000
          3      -0.9789     -0.0000   4293.2760          -0.9789     -0.0000   4302.5863
          (    4310.6624     99.2611      0.5255 ) (    4319.9434     99.3014      0.5244 )
   24     1    4368.9856     -0.0000      0.4345        4378.2722     -0.0000      0.4345
          2       0.0000   4269.7255      0.0000           0.0000   4278.9717     -0.0000
          3      -0.9789     -0.0000   4293.2760          -0.9789     -0.0000   4302.5863
          (    4310.6624     99.2611      0.5255 ) (    4319.9434     99.3014      0.5244 )
```

The susceptibility's mean is -158.1. For a cell of 273.5 Å³ that is -0.960×10⁻⁶ by volume, so the sample's own field adds −(8π/3) × (-0.960) = 8.04 ppm. Atom 1's tensor without that term has the diagonal 91.66, 88.07, 89.07, whose mean is 89.60. With the term, and averaged over like atoms, B1 has 97.64 ppm. Like atoms differ by at most 0.00 ppm before they are averaged.

| Site | σ₁₁ | σ₂₂ | σ₃₃ | Isotropic |
| --- | --- | --- | --- | --- |
| B1 | 96.1 | 97.1 | 99.7 | 97.6 |
| F1 | 295.1 | 299.6 | 356.2 | 317.0 |
| F2 | 276.9 | 294.2 | 347.4 | 306.2 |
| F3 | 282.6 | 289.4 | 356.7 | 309.6 |
| Ag1 | 4277.8 | 4301.3 | 4377.0 | 4318.7 |

| Site | Atoms | Isotropic shielding (ppm) | Span (ppm) | Skew |
| --- | --- | --- | --- | --- |
| B1 | 4 | 97.7 ± <0.1 | 3.6 ± <0.1 | +0.48 |
| F1 | 4 | 317.0 ± <0.1 | 61.1 ± <0.1 | +0.85 |
| F2 | 4 | 306.2 ± <0.1 | 70.5 ± <0.1 | +0.51 |
| F3 | 8 | 309.6 ± <0.1 | 74.0 ± <0.1 | +0.82 |
| Ag1 | 4 | 4318.8 ± 0.1 | 99.2 ± 0.1 | +0.53 |

### Shifts

B's mean shielding in B2PbF8 is 100.9 ppm, so B1 has a shift of 100.9 − (99.9) = +1.0 ppm. The others follow in the same way.

| Element | Reference | Its mean shielding (ppm) |
| --- | --- | --- |
| B | B2PbF8 | 100.9 |
| F | B2PbF8 | 290.8 |
| Ag | AgBF4 | 4318.8 |
| Pb | B2PbF8 | 10178.8 |

| Phase | Site | Reference | Shift (ppm) |
| --- | --- | --- | --- |
| S1 | B1 | B2PbF8 | +1.0 ± <0.1 |
| S1 | B2 | B2PbF8 | +1.1 ± <0.1 |
| S1 | B3 | B2PbF8 | +1.0 ± <0.1 |
| AgBF4 | B1 | B2PbF8 | +3.2 ± 0.1 |
| S1 | F1 | B2PbF8 | -32.6 ± 0.1 |
| S1 | F2 | B2PbF8 | -34.0 ± 0.1 |
| S1 | F3 | B2PbF8 | -37.6 ± 0.1 |
| S1 | F4 | B2PbF8 | -3.9 ± <0.1 |
| S1 | F5 | B2PbF8 | -4.0 ± <0.1 |
| S1 | F6 | B2PbF8 | -2.6 ± 0.1 |
| S1 | F7 | B2PbF8 | -6.0 ± 0.1 |
| S1 | F8 | B2PbF8 | -9.4 ± 0.1 |
| S1 | F9 | B2PbF8 | -11.0 ± 0.1 |
| S1 | F10 | B2PbF8 | -6.9 ± 0.1 |
| S1 | F11 | B2PbF8 | -10.0 ± 0.1 |
| S1 | F12 | B2PbF8 | -12.0 ± 0.1 |
| B2PbF8 | F1 | B2PbF8 | +10.5 ± <0.1 |
| B2PbF8 | F2 | B2PbF8 | -1.4 ± <0.1 |
| B2PbF8 | F3 | B2PbF8 | -2.6 ± <0.1 |
| B2PbF8 | F4 | B2PbF8 | -6.5 ± <0.1 |
| AgBF4 | F1 | B2PbF8 | -26.2 ± 0.1 |
| AgBF4 | F2 | B2PbF8 | -15.4 ± 0.1 |
| AgBF4 | F3 | B2PbF8 | -18.8 ± 0.1 |
| S1 | Ag1 | AgBF4 | +133.3 ± 0.1 |
| S1 | Pb1 | B2PbF8 | +178.0 ± <0.1 |

### Pictures

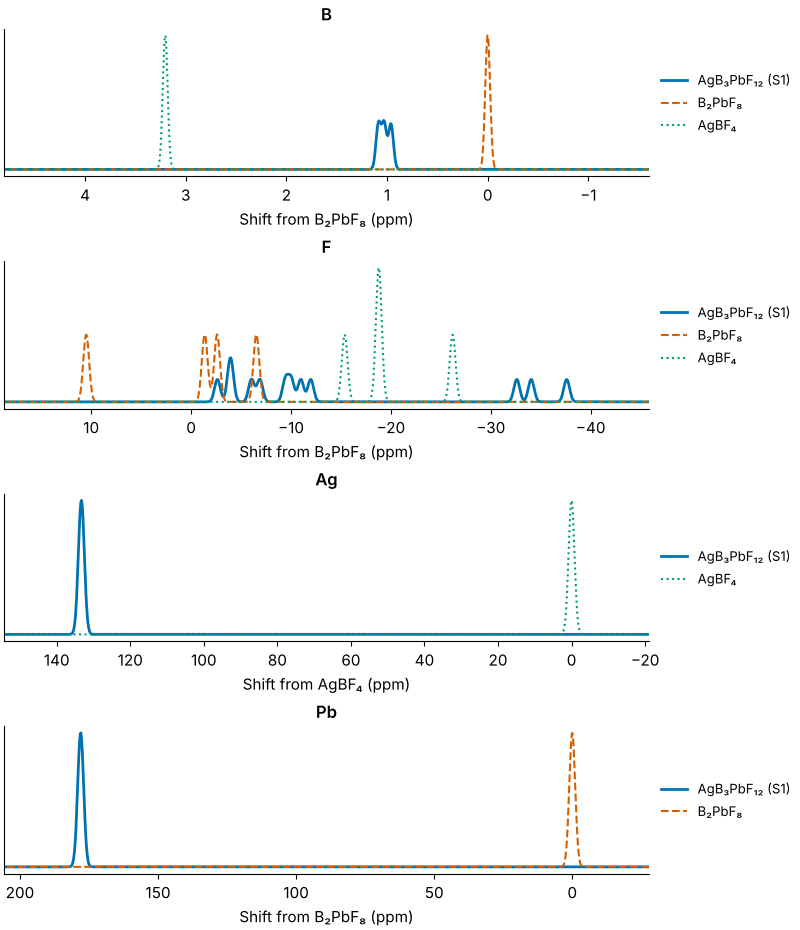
The isotropic NMR lines of AgB3PbF12 (S1) and of its competing phases, as fast spinning would leave them, in r²SCAN-L. Areas follow the numbers of atoms. The widths are only for drawing, and quadrupolar shifts and broadening are left out.

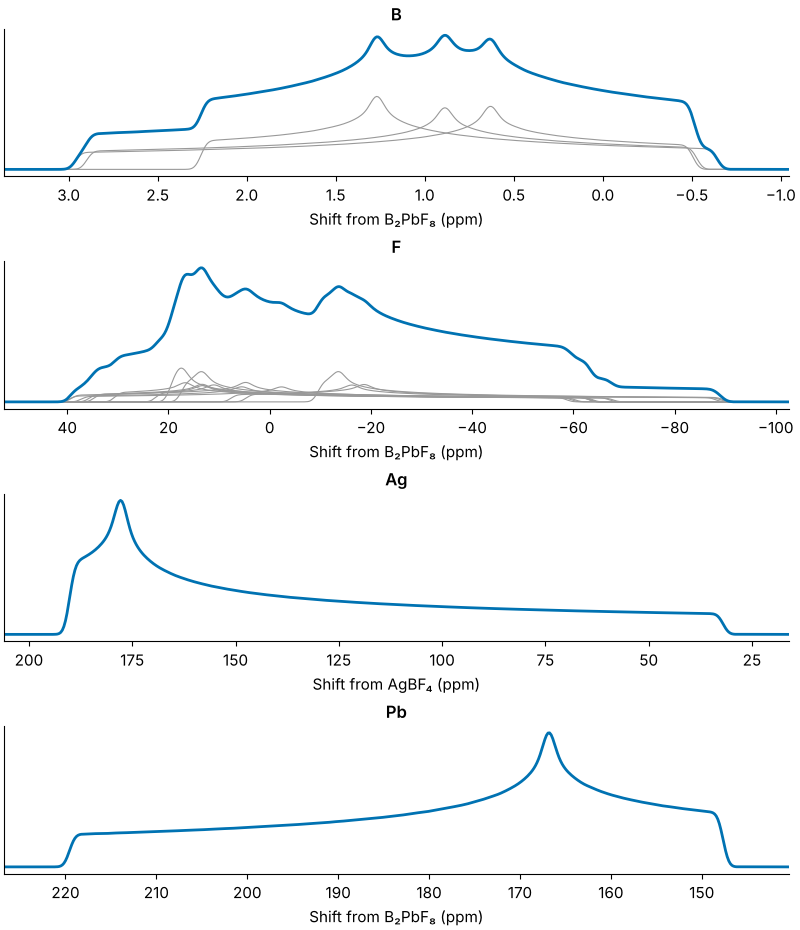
The lines of a powder of AgB3PbF12 (S1) at rest, from the shieldings' anisotropy alone. Thick lines are the sums, and thin ones single sites. Quadrupolar and dipolar broadening are left out.


Each is the whole time from the start to the converged result. Like runs can differ several times over from one machine to another.

```
```

## Core-level photoemission of AgB3PbF12, polymorph S1

A core electron's binding energy is the cost of taking it out, and has two parts. The first is the depth of its level in the ground state, which follows the electrostatic potential at the atom. The second is the energy that the other electrons gain as they screen the hole. The second's change between crystals can outweigh the first's, so both are calculated. What the hole adds to the depth is E(hole) − E(ground) + the level in that supercell + the images' correction, or in a metal less the Fermi level in place of that correction. Softer PAW files move the zero of all levels, so a supercell's level differs from that in the crystal's own cell.

The depths come from the crystal's own cell, in r²SCAN at a cutoff of 500 eV, on the structure that r²SCAN+rVV10 relaxed. They are repeated in LAK, a meta-GGA of another design, for an error bar. A level includes exchange and correlation, and feels the potential over its own shell, so its shifts differ from shell to shell, and from those of the electrostatic potential at the core. The holes are made one at a time in supercells, in the same functional at 450 eV with the atoms held, and with softer PAW files for the atoms that only screen. They are made on sites that are picked to differ in depth and in neighbours, and each other site takes the screening of the one that is most like it in both.

Every energy with a hole holds a constant of that atom's PAW file, so the sums below aren't binding energies, and only their differences between crystals or sites have meaning. Each crystal's energies are counted from its own valence top, or from its Fermi level if it has no gap. A spectrometer counts from the Fermi level, whose place in a gap depends on the sample, so a measurement would shift all of one insulator's lines together, and their spacings are the safer test. Spin–orbit partners, multiplets and satellites aren't calculated.

Polymorph S1 has the space group P21 and 34 atoms in its cell.

For reference, B2PbF8 and AgBF4 are relaxed in the same way and put through the same calculation. They made up the lowest mixture of competing phases at 0 K in the learned potential of the structure search. DFT may favour another mixture, so a sample that split could hold other phases, with other spectra.

### AgB3PbF12, polymorph S1

Within 0.02 Å its space group is P21, and its cell of 34 atoms has these vectors in Å, which fix x, y and z: a₁ = (0.0000, -6.1414, 0.0000); a₂ = (-8.8838, 0.0000, -0.0087); a₃ = (4.4199, 0.0000, -7.8385). Each atom's number in VASP's tables for this cell (a supercell has its own), its site and its fractional coordinates are:

```
  1 B1    0.23260 0.10214 0.39290
  2 B2    0.24707 0.29308 0.90115
  3 B3    0.24599 0.61142 0.70969
  4 B1    0.73260 0.89786 0.60710
  5 B2    0.74707 0.70692 0.09885
  6 B3    0.74599 0.38858 0.29031
  7 F1    0.79900 0.79107 0.00394
  8 F2    0.71562 0.20730 0.21066
  9 F3    0.71374 0.99385 0.78758
 10 F4    0.74775 0.45784 0.46715
 11 F5    0.74225 0.52880 0.98902
 12 F6    0.73560 0.01263 0.54264
 13 F1    0.29900 0.20893 0.99606
 14 F7    0.44800 0.58260 0.76516
 15 F3    0.21374 0.00615 0.21242
 16 F2    0.21562 0.79270 0.78934
 17 F5    0.24225 0.47120 0.01098
 18 F6    0.23560 0.98737 0.45736
 19 F8    0.04205 0.23432 0.82562
 20 F9    0.07861 0.53825 0.75716
 21 F10   0.05088 0.21001 0.45474
 22 F4    0.24775 0.54216 0.53285
 23 F11   0.40461 0.25143 0.77564
 24 F12   0.42353 0.19885 0.43652
 25 F11   0.90461 0.74857 0.22436
 26 F7    0.94800 0.41740 0.23484
 27 F12   0.92353 0.80115 0.56348
 28 F9    0.57861 0.46175 0.24285
 29 F8    0.54205 0.76568 0.17438
 30 F10   0.55088 0.78999 0.54526
 31 Ag1   0.49086 0.95676 0.00200
 32 Ag1   0.99086 0.04324 0.99800
 33 Pb1   0.24100 0.66445 0.33206
 34 Pb1   0.74100 0.33555 0.66794
```

(This table is printed above, under “NMR shieldings of AgB3PbF12, polymorph S1”.)

The ground state in r²SCAN, on a 4×3×3 mesh, where the highest filled level is at -0.3130 and the lowest empty one at 4.1408 eV. Its core levels, by atom, are:

```
       N       E                     dE             d eps       ncg     rms          rms(c)
DAV:   9    -0.364622921354E+03   -0.51855E-05   -0.60455E-06  3324   0.234E-02
   1 F= -.36462292E+03 E0= -.36462292E+03  d E =-.116102E-27

the core state eigenenergies are
   1-  1s   -181.5017
   2-  1s   -181.5512
   3-  1s   -181.5549
   4-  1s   -181.5017
   5-  1s   -181.5512
   6-  1s   -181.5549
   7-  1s   -669.2337
   8-  1s   -669.2380
   9-  1s   -669.2319
  10-  1s   -669.0554
  11-  1s   -669.0358
  12-  1s   -669.0265
  13-  1s   -669.2337
  14-  1s   -669.1012
  15-  1s   -669.2319
  16-  1s   -669.2380
  17-  1s   -669.0358
  18-  1s   -669.0265
  19-  1s   -669.0635
  20-  1s   -668.9758
  21-  1s   -669.0136
  22-  1s   -669.0554
  23-  1s   -669.0485
  24-  1s   -668.9036
  25-  1s   -669.0485
  26-  1s   -669.1012
  27-  1s   -668.9036
  28-  1s   -668.9758
  29-  1s   -669.0635
  30-  1s   -669.0136
  31-  1s -25428.6171  2s  -3761.9403  2p  -3379.6135  3s   -694.7046  3p   -567.8719
       3d   -367.8026
  32-  1s -25428.6171  2s  -3761.9403  2p  -3379.6135  3s   -694.7046  3p   -567.8719
       3d   -367.8026
  33-  1s -88309.9249  2s -15835.1680  2p -13589.9433  3s  -3818.1009  3p  -3172.6611
       3d  -2516.5122  4s   -872.8177  4p   -660.2198  4d   -413.9919  4f   -142.1206
       5p    -86.7189  5p    -86.7189
  34-  1s -88309.9249  2s -15835.1680  2p -13589.9433  3s  -3818.1009  3p  -3172.6611
       3d  -2516.5122  4s   -872.8177  4p   -660.2198  4d   -413.9919  4f   -142.1206
       5p    -86.7189  5p    -86.7189
```

The ground state in LAK, on a 4×3×3 mesh, where the highest filled level is at -0.3072 and the lowest empty one at 4.1905 eV. Its core levels, by atom, are:

```
       N       E                     dE             d eps       ncg     rms          rms(c)
DAV:  12    -0.642115039185E+01   -0.57204E-05   -0.25558E-06  3292   0.131E-02
   1 F= -.64211504E+01 E0= -.64211504E+01  d E =-.109848E-24

the core state eigenenergies are
   1-  1s   -181.4309
   2-  1s   -181.4786
   3-  1s   -181.4871
   4-  1s   -181.4309
   5-  1s   -181.4786
   6-  1s   -181.4871
   7-  1s   -670.2000
   8-  1s   -670.2031
   9-  1s   -670.2028
  10-  1s   -670.0371
  11-  1s   -670.0150
  12-  1s   -670.0030
  13-  1s   -670.2000
  14-  1s   -670.0929
  15-  1s   -670.2028
  16-  1s   -670.2031
  17-  1s   -670.0150
  18-  1s   -670.0030
  19-  1s   -670.0571
  20-  1s   -669.9742
  21-  1s   -670.0058
  22-  1s   -670.0371
  23-  1s   -670.0409
  24-  1s   -669.9053
  25-  1s   -670.0409
  26-  1s   -670.0929
  27-  1s   -669.9053
  28-  1s   -669.9742
  29-  1s   -670.0571
  30-  1s   -670.0058
  31-  1s -25449.9785  2s  -3773.6857  2p  -3392.4120  3s   -699.4313  3p   -572.6126
       3d   -372.8020
  32-  1s -25449.9785  2s  -3773.6857  2p  -3392.4120  3s   -699.4313  3p   -572.6126
       3d   -372.8020
  33-  1s -88344.5722  2s -15857.5717  2p -13614.5860  3s  -3828.3172  3p  -3183.4744
       3d  -2528.6619  4s   -877.6641  4p   -664.9997  4d   -418.8840  4f   -146.5317
       5p    -88.2284  5p    -88.2284
  34-  1s -88344.5722  2s -15857.5717  2p -13614.5860  3s  -3828.3172  3p  -3183.4744
       3d  -2528.6619  4s   -877.6641  4p   -664.9997  4d   -418.8840  4f   -146.5317
       5p    -88.2284  5p    -88.2284
```

A level's depth is the highest filled level less its own energy:

| Site | Shell | Depth in r²SCAN (eV) | Depth in LAK (eV) |
| --- | --- | --- | --- |
| B1 | 1s | 181.189 | 181.124 |
| B2 | 1s | 181.238 | 181.171 |
| B3 | 1s | 181.242 | 181.180 |
| F1 | 1s | 668.921 | 669.893 |
| F2 | 1s | 668.925 | 669.896 |
| F3 | 1s | 668.919 | 669.896 |
| F4 | 1s | 668.742 | 669.730 |
| F5 | 1s | 668.723 | 669.708 |
| F6 | 1s | 668.714 | 669.696 |
| F7 | 1s | 668.788 | 669.786 |
| F8 | 1s | 668.750 | 669.750 |
| F9 | 1s | 668.663 | 669.667 |
| F10 | 1s | 668.701 | 669.699 |
| F11 | 1s | 668.736 | 669.734 |
| F12 | 1s | 668.591 | 669.598 |
| Ag1 | 3d | 367.490 | 372.495 |
| Pb1 | 4f | 141.808 | 146.225 |

Its holes are made in a supercell of 68 atoms, in which a hole's images lie at least 9.0 Å away. The electron leaves the cell, whose charge a uniform background cancels.

The charge's images are screened by the electrons' permittivity, which r²SCAN gives, for independent particles and at zero frequency, as:

```
  frequency dependent      REAL DIELECTRIC FUNCTION (independent particle, no local field effects) density-density
     E(ev)        X           Y           Z
  ------------------------------------------------
    0.000000    2.178560    2.196840    2.175104
```

Only the diagonal is shown and used.

With it, Ewald's sum for a point charge in this supercell gives 0.992 eV, which the images have taken off the hole's energy and is added back.

A hole in B2's 1s shell, on a 2×2×2 mesh. The settings with the hole are below, and then the last cycles without it and with it.

```
ENCUT = 450
LREAL = Auto
NBANDS = 227
ISMEAR = 0
SIGMA = 0.03
METAGGA = R2SCAN
ICORELEVEL = 2
CLNT = 1
CLN = 1
CLL = 0
CLZ = 1
NELECT = 432.0

       N       E                     dE             d eps       ncg     rms          rms(c)
DAV:   5    -0.737908133895E+03    0.28340E-03   -0.17370E-03  4110   0.105E-01    0.236E-01
DAV:   6    -0.737908086055E+03    0.47840E-04   -0.21178E-04  3090   0.472E-02
   1 F= -.73790809E+03 E0= -.73790809E+03  d E =-.737725E-17
the core state eigenenergies are
   1-  1s   -181.9192

       N       E                     dE             d eps       ncg     rms          rms(c)
DAV:  12    -0.754593089510E+03    0.10923E-04   -0.18877E-03  4080   0.167E-01    0.624E-02
DAV:  13    -0.754593076178E+03    0.13332E-04   -0.18536E-04  2865   0.442E-02
   1 F= -.75459308E+03 E0= -.75459308E+03  d E =-.142145E-31
```

VASP's list of core levels for the supercell without the hole has it at -181.9192 eV. So the hole adds (-754.593) − (-737.908) + (-181.919) + 0.992 = -197.612 eV to the level's depth.

A hole in F2's 1s shell, on a 2×2×2 mesh. The settings with the hole are below, and then the last cycles without it and with it.

```
ENCUT = 450
LREAL = Auto
NBANDS = 227
ISMEAR = 0
SIGMA = 0.03
METAGGA = R2SCAN
ICORELEVEL = 2
CLNT = 2
CLN = 1
CLL = 0
CLZ = 1
NELECT = 432.0

       N       E                     dE             d eps       ncg     rms          rms(c)
DAV:   5    -0.737959438529E+03    0.29244E-03   -0.17585E-03  4800   0.137E-01    0.230E-01
DAV:   6    -0.737959403701E+03    0.34828E-04   -0.22462E-04  3195   0.489E-02
   1 F= -.73795940E+03 E0= -.73795940E+03  d E =-.398233E-17
the core state eigenenergies are
  13-  1s   -669.7874

       N       E                     dE             d eps       ncg     rms          rms(c)
DAV:  12    -0.913449304978E+03    0.86056E-04   -0.54516E-04  3915   0.872E-02    0.704E-02
DAV:  13    -0.913449275941E+03    0.29038E-04   -0.13412E-04  2595   0.609E-02
   1 F= -.91344928E+03 E0= -.91344928E+03  d E =-.867534E-21
```

VASP's list of core levels for the supercell without the hole has it at -669.7874 eV. So the hole adds (-913.449) − (-737.959) + (-669.787) + 0.992 = -844.285 eV to the level's depth.

A hole in F4's 1s shell, on a 2×2×2 mesh. The settings with the hole are below, and then the last cycles without it and with it.

```
ENCUT = 450
LREAL = Auto
NBANDS = 227
ISMEAR = 0
SIGMA = 0.03
METAGGA = R2SCAN
ICORELEVEL = 2
CLNT = 2
CLN = 1
CLL = 0
CLZ = 1
NELECT = 432.0

       N       E                     dE             d eps       ncg     rms          rms(c)
DAV:   7    -0.737971375289E+03    0.13246E-03   -0.12752E-04  2400   0.405E-02    0.632E-02
DAV:   8    -0.737971383376E+03   -0.80877E-05   -0.20437E-05  2220   0.192E-02
   1 F= -.73797138E+03 E0= -.73797138E+03  d E =-.161168E-15
the core state eigenenergies are
  13-  1s   -669.6000

       N       E                     dE             d eps       ncg     rms          rms(c)
DAV:  40    -0.913425002380E+03   -0.15394E-03   -0.57368E-04  3960   0.606E-02    0.443E-01
DAV:  41    -0.913424990236E+03    0.12144E-04   -0.19320E-05  2310   0.141E-02
   1 F= -.91342499E+03 E0= -.91342499E+03  d E =-.214337E-14
```

VASP's list of core levels for the supercell without the hole has it at -669.6000 eV. So the hole adds (-913.425) − (-737.971) + (-669.600) + 0.992 = -844.061 eV to the level's depth.

A hole in F12's 1s shell, on a 2×2×2 mesh. The settings with the hole are below, and then the last cycles without it and with it.

```
ENCUT = 450
LREAL = Auto
NBANDS = 227
ISMEAR = 0
SIGMA = 0.03
METAGGA = R2SCAN
ICORELEVEL = 2
CLNT = 2
CLN = 1
CLL = 0
CLZ = 1
NELECT = 432.0

       N       E                     dE             d eps       ncg     rms          rms(c)
DAV:   7    -0.737969320886E+03    0.15069E-03   -0.15631E-04  2775   0.495E-02    0.609E-02
DAV:   8    -0.737969322806E+03   -0.19206E-05   -0.25539E-05  2220   0.217E-02
   1 F= -.73796932E+03 E0= -.73796932E+03  d E =-.553153E-15
the core state eigenenergies are
  13-  1s   -669.4564

       N       E                     dE             d eps       ncg     rms          rms(c)
DAV:  36    -0.913511536310E+03   -0.73797E-04   -0.61403E-05  2325   0.297E-02    0.285E-01
DAV:  37    -0.913511519340E+03    0.16970E-04   -0.95294E-05  2955   0.329E-02
   1 F= -.91351152E+03 E0= -.91351152E+03  d E =-.186237E-18
```

VASP's list of core levels for the supercell without the hole has it at -669.4564 eV. So the hole adds (-913.512) − (-737.969) + (-669.456) + 0.992 = -844.006 eV to the level's depth.

A hole in Ag1's 3d shell, on a 2×2×2 mesh. The settings with the hole are below, and then the last cycles without it and with it.

```
ENCUT = 450
LREAL = Auto
NBANDS = 231
ISMEAR = 0
SIGMA = 0.03
NELECT = 440.0
METAGGA = R2SCAN
ICORELEVEL = 2
CLNT = 3
CLN = 3
CLL = 2
CLZ = 1

       N       E                     dE             d eps       ncg     rms          rms(c)
DAV:   7    -0.735868519840E+03    0.12332E-03   -0.20243E-04  2556   0.743E-02    0.604E-02
DAV:   8    -0.735868536037E+03   -0.16197E-04   -0.73665E-05  2208   0.508E-02
   1 F= -.73586854E+03 E0= -.73586854E+03  d E =-.549546E-11
the core state eigenenergies are
  61-  1s -25428.7368  2s  -3762.0918  2p  -3379.7603  3s   -694.9125  3p   -568.0796
       3d   -368.0060

       N       E                     dE             d eps       ncg     rms          rms(c)
DAV:  11    -0.116080863213E+04    0.38815E-03   -0.25878E-03  4544   0.220E-01    0.677E-02
DAV:  12    -0.116080858036E+04    0.51766E-04   -0.47761E-04  3785   0.822E-02
   1 F= -.11608086E+04 E0= -.11608086E+04  d E =-.211149E-53
```

VASP's list of core levels for the supercell without the hole has it at -368.0060 eV. So the hole adds (-1160.809) − (-735.869) + (-368.006) + 0.992 = -791.954 eV to the level's depth.

A hole in Pb1's 4f shell, on a 2×2×2 mesh. The settings with the hole are below, and then the last cycles without it and with it.

```
ENCUT = 450
LREAL = Auto
NBANDS = 233
ISMEAR = 0
SIGMA = 0.03
NELECT = 444.0
METAGGA = R2SCAN
ICORELEVEL = 2
CLNT = 4
CLN = 4
CLL = 3
CLZ = 1

       N       E                     dE             d eps       ncg     rms          rms(c)
DAV:   7    -0.737507948326E+03    0.21043E-03   -0.20640E-04  2564   0.526E-02    0.618E-02
DAV:   8    -0.737507967039E+03   -0.18712E-04   -0.49048E-05  2120   0.435E-02
   1 F= -.73750797E+03 E0= -.73750797E+03  d E =-.233358E-13
the core state eigenenergies are
  65-  1s -88310.1876  2s -15835.4328  2p -13590.2080  3s  -3818.3689  3p  -3172.9292
       3d  -2516.7799  4s   -873.0905  4p   -660.4931  4d   -414.2656  4f   -142.3946
       5p    -86.9996  5p    -86.9996

       N       E                     dE             d eps       ncg     rms          rms(c)
DAV:  16    -0.100596072003E+04    0.69713E-04   -0.13077E-03  4536   0.125E-01    0.175E-01
DAV:  17    -0.100596077073E+04   -0.50704E-04   -0.83114E-05  2280   0.252E-02
   1 F= -.10059608E+04 E0= -.10059608E+04  d E =-.277843E-37
```

VASP's list of core levels for the supercell without the hole has it at -142.3946 eV. So the hole adds (-1005.961) − (-737.508) + (-142.395) + 0.992 = -409.855 eV to the level's depth.

| Site | Depth (eV) | Hole taken from | What it adds (eV) | Sum (eV) |
| --- | --- | --- | --- | --- |
| B1 | 181.189 | B2 | -197.612 | -16.423 |
| B2 | 181.238 | B2 | -197.612 | -16.374 |
| B3 | 181.242 | B2 | -197.612 | -16.370 |
| F1 | 668.921 | F2 | -844.285 | -175.364 |
| F2 | 668.925 | F2 | -844.285 | -175.360 |
| F3 | 668.919 | F2 | -844.285 | -175.366 |
| F4 | 668.742 | F4 | -844.061 | -175.319 |
| F5 | 668.723 | F4 | -844.061 | -175.339 |
| F6 | 668.714 | F4 | -844.061 | -175.348 |
| F7 | 668.788 | F4 | -844.061 | -175.273 |
| F8 | 668.750 | F4 | -844.061 | -175.311 |
| F9 | 668.663 | F12 | -844.006 | -175.344 |
| F10 | 668.701 | F4 | -844.061 | -175.361 |
| F11 | 668.736 | F4 | -844.061 | -175.326 |
| F12 | 668.591 | F12 | -844.006 | -175.416 |
| Ag1 | 367.490 | Ag1 | -791.954 | -424.464 |
| Pb1 | 141.808 | Pb1 | -409.855 | -268.048 |

### B2PbF8, a competing phase

Within 0.02 Å its space group is P-1, and its cell of 11 atoms has these vectors in Å, which fix x, y and z: a₁ = (4.6138, -0.0054, 0.0290); a₂ = (0.0283, 4.8886, 0.0088); a₃ = (2.2373, 2.3866, 5.6153). Each atom's number in VASP's tables for this cell (a supercell has its own), its site and its fractional coordinates are:

(This output is printed above, under “NMR shieldings of AgB3PbF12, polymorph S1”.)

(This table is printed above, under “NMR shieldings of AgB3PbF12, polymorph S1”.)

The ground state in r²SCAN, on a 6×5×4 mesh, where the highest filled level is at -1.7213 and the lowest empty one at 4.8272 eV. Its core levels, by atom, are:

```
       N       E                     dE             d eps       ncg     rms          rms(c)
DAV:   9    -0.128291792489E+03   -0.54251E-06   -0.33462E-07  4680   0.765E-03
   1 F= -.12829179E+03 E0= -.12829179E+03  d E =-.196978E-52

the core state eigenenergies are
   1-  1s   -180.9239
   2-  1s   -180.9239
   3-  1s   -668.5290
   4-  1s   -668.5290
   5-  1s   -668.4248
   6-  1s   -668.4248
   7-  1s   -668.3937
   8-  1s   -668.3937
   9-  1s   -668.3804
  10-  1s   -668.3804
  11-  1s -88309.7751  2s -15835.0129  2p -13589.7885  3s  -3817.9415  3p  -3172.5016
       3d  -2516.3531  4s   -872.6519  4p   -660.0532  4d   -413.8245  4f   -141.9524
       5p    -86.5364  5p    -86.5364
```

The ground state in LAK, on a 6×5×4 mesh, where the highest filled level is at -1.7041 and the lowest empty one at 4.9022 eV. Its core levels, by atom, are:

```
       N       E                     dE             d eps       ncg     rms          rms(c)
DAV:   9    -0.431050608344E+01   -0.17736E-05   -0.22115E-06  4712   0.214E-02
   1 F= -.43105061E+01 E0= -.43105061E+01  d E =-.352386-100

the core state eigenenergies are
   1-  1s   -180.8385
   2-  1s   -180.8385
   3-  1s   -669.4939
   4-  1s   -669.4939
   5-  1s   -669.4047
   6-  1s   -669.4047
   7-  1s   -669.3742
   8-  1s   -669.3742
   9-  1s   -669.3578
  10-  1s   -669.3578
  11-  1s -88344.4139  2s -15857.4080  2p -13614.4226  3s  -3828.1491  3p  -3183.3062
       3d  -2528.4942  4s   -877.4894  4p   -664.8241  4d   -418.7076  4f   -146.3546
       5p    -88.0345  5p    -88.0345
```

A level's depth is the highest filled level less its own energy:

| Site | Shell | Depth in r²SCAN (eV) | Depth in LAK (eV) |
| --- | --- | --- | --- |
| B1 | 1s | 179.203 | 179.134 |
| F1 | 1s | 666.808 | 667.790 |
| F2 | 1s | 666.703 | 667.701 |
| F3 | 1s | 666.672 | 667.670 |
| F4 | 1s | 666.659 | 667.654 |
| Pb1 | 4f | 140.231 | 144.650 |

Its holes are made in a supercell of 55 atoms, in which a hole's images lie at least 9.2 Å away. The electron leaves the cell, whose charge a uniform background cancels.

The charge's images are screened by the electrons' permittivity, which r²SCAN gives, for independent particles and at zero frequency, as:

```
  frequency dependent      REAL DIELECTRIC FUNCTION (independent particle, no local field effects) density-density
     E(ev)        X           Y           Z          XY          YZ          ZX
  --------------------------------------------------------------------------------------------------------------
    0.000000    2.273418    2.313978    2.300665   -0.004643    0.004205    0.006547
```

With it, Ewald's sum for a point charge in this supercell gives 1.056 eV, which the images have taken off the hole's energy and is added back.

A hole in B1's 1s shell, on a 2×2×2 mesh. The settings with the hole are below, and then the last cycles without it and with it.

```
ENCUT = 450
LREAL = Auto
NBANDS = 174
ISMEAR = 0
SIGMA = 0.03
METAGGA = R2SCAN
ICORELEVEL = 2
CLNT = 1
CLN = 1
CLL = 0
CLZ = 1
NELECT = 330.0

       N       E                     dE             d eps       ncg     rms          rms(c)
DAV:   7    -0.642374826766E+03    0.16768E-03   -0.22483E-04  2216   0.573E-02    0.284E-01
DAV:   8    -0.642374811246E+03    0.15519E-04   -0.12950E-04  1720   0.403E-02
   1 F= -.64237481E+03 E0= -.64237481E+03  d E =-.535787E-17
the core state eigenenergies are
   1-  1s   -181.3380

       N       E                     dE             d eps       ncg     rms          rms(c)
DAV:  11    -0.659743993037E+03   -0.28908E-03   -0.76094E-04  2528   0.921E-02    0.548E-02
DAV:  12    -0.659743982655E+03    0.10382E-04   -0.19602E-04  2234   0.427E-02
   1 F= -.65974398E+03 E0= -.65974398E+03  d E =-.240591E-16
```

VASP's list of core levels for the supercell without the hole has it at -181.3380 eV. So the hole adds (-659.744) − (-642.375) + (-181.338) + 1.056 = -197.651 eV to the level's depth.

A hole in F1's 1s shell, on a 2×2×2 mesh. The settings with the hole are below, and then the last cycles without it and with it.

```
ENCUT = 450
LREAL = Auto
NBANDS = 174
ISMEAR = 0
SIGMA = 0.03
METAGGA = R2SCAN
ICORELEVEL = 2
CLNT = 2
CLN = 1
CLL = 0
CLZ = 1
NELECT = 330.0

       N       E                     dE             d eps       ncg     rms          rms(c)
DAV:   7    -0.642427664347E+03    0.20614E-03   -0.28548E-04  2730   0.126E-01    0.295E-01
DAV:   8    -0.642427638016E+03    0.26331E-04   -0.99272E-05  1752   0.570E-02
   1 F= -.64242764E+03 E0= -.64242764E+03  d E =-.392667E-17
the core state eigenenergies are
  11-  1s   -669.1346

       N       E                     dE             d eps       ncg     rms          rms(c)
DAV:  12    -0.818607873646E+03    0.78172E-04   -0.74955E-04  2832   0.135E-01    0.496E-02
DAV:  13    -0.818607920613E+03   -0.46967E-04   -0.14931E-04  2064   0.499E-02
   1 F= -.81860792E+03 E0= -.81860792E+03  d E =-.362970E-20
```

VASP's list of core levels for the supercell without the hole has it at -669.1346 eV. So the hole adds (-818.608) − (-642.428) + (-669.135) + 1.056 = -844.259 eV to the level's depth.

A hole in F4's 1s shell, on a 2×2×2 mesh. The settings with the hole are below, and then the last cycles without it and with it.

```
ENCUT = 450
LREAL = Auto
NBANDS = 174
ISMEAR = 0
SIGMA = 0.03
METAGGA = R2SCAN
ICORELEVEL = 2
CLNT = 2
CLN = 1
CLL = 0
CLZ = 1
NELECT = 330.0

       N       E                     dE             d eps       ncg     rms          rms(c)
DAV:   7    -0.642426103948E+03    0.18961E-03   -0.21763E-04  2300   0.881E-02    0.295E-01
DAV:   8    -0.642426083199E+03    0.20749E-04   -0.24080E-04  2744   0.924E-02
   1 F= -.64242608E+03 E0= -.64242608E+03  d E =-.143285E-17
the core state eigenenergies are
  11-  1s   -668.9899

       N       E                     dE             d eps       ncg     rms          rms(c)
DAV:  11    -0.818571418641E+03    0.31122E-03   -0.55540E-03  3106   0.252E-01    0.153E-01
DAV:  12    -0.818571365303E+03    0.53338E-04   -0.38248E-04  2344   0.644E-02
   1 F= -.81857137E+03 E0= -.81857137E+03  d E =-.321338E-13
```

VASP's list of core levels for the supercell without the hole has it at -668.9899 eV. So the hole adds (-818.571) − (-642.426) + (-668.990) + 1.056 = -844.079 eV to the level's depth.

A hole in Pb1's 4f shell, on a 2×2×2 mesh. The settings with the hole are below, and then the last cycles without it and with it.

```
ENCUT = 450
LREAL = Auto
NBANDS = 180
ISMEAR = 0
SIGMA = 0.03
NELECT = 342.0
METAGGA = R2SCAN
ICORELEVEL = 2
CLNT = 3
CLN = 4
CLL = 3
CLZ = 1

       N       E                     dE             d eps       ncg     rms          rms(c)
DAV:   7    -0.642003603485E+03    0.14941E-03   -0.48507E-04  3208   0.846E-02    0.195E-01
DAV:   8    -0.642003597056E+03    0.64283E-05   -0.46221E-05  1712   0.263E-02
   1 F= -.64200360E+03 E0= -.64200360E+03  d E =-.442023E-43
the core state eigenenergies are
  51-  1s -88310.0939  2s -15835.3339  2p -13590.1093  3s  -3818.2657  3p  -3172.8258
       3d  -2516.6769  4s   -872.9809  4p   -660.3827  4d   -414.1545  4f   -142.2827
       5p    -86.8735  5p    -86.8735

       N       E                     dE             d eps       ncg     rms          rms(c)
DAV:  11    -0.910685949811E+03    0.13215E-03   -0.27885E-03  3136   0.219E-01    0.856E-02
DAV:  12    -0.910685998805E+03   -0.48995E-04   -0.42984E-04  3264   0.878E-02
   1 F= -.91068600E+03 E0= -.91068600E+03  d E =-.353063E-65
```

VASP's list of core levels for the supercell without the hole has it at -142.2827 eV. So the hole adds (-910.686) − (-642.004) + (-142.283) + 1.056 = -409.909 eV to the level's depth.

| Site | Depth (eV) | Hole taken from | What it adds (eV) | Sum (eV) |
| --- | --- | --- | --- | --- |
| B1 | 179.203 | B1 | -197.651 | -18.449 |
| F1 | 666.808 | F1 | -844.259 | -177.451 |
| F2 | 666.703 | F4 | -844.079 | -177.376 |
| F3 | 666.672 | F4 | -844.079 | -177.407 |
| F4 | 666.659 | F4 | -844.079 | -177.420 |
| Pb1 | 140.231 | Pb1 | -409.909 | -269.678 |

### AgBF4, a competing phase

Within 0.02 Å its space group is Pnma, and its cell of 24 atoms has these vectors in Å, which fix x, y and z: a₁ = (0.0000, 5.1863, 0.0000); a₂ = (0.0000, 0.0000, 6.6291); a₃ = (7.9544, 0.0000, 0.0000). Each atom's number in VASP's tables for this cell (a supercell has its own), its site and its fractional coordinates are:

(This output is printed above, under “NMR shieldings of AgB3PbF12, polymorph S1”.)

(This table is printed above, under “NMR shieldings of AgB3PbF12, polymorph S1”.)

The ground state in r²SCAN, on a 5×4×3 mesh, where the highest filled level is at 1.0000 and the lowest empty one at 4.7011 eV. Its core levels, by atom, are:

```
       N       E                     dE             d eps       ncg     rms          rms(c)
DAV:   8    -0.216250195579E+03   -0.34160E-05   -0.83807E-06  3200   0.414E-02
   1 F= -.21625020E+03 E0= -.21625020E+03  d E =-.120530E-21

the core state eigenenergies are
   1-  1s   -180.4749
   2-  1s   -180.4749
   3-  1s   -180.4749
   4-  1s   -180.4749
   5-  1s   -667.9929
   6-  1s   -667.9929
   7-  1s   -667.9929
   8-  1s   -667.9929
   9-  1s   -668.0363
  10-  1s   -668.0363
  11-  1s   -668.0363
  12-  1s   -668.0363
  13-  1s   -668.2300
  14-  1s   -668.2300
  15-  1s   -668.2300
  16-  1s   -668.2300
  17-  1s   -668.2300
  18-  1s   -668.2300
  19-  1s   -668.2300
  20-  1s   -668.2300
  21-  1s -25427.2600  2s  -3760.5719  2p  -3378.2460  3s   -693.3313  3p   -566.4985
       3d   -366.4292
  22-  1s -25427.2600  2s  -3760.5719  2p  -3378.2460  3s   -693.3313  3p   -566.4985
       3d   -366.4292
  23-  1s -25427.2600  2s  -3760.5719  2p  -3378.2460  3s   -693.3313  3p   -566.4985
       3d   -366.4292
  24-  1s -25427.2600  2s  -3760.5719  2p  -3378.2460  3s   -693.3313  3p   -566.4985
       3d   -366.4292
```

The ground state in LAK, on a 5×4×3 mesh, where the highest filled level is at 1.0207 and the lowest empty one at 4.7684 eV. Its core levels, by atom, are:

```
       N       E                     dE             d eps       ncg     rms          rms(c)
DAV:   8     0.358595785146E+01   -0.42918E-05   -0.19807E-05  4176   0.427E-02
   1 F= 0.35859579E+01 E0= 0.35859579E+01  d E =-.564465E-28

the core state eigenenergies are
   1-  1s   -180.3958
   2-  1s   -180.3958
   3-  1s   -180.3958
   4-  1s   -180.3958
   5-  1s   -668.9802
   6-  1s   -668.9802
   7-  1s   -668.9802
   8-  1s   -668.9802
   9-  1s   -669.0092
  10-  1s   -669.0092
  11-  1s   -669.0092
  12-  1s   -669.0092
  13-  1s   -669.1775
  14-  1s   -669.1775
  15-  1s   -669.1775
  16-  1s   -669.1775
  17-  1s   -669.1775
  18-  1s   -669.1775
  19-  1s   -669.1775
  20-  1s   -669.1775
  21-  1s -25448.6224  2s  -3772.3186  2p  -3391.0458  3s   -698.0549  3p   -571.2361
       3d   -371.4261
  22-  1s -25448.6224  2s  -3772.3186  2p  -3391.0458  3s   -698.0549  3p   -571.2361
       3d   -371.4261
  23-  1s -25448.6224  2s  -3772.3186  2p  -3391.0458  3s   -698.0549  3p   -571.2361
       3d   -371.4261
  24-  1s -25448.6224  2s  -3772.3186  2p  -3391.0458  3s   -698.0549  3p   -571.2361
       3d   -371.4261
```

A level's depth is the highest filled level less its own energy:

| Site | Shell | Depth in r²SCAN (eV) | Depth in LAK (eV) |
| --- | --- | --- | --- |
| B1 | 1s | 181.475 | 181.417 |
| F1 | 1s | 668.993 | 670.001 |
| F2 | 1s | 669.036 | 670.030 |
| F3 | 1s | 669.230 | 670.198 |
| Ag1 | 3d | 367.429 | 372.447 |

Its holes are made in a supercell of 48 atoms, in which a hole's images lie at least 8.4 Å away. The electron leaves the cell, whose charge a uniform background cancels.

The charge's images are screened by the electrons' permittivity, which r²SCAN gives, for independent particles and at zero frequency, as:

```
  frequency dependent      REAL DIELECTRIC FUNCTION (independent particle, no local field effects) density-density
     E(ev)        X           Y           Z          XY          YZ          ZX
  --------------------------------------------------------------------------------------------------------------
    0.000000    2.271658    2.276276    2.268310    0.000000   -0.000000    0.000000
```

With it, Ewald's sum for a point charge in this supercell gives 1.115 eV, which the images have taken off the hole's energy and is added back.

A hole in B1's 1s shell, on a 3×3×2 mesh. The settings with the hole are below, and then the last cycles without it and with it.

```
ENCUT = 450
LREAL = Auto
NBANDS = 176
ISMEAR = 0
SIGMA = 0.03
METAGGA = R2SCAN
ICORELEVEL = 2
CLNT = 1
CLN = 1
CLL = 0
CLZ = 1
NELECT = 336.0

       N       E                     dE             d eps       ncg     rms          rms(c)
DAV:   5    -0.447907645320E+03   -0.50123E-03   -0.14509E-03  3520   0.155E-01    0.572E-02
DAV:   6    -0.447907606918E+03    0.38402E-04   -0.11793E-04  1960   0.528E-02
   1 F= -.44790761E+03 E0= -.44790761E+03  d E =-.866913E-17
the core state eigenenergies are
   1-  1s   -180.8446

       N       E                     dE             d eps       ncg     rms          rms(c)
DAV:  11    -0.465896928982E+03    0.56548E-04   -0.76830E-04  3696   0.129E-01    0.356E-02
DAV:  12    -0.465896950883E+03   -0.21901E-04   -0.29539E-04  2824   0.558E-02
   1 F= -.46589695E+03 E0= -.46589695E+03  d E =-.197971E-12
```

VASP's list of core levels for the supercell without the hole has it at -180.8446 eV. So the hole adds (-465.897) − (-447.908) + (-180.845) + 1.115 = -197.718 eV to the level's depth.

A hole in F1's 1s shell, on a 3×3×2 mesh. The settings with the hole are below, and then the last cycles without it and with it.

```
ENCUT = 450
LREAL = Auto
NBANDS = 176
ISMEAR = 0
SIGMA = 0.03
METAGGA = R2SCAN
ICORELEVEL = 2
CLNT = 2
CLN = 1
CLL = 0
CLZ = 1
NELECT = 336.0

       N       E                     dE             d eps       ncg     rms          rms(c)
DAV:   5    -0.447963960071E+03   -0.45849E-03   -0.15572E-03  4248   0.183E-01    0.546E-02
DAV:   6    -0.447963929795E+03    0.30276E-04   -0.10932E-04  2016   0.620E-02
   1 F= -.44796393E+03 E0= -.44796393E+03  d E =-.754229E-17
the core state eigenenergies are
   9-  1s   -668.5467

       N       E                     dE             d eps       ncg     rms          rms(c)
DAV:  11    -0.624667457774E+03    0.72991E-04   -0.31516E-04  2512   0.617E-02    0.431E-02
DAV:  12    -0.624667463284E+03   -0.55095E-05   -0.10164E-04  2224   0.457E-02
   1 F= -.62466746E+03 E0= -.62466746E+03  d E =-.338262E-18
```

VASP's list of core levels for the supercell without the hole has it at -668.5467 eV. So the hole adds (-624.667) − (-447.964) + (-668.547) + 1.115 = -844.135 eV to the level's depth.

A hole in F3's 1s shell, on a 3×3×2 mesh. The settings with the hole are below, and then the last cycles without it and with it.

```
ENCUT = 450
LREAL = Auto
NBANDS = 176
ISMEAR = 0
SIGMA = 0.03
METAGGA = R2SCAN
ICORELEVEL = 2
CLNT = 2
CLN = 1
CLL = 0
CLZ = 1
NELECT = 336.0

       N       E                     dE             d eps       ncg     rms          rms(c)
DAV:   5    -0.447956930864E+03   -0.47202E-03   -0.13872E-03  3552   0.156E-01    0.522E-02
DAV:   6    -0.447956900428E+03    0.30435E-04   -0.11112E-04  1888   0.532E-02
   1 F= -.44795690E+03 E0= -.44795690E+03  d E =-.644699E-17
the core state eigenenergies are
   9-  1s   -668.7688

       N       E                     dE             d eps       ncg     rms          rms(c)
DAV:  11    -0.624688346790E+03    0.14467E-03   -0.60711E-04  2856   0.847E-02    0.524E-02
DAV:  12    -0.624688321202E+03    0.25588E-04   -0.17695E-04  2896   0.623E-02
   1 F= -.62468832E+03 E0= -.62468832E+03  d E =-.215252E-25
```

VASP's list of core levels for the supercell without the hole has it at -668.7688 eV. So the hole adds (-624.688) − (-447.957) + (-668.769) + 1.115 = -844.385 eV to the level's depth.

A hole in Ag1's 3d shell, on a 3×3×2 mesh. The settings with the hole are below, and then the last cycles without it and with it.

```
ENCUT = 450
LREAL = Auto
NBANDS = 180
ISMEAR = 0
SIGMA = 0.03
NELECT = 344.0
METAGGA = R2SCAN
ICORELEVEL = 2
CLNT = 3
CLN = 3
CLL = 2
CLZ = 1

       N       E                     dE             d eps       ncg     rms          rms(c)
DAV:   5    -0.445867428062E+03   -0.38618E-03   -0.22084E-03  5108   0.268E-01    0.585E-02
DAV:   6    -0.445867406935E+03    0.21127E-04   -0.23290E-04  2840   0.783E-02
   1 F= -.44586741E+03 E0= -.44586741E+03  d E =-.114140E-19
the core state eigenenergies are
  41-  1s -25427.3903  2s  -3760.7330  2p  -3378.4024  3s   -693.5478  3p   -566.7149
       3d   -366.6413

       N       E                     dE             d eps       ncg     rms          rms(c)
DAV:  11    -0.872224390415E+03    0.15437E-04   -0.61842E-04  4368   0.141E-01    0.461E-02
DAV:  12    -0.872224398983E+03   -0.85682E-05   -0.83905E-05  2240   0.438E-02
   1 F= -.87222440E+03 E0= -.87222440E+03  d E =-.622094E-19
```

VASP's list of core levels for the supercell without the hole has it at -366.6413 eV. So the hole adds (-872.224) − (-445.867) + (-366.641) + 1.115 = -791.883 eV to the level's depth.

| Site | Depth (eV) | Hole taken from | What it adds (eV) | Sum (eV) |
| --- | --- | --- | --- | --- |
| B1 | 181.475 | B1 | -197.718 | -16.244 |
| F1 | 668.993 | F1 | -844.135 | -175.142 |
| F2 | 669.036 | F3 | -844.385 | -175.348 |
| F3 | 669.230 | F3 | -844.385 | -175.155 |
| Ag1 | 367.429 | Ag1 | -791.883 | -424.454 |

### Shifts

The mean of B's sums in B2PbF8, weighted by atoms, is -18.449 eV. So B1's line lies at -16.423 − (-18.449) = +2.03 eV from it. The column without the hole is the same difference of the depths alone, and the error bar is how much that changes in LAK.

| Element | Reference | Mean of its sums (eV) |
| --- | --- | --- |
| B | B2PbF8 | -18.449 |
| F | B2PbF8 | -177.414 |
| Ag | AgBF4 | -424.454 |
| Pb | B2PbF8 | -269.678 |

| Line | Phase | Site | Atoms | Reference | Shift (eV) | That shell's level, without the hole (eV) | Own hole |
| --- | --- | --- | --- | --- | --- | --- | --- |
| B 1s | S1 | B1 | 2 | B2PbF8 | +2.03 ± <0.01 | +1.99 | no |
| B 1s | S1 | B2 | 2 | B2PbF8 | +2.08 ± <0.01 | +2.04 | yes |
| B 1s | S1 | B3 | 2 | B2PbF8 | +2.08 ± 0.01 | +2.04 | no |
| B 1s | AgBF4 | B1 | 4 | B2PbF8 | +2.21 ± 0.01 | +2.27 | yes |
| F 1s | S1 | F1 | 2 | B2PbF8 | +2.05 ± 0.02 | +2.21 | no |
| F 1s | S1 | F2 | 2 | B2PbF8 | +2.05 ± 0.02 | +2.21 | yes |
| F 1s | S1 | F3 | 2 | B2PbF8 | +2.05 ± 0.02 | +2.21 | no |
| F 1s | S1 | F4 | 2 | B2PbF8 | +2.09 ± 0.01 | +2.03 | yes |
| F 1s | S1 | F5 | 2 | B2PbF8 | +2.08 ± 0.01 | +2.01 | no |
| F 1s | S1 | F6 | 2 | B2PbF8 | +2.07 ± 0.01 | +2.00 | no |
| F 1s | S1 | F7 | 2 | B2PbF8 | +2.14 ± <0.01 | +2.08 | no |
| F 1s | S1 | F8 | 2 | B2PbF8 | +2.10 ± 0.01 | +2.04 | no |
| F 1s | S1 | F9 | 2 | B2PbF8 | +2.07 ± 0.01 | +1.95 | no |
| F 1s | S1 | F10 | 2 | B2PbF8 | +2.05 ± 0.01 | +1.99 | no |
| F 1s | S1 | F11 | 2 | B2PbF8 | +2.09 ± 0.01 | +2.02 | no |
| F 1s | S1 | F12 | 2 | B2PbF8 | +2.00 ± 0.01 | +1.88 | yes |
| F 1s | B2PbF8 | F1 | 2 | B2PbF8 | -0.04 ± 0.01 | +0.10 | yes |
| F 1s | B2PbF8 | F2 | 2 | B2PbF8 | +0.04 ± <0.01 | -0.01 | no |
| F 1s | B2PbF8 | F3 | 2 | B2PbF8 | +0.01 ± <0.01 | -0.04 | no |
| F 1s | B2PbF8 | F4 | 2 | B2PbF8 | -0.01 ± <0.01 | -0.05 | yes |
| F 1s | AgBF4 | F1 | 4 | B2PbF8 | +2.27 ± 0.02 | +2.28 | yes |
| F 1s | AgBF4 | F2 | 4 | B2PbF8 | +2.07 ± <0.01 | +2.33 | no |
| F 1s | AgBF4 | F3 | 8 | B2PbF8 | +2.26 ± 0.02 | +2.52 | yes |
| Ag 3d | S1 | Ag1 | 2 | AgBF4 | -0.01 ± 0.01 | +0.06 | yes |
| Pb 4f | S1 | Pb1 | 2 | B2PbF8 | +1.63 ± <0.01 | +1.58 | yes |

The spacing of two elements' lines needs no valence top, and no correction for images while both holes stay compact, so its change from a competing phase is the surer mark. Its error bar is how much the same change, taken from the depths alone, differs in LAK.

| Lines | Phase | Competing phase | Difference of the mean sums (eV) | The same in the competing phase (eV) | Change (eV) |
| --- | --- | --- | --- | --- | --- |
| F 1s − B 1s | S1 | B2PbF8 | -158.955 | -158.965 | +0.01 ± 0.01 |
| F 1s − B 1s | S1 | AgBF4 | -158.955 | -158.956 | +0.00 ± 0.01 |
| Ag 3d − B 1s | S1 | AgBF4 | -408.075 | -408.210 | +0.13 ± 0.01 |
| Pb 4f − B 1s | S1 | B2PbF8 | -251.659 | -251.229 | -0.43 ± 0.01 |
| Ag 3d − F 1s | S1 | AgBF4 | -249.120 | -249.254 | +0.13 ± 0.02 |
| Pb 4f − F 1s | S1 | B2PbF8 | -92.704 | -92.265 | -0.44 ± <0.01 |

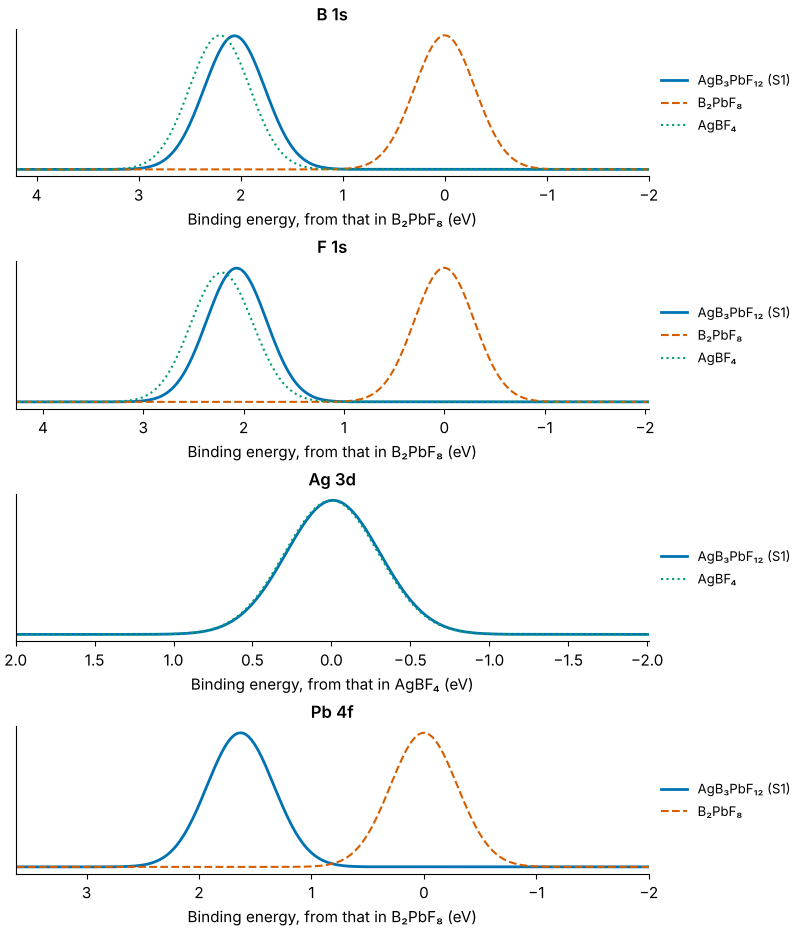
The core-level photoemission lines of AgB3PbF12 (S1) and of its competing phases, with a core hole, in r²SCAN. Each crystal's energies are counted from its own valence top, or Fermi level if it has no gap, so unless both are metals, an offset between two crystals' lines includes the difference between those zeros. Each panel's zero is the mean line of the phase that its axis names. Lines are drawn 0.7 eV wide, without spin–orbit partners or satellites.


Each is the whole time from the start to the converged result. Like runs can differ several times over from one machine to another.

```
```

Further known sources of error: a numerical error that none of the above covers.

## Valence photoemission of AgB3PbF12, polymorph S1

An X-ray ejects a valence electron from close to a nucleus, where its orbital is much as in the free atom. So the spectrum is the density of filled states, with each element's s, p, d and f parts weighted by that atomic shell's cross-section: I(E) = Σ (σ/s) × D(E), with s the share that is explained below. The weights fall at different rates as the photons harden, so two photon energies tell the orbitals apart.

The states are from r²SCAN, at a cutoff of 500 eV, on the structure that r²SCAN+rVV10 relaxed, and are repeated in LAK, a meta-GGA of another design, for an error bar. Their energies are Kohn–Sham levels, which put localised bands at too small a binding energy. Spin–orbit splitting, satellites, lifetimes and the angle of emission are left out. Spectra are broadened to 0.6 eV at half height.

A cross-section is for a whole electron, while D(E) counts only the part of each state that lies inside the atoms' spheres. So each cross-section is divided by the share of the free atom's orbital that lies inside the same sphere. That is rough where the share is small, as for a cation's empty outer shells.

Nothing bound by more than 34 eV is shown.

Polymorph S1 has the space group P21 and 34 atoms in its cell.

For reference, B2PbF8 and AgBF4 are relaxed in the same way and put through the same calculation. They made up the lowest mixture of competing phases at 0 K in the learned potential of the structure search. DFT may favour another mixture, so a sample that split could hold other phases, with other spectra.

The cross-sections are calculated for free atoms in their ground configurations, in the Hartree–Fock–Slater model, without relativity. For each electron of a shell l they are σ = (4π²αω/3)[l R(l − 1)² + (l + 1) R(l + 1)²]/(2l + 1), with R the radial dipole integral to the continuum. Each orbital is given the cross-section of the element's outermost shell of that kind. Where the filled s or p shell beneath is in the valence too, states within 6 eV of that deep band's peak are given the deep shell's cross-section instead. A d or f part with no such shell in the valence is mostly the neighbours' tails, and gets no weight.

| Shell | Level in the free atom (eV) | Barns per electron at 1.5 keV | Barns per electron at 6 keV | Radius set for the sphere (Å) | Share inside it |
| --- | --- | --- | --- | --- | --- |
| B 2s | -12.6 | 146 | 2.13 | 0.85 | 0.422 |
| B 2p | -6.7 | 2.68 | 0.00998 | 0.85 | 0.358 |
| F 2s | -35.9 | 1400 | 29.8 | 0.85 | 0.908 |
| F 2p | -17.0 | 126 | 0.679 | 0.85 | 0.846 |
| Ag 5s | -6.4 | 271 | 18.3 | 1.45 | 0.375 |
| Ag 4d | -12.7 | 2100 | 24.3 | 1.45 | 0.969 |
| Pb 6s | -12.1 | 567 | 44.1 | 1.45 | 0.658 |
| Pb 6p | -5.8 | 339 | 24.6 | 1.45 | 0.385 |
| Pb 5d | -30.8 | 3830 | 153 | 1.45 | 0.992 |
| Ag 5p | -3.3 | 85 | 3.48 | 1.45 | 0.101 |

### AgB3PbF12, polymorph S1

In r²SCAN, on a 5×4×4 mesh, the highest filled level is at -0.3138 eV. The settings and the last cycles are below, and then, as a sample of VASP's projections, those of the highest filled band at the first k-point. The atoms are 6 B, 24 F, 2 Ag, 2 Pb, in that order.

```
ENCUT = 500
ISMEAR = 0
SIGMA = 0.03
METAGGA = R2SCAN
LORBIT = 1
RWIGS = 0.85 0.85 1.45 1.45

       N       E                     dE             d eps       ncg     rms          rms(c)
DAV:   7    -0.364622733229E+03    0.11178E-03   -0.39306E-04 14536   0.149E-01    0.157E-02
DAV:   8    -0.364622751201E+03   -0.17972E-04   -0.63976E-05  6976   0.709E-02
   1 F= -.36462275E+03 E0= -.36462275E+03  d E =-.162910E-54

band   128 # energy   -0.31484189 # occ.  2.00000000
ion      s     py     pz     px    dxy    dyz    dz2    dxz  x2-y2  fy3x2   fxyz   fyz2    fz3   fxz2   fzx2    fx3    tot
    1  0.000  0.000  0.000  0.000  0.000  0.000  0.000  0.000  0.000  0.000  0.000  0.000  0.000  0.000  0.000  0.000  0.000
    2  0.000  0.000  0.000  0.000  0.000  0.000  0.000  0.000  0.000  0.000  0.000  0.000  0.000  0.000  0.000  0.000  0.000
    3  0.000  0.000  0.000  0.000  0.000  0.000  0.000  0.000  0.000  0.000  0.000  0.000  0.000  0.000  0.000  0.000  0.000
    4  0.000  0.000  0.000  0.000  0.000  0.000  0.000  0.000  0.000  0.000  0.000  0.000  0.000  0.000  0.000  0.000  0.000
    5  0.000  0.000  0.000  0.000  0.000  0.000  0.000  0.000  0.000  0.000  0.000  0.000  0.000  0.000  0.000  0.000  0.000
    6  0.000  0.000  0.000  0.000  0.000  0.000  0.000  0.000  0.000  0.000  0.000  0.000  0.000  0.000  0.000  0.000  0.000
    7  0.000  0.000  0.000  0.000  0.000  0.000  0.000  0.000  0.000  0.000  0.000  0.000  0.000  0.000  0.000  0.000  0.001
    8  0.000  0.017  0.001  0.000  0.000  0.000  0.000  0.000  0.000  0.000  0.000  0.000  0.000  0.000  0.000  0.000  0.019
    9  0.000  0.027  0.000  0.003  0.000  0.000  0.000  0.000  0.000  0.000  0.000  0.000  0.000  0.000  0.000  0.000  0.031
   10  0.000  0.000  0.000  0.000  0.000  0.000  0.000  0.000  0.000  0.000  0.000  0.000  0.000  0.000  0.000  0.000  0.000
   11  0.000  0.000  0.000  0.000  0.000  0.000  0.000  0.000  0.000  0.000  0.000  0.000  0.000  0.000  0.000  0.000  0.000
   12  0.000  0.000  0.000  0.000  0.000  0.000  0.000  0.000  0.000  0.000  0.000  0.000  0.000  0.000  0.000  0.000  0.000
   13  0.000  0.000  0.000  0.000  0.000  0.000  0.000  0.000  0.000  0.000  0.000  0.000  0.000  0.000  0.000  0.000  0.001
   14  0.000  0.000  0.000  0.000  0.000  0.000  0.000  0.000  0.000  0.000  0.000  0.000  0.000  0.000  0.000  0.000  0.001
   15  0.000  0.027  0.000  0.003  0.000  0.000  0.000  0.000  0.000  0.000  0.000  0.000  0.000  0.000  0.000  0.000  0.031
   16  0.000  0.017  0.001  0.000  0.000  0.000  0.000  0.000  0.000  0.000  0.000  0.000  0.000  0.000  0.000  0.000  0.019
   17  0.000  0.000  0.000  0.000  0.000  0.000  0.000  0.000  0.000  0.000  0.000  0.000  0.000  0.000  0.000  0.000  0.000
   18  0.000  0.000  0.000  0.000  0.000  0.000  0.000  0.000  0.000  0.000  0.000  0.000  0.000  0.000  0.000  0.000  0.000
   19  0.000  0.000  0.000  0.000  0.000  0.000  0.000  0.000  0.000  0.000  0.000  0.000  0.000  0.000  0.000  0.000  0.000
   20  0.000  0.000  0.000  0.000  0.000  0.000  0.000  0.000  0.000  0.000  0.000  0.000  0.000  0.000  0.000  0.000  0.000
   21  0.000  0.000  0.001  0.000  0.000  0.000  0.000  0.000  0.000  0.000  0.000  0.000  0.000  0.000  0.000  0.000  0.001
   22  0.000  0.000  0.000  0.000  0.000  0.000  0.000  0.000  0.000  0.000  0.000  0.000  0.000  0.000  0.000  0.000  0.000
   23  0.000  0.000  0.000  0.000  0.000  0.000  0.000  0.000  0.000  0.000  0.000  0.000  0.000  0.000  0.000  0.000  0.000
   24  0.000  0.000  0.000  0.000  0.000  0.000  0.000  0.000  0.000  0.000  0.000  0.000  0.000  0.000  0.000  0.000  0.001
   25  0.000  0.000  0.000  0.000  0.000  0.000  0.000  0.000  0.000  0.000  0.000  0.000  0.000  0.000  0.000  0.000  0.000
   26  0.000  0.000  0.000  0.000  0.000  0.000  0.000  0.000  0.000  0.000  0.000  0.000  0.000  0.000  0.000  0.000  0.001
   27  0.000  0.000  0.000  0.000  0.000  0.000  0.000  0.000  0.000  0.000  0.000  0.000  0.000  0.000  0.000  0.000  0.001
   28  0.000  0.000  0.000  0.000  0.000  0.000  0.000  0.000  0.000  0.000  0.000  0.000  0.000  0.000  0.000  0.000  0.000
   29  0.000  0.000  0.000  0.000  0.000  0.000  0.000  0.000  0.000  0.000  0.000  0.000  0.000  0.000  0.000  0.000  0.000
   30  0.000  0.000  0.001  0.000  0.000  0.000  0.000  0.000  0.000  0.000  0.000  0.000  0.000  0.000  0.000  0.000  0.001
   31  0.000  0.000  0.000  0.000  0.003  0.299  0.006  0.111  0.002  0.000  0.000  0.000  0.000  0.000  0.000  0.000  0.421
   32  0.000  0.000  0.000  0.000  0.003  0.299  0.006  0.111  0.002  0.000  0.000  0.000  0.000  0.000  0.000  0.000  0.421
   33  0.000  0.000  0.000  0.000  0.000  0.000  0.000  0.000  0.000  0.000  0.000  0.000  0.000  0.000  0.000  0.000  0.000
   34  0.000  0.000  0.000  0.000  0.000  0.000  0.000  0.000  0.000  0.000  0.000  0.000  0.000  0.000  0.000  0.000  0.000
tot    0.000  0.091  0.007  0.010  0.007  0.598  0.013  0.221  0.005  0.000  0.000  0.000  0.000  0.000  0.000  0.000  0.954
```

In LAK, on a 5×4×4 mesh, the highest filled level is at -0.3071 eV. The settings and the last cycles are below, and then, as a sample of VASP's projections, those of the highest filled band at the first k-point. The atoms are 6 B, 24 F, 2 Ag, 2 Pb, in that order.

```
ENCUT = 500
ISMEAR = 0
SIGMA = 0.03
METAGGA = LAK
LORBIT = 1
RWIGS = 0.85 0.85 1.45 1.45

       N       E                     dE             d eps       ncg     rms          rms(c)
DAV:   9    -0.642095938856E+01   -0.56413E-04   -0.16932E-05  6728   0.372E-02    0.519E-03
DAV:  10    -0.642096019637E+01   -0.80781E-06   -0.12864E-05  6528   0.312E-02
   1 F= -.64209602E+01 E0= -.64209602E+01  d E =-.569840E-38

band   128 # energy   -0.30811169 # occ.  2.00000000
ion      s     py     pz     px    dxy    dyz    dz2    dxz  x2-y2  fy3x2   fxyz   fyz2    fz3   fxz2   fzx2    fx3    tot
    1  0.000  0.000  0.000  0.000  0.000  0.000  0.000  0.000  0.000  0.000  0.000  0.000  0.000  0.000  0.000  0.000  0.000
    2  0.000  0.000  0.000  0.000  0.000  0.000  0.000  0.000  0.000  0.000  0.000  0.000  0.000  0.000  0.000  0.000  0.000
    3  0.000  0.000  0.000  0.000  0.000  0.000  0.000  0.000  0.000  0.000  0.000  0.000  0.000  0.000  0.000  0.000  0.000
    4  0.000  0.000  0.000  0.000  0.000  0.000  0.000  0.000  0.000  0.000  0.000  0.000  0.000  0.000  0.000  0.000  0.000
    5  0.000  0.000  0.000  0.000  0.000  0.000  0.000  0.000  0.000  0.000  0.000  0.000  0.000  0.000  0.000  0.000  0.000
    6  0.000  0.000  0.000  0.000  0.000  0.000  0.000  0.000  0.000  0.000  0.000  0.000  0.000  0.000  0.000  0.000  0.000
    7  0.000  0.000  0.000  0.000  0.000  0.000  0.000  0.000  0.000  0.000  0.000  0.000  0.000  0.000  0.000  0.000  0.001
    8  0.000  0.017  0.001  0.000  0.000  0.000  0.000  0.000  0.000  0.000  0.000  0.000  0.000  0.000  0.000  0.000  0.018
    9  0.000  0.027  0.000  0.003  0.000  0.000  0.000  0.000  0.000  0.000  0.000  0.000  0.000  0.000  0.000  0.000  0.031
   10  0.000  0.000  0.000  0.000  0.000  0.000  0.000  0.000  0.000  0.000  0.000  0.000  0.000  0.000  0.000  0.000  0.000
   11  0.000  0.000  0.000  0.000  0.000  0.000  0.000  0.000  0.000  0.000  0.000  0.000  0.000  0.000  0.000  0.000  0.000
   12  0.000  0.000  0.000  0.000  0.000  0.000  0.000  0.000  0.000  0.000  0.000  0.000  0.000  0.000  0.000  0.000  0.000
   13  0.000  0.000  0.000  0.000  0.000  0.000  0.000  0.000  0.000  0.000  0.000  0.000  0.000  0.000  0.000  0.000  0.001
   14  0.000  0.000  0.000  0.000  0.000  0.000  0.000  0.000  0.000  0.000  0.000  0.000  0.000  0.000  0.000  0.000  0.001
   15  0.000  0.027  0.000  0.003  0.000  0.000  0.000  0.000  0.000  0.000  0.000  0.000  0.000  0.000  0.000  0.000  0.031
   16  0.000  0.017  0.001  0.000  0.000  0.000  0.000  0.000  0.000  0.000  0.000  0.000  0.000  0.000  0.000  0.000  0.018
   17  0.000  0.000  0.000  0.000  0.000  0.000  0.000  0.000  0.000  0.000  0.000  0.000  0.000  0.000  0.000  0.000  0.000
   18  0.000  0.000  0.000  0.000  0.000  0.000  0.000  0.000  0.000  0.000  0.000  0.000  0.000  0.000  0.000  0.000  0.000
   19  0.000  0.000  0.000  0.000  0.000  0.000  0.000  0.000  0.000  0.000  0.000  0.000  0.000  0.000  0.000  0.000  0.000
   20  0.000  0.000  0.000  0.000  0.000  0.000  0.000  0.000  0.000  0.000  0.000  0.000  0.000  0.000  0.000  0.000  0.000
   21  0.000  0.000  0.001  0.000  0.000  0.000  0.000  0.000  0.000  0.000  0.000  0.000  0.000  0.000  0.000  0.000  0.001
   22  0.000  0.000  0.000  0.000  0.000  0.000  0.000  0.000  0.000  0.000  0.000  0.000  0.000  0.000  0.000  0.000  0.000
   23  0.000  0.000  0.000  0.000  0.000  0.000  0.000  0.000  0.000  0.000  0.000  0.000  0.000  0.000  0.000  0.000  0.000
   24  0.000  0.000  0.000  0.000  0.000  0.000  0.000  0.000  0.000  0.000  0.000  0.000  0.000  0.000  0.000  0.000  0.001
   25  0.000  0.000  0.000  0.000  0.000  0.000  0.000  0.000  0.000  0.000  0.000  0.000  0.000  0.000  0.000  0.000  0.000
   26  0.000  0.000  0.000  0.000  0.000  0.000  0.000  0.000  0.000  0.000  0.000  0.000  0.000  0.000  0.000  0.000  0.001
   27  0.000  0.000  0.000  0.000  0.000  0.000  0.000  0.000  0.000  0.000  0.000  0.000  0.000  0.000  0.000  0.000  0.001
   28  0.000  0.000  0.000  0.000  0.000  0.000  0.000  0.000  0.000  0.000  0.000  0.000  0.000  0.000  0.000  0.000  0.000
   29  0.000  0.000  0.000  0.000  0.000  0.000  0.000  0.000  0.000  0.000  0.000  0.000  0.000  0.000  0.000  0.000  0.000
   30  0.000  0.000  0.001  0.000  0.000  0.000  0.000  0.000  0.000  0.000  0.000  0.000  0.000  0.000  0.000  0.000  0.001
   31  0.000  0.000  0.000  0.000  0.004  0.298  0.007  0.112  0.002  0.000  0.000  0.000  0.000  0.000  0.000  0.000  0.423
   32  0.000  0.000  0.000  0.000  0.004  0.298  0.007  0.112  0.002  0.000  0.000  0.000  0.000  0.000  0.000  0.000  0.423
   33  0.000  0.000  0.000  0.000  0.000  0.000  0.000  0.000  0.000  0.000  0.000  0.000  0.000  0.000  0.000  0.000  0.000
   34  0.000  0.000  0.000  0.000  0.000  0.000  0.000  0.000  0.000  0.000  0.000  0.000  0.000  0.000  0.000  0.000  0.000
tot    0.000  0.089  0.007  0.010  0.008  0.597  0.014  0.224  0.004  0.000  0.000  0.000  0.000  0.000  0.000  0.000  0.954
```

The filled states of r²SCAN, per eV and atom, summed from VASP's projections with a Gaussian of standard deviation 0.15 eV, and the two spectra in barns per eV and atom, are below. Rows with next to no filled states are left out.

| Binding energy (eV) | B s | B p | B d | B f | F s | F p | F d | Ag s | Ag d | Pb s | Pb p | Pb d | At 1.5 keV | At 6 keV |
| --- | --- | --- | --- | --- | --- | --- | --- | --- | --- | --- | --- | --- | --- | --- |
| -0.4 | 0.000 | 0.000 | 0.000 | 0.000 | 0.000 | 0.001 | 0.000 | 0.000 | 0.005 | 0.000 | 0.000 | 0.000 | 132 | 1.52 |
| -0.2 | 0.000 | 0.000 | 0.000 | 0.000 | 0.000 | 0.013 | 0.000 | 0.000 | 0.113 | 0.000 | 0.000 | 0.000 | 420 | 4.86 |
| 0.0 | 0.000 | 0.001 | 0.000 | 0.000 | 0.002 | 0.054 | 0.000 | 0.000 | 0.480 | 0.000 | 0.000 | 0.000 | 792 | 9.16 |
| 0.2 | 0.000 | 0.001 | 0.000 | 0.000 | 0.002 | 0.047 | 0.000 | 0.000 | 0.478 | 0.000 | 0.000 | 0.000 | 1010 | 11.7 |
| 0.4 | 0.000 | 0.001 | 0.000 | 0.000 | 0.001 | 0.028 | 0.000 | 0.000 | 0.499 | 0.000 | 0.000 | 0.000 | 1080 | 12.5 |
| 0.6 | 0.000 | 0.001 | 0.000 | 0.000 | 0.001 | 0.030 | 0.000 | 0.000 | 0.577 | 0.000 | 0.000 | 0.000 | 971 | 11.2 |
| 0.8 | 0.000 | 0.000 | 0.000 | 0.000 | 0.000 | 0.018 | 0.000 | 0.000 | 0.265 | 0.000 | 0.000 | 0.000 | 660 | 7.64 |
| 1.0 | 0.000 | 0.000 | 0.000 | 0.000 | 0.000 | 0.010 | 0.000 | 0.000 | 0.112 | 0.000 | 0.000 | 0.000 | 328 | 3.83 |
| 1.2 | 0.000 | 0.000 | 0.000 | 0.000 | 0.000 | 0.003 | 0.000 | 0.000 | 0.023 | 0.000 | 0.000 | 0.000 | 126 | 1.7 |
| 1.4 | 0.000 | 0.000 | 0.000 | 0.000 | 0.000 | 0.013 | 0.000 | 0.000 | 0.001 | 0.006 | 0.000 | 0.000 | 53.3 | 1.54 |
| 1.6 | 0.000 | 0.001 | 0.001 | 0.000 | 0.001 | 0.096 | 0.000 | 0.000 | 0.002 | 0.042 | 0.000 | 0.000 | 53.6 | 2.63 |
| 1.8 | 0.000 | 0.002 | 0.001 | 0.000 | 0.002 | 0.157 | 0.000 | 0.000 | 0.003 | 0.069 | 0.000 | 0.000 | 63.1 | 3.19 |
| 2.0 | 0.000 | 0.001 | 0.000 | 0.000 | 0.001 | 0.077 | 0.000 | 0.000 | 0.001 | 0.029 | 0.000 | 0.000 | 60.5 | 2.36 |
| 2.2 | 0.000 | 0.000 | 0.000 | 0.001 | 0.000 | 0.203 | 0.000 | 0.000 | 0.001 | 0.004 | 0.000 | 0.000 | 82.3 | 1.42 |
| 2.4 | 0.000 | 0.000 | 0.001 | 0.003 | 0.000 | 0.874 | 0.000 | 0.000 | 0.007 | 0.002 | 0.001 | 0.001 | 146 | 1.41 |
| 2.6 | 0.000 | 0.001 | 0.001 | 0.004 | 0.001 | 1.401 | 0.000 | 0.001 | 0.017 | 0.005 | 0.002 | 0.001 | 200 | 1.88 |
| 2.8 | 0.000 | 0.001 | 0.003 | 0.003 | 0.001 | 1.057 | 0.000 | 0.001 | 0.020 | 0.008 | 0.002 | 0.001 | 202 | 2.06 |
| 3.0 | 0.000 | 0.002 | 0.006 | 0.002 | 0.001 | 0.696 | 0.000 | 0.000 | 0.014 | 0.010 | 0.002 | 0.001 | 179 | 1.95 |
| 3.2 | 0.000 | 0.004 | 0.012 | 0.001 | 0.001 | 0.864 | 0.000 | 0.000 | 0.014 | 0.006 | 0.002 | 0.001 | 170 | 1.84 |
| 3.4 | 0.000 | 0.005 | 0.014 | 0.001 | 0.001 | 0.888 | 0.000 | 0.000 | 0.017 | 0.004 | 0.002 | 0.001 | 166 | 1.77 |
| 3.6 | 0.000 | 0.005 | 0.011 | 0.001 | 0.001 | 0.680 | 0.000 | 0.001 | 0.015 | 0.004 | 0.002 | 0.001 | 156 | 1.7 |
| 3.8 | 0.001 | 0.004 | 0.011 | 0.001 | 0.002 | 0.667 | 0.000 | 0.002 | 0.012 | 0.004 | 0.002 | 0.001 | 152 | 1.72 |
| 4.0 | 0.001 | 0.005 | 0.012 | 0.001 | 0.002 | 0.795 | 0.000 | 0.002 | 0.012 | 0.004 | 0.003 | 0.001 | 162 | 1.87 |
| 4.2 | 0.000 | 0.004 | 0.013 | 0.000 | 0.002 | 0.913 | 0.000 | 0.002 | 0.015 | 0.004 | 0.004 | 0.002 | 167 | 1.97 |
| 4.4 | 0.000 | 0.004 | 0.011 | 0.000 | 0.002 | 0.770 | 0.000 | 0.004 | 0.015 | 0.003 | 0.004 | 0.001 | 142 | 1.84 |
| 4.6 | 0.000 | 0.002 | 0.004 | 0.000 | 0.001 | 0.334 | 0.000 | 0.003 | 0.006 | 0.004 | 0.002 | 0.000 | 98.6 | 1.77 |
| 4.8 | 0.001 | 0.004 | 0.001 | 0.000 | 0.004 | 0.120 | 0.000 | 0.001 | 0.001 | 0.025 | 0.000 | 0.000 | 69.2 | 2.13 |
| 5.0 | 0.002 | 0.008 | 0.001 | 0.000 | 0.007 | 0.150 | 0.000 | 0.000 | 0.001 | 0.046 | 0.000 | 0.000 | 55.7 | 2.31 |
| 5.2 | 0.001 | 0.004 | 0.000 | 0.000 | 0.003 | 0.066 | 0.000 | 0.000 | 0.001 | 0.020 | 0.000 | 0.000 | 35.9 | 1.6 |
| 5.4 | 0.000 | 0.000 | 0.000 | 0.000 | 0.000 | 0.006 | 0.000 | 0.000 | 0.000 | 0.002 | 0.000 | 0.000 | 14.3 | 0.641 |
| 5.8 | 0.000 | 0.000 | 0.000 | 0.000 | 0.000 | 0.001 | 0.000 | 0.000 | 0.000 | 0.000 | 0.000 | 0.000 | 9.41 | 0.131 |
| 6.0 | 0.000 | 0.008 | 0.000 | 0.000 | 0.001 | 0.045 | 0.000 | 0.000 | 0.000 | 0.000 | 0.000 | 0.000 | 38.9 | 0.49 |
| 6.2 | 0.000 | 0.065 | 0.001 | 0.000 | 0.012 | 0.387 | 0.002 | 0.000 | 0.002 | 0.000 | 0.001 | 0.002 | 100 | 1.27 |
| 6.4 | 0.001 | 0.149 | 0.003 | 0.000 | 0.026 | 0.887 | 0.004 | 0.001 | 0.006 | 0.001 | 0.002 | 0.004 | 163 | 2.08 |
| 6.6 | 0.001 | 0.155 | 0.003 | 0.000 | 0.026 | 0.932 | 0.004 | 0.001 | 0.008 | 0.001 | 0.005 | 0.003 | 175 | 2.29 |
| 6.8 | 0.001 | 0.099 | 0.002 | 0.000 | 0.016 | 0.600 | 0.003 | 0.002 | 0.005 | 0.001 | 0.006 | 0.001 | 130 | 1.8 |
| 7.0 | 0.001 | 0.027 | 0.001 | 0.000 | 0.004 | 0.168 | 0.001 | 0.001 | 0.001 | 0.002 | 0.002 | 0.000 | 71.2 | 1.2 |
| 7.2 | 0.003 | 0.009 | 0.000 | 0.000 | 0.002 | 0.065 | 0.000 | 0.001 | 0.000 | 0.008 | 0.001 | 0.000 | 40.8 | 1.08 |
| 7.4 | 0.006 | 0.010 | 0.000 | 0.000 | 0.004 | 0.088 | 0.000 | 0.000 | 0.001 | 0.018 | 0.001 | 0.000 | 38.4 | 1.38 |
| 7.6 | 0.008 | 0.010 | 0.000 | 0.000 | 0.005 | 0.097 | 0.000 | 0.000 | 0.001 | 0.023 | 0.000 | 0.000 | 45.8 | 1.58 |
| 7.8 | 0.012 | 0.005 | 0.000 | 0.000 | 0.006 | 0.078 | 0.000 | 0.000 | 0.000 | 0.012 | 0.000 | 0.000 | 63.5 | 1.66 |
| 8.0 | 0.057 | 0.001 | 0.000 | 0.001 | 0.024 | 0.240 | 0.001 | 0.001 | 0.001 | 0.004 | 0.001 | 0.001 | 94.6 | 1.95 |
| 8.2 | 0.081 | 0.002 | 0.000 | 0.001 | 0.034 | 0.339 | 0.002 | 0.001 | 0.002 | 0.007 | 0.002 | 0.002 | 109 | 2.23 |
| 8.4 | 0.038 | 0.002 | 0.000 | 0.000 | 0.015 | 0.166 | 0.001 | 0.000 | 0.001 | 0.016 | 0.001 | 0.001 | 88 | 2.13 |
| 8.6 | 0.020 | 0.002 | 0.000 | 0.000 | 0.007 | 0.094 | 0.000 | 0.000 | 0.000 | 0.021 | 0.000 | 0.000 | 58.4 | 1.8 |
| 8.8 | 0.014 | 0.001 | 0.000 | 0.000 | 0.004 | 0.065 | 0.000 | 0.000 | 0.000 | 0.017 | 0.000 | 0.000 | 36.7 | 1.34 |
| 9.0 | 0.007 | 0.000 | 0.000 | 0.000 | 0.002 | 0.032 | 0.000 | 0.000 | 0.000 | 0.009 | 0.000 | 0.000 | 20.2 | 0.793 |
| 9.2 | 0.001 | 0.000 | 0.000 | 0.000 | 0.000 | 0.006 | 0.000 | 0.000 | 0.000 | 0.002 | 0.000 | 0.000 | 8.17 | 0.329 |
| 15.0 | 0.000 | 0.000 | 0.000 | 0.000 | 0.000 | 0.000 | 0.000 | 0.000 | 0.000 | 0.000 | 0.000 | 0.001 | 239 | 9.51 |
| 15.2 | 0.000 | 0.000 | 0.000 | 0.000 | 0.000 | 0.000 | 0.000 | 0.000 | 0.000 | 0.000 | 0.000 | 0.053 | 1080 | 42.8 |
| 15.4 | 0.000 | 0.000 | 0.000 | 0.000 | 0.001 | 0.002 | 0.000 | 0.000 | 0.000 | 0.000 | 0.000 | 0.686 | 2620 | 104 |
| 15.6 | 0.000 | 0.000 | 0.000 | 0.000 | 0.001 | 0.004 | 0.000 | 0.000 | 0.000 | 0.000 | 0.000 | 1.504 | 3440 | 137 |
| 15.8 | 0.000 | 0.000 | 0.000 | 0.000 | 0.000 | 0.001 | 0.000 | 0.000 | 0.000 | 0.000 | 0.000 | 0.562 | 2440 | 97 |
| 16.0 | 0.000 | 0.000 | 0.000 | 0.000 | 0.000 | 0.000 | 0.000 | 0.000 | 0.000 | 0.000 | 0.000 | 0.036 | 937 | 37.2 |
| 23.6 | 0.000 | 0.001 | 0.000 | 0.000 | 0.018 | 0.000 | 0.000 | 0.000 | 0.000 | 0.000 | 0.000 | 0.000 | 319 | 6.77 |
| 23.8 | 0.000 | 0.015 | 0.003 | 0.000 | 0.367 | 0.004 | 0.000 | 0.000 | 0.000 | 0.000 | 0.000 | 0.000 | 1030 | 21.9 |
| 24.0 | 0.000 | 0.067 | 0.015 | 0.001 | 1.697 | 0.019 | 0.000 | 0.000 | 0.000 | 0.000 | 0.000 | 0.001 | 1870 | 39.7 |
| 24.2 | 0.000 | 0.070 | 0.015 | 0.001 | 1.795 | 0.020 | 0.000 | 0.000 | 0.000 | 0.000 | 0.000 | 0.001 | 1910 | 40.5 |
| 24.4 | 0.000 | 0.016 | 0.004 | 0.000 | 0.421 | 0.005 | 0.000 | 0.000 | 0.000 | 0.000 | 0.000 | 0.000 | 1090 | 23.2 |
| 24.6 | 0.000 | 0.001 | 0.000 | 0.000 | 0.020 | 0.000 | 0.000 | 0.000 | 0.000 | 0.000 | 0.000 | 0.000 | 349 | 7.43 |
| 25.0 | 0.000 | 0.000 | 0.000 | 0.000 | 0.002 | 0.000 | 0.000 | 0.000 | 0.000 | 0.000 | 0.000 | 0.000 | 84.2 | 1.78 |
| 25.2 | 0.006 | 0.000 | 0.000 | 0.000 | 0.073 | 0.002 | 0.000 | 0.000 | 0.000 | 0.000 | 0.000 | 0.000 | 282 | 5.96 |
| 25.4 | 0.041 | 0.000 | 0.000 | 0.002 | 0.470 | 0.013 | 0.000 | 0.000 | 0.000 | 0.000 | 0.000 | 0.000 | 562 | 11.8 |
| 25.6 | 0.053 | 0.000 | 0.000 | 0.003 | 0.603 | 0.017 | 0.000 | 0.000 | 0.000 | 0.000 | 0.000 | 0.000 | 618 | 13 |
| 25.8 | 0.014 | 0.000 | 0.000 | 0.001 | 0.162 | 0.004 | 0.000 | 0.000 | 0.000 | 0.000 | 0.000 | 0.000 | 377 | 7.96 |
| 26.0 | 0.001 | 0.000 | 0.000 | 0.000 | 0.009 | 0.000 | 0.000 | 0.000 | 0.000 | 0.000 | 0.000 | 0.000 | 128 | 2.7 |

The peaks at 1.5 keV are below. A peak's place in LAK is the energy that has the same share of the electrons above it.

| Phase | Binding energy (eV) | In LAK (eV) | Height (b/eV per atom) | Made of |
| --- | --- | --- | --- | --- |
| S1 | 0.4 ± <0.1 | 0.4 | 1080 | Ag d 99% |
| S1 | 2.7 ± <0.1 | 2.7 | 208 | F p 77%, Ag d 17% |
| S1 | 6.5 ± <0.1 | 6.5 | 177 | F p 64%, F s 19% |
| S1 | 8.2 ± 0.1 | 8.3 | 109 | F s 33%, F p 33%, B s 18% |
| S1 | 15.6 ± 0.1 | 15.7 | 3440 | Pb d 100% |
| S1 | 24.1 ± 0.7 | 24.8 | 2030 | F s 100% |
| S1 | 25.5 ± 0.6 | 26.1 | 635 | F s 98% |

### B2PbF8, a competing phase

In r²SCAN, on a 6×6×5 mesh, the highest filled level is at -1.6807 eV. The settings and the last cycles are below, and then, as a sample of VASP's projections, those of the highest filled band at the first k-point. The atoms are 2 B, 8 F, 1 Pb, in that order.

```
ENCUT = 500
ISMEAR = 0
SIGMA = 0.03
METAGGA = R2SCAN
LORBIT = 1
RWIGS = 0.85 0.85 1.45

       N       E                     dE             d eps       ncg     rms          rms(c)
DAV:   6    -0.128292116805E+03    0.42860E-04   -0.39043E-05  9752   0.909E-02    0.213E-02
DAV:   7    -0.128292124967E+03   -0.81621E-05   -0.54252E-05  9552   0.797E-02
   1 F= -.12829212E+03 E0= -.12829212E+03  d E =-.151798E-12

band    39 # energy   -1.95424944 # occ.  2.00000000
ion      s     py     pz     px    dxy    dyz    dz2    dxz  x2-y2  fy3x2   fxyz   fyz2    fz3   fxz2   fzx2    fx3    tot
    1  0.000  0.001  0.000  0.000  0.000  0.000  0.000  0.000  0.000  0.000  0.001  0.001  0.000  0.000  0.000  0.000  0.002
    2  0.000  0.001  0.000  0.000  0.000  0.000  0.000  0.000  0.000  0.000  0.001  0.001  0.000  0.000  0.000  0.000  0.002
    3  0.000  0.011  0.000  0.000  0.000  0.000  0.000  0.000  0.000  0.000  0.000  0.000  0.000  0.000  0.000  0.000  0.011
    4  0.000  0.011  0.000  0.000  0.000  0.000  0.000  0.000  0.000  0.000  0.000  0.000  0.000  0.000  0.000  0.000  0.011
    5  0.000  0.056  0.098  0.004  0.000  0.000  0.000  0.000  0.000  0.000  0.000  0.000  0.000  0.000  0.000  0.000  0.158
    6  0.000  0.056  0.098  0.004  0.000  0.000  0.000  0.000  0.000  0.000  0.000  0.000  0.000  0.000  0.000  0.000  0.158
    7  0.000  0.053  0.102  0.005  0.000  0.000  0.000  0.000  0.000  0.000  0.000  0.000  0.000  0.000  0.000  0.000  0.160
    8  0.000  0.053  0.102  0.005  0.000  0.000  0.000  0.000  0.000  0.000  0.000  0.000  0.000  0.000  0.000  0.000  0.160
    9  0.000  0.085  0.000  0.000  0.000  0.000  0.000  0.000  0.000  0.000  0.000  0.000  0.000  0.000  0.000  0.000  0.085
   10  0.000  0.085  0.000  0.000  0.000  0.000  0.000  0.000  0.000  0.000  0.000  0.000  0.000  0.000  0.000  0.000  0.085
   11  0.000  0.000  0.000  0.000  0.001  0.000  0.000  0.000  0.000  0.000  0.000  0.000  0.000  0.000  0.000  0.000  0.001
tot    0.000  0.411  0.399  0.020  0.002  0.001  0.000  0.000  0.000  0.000  0.001  0.001  0.000  0.000  0.000  0.000  0.835
```

In LAK, on a 6×6×5 mesh, the highest filled level is at -1.6612 eV. The settings and the last cycles are below, and then, as a sample of VASP's projections, those of the highest filled band at the first k-point. The atoms are 2 B, 8 F, 1 Pb, in that order.

```
ENCUT = 500
ISMEAR = 0
SIGMA = 0.03
METAGGA = LAK
LORBIT = 1
RWIGS = 0.85 0.85 1.45

       N       E                     dE             d eps       ncg     rms          rms(c)
DAV:   7    -0.431078164647E+01   -0.69523E-04   -0.13519E-05  7776   0.401E-02    0.616E-03
DAV:   8    -0.431078873778E+01   -0.70913E-05   -0.44617E-06  6968   0.339E-02
   1 F= -.43107887E+01 E0= -.43107887E+01  d E =-.216175E-30

band    39 # energy   -1.95367861 # occ.  2.00000000
ion      s     py     pz     px    dxy    dyz    dz2    dxz  x2-y2  fy3x2   fxyz   fyz2    fz3   fxz2   fzx2    fx3    tot
    1  0.000  0.000  0.000  0.000  0.000  0.000  0.000  0.000  0.000  0.000  0.001  0.001  0.000  0.000  0.000  0.000  0.002
    2  0.000  0.000  0.000  0.000  0.000  0.000  0.000  0.000  0.000  0.000  0.001  0.001  0.000  0.000  0.000  0.000  0.002
    3  0.000  0.011  0.000  0.000  0.000  0.000  0.000  0.000  0.000  0.000  0.000  0.000  0.000  0.000  0.000  0.000  0.011
    4  0.000  0.011  0.000  0.000  0.000  0.000  0.000  0.000  0.000  0.000  0.000  0.000  0.000  0.000  0.000  0.000  0.011
    5  0.000  0.055  0.098  0.004  0.000  0.000  0.000  0.000  0.000  0.000  0.000  0.000  0.000  0.000  0.000  0.000  0.158
    6  0.000  0.055  0.098  0.004  0.000  0.000  0.000  0.000  0.000  0.000  0.000  0.000  0.000  0.000  0.000  0.000  0.158
    7  0.000  0.052  0.102  0.005  0.000  0.000  0.000  0.000  0.000  0.000  0.000  0.000  0.000  0.000  0.000  0.000  0.159
    8  0.000  0.052  0.102  0.005  0.000  0.000  0.000  0.000  0.000  0.000  0.000  0.000  0.000  0.000  0.000  0.000  0.159
    9  0.000  0.085  0.000  0.000  0.000  0.000  0.000  0.000  0.000  0.000  0.000  0.000  0.000  0.000  0.000  0.000  0.085
   10  0.000  0.085  0.000  0.000  0.000  0.000  0.000  0.000  0.000  0.000  0.000  0.000  0.000  0.000  0.000  0.000  0.085
   11  0.000  0.000  0.000  0.000  0.001  0.000  0.000  0.000  0.000  0.000  0.000  0.000  0.000  0.000  0.000  0.000  0.001
tot    0.000  0.409  0.399  0.020  0.002  0.001  0.000  0.000  0.000  0.000  0.001  0.001  0.000  0.000  0.000  0.000  0.834
```

The filled states of r²SCAN, per eV and atom, summed from VASP's projections with a Gaussian of standard deviation 0.15 eV, and the two spectra in barns per eV and atom, are below. Rows with next to no filled states are left out.

| Binding energy (eV) | B s | B p | B d | B f | F s | F p | F d | Pb s | Pb p | Pb d | At 1.5 keV | At 6 keV |
| --- | --- | --- | --- | --- | --- | --- | --- | --- | --- | --- | --- | --- |
| -0.4 | 0.000 | 0.000 | 0.000 | 0.000 | 0.000 | 0.001 | 0.000 | 0.000 | 0.000 | 0.000 | 6.39 | 0.281 |
| -0.2 | 0.000 | 0.000 | 0.000 | 0.000 | 0.000 | 0.021 | 0.000 | 0.006 | 0.000 | 0.000 | 26.9 | 1.05 |
| 0.0 | 0.000 | 0.001 | 0.001 | 0.001 | 0.001 | 0.173 | 0.000 | 0.035 | 0.000 | 0.000 | 73.2 | 2.37 |
| 0.2 | 0.000 | 0.002 | 0.002 | 0.002 | 0.001 | 0.605 | 0.000 | 0.054 | 0.001 | 0.000 | 139 | 3.47 |
| 0.4 | 0.000 | 0.002 | 0.002 | 0.004 | 0.001 | 1.252 | 0.000 | 0.040 | 0.001 | 0.001 | 197 | 3.78 |
| 0.6 | 0.000 | 0.002 | 0.003 | 0.004 | 0.001 | 1.398 | 0.000 | 0.032 | 0.001 | 0.001 | 219 | 3.57 |
| 0.8 | 0.000 | 0.003 | 0.007 | 0.003 | 0.001 | 1.182 | 0.000 | 0.031 | 0.002 | 0.001 | 205 | 3.2 |
| 1.0 | 0.000 | 0.003 | 0.012 | 0.002 | 0.001 | 1.006 | 0.000 | 0.025 | 0.002 | 0.001 | 172 | 2.71 |
| 1.2 | 0.000 | 0.003 | 0.010 | 0.001 | 0.001 | 0.702 | 0.000 | 0.018 | 0.001 | 0.001 | 136 | 2.15 |
| 1.4 | 0.000 | 0.003 | 0.008 | 0.001 | 0.001 | 0.528 | 0.000 | 0.013 | 0.001 | 0.001 | 117 | 1.73 |
| 1.6 | 0.000 | 0.005 | 0.011 | 0.001 | 0.002 | 0.691 | 0.001 | 0.009 | 0.002 | 0.001 | 119 | 1.6 |
| 1.8 | 0.000 | 0.005 | 0.012 | 0.001 | 0.002 | 0.787 | 0.001 | 0.007 | 0.003 | 0.002 | 128 | 1.66 |
| 2.0 | 0.001 | 0.006 | 0.011 | 0.001 | 0.003 | 0.754 | 0.001 | 0.009 | 0.004 | 0.002 | 130 | 1.77 |
| 2.2 | 0.001 | 0.006 | 0.011 | 0.001 | 0.003 | 0.687 | 0.001 | 0.010 | 0.005 | 0.002 | 123 | 1.78 |
| 2.4 | 0.001 | 0.005 | 0.010 | 0.001 | 0.002 | 0.627 | 0.000 | 0.007 | 0.005 | 0.002 | 106 | 1.63 |
| 2.6 | 0.000 | 0.003 | 0.006 | 0.000 | 0.002 | 0.437 | 0.000 | 0.007 | 0.005 | 0.001 | 80.7 | 1.45 |
| 2.8 | 0.000 | 0.002 | 0.002 | 0.000 | 0.001 | 0.168 | 0.000 | 0.010 | 0.002 | 0.001 | 58.2 | 1.57 |
| 3.0 | 0.001 | 0.005 | 0.001 | 0.000 | 0.003 | 0.098 | 0.000 | 0.027 | 0.001 | 0.000 | 53.3 | 2.16 |
| 3.2 | 0.002 | 0.008 | 0.001 | 0.000 | 0.006 | 0.128 | 0.001 | 0.043 | 0.001 | 0.001 | 57.6 | 2.7 |
| 3.4 | 0.001 | 0.008 | 0.001 | 0.000 | 0.005 | 0.115 | 0.000 | 0.038 | 0.000 | 0.001 | 53.6 | 2.56 |
| 3.6 | 0.000 | 0.005 | 0.000 | 0.000 | 0.004 | 0.072 | 0.000 | 0.024 | 0.000 | 0.000 | 40.1 | 1.82 |
| 3.8 | 0.000 | 0.004 | 0.000 | 0.000 | 0.002 | 0.034 | 0.000 | 0.008 | 0.000 | 0.000 | 33.7 | 1.07 |
| 4.0 | 0.000 | 0.023 | 0.000 | 0.000 | 0.005 | 0.142 | 0.001 | 0.001 | 0.000 | 0.000 | 53.9 | 0.909 |
| 4.2 | 0.001 | 0.079 | 0.002 | 0.000 | 0.016 | 0.473 | 0.003 | 0.001 | 0.001 | 0.002 | 96.8 | 1.34 |
| 4.4 | 0.002 | 0.114 | 0.002 | 0.000 | 0.023 | 0.691 | 0.004 | 0.003 | 0.003 | 0.003 | 132 | 1.85 |
| 4.6 | 0.002 | 0.109 | 0.002 | 0.000 | 0.021 | 0.665 | 0.004 | 0.004 | 0.004 | 0.003 | 137 | 2.01 |
| 4.8 | 0.002 | 0.088 | 0.002 | 0.000 | 0.015 | 0.539 | 0.003 | 0.003 | 0.005 | 0.002 | 115 | 1.8 |
| 5.0 | 0.002 | 0.057 | 0.001 | 0.000 | 0.009 | 0.350 | 0.002 | 0.004 | 0.005 | 0.001 | 83 | 1.5 |
| 5.2 | 0.003 | 0.023 | 0.001 | 0.000 | 0.004 | 0.149 | 0.001 | 0.009 | 0.003 | 0.000 | 58.3 | 1.44 |
| 5.4 | 0.007 | 0.013 | 0.000 | 0.000 | 0.005 | 0.110 | 0.001 | 0.019 | 0.001 | 0.000 | 51.5 | 1.71 |
| 5.6 | 0.012 | 0.012 | 0.001 | 0.000 | 0.007 | 0.127 | 0.001 | 0.026 | 0.001 | 0.001 | 56.3 | 2.02 |
| 5.8 | 0.015 | 0.009 | 0.000 | 0.000 | 0.008 | 0.114 | 0.001 | 0.023 | 0.001 | 0.001 | 65.5 | 2.12 |
| 6.0 | 0.035 | 0.005 | 0.000 | 0.001 | 0.016 | 0.171 | 0.001 | 0.014 | 0.001 | 0.001 | 80.7 | 2.17 |
| 6.2 | 0.056 | 0.003 | 0.000 | 0.001 | 0.024 | 0.249 | 0.002 | 0.011 | 0.002 | 0.002 | 93.3 | 2.34 |
| 6.4 | 0.043 | 0.004 | 0.000 | 0.001 | 0.017 | 0.199 | 0.001 | 0.020 | 0.002 | 0.001 | 91.7 | 2.58 |
| 6.6 | 0.030 | 0.004 | 0.000 | 0.000 | 0.011 | 0.152 | 0.001 | 0.033 | 0.001 | 0.001 | 78.7 | 2.64 |
| 6.8 | 0.022 | 0.003 | 0.000 | 0.000 | 0.007 | 0.108 | 0.001 | 0.029 | 0.001 | 0.000 | 59.9 | 2.26 |
| 7.0 | 0.014 | 0.001 | 0.000 | 0.000 | 0.004 | 0.062 | 0.000 | 0.017 | 0.000 | 0.000 | 39 | 1.56 |
| 7.2 | 0.007 | 0.000 | 0.000 | 0.000 | 0.002 | 0.030 | 0.000 | 0.009 | 0.000 | 0.000 | 21.1 | 0.861 |
| 7.4 | 0.002 | 0.000 | 0.000 | 0.000 | 0.001 | 0.009 | 0.000 | 0.003 | 0.000 | 0.000 | 9.03 | 0.375 |
| 7.6 | 0.000 | 0.000 | 0.000 | 0.000 | 0.000 | 0.001 | 0.000 | 0.000 | 0.000 | 0.000 | 2.81 | 0.118 |
| 13.4 | 0.000 | 0.000 | 0.000 | 0.000 | 0.000 | 0.000 | 0.000 | 0.000 | 0.000 | 0.001 | 305 | 12.1 |
| 13.6 | 0.000 | 0.000 | 0.000 | 0.000 | 0.000 | 0.000 | 0.000 | 0.000 | 0.000 | 0.061 | 1440 | 57.3 |
| 13.8 | 0.000 | 0.000 | 0.000 | 0.000 | 0.001 | 0.002 | 0.000 | 0.000 | 0.000 | 0.866 | 3730 | 148 |
| 14.0 | 0.000 | 0.000 | 0.000 | 0.000 | 0.002 | 0.005 | 0.000 | 0.000 | 0.000 | 2.267 | 5270 | 210 |
| 14.2 | 0.000 | 0.000 | 0.000 | 0.000 | 0.001 | 0.002 | 0.000 | 0.000 | 0.000 | 1.104 | 4070 | 162 |
| 14.4 | 0.000 | 0.000 | 0.000 | 0.000 | 0.000 | 0.000 | 0.000 | 0.000 | 0.000 | 0.099 | 1720 | 68.2 |
| 14.6 | 0.000 | 0.000 | 0.000 | 0.000 | 0.000 | 0.000 | 0.000 | 0.000 | 0.000 | 0.002 | 395 | 15.7 |
| 21.6 | 0.000 | 0.001 | 0.000 | 0.000 | 0.013 | 0.000 | 0.000 | 0.000 | 0.000 | 0.000 | 281 | 5.98 |
| 21.8 | 0.000 | 0.012 | 0.003 | 0.000 | 0.306 | 0.004 | 0.000 | 0.000 | 0.000 | 0.000 | 951 | 20.2 |
| 22.0 | 0.000 | 0.061 | 0.014 | 0.001 | 1.558 | 0.018 | 0.001 | 0.000 | 0.000 | 0.001 | 1820 | 38.7 |
| 22.2 | 0.000 | 0.075 | 0.017 | 0.002 | 1.901 | 0.021 | 0.001 | 0.001 | 0.001 | 0.002 | 1990 | 42.3 |
| 22.4 | 0.000 | 0.024 | 0.005 | 0.001 | 0.619 | 0.007 | 0.000 | 0.000 | 0.000 | 0.000 | 1250 | 26.5 |
| 22.6 | 0.000 | 0.002 | 0.000 | 0.000 | 0.052 | 0.001 | 0.000 | 0.000 | 0.000 | 0.000 | 451 | 9.59 |
| 22.8 | 0.000 | 0.000 | 0.000 | 0.000 | 0.001 | 0.000 | 0.000 | 0.000 | 0.000 | 0.000 | 104 | 2.21 |
| 23.0 | 0.000 | 0.000 | 0.000 | 0.000 | 0.002 | 0.000 | 0.000 | 0.000 | 0.000 | 0.000 | 80.2 | 1.69 |
| 23.2 | 0.006 | 0.000 | 0.000 | 0.000 | 0.067 | 0.002 | 0.000 | 0.000 | 0.000 | 0.000 | 252 | 5.32 |
| 23.4 | 0.035 | 0.000 | 0.000 | 0.002 | 0.398 | 0.011 | 0.001 | 0.000 | 0.000 | 0.000 | 521 | 11 |
| 23.6 | 0.052 | 0.000 | 0.000 | 0.003 | 0.593 | 0.016 | 0.001 | 0.000 | 0.000 | 0.000 | 626 | 13.2 |
| 23.8 | 0.023 | 0.000 | 0.000 | 0.001 | 0.263 | 0.007 | 0.000 | 0.000 | 0.000 | 0.000 | 438 | 9.25 |
| 24.0 | 0.003 | 0.000 | 0.000 | 0.000 | 0.033 | 0.001 | 0.000 | 0.000 | 0.000 | 0.000 | 180 | 3.8 |
| 24.2 | 0.000 | 0.000 | 0.000 | 0.000 | 0.001 | 0.000 | 0.000 | 0.000 | 0.000 | 0.000 | 43.2 | 0.912 |

The peaks at 1.5 keV are below. A peak's place in LAK is the energy that has the same share of the electrons above it.

| Phase | Binding energy (eV) | In LAK (eV) | Height (b/eV per atom) | Made of |
| --- | --- | --- | --- | --- |
| B2PbF8 | 0.6 ± <0.1 | 0.6 | 219 | F p 83%, Pb s 13% |
| B2PbF8 | 1.9 ± <0.1 | 1.9 | 131 | F p 84% |
| B2PbF8 | 4.5 ± <0.1 | 4.5 | 139 | F p 66%, F s 22% |
| B2PbF8 | 6.3 ± 0.1 | 6.4 | 94.4 | F p 32%, F s 29%, Pb s 16%, B s 16% |
| B2PbF8 | 14.0 ± 0.1 | 14.1 | 5270 | Pb d 100% |
| B2PbF8 | 22.1 ± 0.7 | 22.8 | 2040 | F s 100% |
| B2PbF8 | 23.6 ± 0.6 | 24.2 | 626 | F s 98% |

### AgBF4, a competing phase

In r²SCAN, on a 5×4×4 mesh, the highest filled level is at 0.9988 eV. The settings and the last cycles are below, and then, as a sample of VASP's projections, those of the highest filled band at the first k-point. The atoms are 4 B, 16 F, 4 Ag, in that order.

```
ENCUT = 500
ISMEAR = 0
SIGMA = 0.03
METAGGA = R2SCAN
LORBIT = 1
RWIGS = 0.85 0.85 1.45

       N       E                     dE             d eps       ncg     rms          rms(c)
DAV:   5    -0.216249000927E+03    0.25693E-03   -0.13078E-03 10432   0.259E-01    0.405E-02
DAV:   6    -0.216249001284E+03   -0.35656E-06   -0.46870E-05  5328   0.940E-02
   1 F= -.21624900E+03 E0= -.21624900E+03  d E =-.445028E-25

band   100 # energy    0.99880190 # occ.  2.00000000
ion      s     py     pz     px    dxy    dyz    dz2    dxz  x2-y2  fy3x2   fxyz   fyz2    fz3   fxz2   fzx2    fx3    tot
    1  0.000  0.000  0.000  0.000  0.000  0.000  0.000  0.000  0.000  0.000  0.000  0.000  0.000  0.000  0.000  0.000  0.000
    2  0.000  0.000  0.000  0.000  0.000  0.000  0.000  0.000  0.000  0.000  0.000  0.000  0.000  0.000  0.000  0.000  0.000
    3  0.000  0.000  0.000  0.000  0.000  0.000  0.000  0.000  0.000  0.000  0.000  0.000  0.000  0.000  0.000  0.000  0.000
    4  0.000  0.000  0.000  0.000  0.000  0.000  0.000  0.000  0.000  0.000  0.000  0.000  0.000  0.000  0.000  0.000  0.000
    5  0.000  0.000  0.000  0.000  0.000  0.000  0.000  0.000  0.000  0.000  0.000  0.000  0.000  0.000  0.000  0.000  0.000
    6  0.000  0.000  0.000  0.000  0.000  0.000  0.000  0.000  0.000  0.000  0.000  0.000  0.000  0.000  0.000  0.000  0.000
    7  0.000  0.000  0.000  0.000  0.000  0.000  0.000  0.000  0.000  0.000  0.000  0.000  0.000  0.000  0.000  0.000  0.000
    8  0.000  0.000  0.000  0.000  0.000  0.000  0.000  0.000  0.000  0.000  0.000  0.000  0.000  0.000  0.000  0.000  0.000
    9  0.000  0.000  0.000  0.000  0.000  0.000  0.000  0.000  0.000  0.000  0.000  0.000  0.000  0.000  0.000  0.000  0.000
   10  0.000  0.000  0.000  0.000  0.000  0.000  0.000  0.000  0.000  0.000  0.000  0.000  0.000  0.000  0.000  0.000  0.000
   11  0.000  0.000  0.000  0.000  0.000  0.000  0.000  0.000  0.000  0.000  0.000  0.000  0.000  0.000  0.000  0.000  0.000
   12  0.000  0.000  0.000  0.000  0.000  0.000  0.000  0.000  0.000  0.000  0.000  0.000  0.000  0.000  0.000  0.000  0.000
   13  0.000  0.000  0.002  0.012  0.000  0.000  0.000  0.000  0.000  0.000  0.000  0.000  0.000  0.000  0.000  0.000  0.014
   14  0.000  0.000  0.002  0.012  0.000  0.000  0.000  0.000  0.000  0.000  0.000  0.000  0.000  0.000  0.000  0.000  0.014
   15  0.000  0.000  0.002  0.012  0.000  0.000  0.000  0.000  0.000  0.000  0.000  0.000  0.000  0.000  0.000  0.000  0.014
   16  0.000  0.000  0.002  0.012  0.000  0.000  0.000  0.000  0.000  0.000  0.000  0.000  0.000  0.000  0.000  0.000  0.014
   17  0.000  0.000  0.002  0.012  0.000  0.000  0.000  0.000  0.000  0.000  0.000  0.000  0.000  0.000  0.000  0.000  0.014
   18  0.000  0.000  0.002  0.012  0.000  0.000  0.000  0.000  0.000  0.000  0.000  0.000  0.000  0.000  0.000  0.000  0.014
   19  0.000  0.000  0.002  0.012  0.000  0.000  0.000  0.000  0.000  0.000  0.000  0.000  0.000  0.000  0.000  0.000  0.014
   20  0.000  0.000  0.002  0.012  0.000  0.000  0.000  0.000  0.000  0.000  0.000  0.000  0.000  0.000  0.000  0.000  0.014
   21  0.000  0.000  0.000  0.000  0.200  0.012  0.000  0.000  0.000  0.000  0.000  0.000  0.000  0.000  0.000  0.000  0.211
   22  0.000  0.000  0.000  0.000  0.200  0.012  0.000  0.000  0.000  0.000  0.000  0.000  0.000  0.000  0.000  0.000  0.211
   23  0.000  0.000  0.000  0.000  0.200  0.012  0.000  0.000  0.000  0.000  0.000  0.000  0.000  0.000  0.000  0.000  0.211
   24  0.000  0.000  0.000  0.000  0.200  0.012  0.000  0.000  0.000  0.000  0.000  0.000  0.000  0.000  0.000  0.000  0.211
tot    0.000  0.002  0.013  0.095  0.800  0.046  0.000  0.000  0.000  0.000  0.000  0.000  0.000  0.000  0.000  0.000  0.958
```

In LAK, on a 5×4×4 mesh, the highest filled level is at 1.0204 eV. The settings and the last cycles are below, and then, as a sample of VASP's projections, those of the highest filled band at the first k-point. The atoms are 4 B, 16 F, 4 Ag, in that order.

```
ENCUT = 500
ISMEAR = 0
SIGMA = 0.03
METAGGA = LAK
LORBIT = 1
RWIGS = 0.85 0.85 1.45

       N       E                     dE             d eps       ncg     rms          rms(c)
DAV:   7     0.358705926230E+01   -0.11804E-03   -0.16615E-04  7760   0.120E-01    0.119E-02
DAV:   8     0.358705145573E+01   -0.78066E-05   -0.23889E-05  4816   0.507E-02
   1 F= 0.35870515E+01 E0= 0.35870515E+01  d E =-.358472E-28

band   100 # energy    1.02036709 # occ.  2.00000000
ion      s     py     pz     px    dxy    dyz    dz2    dxz  x2-y2  fy3x2   fxyz   fyz2    fz3   fxz2   fzx2    fx3    tot
    1  0.000  0.000  0.000  0.000  0.000  0.000  0.000  0.000  0.000  0.000  0.000  0.000  0.000  0.000  0.000  0.000  0.000
    2  0.000  0.000  0.000  0.000  0.000  0.000  0.000  0.000  0.000  0.000  0.000  0.000  0.000  0.000  0.000  0.000  0.000
    3  0.000  0.000  0.000  0.000  0.000  0.000  0.000  0.000  0.000  0.000  0.000  0.000  0.000  0.000  0.000  0.000  0.000
    4  0.000  0.000  0.000  0.000  0.000  0.000  0.000  0.000  0.000  0.000  0.000  0.000  0.000  0.000  0.000  0.000  0.000
    5  0.000  0.000  0.000  0.000  0.000  0.000  0.000  0.000  0.000  0.000  0.000  0.000  0.000  0.000  0.000  0.000  0.000
    6  0.000  0.000  0.000  0.000  0.000  0.000  0.000  0.000  0.000  0.000  0.000  0.000  0.000  0.000  0.000  0.000  0.000
    7  0.000  0.000  0.000  0.000  0.000  0.000  0.000  0.000  0.000  0.000  0.000  0.000  0.000  0.000  0.000  0.000  0.000
    8  0.000  0.000  0.000  0.000  0.000  0.000  0.000  0.000  0.000  0.000  0.000  0.000  0.000  0.000  0.000  0.000  0.000
    9  0.000  0.000  0.000  0.000  0.000  0.000  0.000  0.000  0.000  0.000  0.000  0.000  0.000  0.000  0.000  0.000  0.000
   10  0.000  0.000  0.000  0.000  0.000  0.000  0.000  0.000  0.000  0.000  0.000  0.000  0.000  0.000  0.000  0.000  0.000
   11  0.000  0.000  0.000  0.000  0.000  0.000  0.000  0.000  0.000  0.000  0.000  0.000  0.000  0.000  0.000  0.000  0.000
   12  0.000  0.000  0.000  0.000  0.000  0.000  0.000  0.000  0.000  0.000  0.000  0.000  0.000  0.000  0.000  0.000  0.000
   13  0.000  0.000  0.002  0.012  0.000  0.000  0.000  0.000  0.000  0.000  0.000  0.000  0.000  0.000  0.000  0.000  0.014
   14  0.000  0.000  0.002  0.012  0.000  0.000  0.000  0.000  0.000  0.000  0.000  0.000  0.000  0.000  0.000  0.000  0.014
   15  0.000  0.000  0.002  0.012  0.000  0.000  0.000  0.000  0.000  0.000  0.000  0.000  0.000  0.000  0.000  0.000  0.014
   16  0.000  0.000  0.002  0.012  0.000  0.000  0.000  0.000  0.000  0.000  0.000  0.000  0.000  0.000  0.000  0.000  0.014
   17  0.000  0.000  0.002  0.012  0.000  0.000  0.000  0.000  0.000  0.000  0.000  0.000  0.000  0.000  0.000  0.000  0.014
   18  0.000  0.000  0.002  0.012  0.000  0.000  0.000  0.000  0.000  0.000  0.000  0.000  0.000  0.000  0.000  0.000  0.014
   19  0.000  0.000  0.002  0.012  0.000  0.000  0.000  0.000  0.000  0.000  0.000  0.000  0.000  0.000  0.000  0.000  0.014
   20  0.000  0.000  0.002  0.012  0.000  0.000  0.000  0.000  0.000  0.000  0.000  0.000  0.000  0.000  0.000  0.000  0.014
   21  0.000  0.000  0.000  0.000  0.200  0.012  0.000  0.000  0.000  0.000  0.000  0.000  0.000  0.000  0.000  0.000  0.212
   22  0.000  0.000  0.000  0.000  0.200  0.012  0.000  0.000  0.000  0.000  0.000  0.000  0.000  0.000  0.000  0.000  0.212
   23  0.000  0.000  0.000  0.000  0.200  0.012  0.000  0.000  0.000  0.000  0.000  0.000  0.000  0.000  0.000  0.000  0.212
   24  0.000  0.000  0.000  0.000  0.200  0.012  0.000  0.000  0.000  0.000  0.000  0.000  0.000  0.000  0.000  0.000  0.212
tot    0.000  0.002  0.013  0.094  0.800  0.048  0.000  0.000  0.000  0.000  0.000  0.000  0.000  0.000  0.000  0.000  0.958
```

The filled states of r²SCAN, per eV and atom, summed from VASP's projections with a Gaussian of standard deviation 0.15 eV, and the two spectra in barns per eV and atom, are below. Rows with next to no filled states are left out.

| Binding energy (eV) | B s | B p | B d | B f | F s | F p | F d | Ag s | Ag p | Ag d | At 1.5 keV | At 6 keV |
| --- | --- | --- | --- | --- | --- | --- | --- | --- | --- | --- | --- | --- |
| -0.4 | 0.000 | 0.000 | 0.000 | 0.000 | 0.000 | 0.000 | 0.000 | 0.000 | 0.000 | 0.003 | 174 | 2 |
| -0.2 | 0.000 | 0.000 | 0.000 | 0.000 | 0.000 | 0.011 | 0.000 | 0.000 | 0.000 | 0.101 | 740 | 8.53 |
| 0.0 | 0.000 | 0.000 | 0.000 | 0.000 | 0.001 | 0.075 | 0.000 | 0.000 | 0.000 | 0.735 | 1990 | 22.9 |
| 0.2 | 0.000 | 0.002 | 0.001 | 0.000 | 0.004 | 0.143 | 0.000 | 0.000 | 0.000 | 1.812 | 3530 | 40.8 |
| 0.4 | 0.001 | 0.003 | 0.000 | 0.000 | 0.006 | 0.126 | 0.000 | 0.001 | 0.000 | 2.583 | 4230 | 48.9 |
| 0.6 | 0.000 | 0.002 | 0.000 | 0.000 | 0.004 | 0.057 | 0.000 | 0.000 | 0.000 | 1.807 | 3320 | 38.4 |
| 0.8 | 0.000 | 0.000 | 0.000 | 0.000 | 0.001 | 0.009 | 0.000 | 0.000 | 0.000 | 0.360 | 1610 | 18.7 |
| 1.0 | 0.000 | 0.000 | 0.000 | 0.000 | 0.000 | 0.000 | 0.000 | 0.000 | 0.000 | 0.015 | 466 | 5.39 |
| 2.4 | 0.000 | 0.000 | 0.000 | 0.000 | 0.000 | 0.014 | 0.000 | 0.000 | 0.000 | 0.000 | 25.8 | 0.186 |
| 2.6 | 0.000 | 0.000 | 0.000 | 0.001 | 0.000 | 0.243 | 0.000 | 0.000 | 0.000 | 0.004 | 86.1 | 0.63 |
| 2.8 | 0.000 | 0.000 | 0.002 | 0.003 | 0.000 | 1.022 | 0.000 | 0.001 | 0.001 | 0.023 | 174 | 1.3 |
| 3.0 | 0.000 | 0.001 | 0.003 | 0.004 | 0.000 | 1.377 | 0.000 | 0.001 | 0.002 | 0.040 | 226 | 1.73 |
| 3.2 | 0.000 | 0.001 | 0.003 | 0.003 | 0.001 | 0.905 | 0.000 | 0.001 | 0.001 | 0.036 | 208 | 1.64 |
| 3.4 | 0.000 | 0.001 | 0.004 | 0.001 | 0.000 | 0.513 | 0.000 | 0.000 | 0.001 | 0.023 | 168 | 1.39 |
| 3.6 | 0.000 | 0.003 | 0.008 | 0.001 | 0.001 | 0.599 | 0.000 | 0.001 | 0.003 | 0.027 | 159 | 1.37 |
| 3.8 | 0.000 | 0.005 | 0.010 | 0.001 | 0.001 | 0.665 | 0.000 | 0.001 | 0.003 | 0.034 | 172 | 1.53 |
| 4.0 | 0.000 | 0.008 | 0.012 | 0.001 | 0.001 | 0.715 | 0.000 | 0.002 | 0.004 | 0.035 | 187 | 1.69 |
| 4.2 | 0.000 | 0.009 | 0.014 | 0.001 | 0.001 | 0.805 | 0.000 | 0.002 | 0.005 | 0.032 | 198 | 1.82 |
| 4.4 | 0.000 | 0.006 | 0.014 | 0.001 | 0.001 | 0.888 | 0.000 | 0.004 | 0.007 | 0.033 | 201 | 1.9 |
| 4.6 | 0.000 | 0.005 | 0.012 | 0.001 | 0.001 | 0.821 | 0.000 | 0.006 | 0.006 | 0.031 | 186 | 1.86 |
| 4.8 | 0.000 | 0.003 | 0.009 | 0.000 | 0.001 | 0.659 | 0.000 | 0.010 | 0.005 | 0.020 | 150 | 1.64 |
| 5.0 | 0.000 | 0.002 | 0.007 | 0.000 | 0.001 | 0.494 | 0.000 | 0.012 | 0.003 | 0.011 | 101 | 1.2 |
| 5.2 | 0.000 | 0.001 | 0.002 | 0.000 | 0.000 | 0.154 | 0.000 | 0.005 | 0.001 | 0.003 | 50.2 | 0.639 |
| 5.4 | 0.000 | 0.000 | 0.000 | 0.000 | 0.000 | 0.012 | 0.000 | 0.000 | 0.000 | 0.000 | 16.4 | 0.218 |
| 6.2 | 0.000 | 0.009 | 0.000 | 0.000 | 0.002 | 0.054 | 0.000 | 0.000 | 0.000 | 0.000 | 32.4 | 0.33 |
| 6.4 | 0.000 | 0.056 | 0.001 | 0.000 | 0.012 | 0.335 | 0.002 | 0.000 | 0.001 | 0.003 | 78.7 | 0.813 |
| 6.6 | 0.001 | 0.106 | 0.002 | 0.000 | 0.023 | 0.643 | 0.004 | 0.001 | 0.002 | 0.006 | 130 | 1.36 |
| 6.8 | 0.002 | 0.126 | 0.002 | 0.000 | 0.026 | 0.769 | 0.004 | 0.003 | 0.003 | 0.008 | 160 | 1.71 |
| 7.0 | 0.002 | 0.126 | 0.002 | 0.000 | 0.024 | 0.767 | 0.004 | 0.003 | 0.003 | 0.011 | 153 | 1.64 |
| 7.2 | 0.001 | 0.080 | 0.001 | 0.000 | 0.014 | 0.483 | 0.003 | 0.002 | 0.002 | 0.009 | 107 | 1.15 |
| 7.4 | 0.000 | 0.018 | 0.000 | 0.000 | 0.003 | 0.110 | 0.001 | 0.001 | 0.000 | 0.002 | 51.2 | 0.548 |
| 7.6 | 0.000 | 0.001 | 0.000 | 0.000 | 0.000 | 0.006 | 0.000 | 0.000 | 0.000 | 0.000 | 17.4 | 0.193 |
| 7.8 | 0.001 | 0.000 | 0.000 | 0.000 | 0.000 | 0.002 | 0.000 | 0.000 | 0.000 | 0.000 | 16.1 | 0.22 |
| 8.0 | 0.013 | 0.000 | 0.000 | 0.000 | 0.006 | 0.052 | 0.000 | 0.000 | 0.000 | 0.000 | 46.5 | 0.666 |
| 8.2 | 0.066 | 0.001 | 0.000 | 0.001 | 0.030 | 0.271 | 0.002 | 0.001 | 0.001 | 0.002 | 93.1 | 1.34 |
| 8.4 | 0.092 | 0.002 | 0.000 | 0.001 | 0.040 | 0.378 | 0.003 | 0.001 | 0.001 | 0.003 | 112 | 1.61 |
| 8.6 | 0.051 | 0.001 | 0.000 | 0.001 | 0.021 | 0.209 | 0.002 | 0.001 | 0.001 | 0.001 | 83.4 | 1.2 |
| 8.8 | 0.013 | 0.000 | 0.000 | 0.000 | 0.005 | 0.053 | 0.000 | 0.000 | 0.000 | 0.000 | 39.3 | 0.568 |
| 9.0 | 0.001 | 0.000 | 0.000 | 0.000 | 0.000 | 0.004 | 0.000 | 0.000 | 0.000 | 0.000 | 11.8 | 0.171 |
| 23.8 | 0.000 | 0.000 | 0.000 | 0.000 | 0.001 | 0.000 | 0.000 | 0.000 | 0.000 | 0.000 | 99.9 | 2.12 |
| 24.0 | 0.000 | 0.002 | 0.000 | 0.000 | 0.053 | 0.001 | 0.000 | 0.000 | 0.000 | 0.000 | 475 | 10.1 |
| 24.2 | 0.000 | 0.028 | 0.006 | 0.001 | 0.691 | 0.009 | 0.000 | 0.000 | 0.000 | 0.000 | 1260 | 26.8 |
| 24.4 | 0.000 | 0.077 | 0.017 | 0.002 | 1.909 | 0.025 | 0.001 | 0.000 | 0.001 | 0.001 | 1880 | 40 |
| 24.6 | 0.000 | 0.048 | 0.011 | 0.001 | 1.229 | 0.015 | 0.000 | 0.000 | 0.001 | 0.000 | 1590 | 33.6 |
| 24.8 | 0.000 | 0.007 | 0.002 | 0.000 | 0.187 | 0.002 | 0.000 | 0.000 | 0.000 | 0.000 | 754 | 16 |
| 25.0 | 0.000 | 0.000 | 0.000 | 0.000 | 0.006 | 0.000 | 0.000 | 0.000 | 0.000 | 0.000 | 204 | 4.33 |
| 25.4 | 0.000 | 0.000 | 0.000 | 0.000 | 0.004 | 0.000 | 0.000 | 0.000 | 0.000 | 0.000 | 100 | 2.11 |
| 25.6 | 0.010 | 0.000 | 0.000 | 0.000 | 0.110 | 0.003 | 0.000 | 0.000 | 0.000 | 0.000 | 314 | 6.62 |
| 25.8 | 0.046 | 0.000 | 0.000 | 0.002 | 0.518 | 0.016 | 0.001 | 0.000 | 0.000 | 0.000 | 560 | 11.8 |
| 26.0 | 0.044 | 0.000 | 0.000 | 0.002 | 0.499 | 0.015 | 0.001 | 0.000 | 0.000 | 0.000 | 555 | 11.7 |
| 26.2 | 0.009 | 0.000 | 0.000 | 0.000 | 0.105 | 0.003 | 0.000 | 0.000 | 0.000 | 0.000 | 306 | 6.44 |
| 26.4 | 0.000 | 0.000 | 0.000 | 0.000 | 0.005 | 0.000 | 0.000 | 0.000 | 0.000 | 0.000 | 94.2 | 1.99 |

The peaks at 1.5 keV are below. A peak's place in LAK is the energy that has the same share of the electrons above it.

| Phase | Binding energy (eV) | In LAK (eV) | Height (b/eV per atom) | Made of |
| --- | --- | --- | --- | --- |
| AgBF4 | 0.4 ± <0.1 | 0.4 | 4230 | Ag d 99% |
| AgBF4 | 24.4 ± 0.7 | 25.1 | 1880 | F s 100% |
| AgBF4 | 25.9 ± 0.6 | 26.5 | 600 | F s 98% |

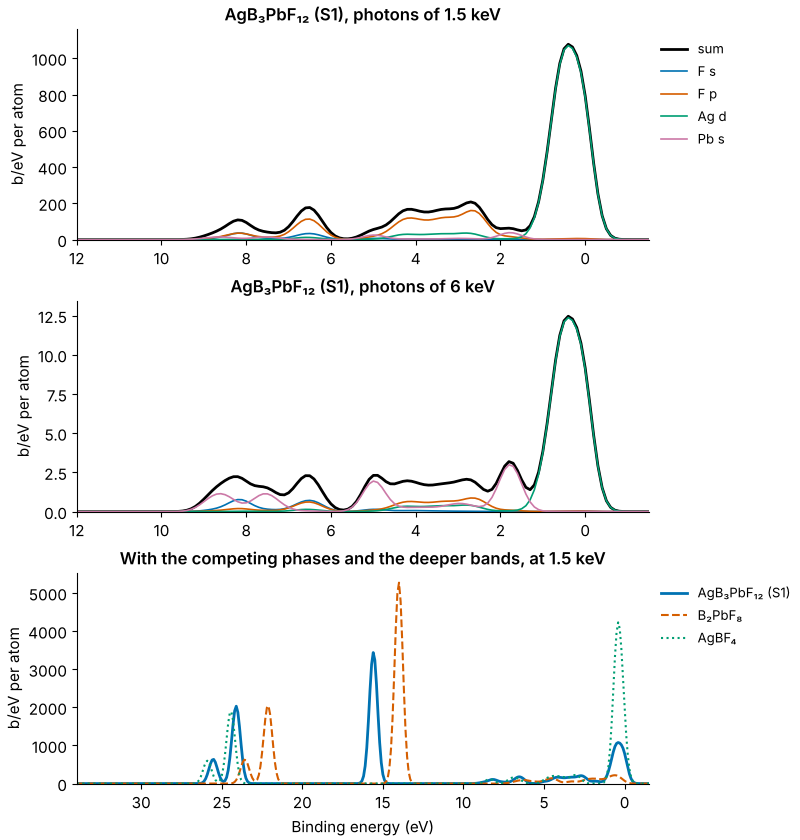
The valence photoemission of AgB3PbF12 (S1) in r²SCAN without spin–orbit coupling, by orbital at two photon energies, and beside its competing phases. Each crystal's energies are counted from its own valence top, or Fermi level if it has no gap, and lines are drawn 0.6 eV wide. The first two panels are scaled to the upper band, so a deeper peak may run off them.


Each is the whole time from the start to the converged result. Like runs can differ several times over from one machine to another.

```
```

## X-ray absorption at the K edges of AgB3PbF12, polymorph S1

At a K edge an X-ray lifts a 1s electron into the empty states that have p character at the same atom. The edge's place follows the atom's charge, and its shape the neighbours' arrangement, so it is a fingerprint of the site that needs no long-range order. An electron-loss spectrum at small angles has the same shape.

The hole pulls those states down, so it is put in. For each absorbing site a supercell is converged in r²SCAN at a cutoff of 450 eV, with the atoms held and one electron taken from that atom's 1s shell. With that density held, many more bands are found on a mesh at least as fine, and VASP sums the dipole transitions into the imaginary permittivity ε₂. It prints that multiplied by the factor CH_AMPLIFICATION, and the cross-section is σ = ωε₂V/c, with V the supercell's volume.

A transition's energy is the cost of making the hole, plus the empty level's own energy, which in a metal is counted from the Fermi level. That holds a constant of the absorber's PAW file, so only differences between crystals have meaning. The absorbing atom can have a fuller PAW file than the others, with its hole or without, so one supercell's energy and count of electrons can differ from one absorbing element to the next. The holes are made on sites that are picked to differ in the ground state's core levels and in neighbours, and each stands for the sites that are most like it in both. Quadrupole transitions, spin–orbit coupling, vibrations, multiplets and the hole's lifetime are left out.

Polymorph S1 has the space group P21 and 34 atoms in its cell.

For reference, B2PbF8 and AgBF4 are relaxed in the same way and put through the same calculation. They made up the lowest mixture of competing phases at 0 K in the learned potential of the structure search. DFT may favour another mixture, so a sample that split could hold other phases, with other spectra.

### AgB3PbF12, polymorph S1

Within 0.02 Å its space group is P21, and its cell of 34 atoms has these vectors in Å, which fix x, y and z: a₁ = (0.0000, -6.1414, 0.0000); a₂ = (-8.8838, 0.0000, -0.0087); a₃ = (4.4199, 0.0000, -7.8385). Each atom's number in VASP's tables for this cell (a supercell has its own), its site and its fractional coordinates are:

(This output is printed above, under “Core-level photoemission of AgB3PbF12, polymorph S1”.)

(This table is printed above, under “NMR shieldings of AgB3PbF12, polymorph S1”.)

Its holes are made in a supercell of 68 atoms, in which a hole's images lie at least 9.0 Å away. The electron leaves the cell, whose charge a uniform background cancels.

With this electronic permittivity, from r²SCAN for independent particles, the images' energy is 0.992 eV.

```
  frequency dependent      REAL DIELECTRIC FUNCTION (independent particle, no local field effects) density-density
     E(ev)        X           Y           Z
  ------------------------------------------------
    0.000000    2.178560    2.196840    2.175104
```

Only the diagonal is shown and used.

A hole in B2's 1s shell, on a 2×2×2 mesh. The settings with the hole are below, and then the last cycles without it and with it.

(This output is printed above, under “Core-level photoemission of AgB3PbF12, polymorph S1”.)

The transitions use 720 bands on a 3×3×3 mesh, and are amplified 1000 times. These are VASP's rows round the strongest, with the energy in eV on its own scale and ε₂ along xx, yy and zz, cut of the off-diagonal columns, which aren't used:

```
    189.699059598766      3.133280139459      8.990718949787      0.125448539211
    189.720872563420      2.020604693654      4.522907578332      0.450374267905
    189.742685528075      2.293200600427      2.016996973930      1.796910868194
    189.764498492729      4.898735537812      1.155983378208      5.322959328328
    189.786311457383      9.792150643243      1.363561579964     11.349891221098
    189.808124422038     14.709841473003      1.862404634669     17.593609116285
    189.829937386692     16.303534171785      1.965558192267     20.065297822601
    189.851750351347     13.395377337631      1.507640310730     16.943999515645
    189.873563316001      8.152691300756      0.840942389905     10.566762897144
    189.895376280655      3.642066177924      0.342617252505      4.815897695800
    189.917189245310      1.177615389089      0.101903207006      1.581511606409
    189.939002209964      0.271659715962      0.021989453355      0.369129628258
    189.960815174619      0.044179253368      0.003409131831      0.060561942490
```

In the strongest row the mean of xx, yy and zz is 12.8, so before any further broadening σ = 189.8 eV × (12.8/1000) × 856 Å³/(ħc = 1973.3 eV Å) = 105 Mb, as 1 Å² is 100 Mb. The table's scale differs from the bands' by a constant, and on theirs that row is at 7.07 eV.

With the PAW file's arbitrary constant, the hole changes the energy by (-754.593) − (-737.908) = -16.685 eV, and the lowest empty level is at 3.696 eV. So on the scale with that constant, which isn't the photon's energy, the transitions begin at -12.989 eV. This site stands for B1, B2, B3.

A hole in F2's 1s shell, on a 2×2×2 mesh. The settings with the hole are below, and then the last cycles without it and with it.

(This output is printed above, under “Core-level photoemission of AgB3PbF12, polymorph S1”.)

The transitions use 720 bands on a 3×3×3 mesh, and are amplified 20000 times. These are VASP's rows round the strongest, with the energy in eV on its own scale and ε₂ along xx, yy and zz, cut of the off-diagonal columns, which aren't used:

```
    672.117275117385      4.924331644384      0.302203124491      3.327080982552
    672.141092568252      5.352461399626      0.257965288566      3.683790233501
    672.164910019119      4.516411743947      0.202319231951      3.132638436254
    672.188727469986      3.312222266045      0.164573578652      2.172229634620
    672.212544920854      3.554493292452      0.228070219165      1.944261126474
    672.236362371721      5.724344996779      0.408345910689      2.797878158951
    672.260179822588      7.807275038287      0.561016241328      3.728210458150
    672.283997273456      7.586231848483      0.533014051674      3.648700742905
    672.307814724323      5.507052669265      0.375173786224      2.762798510399
    672.331632175190      3.358002859629      0.252271522362      1.845305912011
    672.355449626058      1.941125975856      0.253554211800      1.222077537320
    672.379267076925      1.184119541009      0.355173112431      0.935755308391
    672.403084527792      0.835985368985      0.455071358511      0.947780984212
```

In the strongest row the mean of xx, yy and zz is 4.03, so before any further broadening σ = 672.3 eV × (4.03/20000) × 856 Å³/(ħc = 1973.3 eV Å) = 5.88 Mb, as 1 Å² is 100 Mb. The table's scale differs from the bands' by a constant, and on theirs that row is at 8.88 eV.

With the PAW file's arbitrary constant, the hole changes the energy by (-913.449) − (-737.959) = -175.490 eV, and the lowest empty level is at 3.034 eV. So on the scale with that constant, which isn't the photon's energy, the transitions begin at -172.456 eV. This site stands for F1, F2, F3.

A hole in F4's 1s shell, on a 2×2×2 mesh. The settings with the hole are below, and then the last cycles without it and with it.

(This output is printed above, under “Core-level photoemission of AgB3PbF12, polymorph S1”.)

The transitions use 720 bands on a 3×3×3 mesh, and are amplified 20000 times. These are VASP's rows round the strongest, with the energy in eV on its own scale and ε₂ along xx, yy and zz, cut of the off-diagonal columns, which aren't used:

```
    670.829399774756      0.086763953448      0.000053554715      0.513568197076
    670.853262882709      0.114876649211      0.000114065853      0.692927977506
    670.877125990662      0.130969709702      0.000345717761      0.854722885353
    670.900989098615      0.210957432157      0.001063304527      1.537464855994
    670.924852206568      0.416262801388      0.002359283520      3.170111502517
    670.948715314521      0.659126547210      0.003496182740      5.112325614854
    670.972578422475      0.751003577407      0.003454238234      5.942720574159
    670.996441530428      0.617260071554      0.002309750042      5.012600662308
    671.020304638381      0.369510167825      0.001067673912      3.091593645285
    671.044167746334      0.160122449664      0.000348721656      1.380937834241
    671.068030854287      0.049218148446      0.000081961222      0.436653890000
    671.091893962240      0.010773934587      0.000017528431      0.099722453980
    671.115757070193      0.004205152406      0.000031963003      0.053225204740
```

In the strongest row the mean of xx, yy and zz is 2.23, so before any further broadening σ = 671.0 eV × (2.23/20000) × 856 Å³/(ħc = 1973.3 eV Å) = 3.25 Mb, as 1 Å² is 100 Mb. The table's scale differs from the bands' by a constant, and on theirs that row is at 7.59 eV.

With the PAW file's arbitrary constant, the hole changes the energy by (-913.425) − (-737.971) = -175.454 eV, and the lowest empty level is at 3.856 eV. So on the scale with that constant, which isn't the photon's energy, the transitions begin at -171.598 eV. This site stands for F4, F5, F6, F7, F8, F10, F11.

A hole in F12's 1s shell, on a 2×2×2 mesh. The settings with the hole are below, and then the last cycles without it and with it.

(This output is printed above, under “Core-level photoemission of AgB3PbF12, polymorph S1”.)

The transitions use 720 bands on a 3×3×3 mesh, and are amplified 20000 times. These are VASP's rows round the strongest, with the energy in eV on its own scale and ε₂ along xx, yy and zz, cut of the off-diagonal columns, which aren't used:

```
    672.051639588610      1.055904453421      2.579261265113      0.221646789909
    672.075504357813      0.825267987170      2.051284099615      0.160984087913
    672.099369127016      0.590008728325      1.941331198523      0.112064164617
    672.123233896219      0.543154986060      2.532397946354      0.107505071445
    672.147098665422      0.747691165908      3.939357354944      0.174739332400
    672.170963434625      1.074840659918      5.547055450336      0.302058044683
    672.194828203828      1.329123726907      6.432829821422      0.439165437549
    672.218692973031      1.337184219682      5.959109587623      0.567952098506
    672.242557742234      1.082389993779      4.348784307967      0.708401102468
    672.266422511437      0.732783888434      2.602777797383      0.773107306338
    672.290287280640      0.422779991859      1.363611232030      0.624673778922
    672.314152049843      0.194157345998      0.611785494069      0.341132641724
    672.338016819046      0.068327581146      0.213625043230      0.128579766605
```

In the strongest row the mean of xx, yy and zz is 2.73, so before any further broadening σ = 672.2 eV × (2.73/20000) × 856 Å³/(ħc = 1973.3 eV Å) = 3.98 Mb, as 1 Å² is 100 Mb. The table's scale differs from the bands' by a constant, and on theirs that row is at 8.81 eV.

With the PAW file's arbitrary constant, the hole changes the energy by (-913.512) − (-737.969) = -175.542 eV, and the lowest empty level is at 3.845 eV. So on the scale with that constant, which isn't the photon's energy, the transitions begin at -171.697 eV. This site stands for F9, F12.

A hole in Ag1's 1s shell, on a 2×2×2 mesh. The settings with the hole are below, and then the last cycles without it and with it.

```
ENCUT = 450
LREAL = Auto
NBANDS = 231
ISMEAR = 0
SIGMA = 0.03
NELECT = 440.0
METAGGA = R2SCAN
ICORELEVEL = 2
CLNT = 3
CLN = 1
CLL = 0
CLZ = 1

       N       E                     dE             d eps       ncg     rms          rms(c)
DAV:   7    -0.735868530855E+03    0.13073E-03   -0.19203E-04  3075   0.687E-02    0.443E-02
DAV:   8    -0.735868537802E+03   -0.69470E-05   -0.47698E-05  2100   0.347E-02
   1 F= -.73586854E+03 E0= -.73586854E+03  d E =-.398944E-36
the core state eigenenergies are
  61-  1s -25428.7366  2s  -3762.0916  2p  -3379.7601  3s   -694.9121  3p   -568.0792
       3d   -368.0056

       N       E                     dE             d eps       ncg     rms          rms(c)
DAV:  12    -0.722941341279E+03   -0.21380E-04   -0.84915E-04  4965   0.984E-02    0.510E-02
DAV:  13    -0.722941324044E+03    0.17235E-04   -0.69055E-05  2250   0.372E-02
   1 F= -.72294132E+03 E0= -.72294132E+03  d E =-.215632E-30
```

The transitions use 720 bands on a 3×3×3 mesh, and are amplified 2e+07 times. These are VASP's rows round the strongest, with the energy in eV on its own scale and ε₂ along xx, yy and zz, cut of the off-diagonal columns, which aren't used:

```
  25328.467201132935      0.006278947121      0.000789444145      0.567620897723
  25328.492798684438      0.028497925873      0.002068080630      1.088062599321
  25328.518396235941      0.127714711716      0.006245086767      1.645584826375
  25328.543993787443      0.427111067397      0.019424394993      2.877530249076
  25328.569591338946      0.947361396229      0.044992896010      5.518572157657
  25328.595188890449      1.379430379784      0.070002845483      8.593195492211
  25328.620786441956      1.419182408556      0.076276463972     10.025435566062
  25328.646383993459      1.380278805649      0.072196428179      8.836613413097
  25328.671981544961      1.901135344312      0.086532294713      5.779464727460
  25328.697579096464      3.235871765372      0.134763177758      2.806732488546
  25328.723176647967      5.091374796660      0.205645079913      1.421477697890
  25328.748774199470      6.427961243809      0.256015035648      1.355689585667
  25328.774371750973      5.970584134358      0.236029906316      1.431553426318
```

In the strongest row the mean of xx, yy and zz is 3.84, so before any further broadening σ = 25328.6 eV × (3.84/2e+07) × 856 Å³/(ħc = 1973.3 eV Å) = 0.211 Mb, as 1 Å² is 100 Mb. The table's scale differs from the bands' by a constant, and on theirs that row is at 6.90 eV.

With the PAW file's arbitrary constant, the hole changes the energy by (-722.941) − (-735.869) = 12.927 eV, and the lowest empty level is at 1.657 eV. So on the scale with that constant, which isn't the photon's energy, the transitions begin at 14.584 eV. This site stands for Ag1.

### B2PbF8, a competing phase

Within 0.02 Å its space group is P-1, and its cell of 11 atoms has these vectors in Å, which fix x, y and z: a₁ = (4.6138, -0.0054, 0.0290); a₂ = (0.0283, 4.8886, 0.0088); a₃ = (2.2373, 2.3866, 5.6153). Each atom's number in VASP's tables for this cell (a supercell has its own), its site and its fractional coordinates are:

(This output is printed above, under “NMR shieldings of AgB3PbF12, polymorph S1”.)

(This table is printed above, under “NMR shieldings of AgB3PbF12, polymorph S1”.)

Its holes are made in a supercell of 55 atoms, in which a hole's images lie at least 9.2 Å away. The electron leaves the cell, whose charge a uniform background cancels.

With this electronic permittivity, from r²SCAN for independent particles, the images' energy is 1.056 eV.

(This output is printed above, under “Core-level photoemission of AgB3PbF12, polymorph S1”.)

A hole in B1's 1s shell, on a 2×2×2 mesh. The settings with the hole are below, and then the last cycles without it and with it.

(This output is printed above, under “Core-level photoemission of AgB3PbF12, polymorph S1”.)

The transitions use 528 bands on a 3×4×4 mesh, and are amplified 1000 times. These are VASP's rows round the strongest, with the energy in eV on its own scale and ε₂ along xx, yy and zz, cut of the off-diagonal columns, which aren't used:

```
    189.846884715330      0.138748145961      0.000423900613      0.033582314257
    189.868361101661      0.903630430410      0.002643152150      0.219469362664
    189.889837487992      4.144338263244      0.011577422407      1.010335700906
    189.911313874323     13.393124438552      0.035638207168      3.278476691123
    189.932790260654     30.515735095235      0.077132805694      7.503429216668
    189.954266646986     49.044918197886      0.117435992913     12.118297297263
    189.975743033317     55.619992192966      0.125840483066     13.814657775483
    189.997219419648     44.510885993050      0.094949262473     11.116193353605
    190.018695805979     25.130511139271      0.050461624627      6.311722917166
    190.040172192310     10.004545638831      0.018893043689      2.527126434725
    190.061648578641      2.805958305084      0.004983015010      0.712802408551
    190.083124964972      0.553815745285      0.000925558955      0.141462219289
    190.104601351303      0.076820576135      0.000121004418      0.019725627968
```

In the strongest row the mean of xx, yy and zz is 23.2, so before any further broadening σ = 190.0 eV × (23.2/1000) × 631 Å³/(ħc = 1973.3 eV Å) = 141 Mb, as 1 Å² is 100 Mb. The table's scale differs from the bands' by a constant, and on theirs that row is at 7.22 eV.

With the PAW file's arbitrary constant, the hole changes the energy by (-659.744) − (-642.375) = -17.369 eV, and the lowest empty level is at 4.475 eV. So on the scale with that constant, which isn't the photon's energy, the transitions begin at -12.894 eV. This site stands for B1.

A hole in F1's 1s shell, on a 2×2×2 mesh. The settings with the hole are below, and then the last cycles without it and with it.

(This output is printed above, under “Core-level photoemission of AgB3PbF12, polymorph S1”.)

The transitions use 528 bands on a 3×4×4 mesh, and are amplified 20000 times. These are VASP's rows round the strongest, with the energy in eV on its own scale and ε₂ along xx, yy and zz, cut of the off-diagonal columns, which aren't used:

```
    672.241634911843      3.254413223274      0.006423775259      0.985933120590
    672.265222416526      3.583648996194      0.005498429686      1.074739763068
    672.288809921209      5.195727068107      0.003839639132      1.529073594406
    672.312397425891      9.122221610419      0.003341735986      2.648960703850
    672.335984930574     14.816550041746      0.004030162975      4.266561300052
    672.359572435256     20.094819654637      0.004630775031      5.750495763866
    672.383159939939     21.747671521017      0.004221116076      6.198417046927
    672.406747444622     17.900479073386      0.002932908838      5.093139951425
    672.430334949304     10.720294246924      0.001519138751      3.050590966217
    672.453922453987      4.524880370255      0.000571288403      1.289374585977
    672.477509958669      1.318624376248      0.000152285825      0.376535375449
    672.501097463352      0.261666487552      0.000028274858      0.074902010546
    672.524684968035      0.034989744715      0.000003610225      0.010040735865
```

In the strongest row the mean of xx, yy and zz is 9.32, so before any further broadening σ = 672.4 eV × (9.32/20000) × 631 Å³/(ħc = 1973.3 eV Å) = 10 Mb, as 1 Å² is 100 Mb. The table's scale differs from the bands' by a constant, and on theirs that row is at 9.00 eV.

With the PAW file's arbitrary constant, the hole changes the energy by (-818.608) − (-642.428) = -176.180 eV, and the lowest empty level is at 4.429 eV. So on the scale with that constant, which isn't the photon's energy, the transitions begin at -171.751 eV. This site stands for F1.

A hole in F4's 1s shell, on a 2×2×2 mesh. The settings with the hole are below, and then the last cycles without it and with it.

(This output is printed above, under “Core-level photoemission of AgB3PbF12, polymorph S1”.)

The transitions use 528 bands on a 3×4×4 mesh, and are amplified 20000 times. These are VASP's rows round the strongest, with the energy in eV on its own scale and ε₂ along xx, yy and zz, cut of the off-diagonal columns, which aren't used:

```
    672.234611267446      0.037493892873      0.002134222223      2.347778805496
    672.258241041577      0.074871832421      0.003814365318      4.627541181124
    672.281870815707      0.131071514731      0.008109766109      8.078223159579
    672.305500589838      0.195732956061      0.013038735839     11.924927395931
    672.329130363969      0.259616626462      0.015138948272     15.462024339352
    672.352760138099      0.309570365456      0.013214383382     17.979392056327
    672.376389912230      0.321488907505      0.009568025083     18.303260888977
    672.400019686361      0.275272369131      0.006379195281     15.405473224750
    672.423649460491      0.184957563812      0.003919011397     10.161110173319
    672.447279234622      0.093450647649      0.001994923058      5.037888519048
    672.470909008753      0.034043040813      0.000753473203      1.806370132386
    672.494538782883      0.008605431734      0.000197087335      0.451600774785
    672.518168557014      0.001465964038      0.000034433693      0.076429346249
```

In the strongest row the mean of xx, yy and zz is 6.21, so before any further broadening σ = 672.4 eV × (6.21/20000) × 631 Å³/(ħc = 1973.3 eV Å) = 6.68 Mb, as 1 Å² is 100 Mb. The table's scale differs from the bands' by a constant, and on theirs that row is at 8.99 eV.

With the PAW file's arbitrary constant, the hole changes the energy by (-818.571) − (-642.426) = -176.145 eV, and the lowest empty level is at 4.381 eV. So on the scale with that constant, which isn't the photon's energy, the transitions begin at -171.764 eV. This site stands for F2, F3, F4.

### AgBF4, a competing phase

Within 0.02 Å its space group is Pnma, and its cell of 24 atoms has these vectors in Å, which fix x, y and z: a₁ = (0.0000, 5.1863, 0.0000); a₂ = (0.0000, 0.0000, 6.6291); a₃ = (7.9544, 0.0000, 0.0000). Each atom's number in VASP's tables for this cell (a supercell has its own), its site and its fractional coordinates are:

(This output is printed above, under “NMR shieldings of AgB3PbF12, polymorph S1”.)

(This table is printed above, under “NMR shieldings of AgB3PbF12, polymorph S1”.)

Its holes are made in a supercell of 48 atoms, in which a hole's images lie at least 8.4 Å away. The electron leaves the cell, whose charge a uniform background cancels.

With this electronic permittivity, from r²SCAN for independent particles, the images' energy is 1.115 eV.

(This output is printed above, under “Core-level photoemission of AgB3PbF12, polymorph S1”.)

A hole in B1's 1s shell, on a 3×3×2 mesh. The settings with the hole are below, and then the last cycles without it and with it.

(This output is printed above, under “Core-level photoemission of AgB3PbF12, polymorph S1”.)

The transitions use 480 bands on a 4×4×3 mesh, and are amplified 1000 times. These are VASP's rows round the strongest, with the energy in eV on its own scale and ε₂ along xx, yy and zz, cut of the off-diagonal columns, which aren't used:

```
    190.279880658966      0.000214510740      0.188905703298      0.000687056751
    190.301503968439      0.001399725617      1.302578118806      0.004816674168
    190.323127277911      0.006303860045      6.240802752603      0.023506943049
    190.344750587384      0.019603058599     20.807871854774      0.079974548708
    190.366373896856      0.042112534201     48.368233523557      0.189928129047
    190.387997206329      0.062535282289     78.554233990602      0.315213402601
    190.409620515801      0.064237027078     89.357484561303      0.366009578552
    190.431243825274      0.045729048063     71.392898202759      0.299129309916
    190.452867134746      0.023103685016     40.184159556107      0.188877373800
    190.474490444219      0.012592937651     15.983984663568      0.216624187014
    190.496113753691      0.032228968828      4.508822111970      0.868119669914
    190.517737063164      0.143781792714      0.917577052128      3.719854651954
    190.539360372636      0.510793909238      0.183578799274     12.458344982777
```

In the strongest row the mean of xx, yy and zz is 29.9, so before any further broadening σ = 190.4 eV × (29.9/1000) × 547 Å³/(ħc = 1973.3 eV Å) = 158 Mb, as 1 Å² is 100 Mb. The table's scale differs from the bands' by a constant, and on theirs that row is at 7.65 eV.

With the PAW file's arbitrary constant, the hole changes the energy by (-465.897) − (-447.908) = -17.989 eV, and the lowest empty level is at 4.386 eV. So on the scale with that constant, which isn't the photon's energy, the transitions begin at -13.604 eV. This site stands for B1.

A hole in F1's 1s shell, on a 3×3×2 mesh. The settings with the hole are below, and then the last cycles without it and with it.

(This output is printed above, under “Core-level photoemission of AgB3PbF12, polymorph S1”.)

The transitions use 480 bands on a 4×4×3 mesh, and are amplified 20000 times. These are VASP's rows round the strongest, with the energy in eV on its own scale and ε₂ along xx, yy and zz, cut of the off-diagonal columns, which aren't used:

```
    674.614281811044      4.198774262321      0.767159210103      1.190261195438
    674.638003404875      3.489556960216      0.666453288013      1.333155974332
    674.661724998706      3.665444917663      0.585283075970      1.745688796163
    674.685446592537      4.750140893470      0.574111313242      2.296161454941
    674.709168186368      6.488396867369      0.622677902194      2.964746756207
    674.732889780199      8.152472279591      0.656522253981      3.642539038781
    674.756611374030      8.479245695085      0.625324723864      3.798600836877
    674.780332967861      7.133645191678      0.573946255058      3.134628969736
    674.804054561692      5.403224860450      0.551319564814      2.200289443807
    674.827776155523      4.380075800957      0.532386689693      1.653726901416
    674.851497749354      4.178235802938      0.512283867185      1.647751073564
    674.875219343185      4.630194425415      0.525102364415      2.055895187010
    674.898940937016      5.202681079697      0.538190037633      2.534073944198
```

In the strongest row the mean of xx, yy and zz is 4.3, so before any further broadening σ = 674.8 eV × (4.3/20000) × 547 Å³/(ħc = 1973.3 eV Å) = 4.02 Mb, as 1 Å² is 100 Mb. The table's scale differs from the bands' by a constant, and on theirs that row is at 11.37 eV.

With the PAW file's arbitrary constant, the hole changes the energy by (-624.667) − (-447.964) = -176.704 eV, and the lowest empty level is at 4.362 eV. So on the scale with that constant, which isn't the photon's energy, the transitions begin at -172.341 eV. This site stands for F1.

A hole in F3's 1s shell, on a 3×3×2 mesh. The settings with the hole are below, and then the last cycles without it and with it.

(This output is printed above, under “Core-level photoemission of AgB3PbF12, polymorph S1”.)

The transitions use 480 bands on a 4×4×3 mesh, and are amplified 20000 times. These are VASP's rows round the strongest, with the energy in eV on its own scale and ε₂ along xx, yy and zz, cut of the off-diagonal columns, which aren't used:

```
    674.347716031633      0.576113108626      3.894564683208      3.432093911971
    674.371392309136      0.601857941977      3.632686880653      3.069988964278
    674.395068586639      0.635025766223      3.616905708544      2.725194640033
    674.418744864143      0.645711021638      3.991224840991      2.671763700090
    674.442421141646      0.640049076864      4.987796772619      3.082641251784
    674.466097419149      0.605614350837      6.116555167001      3.532544905496
    674.489773696652      0.537986694310      6.486487044140      3.521413994411
    674.513449974155      0.490160911799      5.874202900362      3.141440869338
    674.537126251659      0.495980381673      4.919682583399      2.822106913878
    674.560802529162      0.526635578290      4.226130816040      2.713456602361
    674.584478806665      0.562104597371      3.925361596218      2.686765827533
    674.608155084168      0.610840566225      4.056536455344      2.680606113175
    674.631831361671      0.651533246775      4.550859227580      2.703731785073
```

In the strongest row the mean of xx, yy and zz is 3.52, so before any further broadening σ = 674.5 eV × (3.52/20000) × 547 Å³/(ħc = 1973.3 eV Å) = 3.29 Mb, as 1 Å² is 100 Mb. The table's scale differs from the bands' by a constant, and on theirs that row is at 11.11 eV.

With the PAW file's arbitrary constant, the hole changes the energy by (-624.688) − (-447.957) = -176.731 eV, and the lowest empty level is at 4.287 eV. So on the scale with that constant, which isn't the photon's energy, the transitions begin at -172.444 eV. This site stands for F2, F3.

A hole in Ag1's 1s shell, on a 3×3×2 mesh. The settings with the hole are below, and then the last cycles without it and with it.

```
ENCUT = 450
LREAL = Auto
NBANDS = 180
ISMEAR = 0
SIGMA = 0.03
NELECT = 344.0
METAGGA = R2SCAN
ICORELEVEL = 2
CLNT = 3
CLN = 1
CLL = 0
CLZ = 1

       N       E                     dE             d eps       ncg     rms          rms(c)
DAV:   5    -0.445867428062E+03   -0.38618E-03   -0.22084E-03  5108   0.268E-01    0.585E-02
DAV:   6    -0.445867406935E+03    0.21127E-04   -0.23290E-04  2840   0.783E-02
   1 F= -.44586741E+03 E0= -.44586741E+03  d E =-.114140E-19
the core state eigenenergies are
  41-  1s -25427.3903  2s  -3760.7330  2p  -3378.4024  3s   -693.5478  3p   -566.7149
       3d   -366.6413

       N       E                     dE             d eps       ncg     rms          rms(c)
DAV:  12    -0.434333962634E+03    0.87229E-04   -0.37354E-04  3908   0.136E-01    0.406E-02
DAV:  13    -0.434333943092E+03    0.19542E-04   -0.29206E-04  3360   0.921E-02
   1 F= -.43433394E+03 E0= -.43433394E+03  d E =-.199327E-19
```

The transitions use 496 bands on a 4×4×3 mesh, and are amplified 2e+07 times. These are VASP's rows round the strongest, with the energy in eV on its own scale and ε₂ along xx, yy and zz, cut of the off-diagonal columns, which aren't used:

```
  25330.199060719722      0.048371522195      5.550477303431      1.301404963434
  25330.224661020024      0.060009451674      5.435098920768      1.188849864020
  25330.250261320329      0.082531675053      6.548905901453      1.304183223946
  25330.275861620630      0.124949271681      8.517845876872      1.654189393739
  25330.301461920932      0.241487480031     10.081619969838      2.606781791689
  25330.327062221237      0.497646109199     10.083700688465      4.623766052859
  25330.352662521538      0.825116083219      8.589876957816      7.160939703049
  25330.378262821843      0.995483336494      6.382190736881      8.504871671333
  25330.403863122145      0.943181343062      4.219318705608      7.709641117417
  25330.429463422450      0.924816089290      2.661440541524      6.170134065043
  25330.455063722751      1.127233109013      1.865793579931      5.675491856698
  25330.480664023056      1.441142700377      1.685301400503      6.103582643570
  25330.506264323358      1.702297655606      1.897148244430      6.754022434141
```

In the strongest row the mean of xx, yy and zz is 5.53, so before any further broadening σ = 25330.4 eV × (5.53/2e+07) × 547 Å³/(ħc = 1973.3 eV Å) = 0.194 Mb, as 1 Å² is 100 Mb. The table's scale differs from the bands' by a constant, and on theirs that row is at 8.63 eV.

With the PAW file's arbitrary constant, the hole changes the energy by (-434.334) − (-445.867) = 11.533 eV, and the lowest empty level is at 3.089 eV. So on the scale with that constant, which isn't the photon's energy, the transitions begin at 14.623 eV. This site stands for Ag1.

### The spectra

Each is the mean over directions and sites, broadened by a Gaussian of 0.7 eV and a Lorentzian of 0.4 eV. Energies are counted from where the reference's curve first reaches half its greatest height. Two crystals' maxima need not be the same features. So the reference's whole curve is moved, in steps of 0.01 eV up to 4 either way, and scaled, until it fits the other best by least squares, leaving out the last 4 eV. The misfit is the root mean square of what is left, as a share of the curve's own, and the shift is given only where that is under 15%. Transitions are kept up to 20 eV above the lowest empty level, or until bands run out, so an edge with weak low states ends soon after its main peak. A charged cell's images would raise a tightly bound final state by their energy and lower a free one by as much, so they aren't corrected for. The error bar is the largest of the difference between two crystals' image energies, the fit's own uncertainty, taken as half the range of shifts whose misfit is within a tenth of the best, and the spectra's step of 0.05 eV. Pb's edge in AgB3PbF12 wasn't calculated. In S1 these sites' edges stand in for their element's other sites: B2 (of 3 sites); F2, F4 and F12 (of 12 sites).

#### B

The curves' zero, the half height of B2PbF8's, lies at -10.61 eV on the scale with the file's constant. The cross-sections are in Mb per atom.

| Energy (eV) | AgB3PbF12 (S1) | B2PbF8 | AgBF4 |
| --- | --- | --- | --- |
| -6.00 | 0.0291 | 0.0269 | 0 |
| -5.75 | 0.0382 | 0.0316 | 0 |
| -5.50 | 0.0512 | 0.0485 | 0.0503 |
| -5.25 | 0.0647 | 0.0628 | 0.0682 |
| -5.00 | 0.0948 | 0.0732 | 0.0882 |
| -4.75 | 0.122 | 0.0979 | 0.11 |
| -4.50 | 0.143 | 0.132 | 0.125 |
| -4.25 | 0.165 | 0.156 | 0.141 |
| -4.00 | 0.19 | 0.181 | 0.158 |
| -3.75 | 0.222 | 0.21 | 0.18 |
| -3.50 | 0.264 | 0.248 | 0.207 |
| -3.25 | 0.326 | 0.299 | 0.241 |
| -3.00 | 0.43 | 0.378 | 0.287 |
| -2.75 | 0.602 | 0.511 | 0.349 |
| -2.50 | 0.829 | 0.763 | 0.438 |
| -2.25 | 1.08 | 1.23 | 0.567 |
| -2.00 | 1.45 | 2.02 | 0.769 |
| -1.75 | 2.29 | 3.05 | 1.1 |
| -1.50 | 4 | 4.05 | 1.64 |
| -1.25 | 6.47 | 4.8 | 2.51 |
| -1.00 | 8.55 | 5.49 | 3.75 |
| -0.75 | 9.13 | 6.47 | 5.22 |
| -0.50 | 8.85 | 7.67 | 7.09 |
| -0.25 | 9.58 | 8.94 | 10.8 |
| +0.00 | 12.2 | 11 | 17.9 |
| +0.25 | 16.1 | 14.3 | 25.6 |
| +0.50 | 20.3 | 17.1 | 28.1 |
| +0.75 | 23 | 18.9 | 24.6 |
| +1.00 | 21.4 | 20.8 | 18.5 |
| +1.25 | 15.7 | 21 | 12 |
| +1.50 | 9.73 | 16.8 | 6.64 |
| +1.75 | 5.67 | 10.5 | 3.56 |
| +2.00 | 3.49 | 5.65 | 2.28 |
| +2.25 | 2.44 | 2.97 | 1.86 |
| +2.50 | 1.9 | 1.72 | 1.81 |
| +2.75 | 1.55 | 1.16 | 1.94 |
| +3.00 | 1.3 | 0.896 | 2.1 |
| +3.25 | 1.15 | 0.774 | 2.11 |
| +3.50 | 1.09 | 0.725 | 1.96 |
| +3.75 | 1.06 | 0.723 | 1.75 |
| +4.00 | 1.04 | 0.745 | 1.52 |
| +4.25 | 1.04 | 0.753 | 1.27 |
| +4.50 | 1.05 | 0.727 | 1.05 |
| +4.75 | 1.04 | 0.7 | 0.894 |
| +5.00 | 0.972 | 0.724 | 0.767 |
| +5.25 | 0.85 | 0.798 | 0.662 |
| +5.50 | 0.741 | 0.879 | 0.594 |
| +5.75 | 0.688 | 0.936 | 0.565 |
| +6.00 | 0.683 | 0.98 | 0.568 |
| +6.25 | 0.701 | 1.02 | 0.609 |
| +6.50 | 0.732 | 1.02 | 0.668 |
| +6.75 | 0.767 | 1.02 | 0.725 |
| +7.00 | 0.783 | 1.02 | 0.716 |
| +7.25 | 0.797 | 1.02 | 0.683 |
| +7.50 | 0.813 | 1 | 0.678 |
| +7.75 | 0.847 | 0.98 | 0.717 |
| +8.00 | 0.903 | 0.947 | 0.793 |
| +8.25 | 0.96 | 0.91 | 0.904 |
| +8.50 | 0.995 | 0.867 | 1.05 |
| +8.75 | 1 | 0.826 | 1.19 |
| +9.00 | 0.997 | 0.803 | 1.32 |
| +9.25 | 0.995 | 0.805 | 1.43 |
| +9.50 | 0.993 | 0.819 | 1.5 |
| +9.75 | 0.989 | 0.832 | 1.51 |
| +10.00 | 0.992 | 0.853 | 1.44 |
| +10.25 | 1 | 0.894 | 1.3 |
| +10.50 | 1.01 | 0.948 | 1.16 |
| +10.75 | 1.02 | 1 | 1.04 |
| +11.00 | 1.03 | 1.06 | 0.974 |
| +11.25 | 1.06 | 1.13 | 0.951 |
| +11.50 | 1.09 | 1.2 | 0.987 |
| +11.75 | 1.1 | 1.23 | 1.08 |
| +12.00 | 1.1 | 1.24 | 1.2 |
| +12.25 | 1.06 | 1.25 | 1.27 |
| +12.50 | 1.01 | 1.25 | 1.29 |
| +12.75 | 0.953 | 1.26 | 1.25 |
| +13.00 | 0.896 | 1.24 | 1.18 |
| +13.25 | 0.853 | 1.18 | 1.08 |
| +13.50 | 0.837 | 1.07 | 0.973 |
| +13.75 | 0.849 | 0.955 | 0.887 |
| +14.00 | 0.875 | 0.87 | 0.828 |
| +14.25 | 0.898 | 0.809 | 0.792 |
| +14.50 | 0.913 | 0.759 | 0.764 |
| +14.75 | 0.912 | 0.717 | 0.722 |
| +15.00 | 0.881 | 0.693 | 0.669 |
| +15.25 | 0.821 | 0.698 | 0.636 |
| +15.50 | 0.756 | 0.724 | 0.642 |
| +15.75 | 0.714 | 0.742 | 0.664 |
| +16.00 | 0.708 | 0.743 |  |
| +16.25 | 0.727 | 0.744 |  |
| +16.50 | 0.75 | 0.756 |  |

#### F

The curves' zero, the half height of B2PbF8's, lies at -167.46 eV on the scale with the file's constant. The cross-sections are in Mb per atom.

| Energy (eV) | AgB3PbF12 (S1) | B2PbF8 | AgBF4 |
| --- | --- | --- | --- |
| -8.00 | 0 | 0 | 0 |
| -7.75 | 0.00152 | 0 | 0 |
| -7.50 | 0.00176 | 0 | 0.00173 |
| -7.25 | 0.00205 | 0.00171 | 0.00196 |
| -7.00 | 0.00241 | 0.00196 | 0.00224 |
| -6.75 | 0.00288 | 0.00228 | 0.00258 |
| -6.50 | 0.00368 | 0.00269 | 0.0031 |
| -6.25 | 0.00508 | 0.00323 | 0.00406 |
| -6.00 | 0.00726 | 0.00399 | 0.00521 |
| -5.75 | 0.0111 | 0.00557 | 0.00649 |
| -5.50 | 0.0188 | 0.00853 | 0.00847 |
| -5.25 | 0.0307 | 0.0119 | 0.0117 |
| -5.00 | 0.0412 | 0.0182 | 0.017 |
| -4.75 | 0.0473 | 0.0318 | 0.0254 |
| -4.50 | 0.0592 | 0.0584 | 0.039 |
| -4.25 | 0.09 | 0.0947 | 0.0629 |
| -4.00 | 0.134 | 0.128 | 0.107 |
| -3.75 | 0.163 | 0.149 | 0.175 |
| -3.50 | 0.16 | 0.162 | 0.253 |
| -3.25 | 0.15 | 0.172 | 0.302 |
| -3.00 | 0.161 | 0.176 | 0.297 |
| -2.75 | 0.184 | 0.167 | 0.253 |
| -2.50 | 0.192 | 0.151 | 0.198 |
| -2.25 | 0.179 | 0.137 | 0.149 |
| -2.00 | 0.155 | 0.124 | 0.111 |
| -1.75 | 0.136 | 0.105 | 0.0895 |
| -1.50 | 0.132 | 0.0872 | 0.0897 |
| -1.25 | 0.16 | 0.0816 | 0.12 |
| -1.00 | 0.245 | 0.0958 | 0.197 |
| -0.75 | 0.396 | 0.141 | 0.334 |
| -0.50 | 0.568 | 0.254 | 0.49 |
| -0.25 | 0.689 | 0.495 | 0.588 |
| +0.00 | 0.771 | 0.842 | 0.639 |
| +0.25 | 0.897 | 1.07 | 0.733 |
| +0.50 | 1.07 | 0.986 | 0.89 |
| +0.75 | 1.19 | 0.815 | 1.05 |
| +1.00 | 1.22 | 0.872 | 1.19 |
| +1.25 | 1.23 | 1.17 | 1.35 |
| +1.50 | 1.29 | 1.49 | 1.56 |
| +1.75 | 1.35 | 1.61 | 1.71 |
| +2.00 | 1.3 | 1.49 | 1.68 |
| +2.25 | 1.14 | 1.26 | 1.46 |
| +2.50 | 0.964 | 1.04 | 1.18 |
| +2.75 | 0.843 | 0.88 | 0.935 |
| +3.00 | 0.768 | 0.736 | 0.768 |
| +3.25 | 0.709 | 0.627 | 0.65 |
| +3.50 | 0.645 | 0.563 | 0.546 |
| +3.75 | 0.57 | 0.528 | 0.449 |
| +4.00 | 0.496 | 0.517 | 0.368 |
| +4.25 | 0.438 | 0.529 | 0.308 |
| +4.50 | 0.399 | 0.548 | 0.275 |
| +4.75 | 0.377 | 0.553 | 0.267 |
| +5.00 | 0.363 | 0.528 | 0.268 |
| +5.25 | 0.349 | 0.479 | 0.264 |
| +5.50 | 0.335 | 0.43 | 0.254 |
| +5.75 | 0.317 | 0.403 | 0.241 |
| +6.00 | 0.297 | 0.406 | 0.225 |
| +6.25 | 0.275 | 0.43 | 0.209 |
| +6.50 | 0.259 | 0.448 | 0.203 |
| +6.75 | 0.253 | 0.44 | 0.21 |
| +7.00 | 0.256 | 0.414 | 0.225 |
| +7.25 | 0.263 | 0.39 | 0.239 |
| +7.50 | 0.27 | 0.373 | 0.243 |
| +7.75 | 0.276 | 0.354 | 0.242 |
| +8.00 | 0.279 | 0.325 | 0.24 |
| +8.25 | 0.276 | 0.299 | 0.237 |
| +8.50 | 0.267 | 0.284 | 0.231 |
| +8.75 | 0.259 | 0.276 | 0.222 |
| +9.00 | 0.254 | 0.266 | 0.213 |
| +9.25 | 0.252 | 0.249 | 0.21 |
| +9.50 | 0.249 | 0.233 | 0.21 |
| +9.75 | 0.25 | 0.222 | 0.213 |
| +10.00 | 0.257 | 0.215 | 0.223 |
| +10.25 | 0.267 | 0.211 | 0.248 |
| +10.50 | 0.275 | 0.211 | 0.283 |
| +10.75 | 0.277 | 0.216 | 0.317 |
| +11.00 | 0.272 | 0.226 | 0.342 |
| +11.25 | 0.263 | 0.235 | 0.357 |
| +11.50 | 0.254 | 0.238 | 0.365 |
| +11.75 | 0.245 | 0.235 | 0.371 |
| +12.00 | 0.238 | 0.23 | 0.376 |
| +12.25 | 0.232 | 0.223 | 0.382 |
| +12.50 | 0.228 | 0.213 | 0.39 |
| +12.75 | 0.225 | 0.2 | 0.391 |
| +13.00 | 0.225 | 0.188 | 0.372 |
| +13.25 | 0.224 | 0.183 | 0.335 |
| +13.50 | 0.223 | 0.185 | 0.296 |
| +13.75 | 0.223 | 0.191 | 0.265 |
| +14.00 |  | 0.197 |  |
| +14.25 |  | 0.205 |  |
| +14.50 |  | 0.216 |  |

#### Ag

The curves' zero, the half height of AgBF4's, lies at 19.75 eV on the scale with the file's constant. The cross-sections are in Mb per atom.

| Energy (eV) | AgB3PbF12 (S1) | AgBF4 |
| --- | --- | --- |
| -8.15 | 0 | 0 |
| -7.90 | 0 | 0 |
| -7.65 | 0 | 0 |
| -7.40 | 0 | 0 |
| -7.15 | 0 | 0 |
| -6.90 | 0 | 0 |
| -6.65 | 0 | 0 |
| -6.40 | 0 | 0 |
| -6.15 | 0.0000536 | 0 |
| -5.90 | 0.000076 | 0 |
| -5.65 | 0.00014 | 0 |
| -5.40 | 0.000192 | 0.000107 |
| -5.15 | 0.000228 | 0.000156 |
| -4.90 | 0.000273 | 0.000218 |
| -4.65 | 0.000315 | 0.000252 |
| -4.40 | 0.000369 | 0.000284 |
| -4.15 | 0.000449 | 0.000325 |
| -3.90 | 0.000575 | 0.000381 |
| -3.65 | 0.000811 | 0.000459 |
| -3.40 | 0.00131 | 0.000584 |
| -3.15 | 0.00226 | 0.000795 |
| -2.90 | 0.0035 | 0.0011 |
| -2.65 | 0.00435 | 0.00146 |
| -2.40 | 0.00444 | 0.00182 |
| -2.15 | 0.00434 | 0.0022 |
| -1.90 | 0.00483 | 0.00263 |
| -1.65 | 0.00636 | 0.00304 |
| -1.40 | 0.00857 | 0.00338 |
| -1.15 | 0.0103 | 0.00373 |
| -0.90 | 0.0114 | 0.00451 |
| -0.65 | 0.0141 | 0.00667 |
| -0.40 | 0.0218 | 0.0122 |
| -0.15 | 0.0348 | 0.0241 |
| +0.10 | 0.0459 | 0.0424 |
| +0.35 | 0.0458 | 0.0587 |
| +0.60 | 0.0363 | 0.0632 |
| +0.85 | 0.0257 | 0.0552 |
| +1.10 | 0.0178 | 0.0411 |
| +1.35 | 0.0125 | 0.0276 |
| +1.60 | 0.0103 | 0.0194 |
| +1.85 | 0.0105 | 0.0161 |
| +2.10 | 0.0113 | 0.015 |
| +2.35 | 0.0114 | 0.0149 |
| +2.60 | 0.0106 | 0.0153 |
| +2.85 | 0.0103 | 0.0154 |
| +3.10 | 0.011 | 0.0151 |
| +3.35 | 0.0124 | 0.0143 |
| +3.60 | 0.0145 | 0.013 |
| +3.85 | 0.016 | 0.0113 |
| +4.10 | 0.0155 | 0.00968 |
| +4.35 | 0.0137 | 0.00825 |
| +4.60 | 0.0124 | 0.00716 |
| +4.85 | 0.012 | 0.00634 |
| +5.10 | 0.0122 | 0.00588 |
| +5.35 | 0.0123 | 0.00594 |
| +5.60 | 0.0118 | 0.00638 |
| +5.85 | 0.0109 | 0.00675 |
| +6.10 | 0.00995 | 0.0068 |
| +6.35 | 0.00911 | 0.00652 |
| +6.60 | 0.00834 | 0.00603 |
| +6.85 | 0.00762 | 0.00546 |
| +7.10 | 0.00697 | 0.00491 |
| +7.35 | 0.00649 | 0.00467 |
| +7.60 | 0.00615 | 0.0047 |
| +7.85 | 0.00594 | 0.00467 |
| +8.10 | 0.00596 | 0.00433 |
| +8.35 | 0.0062 | 0.00384 |
| +8.60 | 0.00654 | 0.00349 |
| +8.85 | 0.00698 | 0.00339 |
| +9.10 | 0.00742 | 0.00346 |
| +9.35 | 0.00755 | 0.00359 |
| +9.60 | 0.00723 | 0.00372 |
| +9.85 | 0.00673 | 0.00385 |
| +10.10 | 0.0064 | 0.00396 |
| +10.35 | 0.00641 | 0.004 |
| +10.60 | 0.00676 | 0.00396 |
| +10.85 | 0.00743 | 0.00394 |
| +11.10 | 0.00831 | 0.00404 |
| +11.35 | 0.00908 | 0.00429 |
| +11.60 | 0.00941 | 0.00459 |
| +11.85 | 0.00928 | 0.00485 |
| +12.10 | 0.0088 | 0.00505 |
| +12.35 | 0.00819 | 0.00525 |
| +12.60 | 0.00772 | 0.00545 |
| +12.85 | 0.00742 | 0.00569 |
| +13.10 | 0.00715 | 0.006 |
| +13.35 | 0.0069 | 0.00633 |
| +13.60 | 0.00669 | 0.00655 |

| Element | Phase | Fitted shift (eV) | The fit's uncertainty (eV) | Difference of image energies (eV) |
| --- | --- | --- | --- | --- |
| B | AgB3PbF12 (S1) | -0.25 | 0.05 | 0.06 |

| Element | Phase | Reference | Up to five most prominent maxima, in eV (height in Mb) | Misfit to the reference (%) | Shift that aligns them (eV) |
| --- | --- | --- | --- | --- | --- |
| B | AgB3PbF12 (S1) | B2PbF8 | +0.8 (23.1) | 11.4 | -0.25 ± 0.06 |
| B | B2PbF8 | B2PbF8 | +1.1 (21.4) | the reference |  |
| B | AgBF4 | B2PbF8 | +0.4 (28.2), +9.6 (1.52) | 26.2 | shapes differ |
| F | AgB3PbF12 (S1) | B2PbF8 | -2.5 (0.192), +1.8 (1.35) | 19.6 | shapes differ |
| F | B2PbF8 | B2PbF8 | -3.0 (0.176), +0.3 (1.07), +1.8 (1.61) | the reference |  |
| F | AgBF4 | B2PbF8 | -3.1 (0.306), +1.8 (1.72), +12.6 (0.392) | 24.1 | shapes differ |
| Ag | AgB3PbF12 (S1) | AgBF4 | +0.2 (0.0474), +3.9 (0.0161), +11.6 (0.00942) | 28.3 | shapes differ |
| Ag | AgBF4 | AgBF4 | +0.5 (0.0634) | the reference |  |

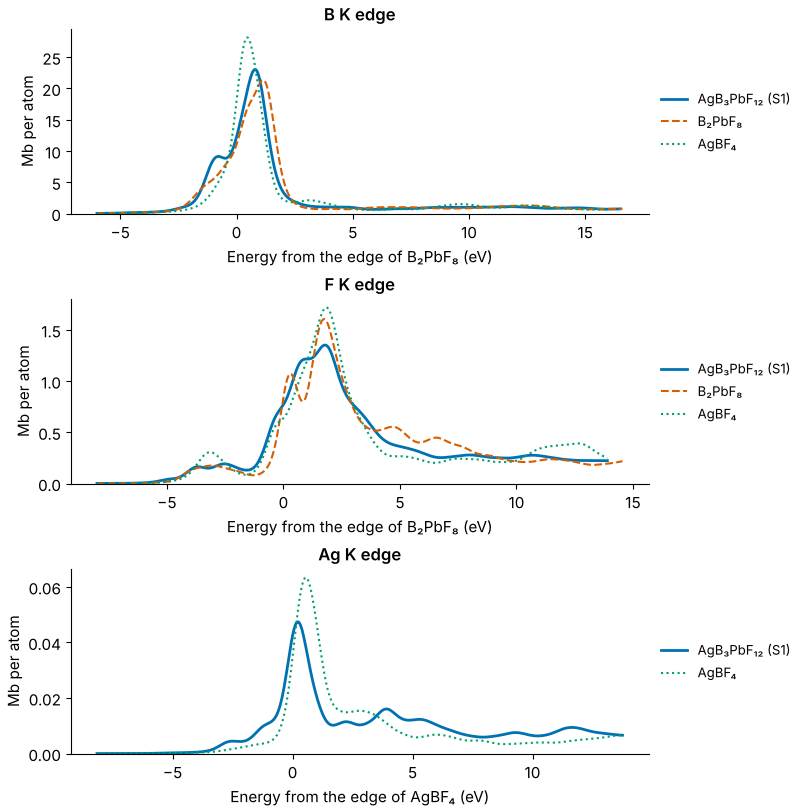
The K edges of a powder of AgB3PbF12 (S1) and of its competing phases, with a whole core hole, in r²SCAN. Lines are broadened by a Gaussian of 0.7 eV and a Lorentzian of 0.4 eV. The hole's lifetime isn't included, and would blur a heavy element's edge much more.

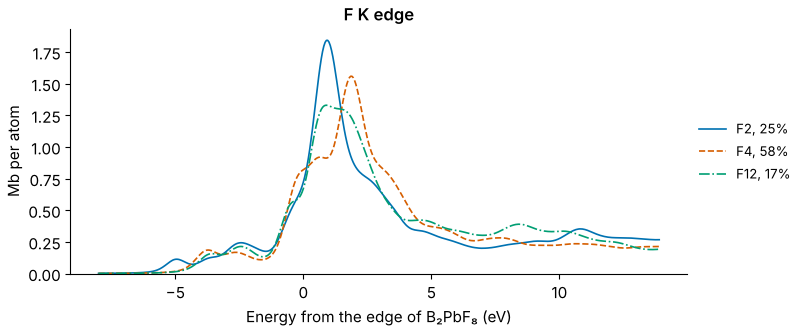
The K edges of single sites of AgB3PbF12 (S1), each with the share of the element's atoms that it stands for.


Each is the whole time from the start to the converged result. Like runs can differ several times over from one machine to another.

```
```

Further known sources of error: forms, sites, paths or phases that the search missed.

## Band edges against the vacuum of AgB₃PbF₁₂, polymorph S1

### Set-up

The slabs are cut from polymorph S1, as DFT relaxed it. The slabs are those of the surface energies, with the same indices.

A crystal's levels have no zero of their own, so a slab ties them to the vacuum. A thin slab's own levels are moved by its faces and by confinement, so the crystal's edges are carried into it instead, by the potential at the cores of the atoms in its middle. The ionisation energy runs from the valence top to the vacuum, and the electron affinity from the conduction bottom. Both depend on the face, through its dipole.

### The crystal

In r²SCAN+rVV10 on a 4×3×3 mesh, VASP printed the potential at each atom's core, and the levels at the k-points of the two edges:

```
 average (electrostatic) potential at core
       1 -33.7164       2 -33.7645       3 -33.7653       4 -33.7164       5 -33.7645
       6 -33.7653       7-121.8120       8-121.8219       9-121.8130      10-121.6720
      11-121.6545      12-121.6437      13-121.8120      14-121.6967      15-121.8130
      16-121.8219      17-121.6545      18-121.6437      19-121.6471      20-121.5966
      21-121.6416      22-121.6720      23-121.6773      24-121.5128      25-121.6773
      26-121.6967      27-121.5128      28-121.5966      29-121.6471      30-121.6416
      31 -96.1788      32 -96.1788      33 -60.0333      34 -60.0333

 k-point    13 :       0.0000   -0.3333    0.3333
  band No.  band energies     occupation 
    126      -0.4255      2.00000
    127      -0.4158      2.00000
    128      -0.3135      2.00000
    129       4.0823      0.00000
    130       5.7095      0.00000
    131       5.7561      0.00000
```

The highest filled level is −0.314 eV and the lowest empty one 4.082, on the crystal's own zero. The band structure of this state, which has more k-points and is given with its DFT results, found its top 0.000 eV above the mesh's, so at −0.314 eV, and a gap of 4.396.

### The (1 0 −1) face

The slab has 68 atoms in 2 repeats of the crystal, and as cut is 15.6 Å thick. No thicker one was run in DFT.

This is VASP's electrostatic energy of an electron, averaged over planes, on the slab's own zero. Each pair is a height above the slab's middle in Å and the energy in eV.

```
−14.50 4.031; −14.00 4.030; −13.50 4.030; −13.00 4.029; −12.50 4.028; −12.00 4.027; −11.50 4.026; −11.00 4.025; −10.50 4.023; −10.00 4.020; −9.50 4.003; −9.00 3.871; −8.50 2.668; −8.00 0.130; −7.50 0.675; −7.00 −0.964; −6.50 −4.497; −6.00 −5.530; −5.50 −3.452; −5.00 −2.245; −4.50 −3.872; −4.00 −4.860; −3.50 −4.534; −3.00 −2.486; −2.50 −2.072; −2.00 −5.397; −1.50 −5.734; −1.00 −0.934; −0.50 −2.932; 0.00 −7.931; 0.50 −2.920; 1.00 −0.937; 1.50 −5.748; 2.00 −5.384; 2.50 −2.072; 3.00 −2.489; 3.50 −4.534; 4.00 −4.861; 4.50 −3.863; 5.00 −2.247; 5.50 −3.458; 6.00 −5.532; 6.50 −4.488; 7.00 −0.958; 7.50 0.675; 8.00 0.131; 8.50 2.674; 9.00 3.871; 9.50 4.003; 10.00 4.020; 10.50 4.023; 11.00 4.025; 11.50 4.026; 12.00 4.027; 12.50 4.028; 13.00 4.029; 13.50 4.030; 14.00 4.030; 14.50 4.031
```

The vacuum level, read 1.5 Å from the cell's edge, is 4.030 eV. It changes by 0.001 eV over the next 0.7 Å inward.

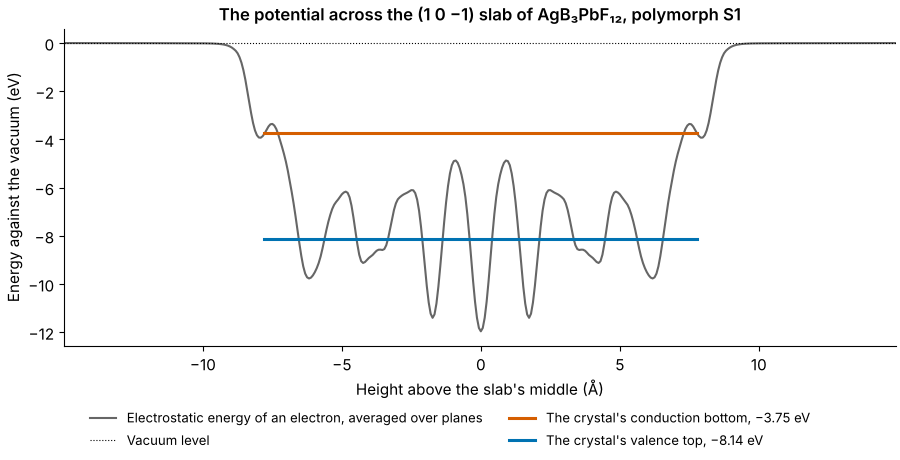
The potential across the (1 0 −1) slab in r²SCAN+rVV10, with the crystal's band edges placed on it.

VASP printed the potential at each atom's core, and the levels at the k-points of the slab's highest filled one and its lowest empty one:

```
 average (electrostatic) potential at core
       1 -36.9074       2 -37.3550       3 -37.5421       4 -37.6120       5 -37.5287
       6 -37.5570       7 -37.5573       8 -37.5285       9 -37.6117      10 -37.5420
      11 -37.3554      12 -36.9077      13-124.2851      14-124.8914      15-125.1421
      16-125.3137      17-125.2579      18-124.9527      19-125.2447      20-125.2849
      21-125.5936      22-125.5639      23-125.3539      24-125.4594      25-125.5426
      26-125.4607      27-125.4858      28-125.4594      29-125.4418      30-125.3306
      31-125.3899      32-125.6393      33-125.6157      34-125.4900      35-125.4554
      36-125.6230      37-125.6230      38-125.4554      39-125.4899      40-125.6157
      41-125.6393      42-125.3899      43-125.3306      44-125.4419      45-125.4594
      46-125.4858      47-125.4608      48-125.5426      49-125.4594      50-125.3540
      51-125.5639      52-125.5936      53-125.2850      54-125.2448      55-124.9526
      56-125.2579      57-125.3138      58-125.1420      59-124.8913      60-124.2851
      61 -99.9300      62 -99.9904      63 -99.9904      64 -99.9300      65 -64.0594
      66 -63.7987      67 -63.7987      68 -64.0594

 k-point     4 :       0.3333    0.5000    0.0000
  band No.  band energies     occupation 
    254      -4.1471      2.00000
    255      -4.0648      2.00000
    256      -4.0648      2.00000
    257       0.6904      0.00000
    258       1.1487      0.00000
    259       1.1545      0.00000

 k-point     1 :       0.0000    0.0000    0.0000
  band No.  band energies     occupation 
    254      -4.1239      2.00000
    255      -4.0649      2.00000
    256      -4.0649      2.00000
    257       0.2472      0.00000
    258       0.8492      0.00000
    259       0.8682      0.00000
```

The potential at each atom's core, in eV, is compared with that at the same site of the crystal. The atoms marked as inner give the shift between the two zeros, and the others show how far the face's influence reaches.

| Atom | Height (Å) | In the slab | In the crystal | Shift | Inner |
| --- | --- | --- | --- | --- | --- |
| F 14 | −8.15 | −124.891 | −121.822 | −3.070 |  |
| F 13 | −7.96 | −124.285 | −121.672 | −2.613 |  |
| B 1 | −7.29 | −36.907 | −33.765 | −3.142 |  |
| Ag 61 | −6.78 | −99.930 | −96.179 | −3.751 |  |
| F 18 | −6.48 | −124.953 | −121.597 | −3.356 |  |
| F 15 | −6.40 | −125.142 | −121.697 | −3.445 |  |
| F 16 | −6.16 | −125.314 | −121.813 | −3.501 |  |
| F 17 | −6.12 | −125.258 | −121.812 | −3.446 |  |
| F 19 | −5.87 | −125.245 | −121.513 | −3.732 |  |
| F 20 | −5.63 | −125.285 | −121.642 | −3.643 |  |
| B 2 | −5.44 | −37.355 | −33.716 | −3.639 |  |
| Pb 65 | −5.18 | −64.059 | −60.033 | −4.026 |  |
| B 3 | −4.73 | −37.542 | −33.764 | −3.778 |  |
| F 21 | −4.42 | −125.594 | −121.647 | −3.947 |  |
| F 22 | −4.21 | −125.564 | −121.654 | −3.909 |  |
| F 24 | −4.15 | −125.459 | −121.677 | −3.782 |  |
| F 23 | −4.07 | −125.354 | −121.644 | −3.710 |  |
| F 25 | −3.64 | −125.543 | −121.677 | −3.865 |  |
| F 26 | −3.63 | −125.461 | −121.644 | −3.817 |  |
| F 27 | −3.59 | −125.486 | −121.654 | −3.831 |  |
| F 28 | −3.17 | −125.459 | −121.647 | −3.812 |  |
| B 4 | −3.03 | −37.612 | −33.764 | −3.848 |  |
| Pb 66 | −2.57 | −63.799 | −60.033 | −3.765 | yes |
| B 5 | −2.24 | −37.529 | −33.716 | −3.812 | yes |
| F 29 | −1.89 | −125.442 | −121.642 | −3.800 | yes |
| F 30 | −1.83 | −125.331 | −121.513 | −3.818 | yes |
| F 31 | −1.69 | −125.390 | −121.597 | −3.793 | yes |
| F 32 | −1.64 | −125.639 | −121.812 | −3.827 | yes |
| F 33 | −1.59 | −125.616 | −121.813 | −3.803 | yes |
| F 34 | −1.41 | −125.490 | −121.697 | −3.793 | yes |
| B 6 | −0.76 | −37.557 | −33.765 | −3.792 | yes |
| Ag 62 | −0.35 | −99.990 | −96.179 | −3.812 | yes |
| F 35 | −0.07 | −125.455 | −121.672 | −3.783 | yes |
| F 36 | −0.03 | −125.623 | −121.822 | −3.801 | yes |
| F 37 | 0.03 | −125.623 | −121.822 | −3.801 | yes |
| F 38 | 0.07 | −125.455 | −121.672 | −3.783 | yes |
| Ag 63 | 0.35 | −99.990 | −96.179 | −3.812 | yes |
| B 7 | 0.76 | −37.557 | −33.765 | −3.792 | yes |
| F 39 | 1.41 | −125.490 | −121.697 | −3.793 | yes |
| F 40 | 1.59 | −125.616 | −121.813 | −3.803 | yes |
| F 41 | 1.64 | −125.639 | −121.812 | −3.827 | yes |
| F 42 | 1.69 | −125.390 | −121.597 | −3.793 | yes |
| F 43 | 1.83 | −125.331 | −121.513 | −3.818 | yes |
| F 44 | 1.89 | −125.442 | −121.642 | −3.800 | yes |
| B 8 | 2.24 | −37.529 | −33.716 | −3.812 | yes |
| Pb 67 | 2.57 | −63.799 | −60.033 | −3.765 | yes |
| B 9 | 3.03 | −37.612 | −33.764 | −3.847 |  |
| F 45 | 3.17 | −125.459 | −121.647 | −3.812 |  |
| F 46 | 3.59 | −125.486 | −121.654 | −3.831 |  |
| F 47 | 3.63 | −125.461 | −121.644 | −3.817 |  |
| F 48 | 3.64 | −125.543 | −121.677 | −3.865 |  |
| F 50 | 4.07 | −125.354 | −121.644 | −3.710 |  |
| F 49 | 4.15 | −125.459 | −121.677 | −3.782 |  |
| F 51 | 4.21 | −125.564 | −121.654 | −3.909 |  |
| F 52 | 4.42 | −125.594 | −121.647 | −3.947 |  |
| B 10 | 4.73 | −37.542 | −33.764 | −3.778 |  |
| Pb 68 | 5.18 | −64.059 | −60.033 | −4.026 |  |
| B 11 | 5.44 | −37.355 | −33.716 | −3.639 |  |
| F 53 | 5.63 | −125.285 | −121.642 | −3.643 |  |
| F 54 | 5.87 | −125.245 | −121.513 | −3.732 |  |
| F 56 | 6.12 | −125.258 | −121.812 | −3.446 |  |
| F 57 | 6.16 | −125.314 | −121.813 | −3.501 |  |
| F 58 | 6.40 | −125.142 | −121.697 | −3.445 |  |
| F 55 | 6.48 | −124.953 | −121.597 | −3.356 |  |
| Ag 64 | 6.78 | −99.930 | −96.179 | −3.751 |  |
| B 12 | 7.29 | −36.908 | −33.765 | −3.142 |  |
| F 60 | 7.96 | −124.285 | −121.672 | −2.613 |  |
| F 59 | 8.15 | −124.891 | −121.822 | −3.069 |  |

The 24 inner atoms' mean shift is −3.800 eV, with a scatter of 0.016.

So the crystal's valence top lies at −0.314 + (−3.800) = −4.114 eV on the slab's zero. The ionisation energy is 4.030 − (−4.114) = 8.144 eV. The electron affinity is that less the gap, 8.144 − 4.396 = 3.748 eV.

To test the mesh, the slab's starting geometry is run on 3×2×1 and on 4×3×1. The cores' potentials and the planar averages, on each in turn:

```
 average (electrostatic) potential at core
       1 -36.8480       2 -37.4691       3 -37.6201       4 -37.7654       5 -37.7118
       6 -37.7505       7 -37.7508       8 -37.7116       9 -37.7651      10 -37.6203
      11 -37.4695      12 -36.8482      13-124.1915      14-124.8098      15-125.1345
      16-125.4025      17-125.2699      18-124.9433      19-125.3530      20-125.3873
      21-125.6739      22-125.6595      23-125.4930      24-125.5783      25-125.6823
      26-125.6219      27-125.6367      28-125.5995      29-125.6330      30-125.5211
      31-125.5748      32-125.8136      33-125.8045      34-125.6845      35-125.6493
      36-125.8226      37-125.8226      38-125.6493      39-125.6845      40-125.8045
      41-125.8136      42-125.5748      43-125.5210      44-125.6330      45-125.5995
      46-125.6367      47-125.6219      48-125.6822      49-125.5783      50-125.4930
      51-125.6595      52-125.6739      53-125.3873      54-125.3530      55-124.9433
      56-125.2698      57-125.4025      58-125.1345      59-124.8098      60-124.1915
      61 -99.9309      62-100.1896      63-100.1896      64 -99.9309      65 -64.1739
      66 -63.9894      67 -63.9893      68 -64.1739

−13.50 4.157; −12.00 4.159; −10.50 4.156; −9.00 3.956; −7.50 0.909; −6.00 −5.401; −4.50 −4.259; −3.00 −2.590; −1.50 −5.912; 0.00 −8.115; 1.50 −5.927; 3.00 −2.593; 4.50 −4.250; 6.00 −5.403; 7.50 0.910; 9.00 3.957; 10.50 4.157; 12.00 4.159; 13.50 4.157

 average (electrostatic) potential at core
       1 -36.8549       2 -37.4563       3 -37.5994       4 -37.7231       5 -37.6649
       6 -37.6963       7 -37.6965       8 -37.6647       9 -37.7229      10 -37.5996
      11 -37.4568      12 -36.8550      13-124.2075      14-124.8253      15-125.1274
      16-125.3997      17-125.2638      18-124.9411      19-125.3433      20-125.3750
      21-125.6458      22-125.6346      23-125.4636      24-125.5497      25-125.6469
      26-125.5864      27-125.5968      28-125.5590      29-125.5841      30-125.4724
      31-125.5240      32-125.7575      33-125.7459      34-125.6307      35-125.5963
      36-125.7597      37-125.7597      38-125.5963      39-125.6307      40-125.7459
      41-125.7574      42-125.5240      43-125.4724      44-125.5841      45-125.5590
      46-125.5968      47-125.5864      48-125.6468      49-125.5497      50-125.4636
      51-125.6346      52-125.6458      53-125.3750      54-125.3433      55-124.9411
      56-125.2638      57-125.3997      58-125.1274      59-124.8253      60-124.2074
      61 -99.9282      62-100.1241      63-100.1241      64 -99.9282      65 -64.1526
      66 -63.9420      67 -63.9419      68 -64.1526

−13.50 4.130; −12.00 4.130; −10.50 4.127; −9.00 3.933; −7.50 0.901; −6.00 −5.394; −4.50 −4.238; −3.00 −2.556; −1.50 −5.868; 0.00 −8.067; 1.50 −5.883; 3.00 −2.559; 4.50 −4.229; 6.00 −5.395; 7.50 0.902; 9.00 3.934; 10.50 4.127; 12.00 4.130; 13.50 4.130
```

The vacuum level less the inner cores' mean is 4.157 − (−103.762) = 107.919 eV on the first, and 4.130 − (−103.708) = 107.838 on the second.

At each point of the relaxation the driver returned the mean vacuum level and the held cores' mean potential, in eV.

| Point | Vacuum | Cores | Difference |
| --- | --- | --- | --- |
| 1 | 4.157 | −103.762 | 107.919 |
| 2 | 4.024 | −103.555 | 107.579 |
| 3 | 4.030 | −103.572 | 107.602 |

For both energies the error in eV is 0.016 for the inner cores' scatter, 0.023 for the last step of the relaxation and 0.081 for the mesh, which combine as √(0.016² + 0.023² + 0.081²) = 0.086. The slab's highest filled level lies 0.05 eV above the crystal's valence top. Within the atoms' spheres it is 85% Ag d and 14% F p, with 97% on the 26% of the atoms that lie within 2.5 Å of the outermost. The slab's lowest empty level lies 0.03 eV below the crystal's conduction bottom. Within the atoms' spheres it is 44% Ag s, 27% F p and 15% F s, with under 1% on the 26% of the atoms that lie within 2.5 Å of the outermost.

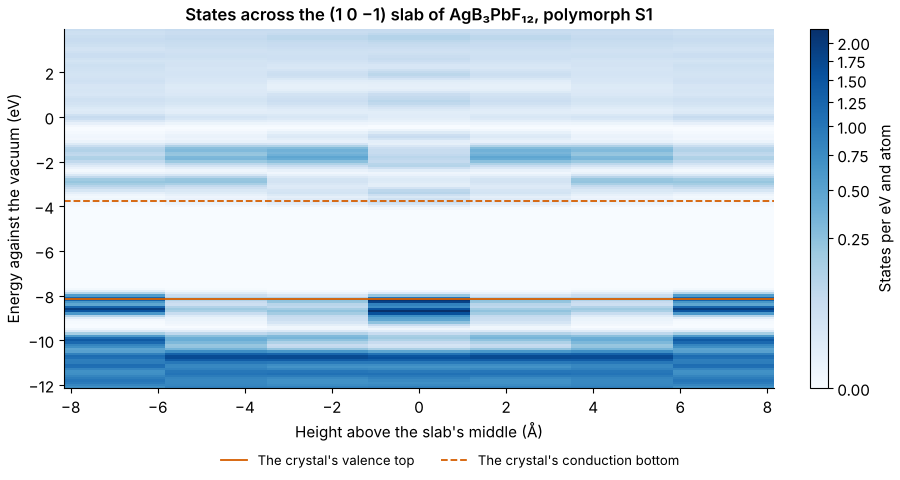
The density of states in slices across the (1 0 −1) slab in r²SCAN+rVV10, counting only what lies within the atoms' spheres, with each atom shared between its two nearest slices. It comes from a 3×2×1 mesh with each level broadened by a Gaussian of 0.1 eV, so edges are blurred and a wide band can show false dips. The colour scale is stretched at its low end, so that faint states show.

These are the states per eV and atom near the edges, by slices of height in Å, for the upper half of the slab. Energies are in eV from the crystal's valence top.

| Energy | −1.2 to 1.2 | 1.2 to 3.5 | 3.5 to 5.8 | 5.8 to 8.2 |
| --- | --- | --- | --- | --- |
| −2.35 | 0.486 | 0.622 | 0.716 | 0.517 |
| −2.15 | 0.038 | 0.081 | 0.226 | 0.698 |
| −1.95 | 0.067 | 0.136 | 0.306 | 1.185 |
| −1.75 | 0.177 | 0.337 | 0.388 | 1.123 |
| −1.55 | 0.063 | 0.116 | 0.086 | 0.159 |
| −1.35 | 0.001 | 0.001 | 0.001 | 0.001 |
| −1.15 | 0.067 | 0.008 | 0.000 | 0.000 |
| −0.95 | 0.452 | 0.051 | 0.002 | 0.000 |
| −0.75 | 0.713 | 0.075 | 0.012 | 0.114 |
| −0.55 | 2.207 | 0.235 | 0.146 | 1.492 |
| −0.35 | 0.744 | 0.084 | 0.122 | 1.233 |
| −0.15 | 1.844 | 0.219 | 0.069 | 0.638 |
| 0.05 | 1.018 | 0.124 | 0.127 | 1.220 |
| 0.25 | 0.018 | 0.002 | 0.011 | 0.111 |
| 0.45 | 0.000 | 0.000 | 0.000 | 0.000 |
| 0.65 | 0.000 | 0.000 | 0.000 | 0.000 |
| 0.85 | 0.000 | 0.000 | 0.000 | 0.000 |
| 3.05 | 0.000 | 0.000 | 0.000 | 0.000 |
| 3.25 | 0.000 | 0.000 | 0.000 | 0.000 |
| 3.45 | 0.000 | 0.000 | 0.000 | 0.000 |
| 3.65 | 0.000 | 0.000 | 0.000 | 0.000 |
| 3.85 | 0.000 | 0.000 | 0.000 | 0.000 |
| 4.05 | 0.000 | 0.000 | 0.000 | 0.000 |
| 4.25 | 0.029 | 0.008 | 0.002 | 0.000 |
| 4.45 | 0.041 | 0.012 | 0.003 | 0.001 |
| 4.65 | 0.051 | 0.015 | 0.004 | 0.001 |
| 4.85 | 0.092 | 0.028 | 0.020 | 0.025 |
| 5.05 | 0.008 | 0.014 | 0.077 | 0.106 |
| 5.25 | 0.013 | 0.033 | 0.224 | 0.213 |
| 5.45 | 0.009 | 0.016 | 0.109 | 0.081 |
| 5.65 | 0.001 | 0.001 | 0.003 | 0.002 |
| 5.85 | 0.051 | 0.021 | 0.008 | 0.003 |
| 6.05 | 0.105 | 0.126 | 0.089 | 0.034 |
| 6.25 | 0.084 | 0.415 | 0.320 | 0.133 |
| 6.45 | 0.080 | 0.370 | 0.214 | 0.081 |
| 6.65 | 0.065 | 0.361 | 0.293 | 0.121 |
| 6.85 | 0.020 | 0.126 | 0.132 | 0.056 |

### The (001) face

The slab has 68 atoms in 2 repeats of the crystal, and as cut is 15.9 Å thick. No thicker one was run in DFT.

This is VASP's electrostatic energy of an electron, averaged over planes, on the slab's own zero. Each pair is a height above the slab's middle in Å and the energy in eV.

```
−14.64 4.098; −14.14 4.098; −13.64 4.098; −13.14 4.097; −12.64 4.097; −12.14 4.096; −11.64 4.095; −11.14 4.093; −10.64 4.092; −10.14 4.088; −9.64 4.072; −9.14 3.961; −8.64 2.963; −8.14 0.110; −7.64 0.745; −7.14 −0.802; −6.64 −4.033; −6.14 −6.003; −5.64 −3.607; −5.14 −2.215; −4.64 −3.286; −4.14 −4.783; −3.64 −5.200; −3.14 −2.654; −2.64 −2.086; −2.14 −4.196; −1.64 −6.755; −1.14 −1.221; −0.64 −1.603; −0.14 −8.506; 0.36 −5.372; 0.86 −0.464; 1.36 −3.377; 1.86 −7.115; 2.36 −2.289; 2.86 −1.861; 3.36 −4.720; 3.86 −4.306; 4.36 −5.300; 4.86 −1.986; 5.36 −2.419; 5.86 −5.156; 6.36 −5.655; 6.86 −2.441; 7.36 0.169; 7.86 0.325; 8.36 1.076; 8.86 3.691; 9.36 4.038; 9.86 4.083; 10.36 4.090; 10.86 4.092; 11.36 4.094; 11.86 4.095; 12.36 4.096; 12.86 4.097; 13.36 4.098; 13.86 4.098; 14.36 4.098; 14.86 4.098
```

The vacuum level, read 1.5 Å from the cell's edge, is 4.098 eV. It changes by 0.001 eV over the next 0.7 Å inward.

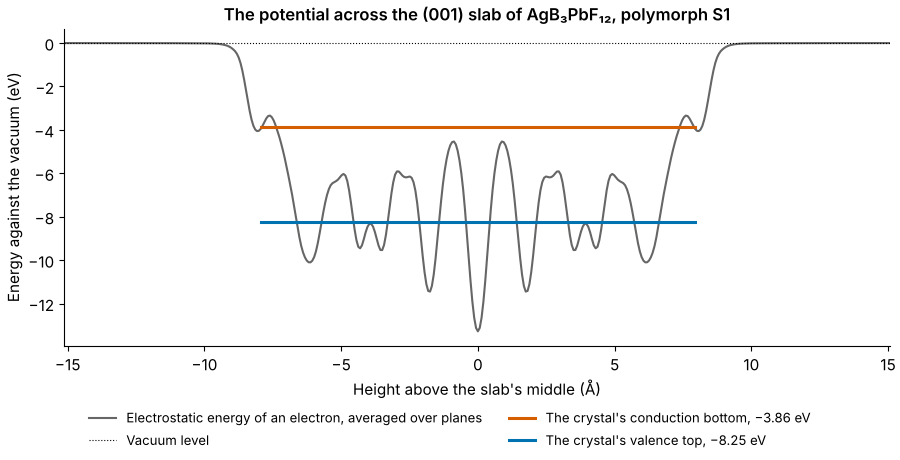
The potential across the (001) slab in r²SCAN+rVV10, with the crystal's band edges placed on it.

VASP printed the potential at each atom's core, and the levels at the k-points of the slab's highest filled one and its lowest empty one:

```
 average (electrostatic) potential at core
       1 -36.8737       2 -37.3418       3 -37.5213       4 -37.6194       5 -37.6127
       6 -37.5976       7 -37.5981       8 -37.6122       9 -37.6190      10 -37.5220
      11 -37.3417      12 -36.8731      13-124.2326      14-124.8397      15-124.9762
      16-125.2879      17-125.3071      18-125.0932      19-125.2380      20-125.2599
      21-125.4147      22-125.5540      23-125.5472      24-125.3508      25-125.5075
      26-125.5418      27-125.4814      28-125.4521      29-125.4514      30-125.5467
      31-125.5017      32-125.6840      33-125.6725      34-125.4833      35-125.4862
      36-125.6558      37-125.6558      38-125.4862      39-125.4833      40-125.6725
      41-125.6840      42-125.5017      43-125.5467      44-125.4514      45-125.4521
      46-125.4814      47-125.5418      48-125.5075      49-125.3508      50-125.5472
      51-125.5540      52-125.4147      53-125.2599      54-125.2379      55-125.0932
      56-125.3070      57-125.2879      58-124.9761      59-124.8397      60-124.2326
      61 -99.8608      62-100.0339      63-100.0339      64 -99.8608      65 -64.0234
      66 -63.8543      67 -63.8543      68 -64.0233

 k-point     1 :       0.0000    0.0000    0.0000
  band No.  band energies     occupation 
    254      -4.1394      2.00000
    255      -3.9563      2.00000
    256      -3.9563      2.00000
    257       0.2193      0.00000
    258       0.9307      0.00000
    259       0.9394      0.00000
```

The potential at each atom's core, in eV, is compared with that at the same site of the crystal. The atoms marked as inner give the shift between the two zeros, and the others show how far the face's influence reaches.

| Atom | Height (Å) | In the slab | In the crystal | Shift | Inner |
| --- | --- | --- | --- | --- | --- |
| F 14 | −8.23 | −124.840 | −121.812 | −3.028 |  |
| F 13 | −8.08 | −124.233 | −121.654 | −2.578 |  |
| B 1 | −7.39 | −36.874 | −33.764 | −3.109 |  |
| Ag 61 | −6.87 | −99.861 | −96.179 | −3.682 |  |
| F 15 | −6.62 | −124.976 | −121.647 | −3.329 |  |
| F 18 | −6.46 | −125.093 | −121.677 | −3.416 |  |
| F 16 | −6.25 | −125.288 | −121.822 | −3.466 |  |
| F 17 | −6.17 | −125.307 | −121.813 | −3.494 |  |
| F 19 | −5.98 | −125.238 | −121.697 | −3.541 |  |
| F 20 | −5.79 | −125.260 | −121.597 | −3.663 |  |
| B 2 | −5.55 | −37.342 | −33.765 | −3.576 |  |
| Pb 65 | −5.25 | −64.023 | −60.033 | −3.990 |  |
| B 3 | −4.78 | −37.521 | −33.716 | −3.805 |  |
| F 22 | −4.41 | −125.554 | −121.642 | −3.912 |  |
| F 23 | −4.27 | −125.547 | −121.644 | −3.904 |  |
| F 21 | −4.27 | −125.415 | −121.513 | −3.902 |  |
| F 24 | −4.17 | −125.351 | −121.672 | −3.679 |  |
| F 25 | −3.66 | −125.507 | −121.672 | −3.835 |  |
| F 26 | −3.61 | −125.542 | −121.644 | −3.898 |  |
| F 27 | −3.51 | −125.481 | −121.642 | −3.840 |  |
| F 28 | −3.49 | −125.452 | −121.513 | −3.939 |  |
| B 4 | −3.09 | −37.619 | −33.716 | −3.903 |  |
| Pb 66 | −2.60 | −63.854 | −60.033 | −3.821 | yes |
| B 5 | −2.28 | −37.613 | −33.765 | −3.847 | yes |
| F 29 | −1.90 | −125.451 | −121.597 | −3.855 | yes |
| F 30 | −1.84 | −125.547 | −121.697 | −3.850 | yes |
| F 31 | −1.76 | −125.502 | −121.677 | −3.824 | yes |
| F 32 | −1.67 | −125.684 | −121.813 | −3.871 | yes |
| F 33 | −1.65 | −125.672 | −121.822 | −3.851 | yes |
| F 34 | −1.37 | −125.483 | −121.647 | −3.836 | yes |
| B 6 | −0.78 | −37.598 | −33.764 | −3.833 | yes |
| F 35 | −0.09 | −125.486 | −121.654 | −3.832 | yes |
| F 36 | −0.03 | −125.656 | −121.812 | −3.844 | yes |
| Ag 62 | −0.02 | −100.034 | −96.179 | −3.855 | yes |
| Ag 63 | 0.02 | −100.034 | −96.179 | −3.855 | yes |
| F 37 | 0.03 | −125.656 | −121.812 | −3.844 | yes |
| F 38 | 0.09 | −125.486 | −121.654 | −3.832 | yes |
| B 7 | 0.78 | −37.598 | −33.764 | −3.834 | yes |
| F 39 | 1.37 | −125.483 | −121.647 | −3.836 | yes |
| F 40 | 1.65 | −125.672 | −121.822 | −3.851 | yes |
| F 41 | 1.67 | −125.684 | −121.813 | −3.871 | yes |
| F 42 | 1.76 | −125.502 | −121.677 | −3.824 | yes |
| F 43 | 1.84 | −125.547 | −121.697 | −3.850 | yes |
| F 44 | 1.90 | −125.451 | −121.597 | −3.855 | yes |
| B 8 | 2.28 | −37.612 | −33.765 | −3.847 | yes |
| Pb 67 | 2.60 | −63.854 | −60.033 | −3.821 | yes |
| B 9 | 3.09 | −37.619 | −33.716 | −3.903 |  |
| F 45 | 3.49 | −125.452 | −121.513 | −3.939 |  |
| F 46 | 3.51 | −125.481 | −121.642 | −3.840 |  |
| F 47 | 3.61 | −125.542 | −121.644 | −3.898 |  |
| F 48 | 3.66 | −125.507 | −121.672 | −3.835 |  |
| F 49 | 4.17 | −125.351 | −121.672 | −3.679 |  |
| F 52 | 4.27 | −125.415 | −121.513 | −3.902 |  |
| F 50 | 4.27 | −125.547 | −121.644 | −3.904 |  |
| F 51 | 4.41 | −125.554 | −121.642 | −3.912 |  |
| B 10 | 4.78 | −37.522 | −33.716 | −3.806 |  |
| Pb 68 | 5.25 | −64.023 | −60.033 | −3.990 |  |
| B 11 | 5.55 | −37.342 | −33.765 | −3.576 |  |
| F 53 | 5.79 | −125.260 | −121.597 | −3.663 |  |
| F 54 | 5.98 | −125.238 | −121.697 | −3.541 |  |
| F 56 | 6.17 | −125.307 | −121.813 | −3.494 |  |
| F 57 | 6.25 | −125.288 | −121.822 | −3.466 |  |
| F 55 | 6.46 | −125.093 | −121.677 | −3.416 |  |
| F 58 | 6.62 | −124.976 | −121.647 | −3.329 |  |
| Ag 64 | 6.87 | −99.861 | −96.179 | −3.682 |  |
| B 12 | 7.39 | −36.873 | −33.764 | −3.109 |  |
| F 60 | 8.08 | −124.233 | −121.654 | −2.578 |  |
| F 59 | 8.23 | −124.840 | −121.812 | −3.028 |  |

The 24 inner atoms' mean shift is −3.843 eV, with a scatter of 0.014.

So the crystal's valence top lies at −0.314 + (−3.843) = −4.157 eV on the slab's zero. The ionisation energy is 4.098 − (−4.157) = 8.255 eV. The electron affinity is that less the gap, 8.255 − 4.396 = 3.859 eV.

At each point of the relaxation the driver returned the mean vacuum level and the held cores' mean potential, in eV.

| Point | Vacuum | Cores | Difference |
| --- | --- | --- | --- |
| 1 | 4.190 | −103.751 | 107.941 |
| 2 | 4.098 | −103.632 | 107.730 |

For both energies the error in eV is 0.014 for the inner cores' scatter, 0.211 for the last step of the relaxation and 0.081 for the mesh, which combine as √(0.014² + 0.211² + 0.081²) = 0.226, with the mesh's taken from (1 0 −1). The slab's highest filled level lies 0.20 eV above the crystal's valence top. Within the atoms' spheres it is 84% Ag d and 15% F p, with 99% on the 29% of the atoms that lie within 2.5 Å of the outermost. The slab's lowest empty level lies 0.02 eV below the crystal's conduction bottom. Within the atoms' spheres it is 46% Ag s, 28% F p and 15% F s, with under 1% on the 29% of the atoms that lie within 2.5 Å of the outermost.

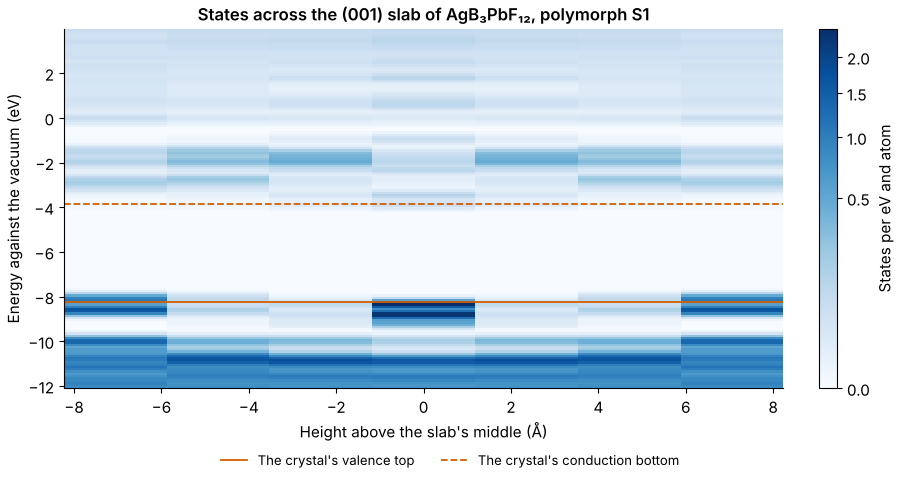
The density of states in slices across the (001) slab in r²SCAN+rVV10, counting only what lies within the atoms' spheres, with each atom shared between its two nearest slices. It comes from a 3×2×1 mesh with each level broadened by a Gaussian of 0.1 eV, so edges are blurred and a wide band can show false dips. The colour scale is stretched at its low end, so that faint states show.

These are the states per eV and atom near the edges, by slices of height in Å, for the upper half of the slab. Energies are in eV from the crystal's valence top.

| Energy | −1.2 to 1.2 | 1.2 to 3.5 | 3.5 to 5.9 | 5.9 to 8.2 |
| --- | --- | --- | --- | --- |
| −2.40 | 0.637 | 0.854 | 1.320 | 0.936 |
| −2.20 | 0.060 | 0.150 | 0.400 | 0.634 |
| −2.00 | 0.035 | 0.072 | 0.159 | 0.524 |
| −1.80 | 0.150 | 0.309 | 0.434 | 1.358 |
| −1.60 | 0.105 | 0.217 | 0.238 | 0.808 |
| −1.40 | 0.003 | 0.007 | 0.008 | 0.036 |
| −1.20 | 0.030 | 0.001 | 0.000 | 0.000 |
| −1.00 | 0.408 | 0.014 | 0.001 | 0.000 |
| −0.80 | 0.609 | 0.016 | 0.001 | 0.002 |
| −0.60 | 2.308 | 0.046 | 0.024 | 0.264 |
| −0.40 | 1.252 | 0.024 | 0.138 | 1.611 |
| −0.20 | 1.553 | 0.052 | 0.089 | 0.993 |
| 0.00 | 1.774 | 0.070 | 0.085 | 0.859 |
| 0.20 | 0.069 | 0.004 | 0.089 | 0.963 |
| 0.40 | 0.000 | 0.000 | 0.009 | 0.103 |
| 0.60 | 0.000 | 0.000 | 0.000 | 0.000 |
| 0.80 | 0.000 | 0.000 | 0.000 | 0.000 |
| 3.00 | 0.000 | 0.000 | 0.000 | 0.000 |
| 3.20 | 0.000 | 0.000 | 0.000 | 0.000 |
| 3.40 | 0.000 | 0.000 | 0.000 | 0.000 |
| 3.60 | 0.000 | 0.000 | 0.000 | 0.000 |
| 3.80 | 0.000 | 0.000 | 0.000 | 0.000 |
| 4.00 | 0.000 | 0.000 | 0.000 | 0.000 |
| 4.20 | 0.014 | 0.003 | 0.001 | 0.000 |
| 4.40 | 0.063 | 0.014 | 0.003 | 0.000 |
| 4.60 | 0.028 | 0.006 | 0.001 | 0.000 |
| 4.80 | 0.128 | 0.028 | 0.006 | 0.002 |
| 5.00 | 0.017 | 0.008 | 0.019 | 0.039 |
| 5.20 | 0.002 | 0.012 | 0.057 | 0.107 |
| 5.40 | 0.007 | 0.027 | 0.178 | 0.181 |
| 5.60 | 0.008 | 0.022 | 0.175 | 0.088 |
| 5.80 | 0.049 | 0.025 | 0.017 | 0.007 |
| 6.00 | 0.091 | 0.099 | 0.055 | 0.020 |
| 6.20 | 0.088 | 0.342 | 0.255 | 0.106 |
| 6.40 | 0.101 | 0.432 | 0.255 | 0.101 |
| 6.60 | 0.064 | 0.364 | 0.212 | 0.082 |
| 6.80 | 0.024 | 0.157 | 0.221 | 0.104 |

### The (1 1 −1) face

The slab has 68 atoms in 2 repeats of the crystal, and as cut is 11.4 Å thick. No thicker one was run in DFT.

This is VASP's electrostatic energy of an electron, averaged over planes, on the slab's own zero. Each pair is a height above the slab's middle in Å and the energy in eV.

```
−12.39 4.016; −11.89 4.016; −11.39 4.015; −10.89 4.015; −10.39 4.015; −9.89 4.014; −9.39 4.014; −8.89 4.013; −8.39 4.012; −7.89 4.011; −7.39 4.009; −6.89 3.999; −6.39 3.927; −5.89 3.294; −5.39 0.303; −4.89 −2.135; −4.39 −1.682; −3.89 −5.778; −3.39 −6.755; −2.89 −4.612; −2.39 −4.392; −1.89 −3.082; −1.39 −2.967; −0.89 −5.689; −0.39 −4.849; 0.11 −3.816; 0.61 −4.459; 1.11 −6.925; 1.61 −6.145; 2.11 −5.776; 2.61 −6.652; 3.11 −5.585; 3.61 −3.902; 4.11 −1.744; 4.61 −1.024; 5.11 0.918; 5.61 1.829; 6.11 1.935; 6.61 1.948; 7.11 1.950; 7.61 1.951; 8.11 1.951; 8.61 1.951; 9.11 1.951; 9.61 1.951; 10.11 1.951; 10.61 1.951; 11.11 1.951; 11.61 1.951; 12.11 1.951; 12.61 1.951
```

The vacuum level, read 1.5 Å from the cell's edge, is 4.015 eV below the slab and 1.951 above it. It changes by 0.000 eV over the next 0.7 Å inward.

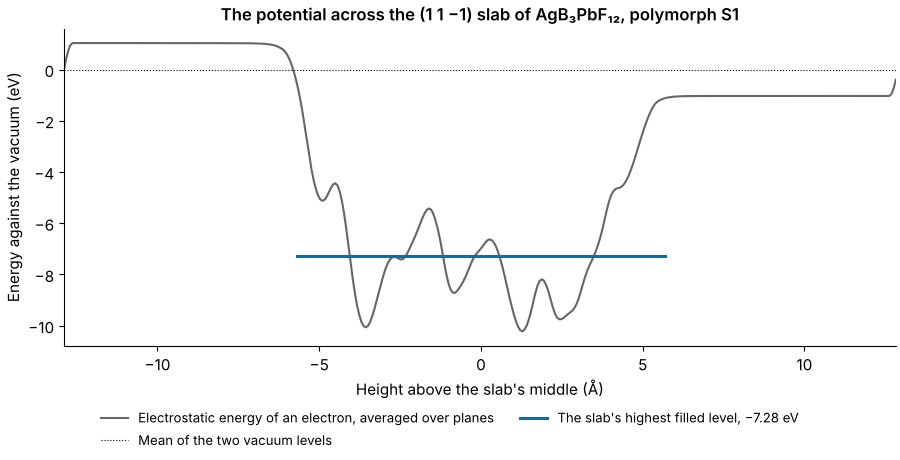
The potential across the (1 1 −1) slab in r²SCAN+rVV10, with the slab's own highest filled level. The step at the cell's edge is the dipole correction.

VASP printed the potential at each atom's core, and the levels at the k-points of the slab's highest filled one and its lowest empty one:

```
 average (electrostatic) potential at core
       1 -37.2745       2 -37.3168       3 -37.5450       4 -37.9392       5 -38.2890
       6 -38.9606       7 -38.6664       8 -38.4913       9 -39.0994      10 -39.0560
      11 -39.0349      12 -38.9222      13-125.4709      14-124.5716      15-124.5317
      16-125.2696      17-125.3362      18-125.3315      19-125.6195      20-125.4478
      21-125.4249      22-125.6578      23-125.6021      24-125.3880      25-125.7138
      26-126.0904      27-125.9907      28-126.1778      29-125.7134      30-125.8283
      31-126.2563      32-126.6606      33-126.5685      34-126.2910      35-126.1242
      36-126.4573      37-126.4662      38-126.6181      39-126.6877      40-125.8598
      41-126.8800      42-127.9590      43-126.7470      44-126.7108      45-126.8113
      46-126.9925      47-126.9051      48-127.4755      49-127.1379      50-127.1975
      51-127.3003      52-127.1864      53-126.9696      54-126.8295      55-127.2157
      56-126.7691      57-126.8995      58-127.0414      59-126.4584      60-126.6310
      61-100.2851      62-100.3717      63-101.0635      64-101.5855      65 -64.9868
      66 -64.4381      67 -66.2256      68 -66.1131

 k-point     4 :       0.5000    0.5000    0.0000
  band No.  band energies     occupation 
    254      -4.6193      2.00000
    255      -4.4928      2.00000
    256      -4.3018      2.00000
    257      -1.0873      0.00000
    258      -0.9500      0.00000
    259      -0.6467      0.00000
```

The potential at each atom's core, in eV, is compared with that at the same site of the crystal. The atoms marked as inner give the shift between the two zeros, and the others show how far the face's influence reaches.

| Atom | Height (Å) | In the slab | In the crystal | Shift | Inner |
| --- | --- | --- | --- | --- | --- |
| F 15 | −5.47 | −124.532 | −121.642 | −2.890 |  |
| F 14 | −5.20 | −124.572 | −121.642 | −2.930 |  |
| F 13 | −5.06 | −125.471 | −121.644 | −3.827 |  |
| F 17 | −5.02 | −125.336 | −121.813 | −3.523 |  |
| F 16 | −4.91 | −125.270 | −121.597 | −3.673 |  |
| B 1 | −4.51 | −37.275 | −33.716 | −3.558 |  |
| B 2 | −4.36 | −37.317 | −33.716 | −3.600 |  |
| Ag 61 | −4.29 | −100.285 | −96.179 | −4.106 |  |
| F 19 | −3.91 | −125.620 | −121.647 | −3.972 |  |
| F 25 | −3.77 | −125.714 | −121.697 | −4.017 |  |
| F 18 | −3.72 | −125.332 | −121.813 | −3.519 |  |
| B 3 | −3.69 | −37.545 | −33.765 | −3.780 |  |
| F 21 | −3.64 | −125.425 | −121.513 | −3.912 |  |
| F 22 | −3.61 | −125.658 | −121.644 | −4.014 |  |
| F 20 | −3.43 | −125.448 | −121.513 | −3.935 |  |
| Ag 62 | −3.30 | −100.372 | −96.179 | −4.193 |  |
| F 24 | −3.21 | −125.388 | −121.672 | −3.716 |  |
| F 26 | −3.11 | −126.090 | −121.654 | −4.436 |  |
| B 4 | −2.81 | −37.939 | −33.764 | −4.175 |  |
| F 23 | −2.76 | −125.602 | −121.822 | −3.780 |  |
| Pb 65 | −2.66 | −64.987 | −60.033 | −4.954 |  |
| F 27 | −2.42 | −125.991 | −121.677 | −4.313 |  |
| F 28 | −2.35 | −126.178 | −121.647 | −4.531 |  |
| F 29 | −2.10 | −125.713 | −121.812 | −3.901 | yes |
| Pb 66 | −1.80 | −64.438 | −60.033 | −4.405 | yes |
| F 30 | −1.74 | −125.828 | −121.812 | −4.016 | yes |
| B 5 | −1.49 | −38.289 | −33.764 | −4.525 | yes |
| F 31 | −1.18 | −126.256 | −121.654 | −4.602 | yes |
| F 32 | −1.13 | −126.661 | −121.822 | −4.839 | yes |
| F 33 | −1.01 | −126.569 | −121.672 | −4.897 | yes |
| F 34 | −0.88 | −126.291 | −121.644 | −4.647 | yes |
| F 35 | −0.73 | −126.124 | −121.642 | −4.483 | yes |
| F 36 | −0.72 | −126.457 | −121.597 | −4.861 | yes |
| F 37 | −0.68 | −126.466 | −121.642 | −4.825 | yes |
| B 6 | −0.50 | −38.961 | −33.765 | −5.195 | yes |
| F 38 | −0.42 | −126.618 | −121.597 | −5.022 | yes |
| F 39 | −0.33 | −126.688 | −121.677 | −5.010 | yes |
| F 40 | −0.13 | −125.860 | −121.813 | −4.047 | yes |
| B 7 | −0.03 | −38.666 | −33.716 | −4.950 | yes |
| F 41 | 0.29 | −126.880 | −121.813 | −5.067 | yes |
| B 8 | 0.36 | −38.491 | −33.716 | −4.775 | yes |
| Ag 63 | 0.42 | −101.064 | −96.179 | −4.885 | yes |
| F 42 | 0.88 | −127.959 | −121.697 | −6.262 | yes |
| F 43 | 0.89 | −126.747 | −121.647 | −5.100 | yes |
| B 9 | 0.96 | −39.099 | −33.765 | −5.334 | yes |
| F 44 | 1.02 | −126.711 | −121.513 | −5.198 | yes |
| F 45 | 1.14 | −126.811 | −121.513 | −5.299 | yes |
| F 46 | 1.24 | −126.993 | −121.644 | −5.349 | yes |
| F 47 | 1.30 | −126.905 | −121.822 | −5.083 | yes |
| F 48 | 1.48 | −127.475 | −121.672 | −5.803 | yes |
| F 49 | 1.53 | −127.138 | −121.697 | −5.441 | yes |
| F 50 | 1.60 | −127.198 | −121.654 | −5.543 | yes |
| B 10 | 1.96 | −39.056 | −33.764 | −5.291 | yes |
| Pb 67 | 2.21 | −66.226 | −60.033 | −6.192 | yes |
| F 52 | 2.29 | −127.186 | −121.647 | −5.539 |  |
| F 51 | 2.31 | −127.300 | −121.677 | −5.623 | yes |
| Ag 64 | 2.44 | −101.585 | −96.179 | −5.407 |  |
| F 58 | 2.73 | −127.041 | −121.597 | −5.445 |  |
| Pb 68 | 2.79 | −66.113 | −60.033 | −6.080 |  |
| F 53 | 3.01 | −126.970 | −121.812 | −5.158 |  |
| F 54 | 3.06 | −126.829 | −121.812 | −5.017 |  |
| B 11 | 3.39 | −39.035 | −33.764 | −5.270 |  |
| F 55 | 3.58 | −127.216 | −121.654 | −5.561 |  |
| F 57 | 3.64 | −126.900 | −121.672 | −5.228 |  |
| B 12 | 3.91 | −38.922 | −33.765 | −5.157 |  |
| F 56 | 4.29 | −126.769 | −121.822 | −4.947 |  |
| F 59 | 4.51 | −126.458 | −121.677 | −4.781 |  |
| F 60 | 4.84 | −126.631 | −121.697 | −4.934 |  |

The 32 inner atoms' mean shift is −5.015 eV, with a scatter of 0.317 about a slope that, if it went on, would drop 2.03 eV from the middle to a side.

No band edges are taken from this face, since its two sides differ, and its middle holds a field of about 0.4 V/Å, in a slab 11 Å thick. Its own highest filled level lies 8.32 and 6.25 eV under the vacuum below and above.

### The hybrid's correction

A semilocal functional usually puts a crystal's filled levels too high and its gap too narrow. The effect of the hybrid HSE06 is found on a thin slab of 34 atoms cut on (1 0 −1) and relaxed in PET-MAD, and on the crystal. Each is run in both functionals at one geometry, cutoff (500 eV) and mesh, so that those errors cancel. The slab gives the move of the valence top against the vacuum, and the crystal the change of the gap.

The thin slab in r²SCAN+rVV10, with its cycles, its levels at the two edges and its planar average:

```
       N       E                     dE             d eps       ncg     rms          rms(c)
DAV:   1    -0.353732791778E+03   -0.35373E+03   -0.70248E+00  1710   0.155E+01    0.190E+00
DAV:   2    -0.353717487570E+03    0.15304E-01   -0.40441E-01  2205   0.379E+00    0.158E+00
DAV:   3    -0.353694615575E+03    0.22872E-01   -0.43452E-01  2025   0.327E+00    0.940E-01
DAV:   4    -0.353692305876E+03    0.23097E-02   -0.14675E-02  1980   0.675E-01    0.797E-01
DAV:   5    -0.353685982496E+03    0.63234E-02   -0.37664E-02  1965   0.121E+00    0.863E-02
DAV:   6    -0.353686273521E+03   -0.29103E-03   -0.23065E-03  2040   0.264E-01    0.983E-02
DAV:   7    -0.353686374059E+03   -0.10054E-03   -0.46711E-04  2070   0.150E-01    0.359E-02
DAV:   8    -0.353686678723E+03   -0.30466E-03   -0.18878E-04  1980   0.760E-02    0.249E-02
DAV:   9    -0.353687006162E+03   -0.32744E-03   -0.21477E-04  2040   0.154E-01    0.283E-02
DAV:  10    -0.353687093522E+03   -0.87359E-04   -0.86641E-05  1860   0.626E-02    0.144E-02
DAV:  11    -0.353687307379E+03   -0.21386E-03   -0.11555E-04  1830   0.723E-02    0.250E-02
DAV:  12    -0.353687316008E+03   -0.86288E-05   -0.11271E-04  1860   0.767E-02    0.165E-02
DAV:  13    -0.353687343176E+03   -0.27168E-04   -0.51878E-05  1665   0.442E-02    0.576E-03
DAV:  14    -0.353687339123E+03    0.40528E-05   -0.95453E-06  1020   0.211E-02
   1 F= -.35368734E+03 E0= -.35368734E+03  d E =-.366181E-12

 k-point     3 :       0.0000    0.5000    0.0000
  band No.  band energies     occupation 
    126      -5.5645      2.00000
    127      -5.4289      2.00000
    128      -5.4137      2.00000
    129      -0.6092      0.00000
    130      -0.5447      0.00000
    131      -0.1485      0.00000

 k-point     1 :       0.0000    0.0000    0.0000
  band No.  band energies     occupation 
    126      -5.5627      2.00000
    127      -5.4203      2.00000
    128      -5.4173      2.00000
    129      -0.6440      0.00000
    130      -0.4693      0.00000
    131      -0.1945      0.00000

−10.64 2.774; −10.14 2.774; −9.64 2.773; −9.14 2.772; −8.64 2.771; −8.14 2.770; −7.64 2.768; −7.14 2.767; −6.64 2.764; −6.14 2.760; −5.64 2.734; −5.14 2.544; −4.64 0.813; −4.14 −1.141; −3.64 −0.346; −3.14 −2.661; −2.64 −5.795; −2.14 −7.007; −1.64 −4.889; −1.14 −3.290; −0.64 −4.328; −0.14 −7.407; 0.36 −6.688; 0.86 −3.060; 1.36 −3.601; 1.86 −6.376; 2.36 −6.600; 2.86 −4.556; 3.36 −1.344; 3.86 −0.455; 4.36 −0.906; 4.86 2.039; 5.36 2.675; 5.86 2.751; 6.36 2.762; 6.86 2.766; 7.36 2.768; 7.86 2.769; 8.36 2.771; 8.86 2.772; 9.36 2.773; 9.86 2.773; 10.36 2.774; 10.86 2.774
```

The crystal in r²SCAN+rVV10:

```
       N       E                     dE             d eps       ncg     rms          rms(c)
DAV:   1    -0.355967534771E+03   -0.35597E+03   -0.57361E+00  3315   0.156E+01    0.175E+00
DAV:   2    -0.355945420575E+03    0.22114E-01   -0.38385E-01  4080   0.401E+00    0.103E+00
DAV:   3    -0.355943864724E+03    0.15559E-02   -0.13766E-01  4170   0.189E+00    0.551E-01
DAV:   4    -0.355941452929E+03    0.24118E-02   -0.87747E-03  4005   0.593E-01    0.342E-01
DAV:   5    -0.355940344516E+03    0.11084E-02   -0.86627E-03  4155   0.548E-01    0.707E-02
DAV:   6    -0.355940025781E+03    0.31874E-03   -0.33258E-04  4230   0.114E-01    0.378E-02
DAV:   7    -0.355940054004E+03   -0.28223E-04   -0.11802E-04  4350   0.692E-02    0.104E-02
DAV:   8    -0.355940085405E+03   -0.31401E-04   -0.73194E-06  2085   0.246E-02    0.335E-03
DAV:   9    -0.355940076926E+03    0.84789E-05   -0.53728E-06  1995   0.151E-02
   1 F= -.35594008E+03 E0= -.35594008E+03  d E =-.135715-117

 k-point     7 :       0.0000    0.5000    0.5000
  band No.  band energies     occupation 
    126      -0.4262      2.00000
    127      -0.4173      2.00000
    128      -0.3136      2.00000
    129       4.0815      0.00000
    130       5.7200      0.00000
    131       5.7642      0.00000
```

The thin slab in HSE06, with its cycles, its levels at the two edges and its planar average:

```
       N       E                     dE             d eps       ncg     rms          rms(c)
DAV:   1    -0.222629580279E+03   -0.22263E+03   -0.12333E+01  1820   0.255E+01    0.293E+00
DAV:   2    -0.222652417916E+03   -0.22838E-01   -0.75372E-01  2100   0.474E+00    0.236E+00
DAV:   3    -0.222488247940E+03    0.16417E+00   -0.87183E-01  1920   0.605E+00    0.945E-01
DAV:   4    -0.222501196964E+03   -0.12949E-01   -0.53861E-02  2100   0.112E+00    0.978E-01
DAV:   5    -0.222495617370E+03    0.55796E-02   -0.28240E-01  1940   0.349E+00    0.782E-01
DAV:   6    -0.222487165630E+03    0.84517E-02   -0.11742E-02  1920   0.829E-01    0.424E-01
DAV:   7    -0.222483820688E+03    0.33449E-02   -0.20870E-02  1920   0.734E-01    0.616E-02
DAV:   8    -0.222484646820E+03   -0.82613E-03   -0.44640E-03  1920   0.310E-01    0.122E-01
DAV:   9    -0.222484724074E+03   -0.77254E-04   -0.19564E-04  1820   0.128E-01    0.101E-01
DAV:  10    -0.222484607296E+03    0.11678E-03   -0.12281E-03  1780   0.204E-01    0.164E-02
DAV:  11    -0.222484702502E+03   -0.95206E-04   -0.75840E-05  2040   0.554E-02    0.156E-02
DAV:  12    -0.222484911979E+03   -0.20948E-03   -0.44289E-05  1700   0.424E-02    0.163E-02
DAV:  13    -0.222484951862E+03   -0.39883E-04   -0.61532E-05  1900   0.390E-02    0.118E-02
DAV:  14    -0.222485039263E+03   -0.87401E-04   -0.45675E-05  1840   0.630E-02    0.112E-02
DAV:  15    -0.222485059438E+03   -0.20175E-04   -0.16213E-05  1420   0.233E-02    0.152E-02
DAV:  16    -0.222485070562E+03   -0.11124E-04   -0.16595E-05  1520   0.375E-02    0.266E-03
DAV:  17    -0.222485076965E+03   -0.64029E-05   -0.50158E-06  1080   0.151E-02    0.353E-03
DAV:  18    -0.222485083570E+03   -0.66052E-05   -0.15936E-06   920   0.112E-02    0.287E-03
DAV:  19    -0.222485088814E+03   -0.52435E-05   -0.10426E-06   920   0.845E-03    0.102E-03
DAV:  20    -0.222485091218E+03   -0.24041E-05   -0.13113E-06  1000   0.747E-03
   1 F= -.22248509E+03 E0= -.22248509E+03  d E =-.243599E-34

 k-point     3 :       0.0000    0.5000    0.0000
  band No.  band energies     occupation 
    126      -6.7286      2.00000
    127      -6.6003      2.00000
    128      -6.5840      2.00000
    129      -0.2568      0.00000
    130      -0.1709      0.00000
    131       0.1685      0.00000

 k-point     1 :       0.0000    0.0000    0.0000
  band No.  band energies     occupation 
    126      -6.7267      2.00000
    127      -6.5906      2.00000
    128      -6.5881      2.00000
    129      -0.3098      0.00000
    130      -0.0624      0.00000
    131       0.0843      0.00000

−10.64 2.768; −10.14 2.768; −9.64 2.768; −9.14 2.768; −8.64 2.767; −8.14 2.767; −7.64 2.767; −7.14 2.767; −6.64 2.766; −6.14 2.762; −5.64 2.738; −5.14 2.547; −4.64 0.814; −4.14 −1.144; −3.64 −0.346; −3.14 −2.662; −2.64 −5.801; −2.14 −7.013; −1.64 −4.872; −1.14 −3.269; −0.64 −4.329; −0.14 −7.407; 0.36 −6.691; 0.86 −3.053; 1.36 −3.575; 1.86 −6.372; 2.36 −6.607; 2.86 −4.560; 3.36 −1.344; 3.86 −0.456; 4.36 −0.909; 4.86 2.041; 5.36 2.679; 5.86 2.754; 6.36 2.765; 6.86 2.766; 7.36 2.767; 7.86 2.767; 8.36 2.767; 8.86 2.768; 9.36 2.768; 9.86 2.768; 10.36 2.768; 10.86 2.768
```

The crystal in HSE06:

```
       N       E                     dE             d eps       ncg     rms          rms(c)
DAV:   1    -0.223407524389E+03   -0.22341E+03   -0.10748E+01  4020   0.258E+01    0.292E+00
DAV:   2    -0.223420472394E+03   -0.12948E-01   -0.62605E-01  4360   0.464E+00    0.232E+00
DAV:   3    -0.223285349457E+03    0.13512E+00   -0.10578E+00  4190   0.719E+00    0.113E+00
DAV:   4    -0.223280187505E+03    0.51620E-02   -0.42142E-02  4080   0.142E+00    0.937E-01
DAV:   5    -0.223288999358E+03   -0.88119E-02   -0.36479E-01  4170   0.442E+00    0.111E+00
DAV:   6    -0.223267496413E+03    0.21503E-01   -0.27737E-02  3570   0.154E+00    0.536E-01
DAV:   7    -0.223263592001E+03    0.39044E-02   -0.31578E-02  4330   0.877E-01    0.108E-01
DAV:   8    -0.223264659374E+03   -0.10674E-02   -0.70034E-03  4390   0.464E-01    0.133E-01
DAV:   9    -0.223264611079E+03    0.48295E-04   -0.26678E-04  4390   0.146E-01    0.112E-01
DAV:  10    -0.223264363216E+03    0.24786E-03   -0.69554E-04  4110   0.176E-01    0.274E-02
DAV:  11    -0.223264385722E+03   -0.22506E-04   -0.75296E-05  4280   0.584E-02    0.146E-02
DAV:  12    -0.223264384097E+03    0.16251E-05   -0.44726E-05  4000   0.366E-02    0.547E-03
DAV:  13    -0.223264385281E+03   -0.11840E-05   -0.24134E-06  1770   0.123E-02
   1 F= -.22326439E+03 E0= -.22326439E+03  d E =-.176454E-63

 k-point     7 :       0.0000    0.5000    0.5000
  band No.  band energies     occupation 
    126      -1.5949      2.00000
    127      -1.5872      2.00000
    128      -1.5050      2.00000
    129       4.6047      0.00000
    130       6.0643      0.00000
    131       6.1109      0.00000
```

| eV | r²SCAN+rVV10 | HSE06 |
| --- | --- | --- |
| Slab (2×2×1): vacuum level | 2.773 | 2.768 |
| Slab: highest filled level | −5.414 | −6.584 |
| Slab: their difference | 8.187 | 9.352 |
| Crystal (3×2×2): highest filled level | −0.314 | −1.505 |
| Crystal: lowest empty level | 4.082 | 4.605 |
| Crystal: gap on that mesh | 4.396 | 6.110 |

HSE06 changes the ionisation energy by 9.352 − 8.187 = +1.165 eV, and the gap by +1.714 eV, to 6.11. The electron affinity therefore changes by −0.549 eV. These changes are applied to every face, which assumes that the thin slab's levels respond as the crystal's do. As a test, the thin slab's own gap goes from 4.770 to 6.274 eV, a change that differs from the crystal's by 0.210 eV. That is taken as the error of the shift, though it tests the gap and not the valence top alone.

### The alignment

| Face | Ionisation energy, r²SCAN+rVV10 (eV) | Electron affinity (eV) | Ionisation energy, shifted by HSE06 (eV) | Electron affinity (eV) |
| --- | --- | --- | --- | --- |
| (1 0 −1) | 8.14 | 3.75 | 9.31 | 3.20 |
| (001) | 8.25 | 3.86 | 9.42 | 3.31 |

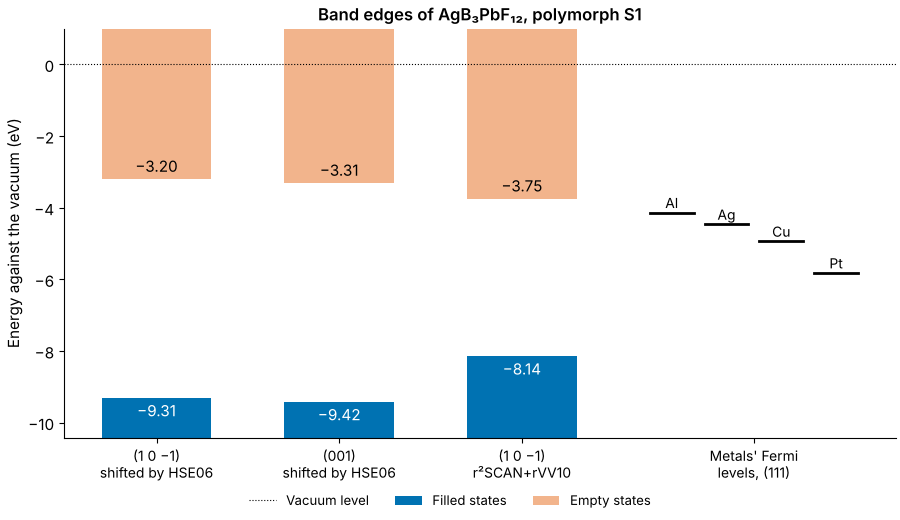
The band edges against the vacuum, face by face, beside the Fermi levels of metals as calculated in r²SCAN+rVV10.

In r²SCAN+rVV10 the (1 0 −1) slab has no state as much as 0.15 eV inside the crystal's gap, on its k-mesh.

By the Schottky–Mott rule a metal of work function Φ has a barrier of Φ less the affinity for electrons, and of the ionisation energy less Φ for holes. A negative barrier means that carriers spill in. Real interfaces have states of their own, which draw the barriers toward a common value. The metals' work functions come from (111) slabs, calculated in r²SCAN+rVV10 by the same method. For each, the Fermi level and the planar average were:

```
Al, 9 layers, 20×20×1 mesh

 E-fermi :   4.0038     XC(G=0):  -7.6679     alpha+bet : -9.9940

−14.64 8.146; −13.14 8.146; −11.64 8.032; −10.14 3.371; −8.64 −3.695; −7.14 −11.490; −5.64 3.044; −4.14 −6.661; −2.64 −9.401; −1.14 3.188; 0.36 −9.142; 1.86 −6.858; 3.36 3.047; 4.86 −11.383; 6.36 −4.547; 7.86 2.814; 9.36 −13.411; 10.86 7.278; 12.36 8.130; 13.86 8.147; 15.36 8.145
```

So Al has 8.146 − (4.004) = 4.14 eV.

```
Ag, 9 layers, 20×20×1 mesh

 E-fermi :   3.0705     XC(G=0):  -8.9833     alpha+bet : -6.3007

−15.12 7.538; −13.62 7.537; −12.12 7.489; −10.62 5.384; −9.12 −10.134; −7.62 −4.396; −6.12 2.654; −4.62 −13.264; −3.12 0.235; −1.62 −0.237; −0.12 −13.071; 1.38 2.918; 2.88 −5.026; 4.38 −9.917; 5.88 3.656; 7.38 −9.875; 8.88 −4.741; 10.38 3.585; 11.88 7.450; 13.38 7.536; 14.88 7.538
```

So Ag has 7.538 − (3.070) = 4.47 eV.

```
Cu, 10 layers, 22×22×1 mesh

 E-fermi :   1.7365     XC(G=0):  -9.4817     alpha+bet : -7.3724

−14.81 6.679; −13.31 6.674; −11.81 6.627; −10.31 4.255; −8.81 −5.879; −7.31 −8.695; −5.81 −1.137; −4.31 0.255; −2.81 −7.567; −1.31 −7.301; 0.19 0.661; 1.69 −1.623; 3.19 −9.003; 4.69 −5.147; 6.19 1.355; 7.69 −3.765; 9.19 −9.046; 10.69 5.743; 12.19 6.656; 13.69 6.675; 15.19 6.680
```

So Cu has 6.679 − (1.736) = 4.94 eV.

```
Pt, 9 layers, 20×20×1 mesh

 E-fermi :   4.3449     XC(G=0): -10.1580     alpha+bet : -9.2344

−14.69 10.172; −13.19 10.170; −11.69 10.127; −10.19 6.765; −8.69 −10.223; −7.19 −10.721; −5.69 3.965; −4.19 −12.144; −2.69 −10.215; −1.19 3.995; 0.31 −12.902; 1.81 −9.117; 3.31 3.831; 4.81 −13.684; 6.31 −8.427; 7.81 4.113; 9.31 −14.334; 10.81 9.616; 12.31 10.164; 13.81 10.171; 15.31 10.172
```

So Pt has 10.172 − (4.345) = 5.83 eV.

The barriers are those on (1 0 −1) in the HSE06-shifted levels, whose ionisation energy is 9.31 eV and affinity 3.20 eV. Another face's differ as its edges do.

| Metal | Φ on (111) (eV) | Barrier for electrons (eV) | Barrier for holes (eV) |
| --- | --- | --- | --- |
| Al | 4.14 | 0.94 | 5.17 |
| Ag | 4.47 | 1.27 | 4.84 |
| Cu | 4.94 | 1.74 | 4.37 |
| Pt | 5.83 | 2.63 | 3.48 |



### Result

On (1 0 −1), the lowest of the faces that give band edges in DFT, the ionisation energy is 9.31 ± 0.23 eV and the electron affinity 3.20 ± 0.23 eV in the HSE06-shifted levels, with a gap of 6.11 eV. The error in eV is 0.016 for the inner cores' scatter, 0.023 for the last step of the relaxation, 0.081 for the mesh and 0.210 for the hybrid's shift, which combine as √(0.016² + 0.023² + 0.081² + 0.210²) = 0.227, and leaves out the functional's own. In r²SCAN+rVV10 they are 8.14 and 3.75 eV, which shows how much the functional matters. In the HSE06-shifted levels they are 9.42 and 3.31 eV on (001).

By the Schottky–Mott rule, which ignores the interface's own states, the barrier for electrons from Al is 0.94 eV, and that for holes from Pt is 3.48 eV. Water's redox levels weren't simulated, so nothing is claimed about splitting it.

### Limits

The faces are clean and in vacuum. Water, adsorbates or another termination add dipoles, which would move these levels. Spin–orbit coupling is left out, and would move an edge that lies on a heavy element. (1 1 −1) gives no band edges, since its two sides differ, and its middle holds a field of about 0.4 V/Å, in a slab 11 Å thick.

## Adsorption of small molecules on AgB₃PbF₁₂, polymorph S1

### Set-up

The slabs are cut from polymorph S1, as DFT relaxed it. Its indices are those of the surface energies.

The adsorption energy is E = E_both − E_slab − E_molecule, which is negative where the molecule binds. It bears on how the crystal takes to air, and on its use as a sensor or a catalyst.

The face is (−1 −1 1), on its best cut. It is the upper side of the (1 1 −1) slab, whose other side differs and isn't searched. It is in a slab of 68 atoms whose surface cell is 9.03 by 10.80 Å at 114.0°, with one molecule in it. The sites are searched in PET-MAD, an open machine-learned potential trained on r²SCAN, with the D3 dispersion correction added. In each try the molecule is turned at random, lowered at a random place until it touches, and relaxed together with 24 of the slab's atoms. Those over 4 Å under the top are held. Water is also started split, as OH and H. A molecule counts as split if its own bonds have changed. After each try the molecule is taken away and the face relaxed again. If that lies over 0.05 eV under the clean face, the molecule has also set off a change of the face, and E_slab is the changed face's energy. A try doesn't count if it gains over 6 eV, if it only swaps an H with the slab, or if the molecule or a piece of it ends over 4.5 Å from the slab.

### The search

PET-MAD returned −408.1382 eV for the clean slab, and the following for the molecules alone.

| Molecule | Energy (eV) | Bonds (Å) |
| --- | --- | --- |
| H₂O | −15.3019 | O–H 0.96, O–H 0.96 |
| CO₂ | −24.7570 | C–O 1.16, C–O 1.16 |
| CO | −16.0395 | O–C 1.13 |
| NH₃ | −20.7768 | N–H 1.01, N–H 1.01, N–H 1.01 |

#### H₂O

The contacts are the shortest distance from each of the molecule's elements to the slab, and name the molecule's atom first. The height is its mean above the face's outermost atom.

| Started | Ended | Energy (eV) | E_slab (eV) | Adsorption energy (eV) | Its bonds (Å) | Closest contacts (Å) | Height (Å) | Face's largest move (Å) | Counts |
| --- | --- | --- | --- | --- | --- | --- | --- | --- | --- |
| whole | whole | −424.2706 | −408.1382 | −0.830 | O–H 0.96, O–H 0.97 | H–F 1.77, O–Pb 2.55 | −0.17 | 0.54 | yes |
| whole | whole | −424.2604 | −408.1382 | −0.820 | O–H 0.97, O–H 0.97 | H–F 1.93, O–Pb 2.55 | −0.44 | 0.39 | yes |
| whole | whole | −424.2344 | −408.1382 | −0.794 | O–H 0.97, O–H 0.97 | H–F 1.88, O–Pb 2.52 | −1.07 | 0.34 | yes |
| split | whole | −424.2335 | −408.1382 | −0.793 | O–H 0.96, O–H 0.97 | H–F 1.87, O–Pb 2.59 | −0.56 | 0.17 | yes |
| whole | whole | −424.2322 | −408.1382 | −0.792 | O–H 0.96, O–H 0.97 | H–F 1.88, O–Pb 2.59 | −0.55 | 0.18 | yes |
| split | whole | −424.2308 | −408.1382 | −0.791 | O–H 0.97, O–H 0.97 | H–F 1.89, O–Pb 2.52 | −1.02 | 0.27 | yes |
| whole | whole | −424.1934 | −408.1382 | −0.753 | O–H 0.97, O–H 0.97 | H–F 1.79, O–Ag 2.23 | −0.65 | 1.16 | yes |
| whole | whole | −424.1493 | −408.1382 | −0.709 | O–H 0.96, O–H 0.97 | H–F 1.75, O–Ag 2.26 | −0.49 | 1.27 | yes |
| split | whole | −424.1078 | −408.1382 | −0.668 | O–H 0.96, O–H 0.97 | H–F 1.91, O–Ag 2.32 | −0.93 | 0.87 | yes |
| whole | whole | −424.0842 | −408.1382 | −0.644 | O–H 0.96, O–H 0.96 | O–Ag 2.43, H–F 2.65 | −0.44 | 0.57 | yes |
| whole | whole | −424.0778 | −408.1382 | −0.638 | O–H 0.96, O–H 0.97 | H–F 1.80, O–Pb 2.59 | 0.21 | 1.26 | yes |
| whole | whole | −424.0742 | −408.1382 | −0.634 | O–H 0.96, O–H 0.96 | H–F 2.09, O–Pb 2.60 | −0.36 | 0.30 | yes |
| whole | whole | −424.0740 | −408.1382 | −0.634 | O–H 0.96, O–H 0.97 | H–F 1.80, O–Pb 2.60 | 0.18 | 1.19 | yes |
| split | whole | −424.0557 | −408.1382 | −0.616 | O–H 0.96, O–H 0.97 | H–F 2.00, O–Ag 2.32 | −0.29 | 0.39 | yes |
| whole | whole | −424.0386 | −408.1382 | −0.598 | O–H 0.96, O–H 0.96 | H–F 1.98, O–Ag 2.29 | −0.63 | 0.57 | yes |
| whole | whole | −424.0200 | −408.1382 | −0.580 | O–H 0.96, O–H 0.96 | H–F 2.27, O–Pb 2.64 | 0.35 | 0.17 | yes |
| whole | whole | −423.9544 | −408.1382 | −0.514 | O–H 0.96, O–H 0.96 | H–F 2.16, O–Pb 2.64 | 0.94 | 0.15 | yes |
| split | split | −423.5085 | −408.1382 | −0.068 | O–H 0.96 | H–F 0.94, O–B 1.44 | 0.25 | 2.17 | yes |
| whole | whole | −423.4971 | −408.1382 | −0.057 | O–H 0.96, O–H 0.96 | H–F 2.54, O–F 2.93 | 2.55 | 0.16 | yes |
| split | split | −422.1578 | −408.1382 | 1.282 | O–H 0.96 | H–F 0.96, O–Pb 2.21 | −2.46 | 1.16 | yes |
| split | split | −421.8693 | −408.1382 | 1.571 | O–H 0.96 | H–F 0.96, O–Pb 2.08 | −1.28 | 0.76 | yes |
| split | split | −421.5483 | −408.1382 | 1.892 | O–H 0.96 | H–F 1.01, O–Pb 2.09 | −1.34 | 1.20 | yes |
| split | split | −421.4977 | −408.1382 | 1.942 | O–H 0.95 | H–F 1.16, O–Ag 2.19 | −0.17 | 0.60 | yes, though still falling |
| split | split | −421.4787 | −408.1382 | 1.961 | O–H 0.96 | H–F 0.96, O–Pb 2.11 | −0.15 | 0.95 | yes |
| split | split | −421.4595 | −408.1382 | 1.981 | O–H 0.96 | H–F 0.95, O–Pb 2.11 | 0.36 | 1.55 | yes |
| split | split | −421.3279 | −408.1382 | 2.112 | O–H 0.96 | H–F 1.11, O–Pb 2.10 | −0.99 | 1.48 | yes |
| split | split | −421.2256 | −408.1382 | 2.215 | O–H 0.97 | H–Ag 1.59, O–Ag 1.95 | −1.91 | 1.57 | yes |
| split | split | −418.6759 | −408.1382 | 4.764 | O–H 0.99 | H–Ag 1.64, O–F 3.22 | −0.48 | 0.78 | yes, though still falling |

#### CO₂

| Started | Ended | Energy (eV) | E_slab (eV) | Adsorption energy (eV) | Its bonds (Å) | Closest contacts (Å) | Height (Å) | Face's largest move (Å) | Counts |
| --- | --- | --- | --- | --- | --- | --- | --- | --- | --- |
| whole | whole | −433.4744 | −408.1382 | −0.579 | C–O 1.16, C–O 1.17 | O–Ag 2.66, C–F 2.94 | −0.08 | 0.19 | yes |
| whole | whole | −433.4727 | −408.1382 | −0.577 | C–O 1.16, C–O 1.17 | O–Ag 2.67, C–F 2.94 | −0.04 | 0.24 | yes |
| whole | whole | −433.4350 | −408.1382 | −0.540 | C–O 1.15, C–O 1.17 | O–F 2.89, C–F 2.91 | −0.01 | 0.22 | yes |
| whole | whole | −433.3944 | −408.1382 | −0.499 | C–O 1.15, C–O 1.17 | C–F 2.77, O–Pb 2.85 | 0.69 | 0.10 | yes |
| whole | whole | −433.3797 | −408.1382 | −0.485 | C–O 1.16, C–O 1.16 | C–F 2.77, O–F 2.93 | 0.37 | 0.15 | yes |
| whole | whole | −433.3676 | −408.1382 | −0.472 | C–O 1.15, C–O 1.17 | C–F 2.69, O–Pb 2.82 | 0.77 | 0.13 | yes |
| whole | whole | −433.3667 | −408.1382 | −0.471 | C–O 1.16, C–O 1.16 | O–F 2.90, C–F 2.95 | 0.52 | 0.10 | yes |
| whole | whole | −433.3443 | −408.1382 | −0.449 | C–O 1.15, C–O 1.17 | C–F 2.86, O–Pb 2.89 | 0.40 | 0.19 | yes |
| whole | whole | −433.3155 | −408.1382 | −0.420 | C–O 1.15, C–O 1.17 | C–F 2.81, O–Pb 2.89 | 1.77 | 0.14 | yes |
| whole | whole | −433.2964 | −408.1382 | −0.401 | C–O 1.15, C–O 1.17 | O–Pb 2.88, C–F 2.91 | 1.56 | 0.13 | yes |
| whole | whole | −433.2595 | −408.1382 | −0.364 | C–O 1.16, C–O 1.16 | O–F 2.90, C–F 2.96 | 0.58 | 0.08 | yes |
| whole | whole | −433.2486 | −408.1382 | −0.353 | C–O 1.16, C–O 1.16 | C–F 2.80, O–F 2.91 | 0.85 | 0.14 | yes |
| whole | whole | −433.1633 | −408.1382 | −0.268 | C–O 1.16, C–O 1.16 | O–F 2.78, C–F 2.81 | 1.26 | 0.18 | yes |
| whole | whole | −433.1256 | −408.1382 | −0.230 | C–O 1.16, C–O 1.16 | C–F 2.74, O–F 2.93 | 2.29 | 0.06 | yes |

#### CO

| Started | Ended | Energy (eV) | E_slab (eV) | Adsorption energy (eV) | Its bonds (Å) | Closest contacts (Å) | Height (Å) | Face's largest move (Å) | Counts |
| --- | --- | --- | --- | --- | --- | --- | --- | --- | --- |
| whole | whole | −424.9516 | −408.1382 | −0.774 | O–C 1.12 | C–Ag 2.08, O–F 3.07 | −0.80 | 1.04 | yes, though still falling |
| whole | whole | −424.9501 | −408.1382 | −0.772 | O–C 1.12 | C–Ag 2.08, O–F 3.00 | −0.80 | 1.05 | yes |
| whole | whole | −424.8446 | −408.1382 | −0.667 | O–C 1.12 | C–Ag 2.08, O–Ag 3.20 | −0.26 | 0.63 | yes |
| whole | whole | −424.4828 | −408.1382 | −0.305 | O–C 1.12 | C–F 3.00, O–F 3.19 | −0.11 | 0.11 | yes |
| whole | whole | −424.4739 | −408.1382 | −0.296 | O–C 1.12 | C–F 2.81, O–F 2.94 | −0.32 | 0.24 | yes |
| whole | whole | −424.4672 | −408.1382 | −0.289 | O–C 1.12 | C–F 2.92, O–F 2.94 | 0.21 | 0.11 | yes |
| whole | whole | −424.4394 | −408.1382 | −0.262 | O–C 1.13 | O–Ag 2.70, C–F 3.10 | −0.07 | 0.21 | yes |
| whole | whole | −424.4054 | −408.1382 | −0.228 | O–C 1.12 | C–F 2.97, O–F 3.34 | 1.64 | 0.15 | yes |
| whole | whole | −424.4052 | −408.1382 | −0.227 | O–C 1.12 | C–F 2.89, O–F 3.38 | 0.77 | 0.13 | yes |
| whole | whole | −424.3869 | −408.1382 | −0.209 | O–C 1.13 | O–F 3.09, C–F 3.32 | 0.90 | 0.10 | yes |
| whole | whole | −424.3591 | −408.1382 | −0.181 | O–C 1.13 | C–F 3.00, O–F 3.04 | 0.44 | 0.12 | yes |
| whole | whole | −424.2805 | −408.1382 | −0.103 | O–C 1.13 | O–F 3.11, C–F 3.14 | 1.60 | 0.11 | yes |
| whole | whole | −424.2760 | −408.1382 | −0.098 | O–C 1.13 | C–F 3.03, O–F 3.14 | 1.68 | 0.15 | yes |
| whole | whole | −424.2436 | −408.1382 | −0.066 | O–C 1.13 | C–F 3.03, O–F 3.13 | 3.01 | 0.10 | yes |

#### NH₃

| Started | Ended | Energy (eV) | E_slab (eV) | Adsorption energy (eV) | Its bonds (Å) | Closest contacts (Å) | Height (Å) | Face's largest move (Å) | Counts |
| --- | --- | --- | --- | --- | --- | --- | --- | --- | --- |
| whole | whole | −430.1380 | −408.1382 | −1.223 | N–H 1.01, N–H 1.02, N–H 1.02 | H–F 1.91, N–Ag 2.14 | −0.65 | 1.36 | yes |
| whole | whole | −430.1362 | −408.1382 | −1.221 | N–H 1.01, N–H 1.01, N–H 1.02 | H–F 1.90, N–Ag 2.15 | −0.65 | 1.38 | yes |
| whole | whole | −430.1329 | −408.1382 | −1.218 | N–H 1.01, N–H 1.01, N–H 1.02 | H–F 1.97, N–Ag 2.15 | −0.64 | 1.30 | yes |
| whole | whole | −429.8307 | −408.1382 | −0.916 | N–H 1.01, N–H 1.01, N–H 1.02 | H–F 2.05, N–Pb 2.62 | 0.04 | 0.19 | yes |
| whole | whole | −429.8296 | −408.1382 | −0.915 | N–H 1.01, N–H 1.01, N–H 1.02 | H–F 2.08, N–Pb 2.60 | −0.07 | 0.27 | yes |
| whole | whole | −429.8290 | −408.1382 | −0.914 | N–H 1.01, N–H 1.01, N–H 1.02 | H–F 2.09, N–Pb 2.61 | 0.16 | 0.32 | yes |
| whole | whole | −429.8256 | −408.1382 | −0.911 | N–H 1.01, N–H 1.01, N–H 1.01 | H–F 2.07, N–Pb 2.57 | −0.63 | 0.35 | yes |
| whole | whole | −429.8193 | −408.1382 | −0.904 | N–H 1.01, N–H 1.01, N–H 1.01 | H–F 2.11, N–Pb 2.57 | −0.66 | 0.34 | yes |
| whole | whole | −429.7362 | −408.1382 | −0.821 | N–H 1.01, N–H 1.01, N–H 1.01 | H–F 2.14, N–Pb 2.62 | −0.06 | 1.00 | yes |
| whole | whole | −429.7332 | −408.1382 | −0.818 | N–H 1.01, N–H 1.01, N–H 1.01 | H–F 2.13, N–Pb 2.62 | −0.03 | 1.05 | yes |
| whole | whole | −429.6845 | −408.1382 | −0.770 | N–H 1.01, N–H 1.01, N–H 1.01 | H–F 2.44, N–Pb 2.64 | 0.65 | 0.19 | yes |
| whole | whole | −429.6815 | −408.1382 | −0.767 | N–H 1.01, N–H 1.01, N–H 1.01 | H–F 2.57, N–Pb 2.63 | 0.73 | 0.17 | yes |
| whole | whole | −429.0866 | −408.1382 | −0.172 | N–H 1.01, N–H 1.01, N–H 1.01 | H–F 2.30, N–F 3.04 | 1.80 | 0.22 | yes |
| whole | whole | −428.8895 | −408.1382 | 0.025 | N–H 1.01, N–H 1.01, N–H 1.01 | H–F 2.66, N–F 3.17 | 2.88 | 0.17 | yes |

For the most strongly bound try, NH₃, E = −430.1380 − (−408.1382) − (−20.7768) = −1.223 eV.

### The check in DFT

These lowest tries are run as they are in r²SCAN+rVV10, with a dipole correction, a 600 eV cutoff and a 2×1×1 mesh. Forces remain, since DFT relaxes nothing here and the held atoms never moved. For the clean slab VASP printed:

```
       N       E                     dE             d eps       ncg     rms          rms(c)
DAV:   1    -0.707962483086E+03   -0.70796E+03   -0.14968E+01  1875   0.180E+01    0.286E+00
DAV:   2    -0.707850887514E+03    0.11160E+00   -0.10471E+00  2160   0.569E+00    0.156E+00
DAV:   3    -0.707842634667E+03    0.82528E-02   -0.35473E-01  1965   0.225E+00    0.796E-01
DAV:   4    -0.707839503423E+03    0.31312E-02   -0.40350E-02  2355   0.976E-01    0.389E-01
DAV:   5    -0.707839249128E+03    0.25430E-03   -0.50552E-03  1995   0.444E-01    0.702E-02
DAV:   6    -0.707839402278E+03   -0.15315E-03   -0.12908E-03  2130   0.174E-01    0.412E-02
DAV:   7    -0.707839680504E+03   -0.27823E-03   -0.41095E-04  1515   0.106E-01    0.341E-02
DAV:   8    -0.707839817294E+03   -0.13679E-03   -0.10470E-04  1080   0.727E-02    0.145E-02
DAV:   9    -0.707840030022E+03   -0.21273E-03   -0.11013E-04  1050   0.655E-02    0.750E-03
DAV:  10    -0.707840183053E+03   -0.15303E-03   -0.16069E-04  1200   0.495E-02    0.736E-03
DAV:  11    -0.707840277207E+03   -0.94153E-04   -0.40871E-05   990   0.381E-02    0.394E-03
DAV:  12    -0.707840361554E+03   -0.84347E-04   -0.34534E-05   960   0.300E-02    0.208E-03
DAV:  13    -0.707840396039E+03   -0.34485E-04   -0.26177E-05  1050   0.293E-02
   1 F= -.70784040E+03 E0= -.70784040E+03  d E =-.542520E-17

  FREE ENERGIE OF THE ION-ELECTRON SYSTEM (eV)
  ---------------------------------------------------
  free  energy   TOTEN  =      -707.84039604 eV

  energy  without entropy=     -707.84039604  energy(sigma->0) =     -707.84039604

 dipolmoment           0.000000      0.000000     -1.014106 electrons x Angstroem
```

With NH₃:

```
       N       E                     dE             d eps       ncg     rms          rms(c)
DAV:   1    -0.729353647790E+03   -0.72935E+03   -0.15057E+01  1860   0.182E+01    0.282E+00
DAV:   2    -0.729254818463E+03    0.98829E-01   -0.10313E+00  2175   0.555E+00    0.157E+00
DAV:   3    -0.729246687225E+03    0.81312E-02   -0.34320E-01  1950   0.216E+00    0.747E-01
DAV:   4    -0.729244253531E+03    0.24337E-02   -0.37110E-02  2280   0.938E-01    0.355E-01
DAV:   5    -0.729244223091E+03    0.30440E-04   -0.43845E-03  2070   0.404E-01    0.628E-02
DAV:   6    -0.729244381733E+03   -0.15864E-03   -0.12351E-03  2055   0.166E-01    0.370E-02
DAV:   7    -0.729244590399E+03   -0.20867E-03   -0.22472E-04  1275   0.916E-02    0.253E-02
DAV:   8    -0.729244721678E+03   -0.13128E-03   -0.11196E-04  1050   0.703E-02    0.105E-02
DAV:   9    -0.729244933659E+03   -0.21198E-03   -0.12302E-04  1125   0.695E-02    0.813E-03
DAV:  10    -0.729245060310E+03   -0.12665E-03   -0.16741E-04  1230   0.464E-02    0.689E-03
DAV:  11    -0.729245102961E+03   -0.42651E-04   -0.33761E-05   990   0.345E-02
   1 F= -.72924510E+03 E0= -.72924510E+03  d E =-.222873E-65

  FREE ENERGIE OF THE ION-ELECTRON SYSTEM (eV)
  ---------------------------------------------------
  free  energy   TOTEN  =      -729.24510296 eV

  energy  without entropy=     -729.24510296  energy(sigma->0) =     -729.24510296

 dipolmoment           0.000000      0.000000     -1.068786 electrons x Angstroem

 POSITION                                       TOTAL-FORCE (eV/Angst)
 -----------------------------------------------------------------------------------
     -0.17800      8.19582     18.11977        -0.008093     -0.018870      0.032911
      0.80578      9.42552     18.57753         0.020058      0.009480      0.045286
     -0.81662      9.70178     18.38364        -0.050684      0.035050      0.062690
      2.98630      5.12724      8.97039        -0.009599     -0.195484      0.212394
      6.86014      1.29710      9.10372        -0.064527      0.000365     -0.217791
      6.46024      5.54615      9.83992         0.046078     -0.098315     -0.142457
     -0.87180      9.07324     10.72660         0.017713      0.070453     -0.139245
      0.83210      2.40205     12.05608         0.329147      0.637441     -1.237985
      3.05332      6.08337     13.04244         0.125361     -0.406308     -1.418817
      6.66787      0.43057     13.51136         0.173802      0.207307     -0.818365
      6.76030      4.86969     13.90316         0.720856      0.113499     -0.959924
     -3.00295      9.18354     14.48015         0.014164     -0.027236     -0.065573
      3.53856      2.92904     15.51746        -0.005586     -0.001242     -0.021600
      0.76752      5.47289     17.13193         0.053731      0.028986      0.001775
      3.60124      9.27827     17.81575         0.038281      0.032899      0.031195
     -0.01716      9.19503     18.02813         0.027591     -0.016445     -0.057795
      1.67427      5.04467      8.39739        -0.015251      0.200757     -0.062139
      5.83525      1.09204      8.25438        -0.029907     -0.072976      0.088720
      3.93717      5.21890      8.04130         0.151969     -0.089309     -0.191605
     -2.12060      5.10615      8.61027        -0.035311      0.010888     -0.086258
      8.03338      1.71580      8.44231         0.030311      0.041195      0.130862
      3.09160      3.98918      9.81594        -0.021889     -0.045735     -0.008148
     -0.33177      8.46287      9.61006        -0.015196      0.064622      0.102697
      6.53626      2.26328     10.08823        -0.004481     -0.035485      0.102328
      2.98019      6.30820      9.80114        -0.109234      0.070981      0.177152
      7.19698      0.05645      9.78848        -0.038536     -0.029233      0.088547
     -1.46342      5.49362     10.72132         0.222680      0.010956      0.316160
      5.44513      4.76404     10.35605        -0.179708     -0.125112      0.023692
     -3.01738      6.88723      9.78313        -0.042720      0.229406     -0.037132
     -2.18454      9.52311     10.44395         0.050456     -0.003930      0.028876
      4.30245      0.32930     11.09445         0.034275     -0.073851      0.032237
      0.22270      1.48005     11.19724        -0.024619      0.014785      0.016338
      0.90112      3.68198     11.44514        -0.263047     -0.743545      0.270540
     -0.90112      8.16499     11.80201         0.057633     -0.015122      0.046814
      2.12419      1.97125     12.36109         0.081266     -0.040256      0.197075
      1.88707      6.58099     12.40807         0.176919      0.050625      0.425166
      4.17651      6.73973     12.53394        -0.102877      0.032071      0.227685
      6.46117      1.52433     12.66448         0.121250     -0.349653      0.545848
      5.99950      4.45275     12.80866         0.057736     -0.017872      0.844048
      3.15561      4.71477     12.81778        -0.031787      0.338992      0.320147
      3.02854      9.32061     12.85929        -0.037057      0.100487      0.214791
     -3.15561      9.27065     13.11666        -0.013257     -0.032196     -0.146677
      0.06802      2.49806     13.21614        -0.346370      0.035898      0.687249
     -1.01010      5.30780     13.40647        -0.592013     -0.081039      0.627437
      1.01010      9.71113     13.82674        -0.281837     -0.058282      0.085499
      2.92344      6.34687     14.41826        -0.099820      0.192763      0.625623
      4.17611      2.32610     14.43169         0.033944     -0.031144      0.010171
      6.11640      5.91885     14.59138        -0.034381      0.047642      0.029779
      7.26712      0.82716     14.70859         0.035522      0.022024      0.089254
      6.95865      3.81038     14.81488         0.027142     -0.069909      0.063490
     -1.82254      8.52956     14.83503         0.084605     -0.018835      0.046271
      4.92362      8.48118     15.02775        -0.065162     -0.033800      0.038095
      1.41867      0.60672     15.05883        -0.005754      0.074543      0.034596
      2.24865      3.36877     15.13649        -0.040861      0.005695     -0.005534
      4.28080      4.06514     15.92053         0.014008      0.040692     -0.011528
      0.40290      5.53235     15.77399        -0.026216     -0.040122     -0.060344
     -0.03316      6.30400     17.88027        -0.026251      0.057051      0.050426
      3.44223      2.04677     16.57656        -0.011489     -0.065385      0.059740
      2.13252      5.85696     17.26133         0.000669     -0.008864     -0.016762
      2.81776      9.40142     18.93144        -0.051716     -0.001270      0.018968
      8.34833      0.67944     17.31423         0.043929      0.046515     -0.025476
      2.88574      8.55285     16.80202        -0.038732     -0.043961     -0.042609
      0.63653      4.14284     17.56471        -0.005264     -0.053922     -0.028914
      4.76652      8.52916     18.07486         0.001003     -0.022790     -0.062792
     -0.10116      3.73957      9.15473        -0.178847     -0.086698      0.046885
      0.63042      6.42154     10.30820         0.015095     -0.159207     -0.140560
      0.18101      7.33993     13.96435        -0.193110     -0.141025     -0.014793
      0.34600      9.68117     15.97274         0.020427      0.007613     -0.100415
      4.58663      8.67446     10.88088         0.021029     -0.010303     -0.188883
      4.46039      2.73841     11.74079         0.228519      0.545008     -0.804529
     -0.03458      2.54570     15.60010        -0.016702     -0.005620     -0.026814
      4.34804      6.53008     16.32538         0.040720     -0.006342      0.042002
 -----------------------------------------------------------------------------------
    total drift:                                0.022949     -0.028925      0.099809
```

For NH₃ alone:

```
  FREE ENERGIE OF THE ION-ELECTRON SYSTEM (eV)
  ---------------------------------------------------
  free  energy   TOTEN  =       -20.19720939 eV

  energy  without entropy=      -20.19720939  energy(sigma->0) =      -20.19720939
```

So E = −729.2451 − (−707.8404) − (−20.1972) = −1.207 eV, against PET-MAD's −1.223. The largest force on the molecule's atoms is 0.09 eV/Å.

With H₂O:

```
       N       E                     dE             d eps       ncg     rms          rms(c)
DAV:   1    -0.723837615306E+03   -0.72384E+03   -0.14969E+01  1860   0.183E+01    0.279E+00
DAV:   2    -0.723745478471E+03    0.92137E-01   -0.10403E+00  2115   0.563E+00    0.155E+00
DAV:   3    -0.723736482183E+03    0.89963E-02   -0.34452E-01  2040   0.231E+00    0.779E-01
DAV:   4    -0.723733184874E+03    0.32973E-02   -0.33757E-02  2160   0.896E-01    0.404E-01
DAV:   5    -0.723733010770E+03    0.17410E-03   -0.72047E-03  2025   0.500E-01    0.839E-02
DAV:   6    -0.723733137512E+03   -0.12674E-03   -0.15452E-03  2100   0.191E-01    0.479E-02
DAV:   7    -0.723733349474E+03   -0.21196E-03   -0.60200E-04  1755   0.121E-01    0.413E-02
DAV:   8    -0.723733450183E+03   -0.10071E-03   -0.87283E-05   990   0.791E-02    0.160E-02
DAV:   9    -0.723733656948E+03   -0.20676E-03   -0.19402E-04  1215   0.662E-02    0.106E-02
DAV:  10    -0.723733780148E+03   -0.12320E-03   -0.10878E-04  1080   0.512E-02    0.865E-03
DAV:  11    -0.723733871110E+03   -0.90962E-04   -0.49831E-05  1005   0.393E-02    0.386E-03
DAV:  12    -0.723733941600E+03   -0.70490E-04   -0.35180E-05   990   0.325E-02
   1 F= -.72373394E+03 E0= -.72373394E+03  d E =-.237907E-42

  FREE ENERGIE OF THE ION-ELECTRON SYSTEM (eV)
  ---------------------------------------------------
  free  energy   TOTEN  =      -723.73394160 eV

  energy  without entropy=     -723.73394160  energy(sigma->0) =     -723.73394160

 dipolmoment           0.000000      0.000000     -1.150882 electrons x Angstroem

 POSITION                                       TOTAL-FORCE (eV/Angst)
 -----------------------------------------------------------------------------------
     -1.80783      6.07357     17.85882         0.029229      0.030353      0.035890
     -2.47813      7.36077     18.41546         0.017529     -0.005572      0.013347
      2.98630      5.12724      8.97039        -0.009036     -0.177382      0.217785
      6.86014      1.29710      9.10372        -0.072023     -0.016176     -0.214774
      6.46024      5.54615      9.83992         0.042095     -0.085283     -0.148509
     -0.87180      9.07324     10.72660         0.043710      0.058950     -0.099799
      0.83210      2.40205     12.05608         0.479496      0.605137     -1.488928
      3.05332      6.08337     13.04244         0.040159     -0.257477     -1.043045
      6.66787      0.43057     13.51136        -0.347041     -0.008739     -0.848103
      6.76030      4.86969     13.90316         0.793741      0.047090     -1.103073
     -2.90860      9.24884     14.47464        -0.078482      0.048068     -0.135166
      3.65291      2.81621     15.61641        -0.046270     -0.016044     -0.077988
      0.57790      5.88362     16.83818        -0.003189     -0.059824      0.026163
      3.12735      9.27405     17.52952         0.020263      0.100951      0.010446
     -2.66054      6.53273     17.96185        -0.093669     -0.013544     -0.055445
      1.67427      5.04467      8.39739        -0.020209      0.194364     -0.062911
      5.83525      1.09204      8.25438        -0.028092     -0.070935      0.089337
      3.93717      5.21890      8.04130         0.154307     -0.091902     -0.191633
     -2.12060      5.10615      8.61027        -0.032888      0.007353     -0.084248
      8.03338      1.71580      8.44231         0.037141      0.046439      0.132783
      3.09160      3.98918      9.81594        -0.022968     -0.056503     -0.001079
     -0.33177      8.46287      9.61006        -0.014502      0.061236      0.092212
      6.53626      2.26328     10.08823        -0.004108     -0.027558      0.106912
      2.98019      6.30820      9.80114        -0.106544      0.064228      0.170453
      7.19698      0.05645      9.78848        -0.035578     -0.022993      0.085934
     -1.46342      5.49362     10.72132         0.222796      0.003286      0.323626
      5.44513      4.76404     10.35605        -0.180782     -0.133139      0.030670
     -3.01738      6.88723      9.78313        -0.040954      0.222747     -0.037057
     -2.18454      9.52311     10.44395         0.036459      0.005742      0.022949
      4.30245      0.32930     11.09445         0.023901     -0.059097      0.016859
      0.22270      1.48005     11.19724        -0.019477      0.064098      0.085418
      0.90112      3.68198     11.44514        -0.281093     -0.784064      0.328090
     -0.90112      8.16499     11.80201         0.041889     -0.014366      0.015007
      2.12419      1.97125     12.36109         0.022987     -0.021779      0.234216
      1.88707      6.58099     12.40807         0.128639      0.048098      0.340807
      4.17651      6.73973     12.53394        -0.048202      0.045161      0.176338
      6.46117      1.52433     12.66448         0.122595     -0.240107      0.424593
      5.99950      4.45275     12.80866         0.055371      0.079298      0.918028
      3.15561      4.71477     12.81778        -0.042898      0.198117      0.325186
      3.02854      9.32061     12.85929         0.084367      0.117354      0.270791
     -3.15561      9.27065     13.11666        -0.000566     -0.116176      0.161477
      0.06802      2.49806     13.21614        -0.442472      0.103927      0.911318
     -1.01010      5.30780     13.40647        -0.688792     -0.117545      0.594066
      1.01010      9.71113     13.82674         0.180241      0.064783      0.248125
      2.92344      6.34687     14.41826        -0.105933      0.076981      0.264411
      4.17611      2.32610     14.43169         0.102565      0.001889     -0.022529
      6.13543      5.90075     14.62093        -0.086423      0.065380      0.080334
      7.28967      0.86403     14.69441         0.019756      0.014166      0.086320
      6.96189      3.78463     14.79691         0.007812     -0.044562      0.065923
     -1.61080      8.81869     14.76669         0.099183     -0.037356      0.066302
      5.19421      8.42042     15.13651        -0.067850     -0.077361      0.074719
      1.35261      0.68899     15.01388         0.030250      0.036323      0.036475
      2.31992      3.23490     15.42965        -0.003376      0.027882      0.028799
      4.39787      3.92469     16.06604         0.032685      0.103726      0.039117
      0.50403      5.21891     15.60189        -0.004915      0.000206     -0.016778
      0.10667      7.19954     16.66208         0.000043      0.089154     -0.025996
      3.69279      1.81891     16.60242        -0.005963     -0.059256      0.064171
      1.89086      5.88860     17.30442         0.095337      0.031606     -0.019173
      1.95747      9.59948     18.19463        -0.013516     -0.012377     -0.005417
      8.25648      0.57556     17.23664        -0.008006     -0.044945     -0.027616
      2.76258      8.59542     16.32658        -0.006991     -0.040541     -0.045259
     -0.25890      5.21911     17.74466        -0.037542     -0.026978     -0.008428
      3.94210      8.38641     18.24960         0.024661     -0.038679     -0.032645
     -0.10116      3.73957      9.15473        -0.181772     -0.081756      0.031461
      0.63042      6.42154     10.30820         0.023958     -0.144432     -0.125151
      0.18101      7.33993     13.96435        -0.098524     -0.098581     -0.177724
      0.40529      9.64529     16.19374         0.027685     -0.025980     -0.094238
      4.58663      8.67446     10.88088        -0.007255     -0.048020     -0.168021
      4.46039      2.73841     11.74079         0.250858      0.502874     -0.816894
     -0.08611      2.55752     15.56652         0.000904     -0.000488     -0.039441
      4.35725      6.46772     16.40116        -0.004713      0.010549     -0.029788
 -----------------------------------------------------------------------------------
    total drift:                                0.009921      0.005859      0.102609
```

For H₂O alone:

```
  FREE ENERGIE OF THE ION-ELECTRON SYSTEM (eV)
  ---------------------------------------------------
  free  energy   TOTEN  =       -15.06444121 eV

  energy  without entropy=      -15.06444121  energy(sigma->0) =      -15.06444121
```

So E = −723.7339 − (−707.8404) − (−15.0644) = −0.829 eV, against PET-MAD's −0.830. The largest force on the molecule's atoms is 0.11 eV/Å.

With CO₂:

```
       N       E                     dE             d eps       ncg     rms          rms(c)
DAV:   1    -0.733592988517E+03   -0.73359E+03   -0.15447E+01  1860   0.187E+01    0.290E+00
DAV:   2    -0.733482772887E+03    0.11022E+00   -0.11085E+00  2220   0.584E+00    0.159E+00
DAV:   3    -0.733473071517E+03    0.97014E-02   -0.35267E-01  1905   0.234E+00    0.789E-01
DAV:   4    -0.733470423840E+03    0.26477E-02   -0.33170E-02  2385   0.915E-01    0.409E-01
DAV:   5    -0.733470219903E+03    0.20394E-03   -0.56730E-03  2010   0.481E-01    0.696E-02
DAV:   6    -0.733470418002E+03   -0.19810E-03   -0.15760E-03  1980   0.193E-01    0.449E-02
DAV:   7    -0.733470609348E+03   -0.19135E-03   -0.35420E-04  1455   0.102E-01    0.282E-02
DAV:   8    -0.733470757073E+03   -0.14772E-03   -0.79269E-05   990   0.812E-02    0.117E-02
DAV:   9    -0.733470968472E+03   -0.21140E-03   -0.16920E-04  1230   0.662E-02    0.730E-03
DAV:  10    -0.733471169375E+03   -0.20090E-03   -0.14950E-04  1170   0.504E-02    0.575E-03
DAV:  11    -0.733471292372E+03   -0.12300E-03   -0.44926E-05   990   0.386E-02    0.320E-03
DAV:  12    -0.733471366884E+03   -0.74512E-04   -0.35086E-05   990   0.308E-02    0.183E-03
DAV:  13    -0.733471365599E+03    0.12843E-05   -0.23857E-05   990   0.274E-02
   1 F= -.73347137E+03 E0= -.73347137E+03  d E =-.137618E-29

  FREE ENERGIE OF THE ION-ELECTRON SYSTEM (eV)
  ---------------------------------------------------
  free  energy   TOTEN  =      -733.47136560 eV

  energy  without entropy=     -733.47136560  energy(sigma->0) =     -733.47136560

 dipolmoment           0.000000      0.000000     -1.088484 electrons x Angstroem

 POSITION                                       TOTAL-FORCE (eV/Angst)
 -----------------------------------------------------------------------------------
      2.98630      5.12724      8.97039        -0.009876     -0.193873      0.209466
      6.86014      1.29710      9.10372        -0.069537     -0.009474     -0.205829
      6.46024      5.54615      9.83992         0.046808     -0.089717     -0.152105
     -0.87180      9.07324     10.72660         0.045779      0.085911     -0.103308
      0.83210      2.40205     12.05608         0.362757      0.606935     -1.321227
      3.05332      6.08337     13.04244         0.094163     -0.368413     -1.543488
      6.66787      0.43057     13.51136        -0.430473     -0.020716     -0.731966
      6.76030      4.86969     13.90316         0.823133      0.048365     -1.177685
     -2.93893      9.19550     14.47594        -0.075045      0.030350     -0.252091
      3.73288      2.73118     15.67824         0.005837      0.083052     -0.162318
      0.72120      5.58951     16.69198         0.027131     -0.040520     -0.021805
      3.10869      9.16525     17.51337         0.026570      0.004226      0.033308
      2.06671      0.09558     18.17029        -0.024368      0.052427     -0.079343
      1.65167      1.04532     18.68005        -0.055448      0.147327      0.065341
     -1.91113      9.00310     17.65301         0.081810     -0.120810     -0.028525
      1.67427      5.04467      8.39739        -0.015382      0.199038     -0.060313
      5.83525      1.09204      8.25438        -0.027738     -0.072175      0.089094
      3.93717      5.21890      8.04130         0.151453     -0.089802     -0.187523
     -2.12060      5.10615      8.61027        -0.034763      0.009666     -0.081626
      8.03338      1.71580      8.44231         0.035220      0.044573      0.131711
      3.09160      3.98918      9.81594        -0.022970     -0.045487     -0.005735
     -0.33177      8.46287      9.61006        -0.013019      0.055259      0.092545
      6.53626      2.26328     10.08823        -0.005214     -0.030390      0.099890
      2.98019      6.30820      9.80114        -0.108201      0.068454      0.179881
      7.19698      0.05645      9.78848        -0.032644     -0.027632      0.084424
     -1.46342      5.49362     10.72132         0.222651      0.007071      0.321690
      5.44513      4.76404     10.35605        -0.180789     -0.126643      0.030163
     -3.01738      6.88723      9.78313        -0.040429      0.220272     -0.036230
     -2.18454      9.52311     10.44395         0.036677     -0.001272      0.024023
      4.30245      0.32930     11.09445         0.018554     -0.067585      0.009364
      0.22270      1.48005     11.19724        -0.018039      0.036507      0.040668
      0.90112      3.68198     11.44514        -0.265607     -0.750415      0.288855
     -0.90112      8.16499     11.80201         0.044918     -0.024444      0.019950
      2.12419      1.97125     12.36109         0.059799     -0.024771      0.228172
      1.88707      6.58099     12.40807         0.205033      0.030734      0.460242
      4.17651      6.73973     12.53394        -0.111893      0.004029      0.257026
      6.46117      1.52433     12.66448         0.119878     -0.226071      0.417103
      5.99950      4.45275     12.80866         0.066772      0.004139      0.894806
      3.15561      4.71477     12.81778        -0.067086      0.299001      0.413181
      3.02854      9.32061     12.85929         0.117624      0.042472      0.178593
     -3.15561      9.27065     13.11666        -0.078102     -0.048240      0.043716
      0.06802      2.49806     13.21614        -0.353218      0.079434      0.936679
     -1.01010      5.30780     13.40647        -0.794622     -0.052795      0.577201
      1.01010      9.71113     13.82674         0.085360      0.001028      0.303549
      2.92344      6.34687     14.41826         0.041626      0.156554      0.612681
      4.17611      2.32610     14.43169         0.035068      0.049668      0.002920
      6.11618      5.90947     14.59799        -0.047603      0.069071      0.082847
      7.28899      0.84967     14.69365         0.052998      0.026414      0.139813
      6.96203      3.80372     14.81091         0.042060     -0.078710      0.083724
     -1.67605      8.66798     14.75458         0.146796     -0.051955      0.115600
      5.10209      8.39061     15.08175        -0.077114     -0.056440      0.085808
      1.38827      0.61059     15.06445         0.003471      0.082713      0.088921
      2.36082      3.04773     15.64149        -0.041016      0.007122      0.030389
      4.41767      3.90674     16.08295         0.006494      0.036839      0.036698
      0.68687      5.11094     15.36563         0.019364      0.001509      0.022520
      0.08505      6.82962     16.73292        -0.047885      0.119828      0.011417
      3.95541      1.72269     16.61930         0.031965     -0.095668      0.103772
      2.07431      5.74221     17.10255         0.024144      0.003040     -0.009326
      1.93915      9.49083     18.16331        -0.062668      0.001897     -0.004236
      8.23875      0.44443     17.18698         0.021442      0.018957     -0.022561
      2.75145      8.44362     16.31458        -0.067056     -0.002068     -0.053546
      0.09478      4.65551     17.50017        -0.039872     -0.052629      0.018126
      3.92262      8.28583     18.24515         0.030749     -0.000902     -0.003978
     -0.10116      3.73957      9.15473        -0.180996     -0.088230      0.039662
      0.63042      6.42154     10.30820         0.011931     -0.149113     -0.145899
      0.18101      7.33993     13.96435        -0.063382     -0.133309     -0.190308
      0.31187      9.31405     16.22508         0.022724     -0.021905     -0.125678
      4.58663      8.67446     10.88088        -0.006084      0.012232     -0.178261
      4.46039      2.73841     11.74079         0.271566      0.446935     -0.792900
     -0.08801      2.53922     15.61110        -0.009894      0.010974     -0.158631
      4.32515      6.43513     16.33002         0.037711     -0.041850     -0.069096
 -----------------------------------------------------------------------------------
    total drift:                               -0.000100      0.012444      0.110380
```

For CO₂ alone:

```
  FREE ENERGIE OF THE ION-ELECTRON SYSTEM (eV)
  ---------------------------------------------------
  free  energy   TOTEN  =       -25.19075556 eV

  energy  without entropy=      -25.19075556  energy(sigma->0) =      -25.19075556
```

So E = −733.4714 − (−707.8404) − (−25.1908) = −0.440 eV, against PET-MAD's −0.579. The largest force on the molecule's atoms is 0.17 eV/Å.

With H₂O, split:

```
       N       E                     dE             d eps       ncg     rms          rms(c)
DAV:   1    -0.723170077005E+03   -0.72317E+03   -0.14861E+01  1860   0.184E+01    0.276E+00
DAV:   2    -0.723087528146E+03    0.82549E-01   -0.10817E+00  2190   0.573E+00    0.155E+00
DAV:   3    -0.723076689222E+03    0.10839E-01   -0.32720E-01  1980   0.230E+00    0.771E-01
DAV:   4    -0.723073685882E+03    0.30033E-02   -0.32415E-02  2160   0.873E-01    0.403E-01
DAV:   5    -0.723073453721E+03    0.23216E-03   -0.65106E-03  2010   0.500E-01    0.706E-02
DAV:   6    -0.723073629397E+03   -0.17568E-03   -0.16707E-03  2085   0.193E-01    0.484E-02
DAV:   7    -0.723073790277E+03   -0.16088E-03   -0.55745E-04  1725   0.120E-01    0.378E-02
DAV:   8    -0.723073910323E+03   -0.12005E-03   -0.80600E-05   990   0.805E-02    0.146E-02
DAV:   9    -0.723074067159E+03   -0.15684E-03   -0.17041E-04  1200   0.686E-02    0.869E-03
DAV:  10    -0.723074187236E+03   -0.12008E-03   -0.12276E-04  1095   0.536E-02    0.691E-03
DAV:  11    -0.723074254134E+03   -0.66897E-04   -0.48986E-05   975   0.416E-02
   1 F= -.72307425E+03 E0= -.72307425E+03  d E =-.181676E-43

  FREE ENERGIE OF THE ION-ELECTRON SYSTEM (eV)
  ---------------------------------------------------
  free  energy   TOTEN  =      -723.07425413 eV

  energy  without entropy=     -723.07425413  energy(sigma->0) =     -723.07425413

 dipolmoment           0.000000      0.000000     -1.375495 electrons x Angstroem

 POSITION                                       TOTAL-FORCE (eV/Angst)
 -----------------------------------------------------------------------------------
      3.52357      7.83376     19.16020         0.007220     -0.016114     -0.021239
      0.32920      0.95731     17.95366         0.020993      0.017170     -0.019997
      2.98630      5.12724      8.97039        -0.009291     -0.196761      0.205472
      6.86014      1.29710      9.10372        -0.067548     -0.005897     -0.206059
      6.46024      5.54615      9.83992         0.045514     -0.093523     -0.153367
     -0.87180      9.07324     10.72660         0.044368      0.101073     -0.125727
      0.83210      2.40205     12.05608         0.282854      0.609524     -1.244088
      3.05332      6.08337     13.04244         0.110164     -0.356000     -1.569665
      6.66787      0.43057     13.51136        -0.198004      0.100707     -0.565820
      6.76030      4.86969     13.90316         0.726520      0.161553     -1.165628
     -2.96047      9.22036     14.48078        -0.056777      0.016524     -0.144626
      3.70028      2.73102     15.66382         0.030667      0.062735     -0.094674
      0.68757      5.69150     16.77180         0.032525     -0.019087     -0.066109
      2.95529      8.97231     17.60740         0.037929     -0.040392     -0.010793
      3.86120      8.09797     18.30103        -0.036829      0.005070      0.010421
      1.67427      5.04467      8.39739        -0.015068      0.200707     -0.061160
      5.83525      1.09204      8.25438        -0.030605     -0.073240      0.084577
      3.93717      5.21890      8.04130         0.151726     -0.089326     -0.190032
     -2.12060      5.10615      8.61027        -0.034878      0.010449     -0.083909
      8.03338      1.71580      8.44231         0.035361      0.043810      0.128219
      3.09160      3.98918      9.81594        -0.022403     -0.044254     -0.006525
     -0.33177      8.46287      9.61006        -0.014655      0.054264      0.099712
      6.53626      2.26328     10.08823        -0.006903     -0.030521      0.096860
      2.98019      6.30820      9.80114        -0.109283      0.070499      0.181188
      7.19698      0.05645      9.78848        -0.031854     -0.032164      0.083273
     -1.46342      5.49362     10.72132         0.225367      0.009943      0.322003
      5.44513      4.76404     10.35605        -0.181248     -0.125800      0.027946
     -3.01738      6.88723      9.78313        -0.039506      0.221787     -0.036968
     -2.18454      9.52311     10.44395         0.043502     -0.005785      0.028869
      4.30245      0.32930     11.09445         0.017579     -0.075477      0.013456
      0.22270      1.48005     11.19724        -0.014160      0.025499      0.024507
      0.90112      3.68198     11.44514        -0.253420     -0.730516      0.269753
     -0.90112      8.16499     11.80201         0.049217     -0.035110      0.051956
      2.12419      1.97125     12.36109         0.087846     -0.030878      0.225638
      1.88707      6.58099     12.40807         0.208051      0.028360      0.461392
      4.17651      6.73973     12.53394        -0.126708     -0.000017      0.264611
      6.46117      1.52433     12.66448         0.090930     -0.236995      0.411117
      5.99950      4.45275     12.80866         0.053291     -0.011647      0.852006
      3.15561      4.71477     12.81778        -0.070538      0.304535      0.419466
      3.02854      9.32061     12.85929         0.101858      0.008735      0.146593
     -3.15561      9.27065     13.11666        -0.016594     -0.132990      0.169665
      0.06802      2.49806     13.21614        -0.299657      0.096483      0.852799
     -1.01010      5.30780     13.40647        -0.673481     -0.083400      0.562011
      1.01010      9.71113     13.82674        -0.013888     -0.050356      0.248073
      2.92344      6.34687     14.41826        -0.044518      0.140261      0.526538
      4.17611      2.32610     14.43169         0.102892      0.047166     -0.050354
      6.12063      5.92488     14.58353        -0.029989      0.064407      0.070393
      7.28880      0.84598     14.69529         0.043979      0.024716      0.136606
      6.94970      3.81806     14.81696         0.043260     -0.098718      0.114165
     -1.68954      8.71744     14.80565         0.144810     -0.044604      0.043588
      5.09701      8.40194     15.09816        -0.095955     -0.032198      0.054404
      1.33498      0.64135     15.04508         0.002619      0.075204      0.062316
      2.35102      3.14421     15.54764        -0.028905      0.011933      0.027444
      4.42153      3.85481     16.13824         0.003069      0.019134     -0.001948
      0.65315      5.25337     15.42932        -0.005315     -0.012535      0.019039
      0.07809      6.94393     16.85018        -0.032431      0.058223      0.012835
      3.81349      1.69135     16.58602         0.000980     -0.024024      0.081203
      2.04510      5.79303     17.18638        -0.009032      0.010409      0.012705
      1.72644      9.14919     18.22382        -0.032281      0.032635      0.036732
      1.02514      1.59298     17.89827        -0.004629      0.000667     -0.000295
      2.72074      8.40270     16.30851        -0.049805      0.031018     -0.018108
      0.03860      4.74389     17.54320        -0.046544     -0.035318      0.039169
      7.95925      0.38229     17.40164        -0.053582      0.003271     -0.014199
     -0.10116      3.73957      9.15473        -0.180731     -0.090667      0.041837
      0.63042      6.42154     10.30820         0.012009     -0.152271     -0.148531
      0.18101      7.33993     13.96435        -0.139133     -0.063461     -0.184977
      0.30879      9.39472     16.17719         0.003825     -0.008632     -0.145155
      4.58663      8.67446     10.88088        -0.018394      0.021359     -0.181661
      4.46039      2.73841     11.74079         0.291917      0.452442     -0.806477
     -0.03043      2.61707     15.62528        -0.034841     -0.033086     -0.184902
      4.31642      6.41024     16.32062         0.076536     -0.030508     -0.017564
 -----------------------------------------------------------------------------------
    total drift:                               -0.004208      0.011456      0.179054
```

So E = −723.0743 − (−707.8404) − (−15.0644) = −0.169 eV, against PET-MAD's −0.068. The largest force on the molecule's atoms is 0.04 eV/Å.

### Result

| Molecule | PET-MAD (eV) | DFT at that geometry, where checked (eV) | Closest contacts (Å) |
| --- | --- | --- | --- |
| NH₃ | −1.22 | −1.21 | H–F 1.91, N–Ag 2.14 |
| H₂O | −0.83 | −0.83 | H–F 1.77, O–Pb 2.55 |
| CO | −0.77 or lower |  | C–Ag 2.08, O–F 3.07 |
| CO₂ | −0.58 | −0.44 | O–Ag 2.66, C–F 2.94 |
| H₂O, split | −0.07 | −0.17 | H–F 0.94, O–B 1.44 |

DFT differs from PET-MAD by +0.02, 0.00, +0.14 and −0.10 eV. The largest in size, 0.14 eV, is taken as PET-MAD's error bar for the molecules that were checked.

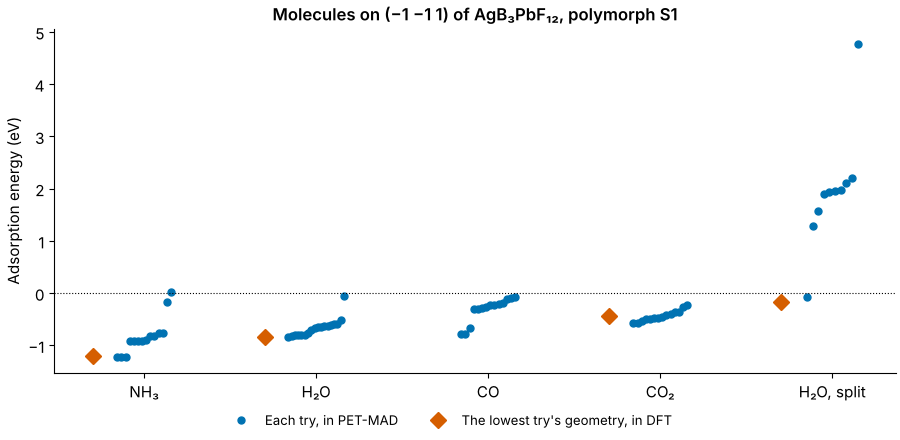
The adsorption energy at the end of each try that counts. Below zero the molecule is bound.

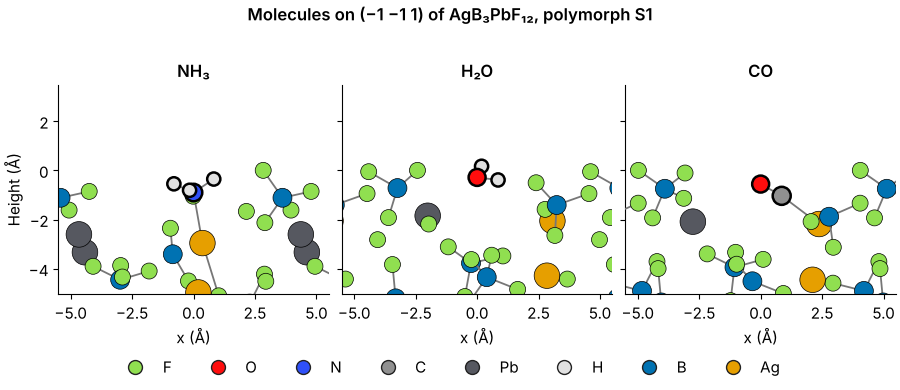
The geometries of the most strongly bound molecules in PET-MAD, seen along y, with a slice of the slab 7.2 Å deep. The molecule's atoms have heavy outlines and are drawn in front, and heights are from the face's outermost atom, which can lie outside the slice.

### Limits

These are static energies at 0 K for one molecule in each cell, with no zero-point energy or entropy. No barrier to splitting was calculated, and a search from random starts can miss the lowest site. Molecules with a spin, such as O₂, were left out, as PET-MAD has none. CO₂ was only started straight, and its lowest try stayed nearly so. Bent and bonded to the face, it might bind far more strongly. The lowest try of CO hadn't finished relaxing, so its energy is an upper bound in PET-MAD. Under NH₃ an atom of the face moves 1.4 Å. Under CO an atom of the face moves 1.0 Å. Under H₂O, split, an atom of the face moves 2.2 Å. Spin–orbit coupling is left out, though it is strong in Pb.
